# Simulated properties of KRbTlV3Cl9, polymorph S1289 (part 1 of 4)

The nominal charges in KRbTlV3Cl9 are K +1, Rb +1, Tl +1, V +2 and Cl -1. A structure search gave the polymorphs and their orderings their names. “The learned potential” is the interatomic potential of that search. PET-MAD and PET-OMat are open learned potentials, and are named wherever they're used. Our DFT code, like VASP, is a plane-wave DFT code. These logs supplement a report on the compound, whose other calculations supply the inputs that aren't derived here.

S1289, an ordered state, as relaxed in r²SCAN+rVV10 with no U, in fractional coordinates:
P1; a 9.488, b 11.325, c 15.000, α 75.4, β 84.1, γ 66.6
K 0.565 0.337 0.175
K 0.068 0.447 0.328
K 0.067 0.788 0.327
K 0.933 0.214 0.671
Rb 0.426 0.000 0.827
Rb 0.571 0.000 0.175
Rb 0.928 0.553 0.671
Rb 0.569 0.669 0.174
Tl 0.932 0.881 0.675
Tl 0.432 0.661 0.826
Tl 0.068 0.120 0.325
Tl 0.432 0.333 0.825
V 0.842 0.988 0.946
V 0.158 0.346 0.056
V 0.341 0.286 0.552
V 0.661 0.048 0.446
V 0.841 0.653 0.947
V 0.156 0.013 0.056
V 0.340 0.953 0.551
V 0.664 0.714 0.445
V 0.841 0.321 0.946
V 0.157 0.678 0.057
V 0.343 0.619 0.551
V 0.661 0.381 0.445
Cl 0.519 0.044 0.597
Cl 0.481 0.289 0.400
Cl 0.022 0.109 0.902
Cl 0.977 0.225 0.099
Cl 0.176 0.193 0.498
Cl 0.824 0.142 0.502
Cl 0.677 0.858 0.000
Cl 0.324 0.475 0.004
Cl 0.782 0.062 0.294
Cl 0.216 0.278 0.702
Cl 0.278 0.258 0.207
Cl 0.725 0.080 0.794
Cl 0.521 0.711 0.597
Cl 0.483 0.955 0.401
Cl 0.022 0.774 0.903
Cl 0.976 0.892 0.099
Cl 0.178 0.856 0.497
Cl 0.826 0.810 0.498
Cl 0.676 0.522 0.002
Cl 0.322 0.142 0.002
Cl 0.792 0.719 0.297
Cl 0.215 0.943 0.702
Cl 0.272 0.922 0.208
Cl 0.718 0.744 0.797
Cl 0.521 0.377 0.597
Cl 0.483 0.623 0.400
Cl 0.022 0.442 0.903
Cl 0.976 0.557 0.100
Cl 0.179 0.526 0.494
Cl 0.826 0.473 0.500
Cl 0.677 0.192 0.001
Cl 0.321 0.809 0.002
Cl 0.782 0.389 0.294
Cl 0.224 0.609 0.703
Cl 0.272 0.588 0.209
Cl 0.721 0.408 0.795
K has 8 or 9 Cl at 3.09–3.75 Å (uncounted ones from 3.75); Rb has 9 Cl at 3.18–3.70 Å; Tl has 8 or 9 Cl at 3.11–3.74 Å (uncounted ones from 3.77); V has 6 Cl at 2.43–2.55 Å.
By those neighbours, the K polyhedra share corners, edges and faces with one another and form sheets; the Rb polyhedra share corners, edges and faces with one another and form chains; the Tl polyhedra share corners, edges and faces with one another and form sheets; the V polyhedra share edges with one another and form chains. All the bonds between cations and anions together form a three-dimensional network.

A calculation below may use another cell or other axes, or relax the structure again.

## Magnetism of KRbTlV3Cl9, polymorph S1289

The report has this polymorph's magnetic study, which fixed its Hubbard U as follows.

Our DFT code, linear response in r²SCAN+U, polymorph S1289, in a first state, with U in = V 4.0 eV, cell repeated 1×1×1
Crystal: 60 atoms, lattice volume = 1431.146 Å³
V (atom 40 and its equivalents): n₀ = 3.5314, χ₀ = -0.1081 eV⁻¹, χ = -0.0774 eV⁻¹, U = 3.662 eV
V (atom 41 and its equivalents): n₀ = 3.5313, χ₀ = -0.1083 eV⁻¹, χ = -0.0775 eV⁻¹, U = 3.667 eV
V (atom 42 and its equivalents): n₀ = 3.5368, χ₀ = -0.1092 eV⁻¹, χ = -0.0780 eV⁻¹, U = 3.667 eV
V (atom 43 and its equivalents): n₀ = 3.5294, χ₀ = -0.1081 eV⁻¹, χ = -0.0775 eV⁻¹, U = 3.655 eV
V (atom 44 and its equivalents): n₀ = 3.5340, χ₀ = -0.1083 eV⁻¹, χ = -0.0775 eV⁻¹, U = 3.674 eV
V (atom 45 and its equivalents): n₀ = 3.5313, χ₀ = -0.1079 eV⁻¹, χ = -0.0773 eV⁻¹, U = 3.679 eV
V (atom 46 and its equivalents): n₀ = 3.5287, χ₀ = -0.1079 eV⁻¹, χ = -0.0773 eV⁻¹, U = 3.666 eV
V (atom 47 and its equivalents): n₀ = 3.5332, χ₀ = -0.1082 eV⁻¹, χ = -0.0776 eV⁻¹, U = 3.650 eV
(the other sites' lines are left out, though they count in each element's mean)

Our DFT code, linear response in r²SCAN+U, polymorph S1289, in the lowest state of that study, with U in = V 3.67 eV, cell repeated 1×1×1
Crystal: 60 atoms, lattice volume = 1431.146 Å³
V (atom 40 and its equivalents): n₀ = 3.5421, χ₀ = -0.1114 eV⁻¹, χ = -0.0789 eV⁻¹, U = 3.693 eV
V (atom 41 and its equivalents): n₀ = 3.5420, χ₀ = -0.1116 eV⁻¹, χ = -0.0790 eV⁻¹, U = 3.698 eV
V (atom 42 and its equivalents): n₀ = 3.5475, χ₀ = -0.1126 eV⁻¹, χ = -0.0795 eV⁻¹, U = 3.699 eV
V (atom 43 and its equivalents): n₀ = 3.5401, χ₀ = -0.1114 eV⁻¹, χ = -0.0790 eV⁻¹, U = 3.686 eV
V (atom 44 and its equivalents): n₀ = 3.5447, χ₀ = -0.1116 eV⁻¹, χ = -0.0789 eV⁻¹, U = 3.705 eV
V (atom 45 and its equivalents): n₀ = 3.5419, χ₀ = -0.1112 eV⁻¹, χ = -0.0787 eV⁻¹, U = 3.710 eV
V (atom 46 and its equivalents): n₀ = 3.5393, χ₀ = -0.1113 eV⁻¹, χ = -0.0788 eV⁻¹, U = 3.698 eV
V (atom 47 and its equivalents): n₀ = 3.5439, χ₀ = -0.1115 eV⁻¹, χ = -0.0791 eV⁻¹, U = 3.681 eV
(the other sites' lines are left out, though they count in each element's mean)

U by element, polymorph S1289. The U used comes from the state before the last search, as the mean over that element's sites, and the last column is how far it moves when recalculated in that search's lowest state
element  U used (eV)  from             change (eV)
V        3.67         linear response  0.03

## The Hubbard U of KRbTlV3Cl9, polymorph S1289

Semilocal functionals spread the electrons of a partly filled d or f shell too far, because each electron partly repels itself. DFT+U adds a penalty on fractional occupations of that shell, and its strength U has to come from somewhere. Here it is calculated in two ways, in VASP 6.6.1 with r²SCAN.

The structure is polymorph S1289. These are its lattice vectors in Å, and its atoms with their fractional coordinates:

```
   9.4875    0.0000    0.0000
   4.5017   10.3916    0.0000
   1.5484    3.4468   14.5160
1 Cl 0.5194 0.0440 0.5971
2 Cl 0.4813 0.2892 0.4003
3 Cl 0.0222 0.1089 0.9019
4 Cl 0.9768 0.2252 0.0990
5 Cl 0.1760 0.1930 0.4983
6 Cl 0.8236 0.1423 0.5021
7 Cl 0.6768 0.8583 0.9998
8 Cl 0.3240 0.4746 0.0039
9 Cl 0.7821 0.0616 0.2941
10 Cl 0.2165 0.2778 0.7021
11 Cl 0.2780 0.2581 0.2068
12 Cl 0.7253 0.0804 0.7936
13 Cl 0.5215 0.7112 0.5970
14 Cl 0.4826 0.9552 0.4007
15 Cl 0.0215 0.7745 0.9030
16 Cl 0.9756 0.8915 0.0993
17 Cl 0.1781 0.8564 0.4971
18 Cl 0.8261 0.8099 0.4977
19 Cl 0.6762 0.5220 0.0018
20 Cl 0.3216 0.1419 0.0023
21 Cl 0.7923 0.7193 0.2966
22 Cl 0.2147 0.9427 0.7018
23 Cl 0.2717 0.9222 0.2076
24 Cl 0.7181 0.7441 0.7973
25 Cl 0.5206 0.3773 0.5973
26 Cl 0.4833 0.6226 0.4004
27 Cl 0.0215 0.4423 0.9027
28 Cl 0.9765 0.5573 0.0999
29 Cl 0.1791 0.5263 0.4942
30 Cl 0.8257 0.4725 0.5004
31 Cl 0.6767 0.1917 0.0014
32 Cl 0.3208 0.8086 0.0023
33 Cl 0.7818 0.3886 0.2940
34 Cl 0.2237 0.6088 0.7032
35 Cl 0.2725 0.5877 0.2095
36 Cl 0.7214 0.4084 0.7945
37 K 0.5649 0.3375 0.1751
38 K 0.0682 0.4475 0.3278
39 K 0.0671 0.7878 0.3270
40 K 0.9326 0.2143 0.6714
41 V 0.8416 0.9880 0.9461
42 V 0.1582 0.3459 0.0555
43 V 0.3405 0.2862 0.5518
44 V 0.6612 0.0484 0.4458
45 V 0.8407 0.6533 0.9474
46 V 0.1561 0.0127 0.0555
47 V 0.3396 0.9528 0.5514
48 V 0.6636 0.7136 0.4454
49 V 0.8414 0.3206 0.9463
50 V 0.1571 0.6783 0.0566
51 V 0.3426 0.6186 0.5515
52 V 0.6609 0.3806 0.4454
53 Rb 0.4256 0.0001 0.8271
54 Rb 0.5708 0.0002 0.1748
55 Rb 0.9282 0.5535 0.6708
56 Rb 0.5695 0.6691 0.1743
57 Tl 0.9321 0.8806 0.6753
58 Tl 0.4325 0.6612 0.8263
59 Tl 0.0676 0.1198 0.3253
60 Tl 0.4316 0.3330 0.8252
```

### The U that matches a hybrid functional

A hybrid functional removes part of the same self-interaction error as a U does, with no parameter for each element. So one way to fix U is to ask at which value r²SCAN+U leaves the same moment on the open shell as HSE06 does. That moment measures how far the shell's electrons are shared with its neighbours. All these runs have the cell of 60 atoms, a 2×2×1 k-mesh and a cutoff of 500 eV, so that they can be compared directly. The U has Dudarev's form, in which it stands for U − J. Every run starts from the orbitals at U = 4 eV, directly or through its neighbours in U, and is restarted if it doesn't settle, sometimes from free atoms. The inputs shown are excerpts, and the cycles shown are the last start's last. HSE06 has PRECFOCK = Fast. In the tables of moments, ion 41 is V, ion 42 is V, ion 43 is V, ion 44 is V, ion 45 is V, ion 46 is V, ion 47 is V, ion 48 is V, ion 49 is V, ion 50 is V, ion 51 is V, ion 52 is V.

#### r²SCAN+U at U = 2 eV

```
DAV:  27    -0.819739339315E+03   -0.64526E-04   -0.59048E-04  4845   0.729E-02    0.354E-01
DAV:  28    -0.819739344975E+03   -0.56609E-05   -0.20176E-04  3930   0.486E-02
   1 F= -.81973934E+03 E0= -.81973934E+03  d E =-.501373E-57  mag=    36.0000

 magnetization (x)
# of ion       s       p       d       f       tot
   41        0.010   0.011   2.425   0.000   2.446
   42        0.010   0.011   2.424   0.000   2.445
   43        0.010   0.011   2.424   0.000   2.445
   44        0.010   0.011   2.424   0.000   2.445
   45        0.010   0.011   2.424   0.000   2.445
   46        0.010   0.011   2.423   0.000   2.444
   47        0.010   0.011   2.425   0.000   2.446
   48        0.010   0.011   2.424   0.000   2.445
   49        0.010   0.011   2.424   0.000   2.445
   50        0.010   0.011   2.425   0.000   2.446
   51        0.010   0.011   2.423   0.000   2.444
   52        0.010   0.011   2.423   0.000   2.444
```

| Spin | Highest filled level (eV) | Lowest empty level (eV) |
| --- | --- | --- |
| 1 | 3.3431 | 6.2795 |
| 2 | 1.7550 | 6.2845 |

The gap is 6.2795 − (3.3431) = 2.9364 eV.

#### r²SCAN+U at U = 4 eV

```
ENCUT = 500
LASPH = True
LMAXMIX = 6
EDIFF = 5.9999999999999995e-05
ISMEAR = 0
SIGMA = 0.03
ISPIN = 2
LDAU = True
LDAUTYPE = 2
LDAUL = -1 -1 2 -1 -1
LDAUU = 0 0 4 0 0
LDAUJ = 0 0 0 0 0
METAGGA = R2SCAN
ISTART = 0
ICHARG = 2
```

```
DAV:  23    -0.811329450433E+03    0.14024E-03   -0.41554E-04  6390   0.135E-01    0.142E-01
DAV:  24    -0.811329470890E+03   -0.20457E-04   -0.56712E-04  7785   0.113E-01
   1 F= -.81132947E+03 E0= -.81132947E+03  d E =-.314274E-25  mag=    36.0017

 magnetization (x)
# of ion       s       p       d       f       tot
   41        0.010   0.011   2.459   0.000   2.480
   42        0.010   0.011   2.459   0.000   2.479
   43        0.010   0.011   2.459   0.000   2.479
   44        0.010   0.011   2.459   0.000   2.480
   45        0.010   0.011   2.458   0.000   2.479
   46        0.010   0.011   2.457   0.000   2.478
   47        0.010   0.011   2.459   0.000   2.480
   48        0.010   0.011   2.458   0.000   2.479
   49        0.010   0.011   2.458   0.000   2.479
   50        0.010   0.011   2.459   0.000   2.480
   51        0.010   0.011   2.457   0.000   2.478
   52        0.010   0.011   2.458   0.000   2.479
```

| Spin | Highest filled level (eV) | Lowest empty level (eV) |
| --- | --- | --- |
| 1 | 2.8387 | 6.3227 |
| 2 | 1.7817 | 6.3185 |

The gap is 6.3185 − (2.8387) = 3.4798 eV.

#### HSE06

```
ENCUT = 500
LASPH = True
LMAXMIX = 6
EDIFF = 0.00023999999999999998
ISMEAR = 0
SIGMA = 0.03
ISPIN = 2
GGA = PE
LHFCALC = True
HFSCREEN = 0.20787
PRECFOCK = Fast
ISTART = 1
ICHARG = 0
```

```
DAV:   4    -0.392133579094E+03    0.92285E-04   -0.17462E-04  4140   0.111E-01    0.676E-02
DAV:   5    -0.392133527964E+03    0.51130E-04   -0.16063E-04  3936   0.941E-02
   1 F= -.39213353E+03 E0= -.39213353E+03  d E =-.319347E-17  mag=    36.0000

 magnetization (x)
# of ion       s       p       d       f       tot
   41        0.008   0.009   2.407   0.000   2.425
   42        0.008   0.010   2.406   0.000   2.424
   43        0.008   0.009   2.406   0.000   2.424
   44        0.008   0.010   2.406   0.000   2.424
   45        0.008   0.010   2.405   0.000   2.423
   46        0.008   0.010   2.405   0.000   2.423
   47        0.008   0.010   2.407   0.000   2.425
   48        0.008   0.010   2.406   0.000   2.424
   49        0.008   0.009   2.406   0.000   2.424
   50        0.008   0.010   2.407   0.000   2.425
   51        0.008   0.010   2.404   0.000   2.422
   52        0.008   0.010   2.405   0.000   2.423
```

| Spin | Highest filled level (eV) | Lowest empty level (eV) |
| --- | --- | --- |
| 1 | 2.8575 | 6.4215 |
| 2 | 1.3789 | 6.4269 |

The gap is 6.4215 − (2.8575) = 3.5640 eV.

The electrons didn't settle at U = 0 eV.

#### Matching

HSE06's gap is 3.5640 eV, and the scan's gaps run from 2.9364 to 3.4798 eV. No two neighbouring runs with a gap and HSE06's spin state lie on either side of it, so the gap fixes no U.

No U of the scan gives V the moment that it has in HSE06.

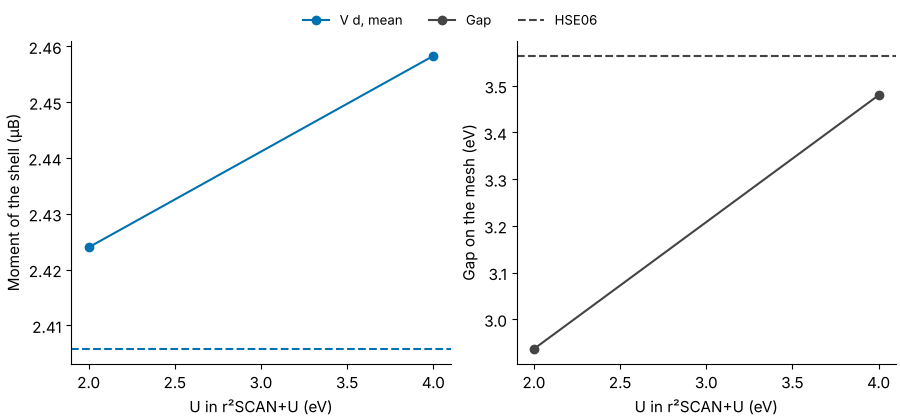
The open shell's moment (left) and the gap (right) in r²SCAN+U against U. The dashed lines are HSE06's values on the same cell and k-mesh.

### Linear response

The exact energy is straight between whole numbers of electrons, and a semilocal functional's is curved. DFT+U assumes that the same should hold for one shell. Linear response measures that curvature. The levels of one atom's shell are lowered by a small amount α, and the shell's electrons N are counted. With the density held the answer is χ₀ = dN/dα, which comes from the orbitals mixing anew, and in a metal also from their refilling. Once the density is self-consistent it is χ, which the electrons' repulsion has made smaller. Then U = 1/χ − 1/χ₀. In VASP the shift is LDAUTYPE = 3, whose LDAUU and LDAUJ lower the two spins' levels. It can't be joined with a U, so the state that answers is plain r²SCAN's. A meta-GGA's potential depends on the kinetic-energy density too, so that is held along with the density. The occupation matrices are held with them, which is why the bare count is read from the table of charges. Only the shifted atom's own answer is inverted, and not the matrix over all sites.

#### V (atom 41), in a cell of 60 atoms

The cell is the primitive one, which puts the shifted atom's nearest image 9.49 Å away, and the k-mesh is 2×2×1. The shifted atom is made a species of its own, so these outputs number the ions anew, with it as ion 1. Of the other V, ion 50 lies 6.44 Å from it, ion 51 lies 7.21 Å from it, ion 52 lies 7.65 Å from it, ion 53 lies 3.79 Å from it, ion 54 lies 3.69 Å from it, ion 55 lies 7.17 Å from it, ion 56 lies 7.65 Å from it, ion 57 lies 3.77 Å from it, ion 58 lies 3.71 Å from it, ion 59 lies 8.12 Å from it, ion 60 lies 7.67 Å from it.

The main lines of the ground state's input and its cycles, both from its last start if it needed several, the shell's occupation matrix for each spin, and the charges and moments:

```
ENCUT = 500
LASPH = True
LMAXMIX = 6
EDIFF = 1.2e-06
ISMEAR = 0
SIGMA = 0.03
ISPIN = 2
METAGGA = R2SCAN
LDAU = True
LDAUTYPE = 3
LDAUL = 2 -1 -1 -1 -1 2
LDAUU = 0 0 0 0 0 0
LDAUJ = 0 0 0 0 0 0
ISTART = 0
ICHARG = 2
```

```
       N       E                     dE             d eps       ncg     rms          rms(c)
DAV:   1     0.100522207255E+05    0.10052E+05   -0.21593E+05  6060   0.155E+03
DAV:   2     0.173061449785E+04   -0.83216E+04   -0.79033E+04  8400   0.947E+02
DAV:   3    -0.572126741947E+03   -0.23027E+04   -0.21967E+04 11010   0.565E+02
DAV:   4    -0.958982289185E+03   -0.38686E+03   -0.37715E+03 11040   0.228E+02
DAV:   5    -0.101672975156E+04   -0.57747E+02   -0.56050E+02 11040   0.118E+02
DAV:   6    -0.102986671821E+04   -0.13137E+02   -0.12592E+02 11040   0.468E+01    0.713E+02
DAV:   7    -0.810281320267E+03    0.21959E+03   -0.30603E+02  9630   0.719E+01    0.296E+01
DAV:   8    -0.822412724166E+03   -0.12131E+02   -0.87364E+01 10470   0.325E+01    0.276E+01
DAV:   9    -0.826867220028E+03   -0.44545E+01   -0.29011E+01 10980   0.151E+01    0.109E+02
DAV:  10    -0.827815653228E+03   -0.94843E+00   -0.81131E+00 10980   0.973E+00    0.100E+02
DAV:  11    -0.828487296187E+03   -0.67164E+00   -0.31360E+00 10470   0.847E+00    0.580E+01
DAV:  12    -0.828969008439E+03   -0.48171E+00   -0.30933E+00 10230   0.658E+00    0.245E+01
DAV:  13    -0.828918527727E+03    0.50481E-01   -0.11689E+00 10590   0.425E+00    0.176E+01
DAV:  14    -0.828949299660E+03   -0.30772E-01   -0.17131E-01 11010   0.188E+00    0.187E+01
DAV:  15    -0.828942927939E+03    0.63717E-02   -0.57464E-02 10800   0.945E-01    0.112E+01
DAV:  16    -0.828944326915E+03   -0.13990E-02   -0.12708E-01 10470   0.132E+00    0.657E+00
DAV:  17    -0.828947843202E+03   -0.35163E-02   -0.40122E-02 10815   0.747E-01    0.741E+00
DAV:  18    -0.828944710621E+03    0.31326E-02   -0.67193E-03 11010   0.449E-01    0.463E+00
DAV:  19    -0.828941627597E+03    0.30830E-02   -0.65967E-03 10740   0.359E-01    0.883E-01
DAV:  20    -0.828940207505E+03    0.14201E-02   -0.44234E-03 10515   0.258E-01    0.982E-01
DAV:  21    -0.828938853658E+03    0.13538E-02   -0.39599E-03 10410   0.283E-01    0.312E+00
DAV:  22    -0.828938215679E+03    0.63798E-03   -0.29501E-03 10545   0.179E-01    0.216E+00
DAV:  23    -0.828937561483E+03    0.65420E-03   -0.16400E-03 10470   0.163E-01    0.690E-01
DAV:  24    -0.828937279368E+03    0.28212E-03   -0.70142E-04 10560   0.109E-01    0.324E-01
DAV:  25    -0.828937073683E+03    0.20568E-03   -0.78534E-04 10125   0.101E-01    0.119E+00
DAV:  26    -0.828937066146E+03    0.75371E-05   -0.54899E-04 10590   0.719E-02    0.941E-01
DAV:  27    -0.828937051326E+03    0.14820E-04   -0.61027E-05 10410   0.307E-02    0.678E-01
DAV:  28    -0.828937029881E+03    0.21445E-04   -0.76171E-05 10290   0.317E-02    0.225E-01
DAV:  29    -0.828937032293E+03   -0.24120E-05   -0.83806E-05 10080   0.330E-02    0.287E-01
DAV:  30    -0.828937035748E+03   -0.34557E-05   -0.45286E-05 10125   0.231E-02    0.285E-01
DAV:  31    -0.828937033278E+03    0.24702E-05   -0.13760E-05  7290   0.140E-02    0.298E-01
DAV:  32    -0.828937028684E+03    0.45945E-05   -0.55170E-06  5730   0.132E-02    0.162E-01
DAV:  33    -0.828937025396E+03    0.32878E-05   -0.16719E-05  7365   0.127E-02    0.641E-02
DAV:  34    -0.828937025766E+03   -0.36957E-06   -0.36992E-06  4995   0.113E-02
   1 F= -.82893703E+03 E0= -.82893703E+03  d E =-.777067E-40  mag=    36.0000
```

```
spin component  1
  0.5133  0.1514  0.0734  0.1358 -0.2699
  0.1514  0.6249  0.1372  0.0678  0.2156
  0.0734  0.1372  0.4344 -0.3072 -0.0643
  0.1358  0.0678 -0.3072  0.5126  0.0290
 -0.2699  0.2156 -0.0643  0.0290  0.4756
spin component  2
  0.0297 -0.0089 -0.0068 -0.0115  0.0191
 -0.0089  0.0234 -0.0107 -0.0050 -0.0150
 -0.0068 -0.0107  0.0399  0.0242  0.0056
 -0.0115 -0.0050  0.0242  0.0318 -0.0000
  0.0191 -0.0150  0.0056 -0.0000  0.0322
```

```
 total charge
# of ion       s       p       d       f       tot
    1        2.034   5.951   2.696   0.006  10.687
   50        2.034   5.952   2.697   0.006  10.688
   51        2.034   5.952   2.697   0.006  10.689
   52        2.034   5.952   2.696   0.006  10.688
   53        2.034   5.952   2.696   0.006  10.688
   54        2.034   5.952   2.697   0.006  10.690
   55        2.034   5.951   2.695   0.006  10.686
   56        2.034   5.952   2.696   0.006  10.688
   57        2.034   5.952   2.697   0.006  10.689
   58        2.034   5.951   2.696   0.006  10.687
   59        2.034   5.952   2.697   0.006  10.690
   60        2.034   5.952   2.698   0.006  10.690

 magnetization (x)
# of ion       s       p       d       f       tot
    1        0.010   0.010   2.387   0.000   2.408
   50        0.010   0.010   2.386   0.000   2.407
   51        0.010   0.010   2.386   0.000   2.407
   52        0.010   0.010   2.387   0.000   2.408
   53        0.010   0.010   2.386   0.000   2.407
   54        0.010   0.011   2.385   0.000   2.406
   55        0.010   0.010   2.387   0.000   2.408
   56        0.010   0.010   2.386   0.000   2.407
   57        0.010   0.010   2.386   0.000   2.407
   58        0.010   0.010   2.387   0.000   2.408
   59        0.010   0.010   2.384   0.000   2.405
   60        0.010   0.010   2.385   0.000   2.406
```

The two traces add to 2.5608 + 0.1570 = 2.7178 d electrons. The table of charges is a slightly different projection, and has 2.696. A run with the density held has this input, and a self-consistent one ICHARG = 1 in place of 11:

```
ENCUT = 500
LASPH = True
LMAXMIX = 6
EDIFF = 1.2e-06
ISMEAR = 0
SIGMA = 0.03
ISPIN = 2
METAGGA = R2SCAN
LDAU = True
LDAUTYPE = 3
LDAUL = 2 -1 -1 -1 -1 2
LDAUU = 0.4 0.0 0.0 0.0 0.0 0.0
LDAUJ = 0.4 0.0 0.0 0.0 0.0 0.0
ISTART = 1
ICHARG = 11
```

With the density held, and LDAUU = 0 and LDAUJ = 0, which should give back the ground state:

```
DAV:   5    -0.828937025464E+03   -0.28158E-07   -0.28650E-07  3570   0.431E-03
DAV:   6    -0.828937025488E+03   -0.23851E-07   -0.23575E-07  3480   0.427E-03
   1 F= -.82893703E+03 E0= -.82893703E+03  d E =-.191995E-36  mag=    36.0000

 total charge
# of ion       s       p       d       f       tot
    1        2.034   5.951   2.696   0.006  10.687
   50        2.034   5.952   2.697   0.006  10.688
   51        2.034   5.952   2.697   0.006  10.689
   52        2.034   5.952   2.696   0.006  10.688
   53        2.034   5.952   2.696   0.006  10.688
   54        2.034   5.952   2.697   0.006  10.690
   55        2.034   5.951   2.695   0.006  10.686
   56        2.034   5.952   2.696   0.006  10.688
   57        2.034   5.952   2.697   0.006  10.689
   58        2.034   5.951   2.696   0.006  10.687
   59        2.034   5.952   2.697   0.006  10.690
   60        2.034   5.952   2.698   0.006  10.690

 magnetization (x)
# of ion       s       p       d       f       tot
    1        0.010   0.010   2.387   0.000   2.408
   50        0.010   0.010   2.386   0.000   2.407
   51        0.010   0.010   2.386   0.000   2.407
   52        0.010   0.010   2.387   0.000   2.408
   53        0.010   0.010   2.386   0.000   2.407
   54        0.010   0.011   2.385   0.000   2.406
   55        0.010   0.010   2.387   0.000   2.408
   56        0.010   0.010   2.386   0.000   2.407
   57        0.010   0.010   2.386   0.000   2.407
   58        0.010   0.010   2.387   0.000   2.408
   59        0.010   0.010   2.384   0.000   2.405
   60        0.010   0.010   2.385   0.000   2.406
```

With the density held, and LDAUU = 0.4 and LDAUJ = 0.4:

```
DAV:   5    -0.830034987882E+03   -0.48787E-06   -0.48835E-06  4920   0.918E-03
DAV:   6    -0.830034988019E+03   -0.13753E-06   -0.13741E-06  4635   0.720E-03
   1 F= -.83003499E+03 E0= -.83003499E+03  d E =-.374214E-37  mag=    36.0000

 total charge
# of ion       s       p       d       f       tot
    1        2.034   5.951   2.750   0.006  10.741
   50        2.034   5.952   2.697   0.006  10.688
   51        2.034   5.952   2.697   0.006  10.689
   52        2.034   5.952   2.696   0.006  10.688
   53        2.034   5.952   2.695   0.006  10.687
   54        2.034   5.952   2.697   0.006  10.689
   55        2.034   5.951   2.695   0.006  10.686
   56        2.034   5.952   2.696   0.006  10.688
   57        2.034   5.952   2.696   0.006  10.688
   58        2.034   5.951   2.695   0.006  10.687
   59        2.034   5.952   2.697   0.006  10.690
   60        2.034   5.952   2.698   0.006  10.690

 magnetization (x)
# of ion       s       p       d       f       tot
    1        0.010   0.010   2.417   0.000   2.438
   50        0.010   0.010   2.386   0.000   2.407
   51        0.010   0.010   2.386   0.000   2.407
   52        0.010   0.010   2.387   0.000   2.408
   53        0.010   0.010   2.385   0.000   2.406
   54        0.010   0.011   2.384   0.000   2.405
   55        0.010   0.010   2.387   0.000   2.408
   56        0.010   0.010   2.386   0.000   2.407
   57        0.010   0.010   2.385   0.000   2.406
   58        0.010   0.010   2.387   0.000   2.408
   59        0.010   0.010   2.384   0.000   2.405
   60        0.010   0.010   2.385   0.000   2.406
```

With the density held, and LDAUU = -0.4 and LDAUJ = -0.4:

```
DAV:   5    -0.827860552584E+03   -0.72061E-06   -0.72053E-06  4785   0.878E-03
DAV:   6    -0.827860552829E+03   -0.24456E-06   -0.24472E-06  4680   0.725E-03
   1 F= -.82786055E+03 E0= -.82786055E+03  d E =-.422992E-38  mag=    36.0000

 total charge
# of ion       s       p       d       f       tot
    1        2.034   5.951   2.643   0.006  10.634
   50        2.034   5.952   2.697   0.006  10.689
   51        2.034   5.952   2.697   0.006  10.689
   52        2.034   5.952   2.696   0.006  10.688
   53        2.034   5.952   2.698   0.006  10.690
   54        2.034   5.952   2.698   0.006  10.690
   55        2.034   5.951   2.695   0.006  10.686
   56        2.034   5.952   2.696   0.006  10.688
   57        2.034   5.952   2.698   0.006  10.690
   58        2.034   5.951   2.697   0.006  10.688
   59        2.034   5.952   2.697   0.006  10.690
   60        2.034   5.952   2.698   0.006  10.690

 magnetization (x)
# of ion       s       p       d       f       tot
    1        0.010   0.010   2.356   0.000   2.377
   50        0.010   0.010   2.386   0.000   2.407
   51        0.010   0.010   2.386   0.000   2.407
   52        0.010   0.010   2.387   0.000   2.408
   53        0.010   0.010   2.387   0.000   2.408
   54        0.010   0.010   2.385   0.000   2.406
   55        0.010   0.010   2.387   0.000   2.408
   56        0.010   0.010   2.386   0.000   2.407
   57        0.010   0.010   2.387   0.000   2.408
   58        0.010   0.010   2.388   0.000   2.409
   59        0.010   0.010   2.384   0.000   2.405
   60        0.010   0.010   2.385   0.000   2.406
```

Self-consistent, with LDAUU = 0.4 and LDAUJ = 0.4:

```
DAV:   9    -0.830028984356E+03   -0.64392E-08   -0.65170E-07  5175   0.485E-03    0.120E-02
DAV:  10    -0.830028983556E+03    0.79958E-06   -0.13755E-06  4965   0.719E-03
   1 F= -.83002898E+03 E0= -.83002898E+03  d E =-.413777E-36  mag=    36.0000

spin component  1
  0.5174  0.1516  0.0734  0.1360 -0.2704
  0.1516  0.6287  0.1374  0.0677  0.2159
  0.0734  0.1374  0.4384 -0.3073 -0.0642
  0.1360  0.0677 -0.3073  0.5165  0.0290
 -0.2704  0.2159 -0.0642  0.0290  0.4796
spin component  2
  0.0306 -0.0092 -0.0070 -0.0119  0.0197
 -0.0092  0.0241 -0.0110 -0.0052 -0.0155
 -0.0070 -0.0110  0.0411  0.0250  0.0058
 -0.0119 -0.0052  0.0250  0.0327 -0.0000
  0.0197 -0.0155  0.0058 -0.0000  0.0332
```

The traces are 2.5806 + 0.1617 = 2.7423.

Self-consistent, with LDAUU = -0.4 and LDAUJ = -0.4:

```
DAV:   9    -0.827854770467E+03    0.74828E-06   -0.28443E-06  5700   0.128E-02    0.269E-03
DAV:  10    -0.827854770602E+03   -0.13481E-06   -0.10251E-06  4680   0.611E-03
   1 F= -.82785477E+03 E0= -.82785477E+03  d E =-.214850E-30  mag=    36.0000

spin component  1
  0.5093  0.1512  0.0735  0.1356 -0.2693
  0.1512  0.6211  0.1371  0.0679  0.2152
  0.0735  0.1371  0.4305 -0.3069 -0.0644
  0.1356  0.0679 -0.3069  0.5086  0.0290
 -0.2693  0.2152 -0.0644  0.0290  0.4717
spin component  2
  0.0289 -0.0086 -0.0066 -0.0112  0.0186
 -0.0086  0.0227 -0.0104 -0.0049 -0.0146
 -0.0066 -0.0104  0.0387  0.0235  0.0055
 -0.0112 -0.0049  0.0235  0.0308 -0.0000
  0.0186 -0.0146  0.0055 -0.0000  0.0313
```

The traces are 2.5412 + 0.1524 = 2.6936.

With the density held, and LDAUU = 0.2 and LDAUJ = 0.2:

```
DAV:   5    -0.829483286363E+03   -0.14858E-06   -0.14853E-06  4560   0.779E-03
DAV:   6    -0.829483286467E+03   -0.10377E-06   -0.10415E-06  4335   0.721E-03
   1 F= -.82948329E+03 E0= -.82948329E+03  d E =-.339084E-37  mag=    36.0000

 total charge
# of ion       s       p       d       f       tot
    1        2.034   5.951   2.723   0.006  10.714
   50        2.034   5.952   2.697   0.006  10.688
   51        2.034   5.952   2.697   0.006  10.689
   52        2.034   5.952   2.696   0.006  10.688
   53        2.034   5.952   2.696   0.006  10.688
   54        2.034   5.952   2.697   0.006  10.689
   55        2.034   5.951   2.695   0.006  10.686
   56        2.034   5.952   2.696   0.006  10.688
   57        2.034   5.952   2.696   0.006  10.688
   58        2.034   5.951   2.696   0.006  10.687
   59        2.034   5.952   2.697   0.006  10.690
   60        2.034   5.952   2.698   0.006  10.690

 magnetization (x)
# of ion       s       p       d       f       tot
    1        0.010   0.010   2.402   0.000   2.423
   50        0.010   0.010   2.386   0.000   2.407
   51        0.010   0.010   2.386   0.000   2.407
   52        0.010   0.010   2.387   0.000   2.408
   53        0.010   0.010   2.385   0.000   2.406
   54        0.010   0.011   2.384   0.000   2.405
   55        0.010   0.010   2.387   0.000   2.408
   56        0.010   0.010   2.386   0.000   2.407
   57        0.010   0.010   2.386   0.000   2.407
   58        0.010   0.010   2.387   0.000   2.408
   59        0.010   0.010   2.384   0.000   2.405
   60        0.010   0.010   2.385   0.000   2.406
```

With the density held, and LDAUU = -0.2 and LDAUJ = -0.2:

```
DAV:   5    -0.828396130197E+03   -0.21965E-06   -0.21943E-06  4560   0.817E-03
DAV:   6    -0.828396130315E+03   -0.11726E-06   -0.11753E-06  4245   0.750E-03
   1 F= -.82839613E+03 E0= -.82839613E+03  d E =-.803595E-30  mag=    36.0000

 total charge
# of ion       s       p       d       f       tot
    1        2.034   5.951   2.669   0.006  10.661
   50        2.034   5.952   2.697   0.006  10.688
   51        2.034   5.952   2.697   0.006  10.689
   52        2.034   5.952   2.696   0.006  10.688
   53        2.034   5.952   2.697   0.006  10.689
   54        2.034   5.952   2.698   0.006  10.690
   55        2.034   5.951   2.695   0.006  10.686
   56        2.034   5.952   2.696   0.006  10.688
   57        2.034   5.952   2.697   0.006  10.689
   58        2.034   5.951   2.697   0.006  10.688
   59        2.034   5.952   2.697   0.006  10.690
   60        2.034   5.952   2.698   0.006  10.690

 magnetization (x)
# of ion       s       p       d       f       tot
    1        0.010   0.010   2.372   0.000   2.393
   50        0.010   0.010   2.386   0.000   2.407
   51        0.010   0.010   2.386   0.000   2.407
   52        0.010   0.010   2.387   0.000   2.408
   53        0.010   0.010   2.386   0.000   2.407
   54        0.010   0.010   2.385   0.000   2.406
   55        0.010   0.010   2.387   0.000   2.408
   56        0.010   0.010   2.386   0.000   2.407
   57        0.010   0.010   2.387   0.000   2.408
   58        0.010   0.010   2.388   0.000   2.409
   59        0.010   0.010   2.384   0.000   2.405
   60        0.010   0.010   2.385   0.000   2.406
```

Self-consistent, with LDAUU = 0.2 and LDAUJ = 0.2:

```
DAV:   9    -0.829481790495E+03    0.11074E-06   -0.89369E-07  5265   0.710E-03    0.195E-03
DAV:  10    -0.829481790528E+03   -0.32676E-07   -0.33697E-07  4155   0.577E-03
   1 F= -.82948179E+03 E0= -.82948179E+03  d E =-.114961E-35  mag=    36.0000

spin component  1
  0.5154  0.1515  0.0734  0.1359 -0.2702
  0.1515  0.6268  0.1373  0.0678  0.2157
  0.0734  0.1373  0.4364 -0.3073 -0.0642
  0.1359  0.0678 -0.3073  0.5145  0.0290
 -0.2702  0.2157 -0.0642  0.0290  0.4776
spin component  2
  0.0302 -0.0090 -0.0069 -0.0117  0.0194
 -0.0090  0.0237 -0.0109 -0.0051 -0.0153
 -0.0069 -0.0109  0.0405  0.0246  0.0057
 -0.0117 -0.0051  0.0246  0.0322 -0.0000
  0.0194 -0.0153  0.0057 -0.0000  0.0327
```

The traces are 2.5707 + 0.1593 = 2.7300.

Self-consistent, with LDAUU = -0.2 and LDAUJ = -0.2:

```
DAV:   9    -0.828394685674E+03    0.23981E-06   -0.57733E-07  4440   0.698E-03    0.101E-03
DAV:  10    -0.828394685734E+03   -0.59721E-07   -0.43639E-07  4020   0.508E-03
   1 F= -.82839469E+03 E0= -.82839469E+03  d E =-.150685E-33  mag=    36.0000

spin component  1
  0.5113  0.1513  0.0735  0.1357 -0.2697
  0.1513  0.6230  0.1372  0.0679  0.2154
  0.0735  0.1372  0.4325 -0.3071 -0.0643
  0.1357  0.0679 -0.3071  0.5106  0.0290
 -0.2697  0.2154 -0.0643  0.0290  0.4737
spin component  2
  0.0293 -0.0088 -0.0067 -0.0113  0.0188
 -0.0088  0.0230 -0.0106 -0.0050 -0.0148
 -0.0067 -0.0106  0.0393  0.0239  0.0056
 -0.0113 -0.0050  0.0239  0.0313 -0.0000
  0.0188 -0.0148  0.0056 -0.0000  0.0317
```

The traces are 2.5511 + 0.1546 = 2.7057.

With the density held, and LDAUU = 0.4 and LDAUJ = -0.4:

```
DAV:   5    -0.829909268850E+03   -0.48251E-06   -0.48200E-06  4830   0.856E-03
DAV:   6    -0.829909268983E+03   -0.13258E-06   -0.13248E-06  4545   0.719E-03
   1 F= -.82990927E+03 E0= -.82990927E+03  d E =-.251473E-39  mag=    36.0000

 total charge
# of ion       s       p       d       f       tot
    1        2.034   5.951   2.727   0.006  10.718
   50        2.034   5.952   2.697   0.006  10.688
   51        2.034   5.952   2.697   0.006  10.689
   52        2.034   5.952   2.696   0.006  10.688
   53        2.034   5.952   2.696   0.006  10.687
   54        2.034   5.952   2.697   0.006  10.689
   55        2.034   5.951   2.695   0.006  10.686
   56        2.034   5.952   2.696   0.006  10.688
   57        2.034   5.952   2.696   0.006  10.688
   58        2.034   5.951   2.696   0.006  10.687
   59        2.034   5.952   2.697   0.006  10.690
   60        2.034   5.952   2.698   0.006  10.690

 magnetization (x)
# of ion       s       p       d       f       tot
    1        0.010   0.010   2.440   0.000   2.461
   50        0.010   0.010   2.386   0.000   2.407
   51        0.010   0.010   2.386   0.000   2.407
   52        0.010   0.010   2.387   0.000   2.408
   53        0.010   0.010   2.385   0.000   2.406
   54        0.010   0.011   2.384   0.000   2.405
   55        0.010   0.010   2.387   0.000   2.408
   56        0.010   0.010   2.386   0.000   2.407
   57        0.010   0.010   2.385   0.000   2.406
   58        0.010   0.010   2.387   0.000   2.408
   59        0.010   0.010   2.384   0.000   2.405
   60        0.010   0.010   2.385   0.000   2.406
```

With the density held, and LDAUU = -0.4 and LDAUJ = 0.4:

```
DAV:   5    -0.827986271615E+03   -0.72662E-06   -0.72689E-06  4875   0.940E-03
DAV:   6    -0.827986271865E+03   -0.24949E-06   -0.24964E-06  4770   0.726E-03
   1 F= -.82798627E+03 E0= -.82798627E+03  d E =-.581063E-36  mag=    36.0000

 total charge
# of ion       s       p       d       f       tot
    1        2.034   5.951   2.666   0.006  10.657
   50        2.034   5.952   2.697   0.006  10.689
   51        2.034   5.952   2.697   0.006  10.689
   52        2.034   5.952   2.696   0.006  10.688
   53        2.034   5.952   2.697   0.006  10.689
   54        2.034   5.952   2.698   0.006  10.690
   55        2.034   5.951   2.695   0.006  10.686
   56        2.034   5.952   2.696   0.006  10.688
   57        2.034   5.952   2.698   0.006  10.690
   58        2.034   5.951   2.697   0.006  10.688
   59        2.034   5.952   2.697   0.006  10.690
   60        2.034   5.952   2.698   0.006  10.690

 magnetization (x)
# of ion       s       p       d       f       tot
    1        0.010   0.010   2.333   0.000   2.354
   50        0.010   0.010   2.386   0.000   2.407
   51        0.010   0.010   2.386   0.000   2.407
   52        0.010   0.010   2.387   0.000   2.408
   53        0.010   0.010   2.387   0.000   2.408
   54        0.010   0.011   2.385   0.000   2.406
   55        0.010   0.010   2.387   0.000   2.408
   56        0.010   0.010   2.386   0.000   2.407
   57        0.010   0.010   2.387   0.000   2.408
   58        0.010   0.010   2.388   0.000   2.409
   59        0.010   0.010   2.384   0.000   2.405
   60        0.010   0.010   2.385   0.000   2.406
```

Self-consistent, with LDAUU = 0.4 and LDAUJ = -0.4:

```
DAV:   9    -0.829908300850E+03    0.52215E-06   -0.43512E-07  4425   0.512E-03    0.204E-03
DAV:  10    -0.829908300881E+03   -0.30930E-07   -0.47806E-07  4365   0.456E-03
   1 F= -.82990830E+03 E0= -.82990830E+03  d E =-.162289E-38  mag=    36.0000

spin component  1
  0.5198  0.1514  0.0731  0.1358 -0.2701
  0.1514  0.6307  0.1371  0.0675  0.2156
  0.0731  0.1371  0.4411 -0.3067 -0.0640
  0.1358  0.0675 -0.3067  0.5189  0.0291
 -0.2701  0.2156 -0.0640  0.0291  0.4821
spin component  2
  0.0267 -0.0079 -0.0061 -0.0103  0.0171
 -0.0079  0.0209 -0.0096 -0.0045 -0.0134
 -0.0061 -0.0096  0.0358  0.0217  0.0051
 -0.0103 -0.0045  0.0217  0.0285 -0.0000
  0.0171 -0.0134  0.0051 -0.0000  0.0289
```

The traces are 2.5926 + 0.1408 = 2.7334.

Self-consistent, with LDAUU = -0.4 and LDAUJ = 0.4:

```
DAV:   9    -0.827985713322E+03   -0.31271E-06   -0.63976E-07  4755   0.590E-03    0.160E-03
DAV:  10    -0.827985713359E+03   -0.36351E-07   -0.47232E-07  4560   0.467E-03
   1 F= -.82798571E+03 E0= -.82798571E+03  d E =-.175524E-19  mag=    36.0000

spin component  1
  0.5065  0.1512  0.0737  0.1356 -0.2693
  0.1512  0.6187  0.1372  0.0680  0.2153
  0.0737  0.1372  0.4276 -0.3072 -0.0645
  0.1356  0.0680 -0.3072  0.5059  0.0290
 -0.2693  0.2153 -0.0645  0.0290  0.4690
spin component  2
  0.0333 -0.0100 -0.0075 -0.0129  0.0215
 -0.0100  0.0262 -0.0120 -0.0056 -0.0169
 -0.0075 -0.0120  0.0446  0.0272  0.0063
 -0.0129 -0.0056  0.0272  0.0356 -0.0001
  0.0215 -0.0169  0.0063 -0.0001  0.0360
```

The traces are 2.5277 + 0.1757 = 2.7034.

For shifts of ±0.4 eV, χ₀ = (2.750 − 2.643) / 0.8 = 0.13375 and χ = (2.7423 − 2.6936) / 0.8 = 0.06088 electrons per eV. So U = 1/χ − 1/χ₀ = 16.43 − 7.48 = 8.95 eV, which the rounding of the printed numbers leaves uncertain by 0.05.

The energy falls by Nα + χα²/2, so the last cycles' energies give the same quantities by another road: χ₀ = (2 × (-828.9370255) − (-830.0349880) − (-827.8605528)) / 0.4² = 0.13431, and χ = (2 × (-828.9370258) − (-830.0289836) − (-827.8547706)) / 0.4² = 0.06064. From these U = 9.05 eV.

For shifts of ±0.2 eV, χ₀ = (2.723 − 2.669) / 0.4 = 0.13500 and χ = (2.7300 − 2.7057) / 0.4 = 0.06075 electrons per eV. So U = 1/χ − 1/χ₀ = 16.46 − 7.41 = 9.05 eV, which the rounding of the printed numbers leaves uncertain by 0.10.

The energy falls by Nα + χα²/2, so the last cycles' energies give the same quantities by another road: χ₀ = (2 × (-828.9370255) − (-829.4832865) − (-828.3961303)) / 0.2² = 0.13415, and χ = (2 × (-828.9370258) − (-829.4817905) − (-828.3946857)) / 0.2² = 0.06062. From these U = 9.04 eV.

For Hund's J the two spins are counted apart. With the density held they are half the sum and half the difference of the charge and the moment.

| Run | Lowering of ↑ (eV) | Of ↓ (eV) | ↑ electrons | ↓ electrons |
| --- | --- | --- | --- | --- |
| bare | 0.4 | 0.4 | 2.5835 | 0.1665 |
| bare | -0.4 | -0.4 | 2.4995 | 0.1435 |
| bare | 0.4 | -0.4 | 2.5835 | 0.1435 |
| bare | -0.4 | 0.4 | 2.4995 | 0.1665 |
| screened | 0.4 | 0.4 | 2.5806 | 0.1617 |
| screened | -0.4 | -0.4 | 2.5412 | 0.1524 |
| screened | 0.4 | -0.4 | 2.5926 | 0.1408 |
| screened | -0.4 | 0.4 | 2.5277 | 0.1757 |

Half the sum of the two kinds of shift's slopes is the answer to ↑ alone, and half their difference that to ↓ alone. With a row for each spin that answers and a column for each that is shifted, χ₀ = [[0.1050, 0.0000], [0.0000, 0.0288]] and χ = [[0.0652, -0.0159], [-0.0160, 0.0276]]. Then f = χ⁻¹ − χ₀⁻¹ = [[8.35, 10.31], [10.35, 7.39]] eV, and J = (f↑↓ + f↓↑ − f↑↑ − f↓↓) / 4 = 1.23 eV. With no numerical error f↑↓ and f↓↑ would be equal. That formula weighs the two spins equally. Under opposite shifts they really change by a = 0.0811 and b = -0.0436 per eV, and with those weights J = −((f↑↑ − f↓↑)a + (f↑↓ − f↓↓)b) / (2(a − b)) = 1.16 eV. The latter is the one quoted, and moving the printed numbers at random by their rounding moves it by 0.064 eV.

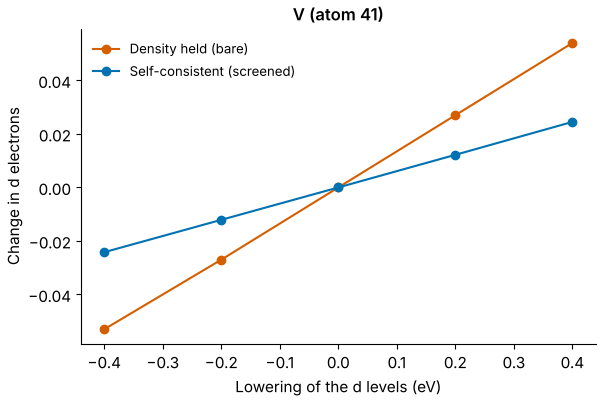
The electrons that one atom's shell gains as its levels are lowered, in the cell of 60 atoms. U is the inverse slope of the screened line less that of the bare one.

#### Results of the linear response

V (atom 41) has U = 8.95 eV in the cell of 60 atoms, from the counts. Its errors are 0.05 eV from the printed digits, 0.09 eV from the difference between counts and energies, 0.00 eV from halving the shift (by the energies), or 0.11 eV in quadrature. Its J is 1.16 ± 0.09 eV, with 0.06 from the printed digits, 0.07 from the weighting of the spins.

### The U that is adopted

All of this crystal's polymorphs share one U for each element, so that their results can be compared. It was fixed on polymorph F2, and is rounded to 0.1 eV. V takes the U that matches HSE06's moment, since a d shell's sharing of electrons with its neighbours sets bond lengths and magnetic couplings.

| Element | U (eV) | Fixed by |
| --- | --- | --- |
| V | 1.0 | HSE06's moment |

That U was fixed without the runs above, on another state of polymorph F2, which gave this scan.

A hybrid functional removes part of the same self-interaction error as a U does, with no parameter for each element. So one way to fix U is to ask at which value r²SCAN+U leaves the same moment on the open shell as HSE06 does. That moment measures how far the shell's electrons are shared with its neighbours. All these runs have the cell of 60 atoms, a 2×1×1 k-mesh and a cutoff of 500 eV, so that they can be compared directly. The U has Dudarev's form, in which it stands for U − J. The runs at U = 0, 2, 6, 8, 10 eV start from free atoms, like that at 4, as not every step away from it settled. Any other run, and HSE06, goes on from its orbitals. The inputs shown are excerpts, and the cycles shown are the last start's last. HSE06 has PRECFOCK = Fast. In the tables of moments, ion 41 is V, ion 42 is V, ion 43 is V, ion 44 is V, ion 45 is V, ion 46 is V, ion 47 is V, ion 48 is V, ion 49 is V, ion 50 is V, ion 51 is V, ion 52 is V.

#### r²SCAN+U at U = 0 eV, in another state

```
DAV:  20    -0.828675491864E+03   -0.17601E-03   -0.95113E-04  3840   0.138E-01    0.320E-01
DAV:  21    -0.828675515932E+03   -0.24069E-04   -0.51165E-04  3345   0.962E-02
   1 F= -.82867552E+03 E0= -.82867552E+03  d E =-.360755-104  mag=    35.9975

 magnetization (x)
# of ion       s       p       d       f       tot
   41        0.009   0.011   2.374   0.001   2.394
   42        0.009   0.011   2.372   0.001   2.392
   43        0.009   0.011   2.372   0.001   2.392
   44        0.009   0.011   2.369   0.001   2.389
   45        0.009   0.011   2.372   0.001   2.392
   46        0.009   0.011   2.369   0.001   2.389
   47        0.009   0.011   2.373   0.001   2.392
   48        0.009   0.011   2.370   0.001   2.390
   49        0.009   0.011   2.375   0.001   2.395
   50        0.009   0.011   2.373   0.001   2.392
   51        0.009   0.011   2.374   0.001   2.394
   52        0.009   0.011   2.371   0.001   2.391
```

| Spin | Highest filled level (eV) | Lowest empty level (eV) |
| --- | --- | --- |
| 1 | 4.2814 | 5.8383 |
| 2 | 0.7549 | 5.7867 |

The gap is 5.7867 − (4.2814) = 1.5053 eV.

#### r²SCAN+U at U = 2 eV, in another state

```
DAV:   4    -0.819190424833E+03    0.10088E-05   -0.35099E-05  2220   0.444E-02    0.126E-01
DAV:   5    -0.819190426301E+03   -0.14675E-05   -0.18915E-05  2055   0.312E-02
   1 F= -.81919043E+03 E0= -.81919043E+03  d E =-.401354E-23  mag=    36.0000

 magnetization (x)
# of ion       s       p       d       f       tot
   41        0.009   0.011   2.413   0.001   2.433
   42        0.009   0.011   2.412   0.001   2.432
   43        0.009   0.011   2.412   0.001   2.431
   44        0.009   0.011   2.409   0.001   2.429
   45        0.009   0.011   2.412   0.001   2.432
   46        0.009   0.011   2.410   0.001   2.430
   47        0.009   0.011   2.413   0.001   2.433
   48        0.009   0.011   2.410   0.001   2.430
   49        0.009   0.011   2.414   0.001   2.434
   50        0.009   0.011   2.413   0.001   2.433
   51        0.009   0.011   2.414   0.001   2.434
   52        0.009   0.011   2.411   0.001   2.431
```

| Spin | Highest filled level (eV) | Lowest empty level (eV) |
| --- | --- | --- |
| 1 | 3.6575 | 6.1719 |
| 2 | 0.7788 | 6.1662 |

The gap is 6.1662 − (3.6575) = 2.5087 eV.

#### r²SCAN+U at U = 4 eV, in another state

```
ENCUT = 500
LASPH = True
LMAXMIX = 6
EDIFF = 5.9999999999999995e-05
ISMEAR = 0
SIGMA = 0.03
ISPIN = 2
LDAU = True
LDAUTYPE = 2
LDAUL = -1 -1 2 -1 -1
LDAUU = 0 0 4 0 0
LDAUJ = 0 0 0 0 0
METAGGA = R2SCAN
ISTART = 0
ICHARG = 2
```

```
DAV:  20    -0.810502423509E+03   -0.10704E-03   -0.68396E-04  3180   0.130E-01    0.344E-01
DAV:  21    -0.810502444323E+03   -0.20813E-04   -0.59470E-04  3570   0.122E-01
   1 F= -.81050244E+03 E0= -.81050244E+03  d E =-.109572E-96  mag=    35.9980

 magnetization (x)
# of ion       s       p       d       f       tot
   41        0.009   0.011   2.449   0.001   2.469
   42        0.009   0.011   2.448   0.001   2.468
   43        0.009   0.011   2.448   0.001   2.468
   44        0.009   0.011   2.446   0.001   2.466
   45        0.009   0.011   2.448   0.001   2.468
   46        0.009   0.011   2.446   0.001   2.466
   47        0.009   0.011   2.449   0.001   2.469
   48        0.009   0.011   2.446   0.001   2.466
   49        0.009   0.011   2.450   0.001   2.470
   50        0.009   0.011   2.449   0.001   2.469
   51        0.009   0.011   2.450   0.001   2.469
   52        0.009   0.011   2.447   0.001   2.467
```

| Spin | Highest filled level (eV) | Lowest empty level (eV) |
| --- | --- | --- |
| 1 | 3.0117 | 6.3589 |
| 2 | 0.7991 | 6.3067 |

The gap is 6.3067 − (3.0117) = 3.2950 eV.

#### r²SCAN+U at U = 6 eV, in another state

```
DAV:  28    -0.802519549119E+03   -0.72999E-04   -0.29192E-04  2850   0.936E-02    0.697E-02
DAV:  29    -0.802519566511E+03   -0.17392E-04   -0.58837E-05  2370   0.632E-02
   1 F= -.80251957E+03 E0= -.80251957E+03  d E =-.589688E-16  mag=    36.0003

 magnetization (x)
# of ion       s       p       d       f       tot
   41        0.009   0.011   2.482   0.001   2.502
   42        0.009   0.011   2.481   0.001   2.501
   43        0.009   0.011   2.481   0.001   2.500
   44        0.009   0.011   2.479   0.001   2.499
   45        0.008   0.011   2.481   0.001   2.500
   46        0.009   0.011   2.479   0.001   2.499
   47        0.008   0.011   2.482   0.001   2.501
   48        0.009   0.011   2.479   0.001   2.499
   49        0.009   0.011   2.483   0.001   2.502
   50        0.009   0.011   2.482   0.001   2.501
   51        0.009   0.011   2.482   0.001   2.502
   52        0.009   0.011   2.480   0.001   2.500
```

| Spin | Highest filled level (eV) | Lowest empty level (eV) |
| --- | --- | --- |
| 1 | 2.3604 | 6.4092 |
| 2 | 0.8153 | 6.3639 |

The gap is 6.3639 − (2.3604) = 4.0035 eV.

#### r²SCAN+U at U = 8 eV, in another state

```
DAV:  32    -0.795158216922E+03   -0.69006E-04   -0.33389E-04  3075   0.727E-02    0.502E-02
DAV:  33    -0.795158235778E+03   -0.18856E-04   -0.62234E-05  2430   0.546E-02
   1 F= -.79515824E+03 E0= -.79515824E+03  d E =-.381559E-16  mag=    35.9994

 magnetization (x)
# of ion       s       p       d       f       tot
   41        0.008   0.011   2.512   0.001   2.531
   42        0.009   0.011   2.511   0.001   2.530
   43        0.008   0.011   2.510   0.001   2.530
   44        0.009   0.011   2.509   0.001   2.529
   45        0.008   0.011   2.511   0.001   2.530
   46        0.009   0.011   2.509   0.001   2.529
   47        0.008   0.011   2.511   0.001   2.531
   48        0.009   0.011   2.509   0.001   2.529
   49        0.008   0.011   2.512   0.001   2.532
   50        0.008   0.011   2.512   0.001   2.531
   51        0.008   0.011   2.512   0.001   2.532
   52        0.008   0.011   2.510   0.001   2.529
```

| Spin | Highest filled level (eV) | Lowest empty level (eV) |
| --- | --- | --- |
| 1 | 1.7116 | 6.4331 |
| 2 | 0.8291 | 6.3983 |

The gap is 6.3983 − (1.7116) = 4.6867 eV.

#### r²SCAN+U at U = 10 eV, in another state

```
DAV:  34    -0.788344720840E+03   -0.10212E-03   -0.15791E-03  3525   0.187E-01    0.243E-02
DAV:  35    -0.788344761020E+03   -0.40181E-04   -0.26244E-04  2745   0.980E-02
   1 F= -.78834476E+03 E0= -.78834476E+03  d E =-.750057E-23  mag=    36.0008

 magnetization (x)
# of ion       s       p       d       f       tot
   41        0.008   0.011   2.539   0.001   2.558
   42        0.008   0.011   2.538   0.001   2.558
   43        0.008   0.011   2.538   0.001   2.558
   44        0.008   0.011   2.537   0.001   2.556
   45        0.008   0.011   2.538   0.001   2.558
   46        0.008   0.011   2.537   0.001   2.557
   47        0.008   0.011   2.539   0.001   2.558
   48        0.008   0.011   2.537   0.001   2.557
   49        0.008   0.011   2.539   0.001   2.559
   50        0.008   0.011   2.539   0.001   2.558
   51        0.008   0.011   2.539   0.001   2.559
   52        0.008   0.011   2.537   0.001   2.557
```

| Spin | Highest filled level (eV) | Lowest empty level (eV) |
| --- | --- | --- |
| 1 | 1.3204 | 6.4480 |
| 2 | 0.8404 | 6.4214 |

The gap is 6.4214 − (1.3204) = 5.1010 eV.

#### HSE06, in another state

```
ENCUT = 500
LASPH = True
LMAXMIX = 6
EDIFF = 0.00023999999999999998
ISMEAR = 0
SIGMA = 0.03
ISPIN = 2
GGA = PE
LHFCALC = True
HFSCREEN = 0.20787
PRECFOCK = Fast
ISTART = 1
ICHARG = 0
```

```
DAV:   4    -0.392346343523E+03    0.38896E-04   -0.15878E-04  2184   0.108E-01    0.409E-02
DAV:   5    -0.392346325438E+03    0.18085E-04   -0.13424E-04  2148   0.840E-02
   1 F= -.39234633E+03 E0= -.39234633E+03  d E =-.783720E-32  mag=    36.0000

 magnetization (x)
# of ion       s       p       d       f       tot
   41        0.007   0.010   2.394   0.000   2.411
   42        0.007   0.010   2.393   0.000   2.410
   43        0.007   0.010   2.392   0.000   2.409
   44        0.007   0.010   2.390   0.000   2.407
   45        0.007   0.010   2.392   0.000   2.410
   46        0.007   0.010   2.390   0.000   2.408
   47        0.007   0.010   2.393   0.000   2.411
   48        0.007   0.010   2.391   0.000   2.408
   49        0.007   0.010   2.395   0.000   2.412
   50        0.007   0.010   2.394   0.000   2.411
   51        0.007   0.010   2.395   0.000   2.412
   52        0.007   0.010   2.391   0.000   2.409
```

| Spin | Highest filled level (eV) | Lowest empty level (eV) |
| --- | --- | --- |
| 1 | 3.2265 | 6.3395 |
| 2 | 0.2706 | 6.2715 |

The gap is 6.2715 − (3.2265) = 3.0450 eV.

#### Matching, in another state

The gap matches HSE06's at U = 2 + 2 × (3.0450 − 2.5087) / (3.2950 − 2.5087) = 3.36 eV. Between those runs, 0.1 eV of gap is worth 0.25 eV of U.

The gap reaches half of HSE06's at U = 0 + 2 × (1.5225 − 1.5053) / (2.5087 − 1.5053) = 0.03 eV. No shell that gets a U is given a lower one, so that the crystal stays clearly an insulator, as it is in HSE06.

V's mean moment is 2.3925 μB in HSE06, and 2.3720 and 2.4119 at U = 0 and 2 eV. So U = 0 + 2 × (2.3925 − 2.3720) / (2.4119 − 2.3720) = 1.03 eV. Atom by atom the same working gives 1.03, 1.05, 1.00, 1.05, 1.00, 1.02, 1.00, 1.05, 1.03, 1.05, 1.05, 1.00, and those that match have a standard deviation of 0.02 eV. The moment changes by 0.0199 μB per eV there, so its last printed digit is worth 0.05 eV. In quadrature these give ± 0.05 eV, which is numerical only.

```
```

### Limits

The open shells' moments start parallel. That need not be the lowest spin order, so gaps in another order or on another k-mesh will differ. There is no spin–orbit coupling, and the atoms are held where r²SCAN+rVV10 put them. The runs leave out rVV10. A U belongs to the projectors on which it acts, here those of VASP's V_sv_GW, and doesn't carry over to another code or another PAW file. Only the atoms named were shifted. Any other kind of site may answer differently, which the errors leave out. A matched U is a fit to HSE06, and the linear response's is a curvature of r²SCAN's energy, so the two need not agree, and neither's error covers their difference. The response is from one cell only, whose size is untested, for V (atom 41). No U of the scan gives V the moment that it has in HSE06. The electrons didn't settle at U = 0 eV. The adopted U was fixed earlier, on another state of polymorph F2, and can differ from this state's.

## Charges and bonding of KRbTlV3Cl9 in polymorph S1289

It is one ordered structure, in space group P1.

Bader's analysis divides space at the surfaces across which the electron density has no gradient, so that each nucleus has a basin. The basins were found in the density of all electrons, rebuilt from the projector-augmented waves, with the weights of Yu and Trinkle in critic2. The smooth valence density was then added up in them, since a grid can't resolve the cusps at the nuclei.

The cell has 60 atoms, and these vectors in Å, which fix the axes x, y and z and all fractional coordinates: a₁ = (9.4875, 0.0000, 0.0000); a₂ = (4.5017, 10.3916, 0.0000); a₃ = (1.5484, 3.4468, 14.5160). The density is that of r²SCAN+rVV10 in VASP at 600 eV, on a 2×2×2 mesh of k-points, and is tabulated on a grid of 144×162×216 points. A Hubbard U − J of 1 eV on the d shell of V is added, as calculated in VASP for this composition, chosen within the range tried to match HSE06's moment, and the structure is kept as it was relaxed, without a U and with the relaxation's own spins. The spins are parallel, as in the relaxation, which need not be the lowest order.

```
       N       E                     dE             d eps       ncg     rms          rms(c)
DAV:   1    -0.808861291211E+03   -0.80886E+03   -0.26619E-03 17550   0.218E-01    0.336E-01
DAV:   2    -0.808861333624E+03   -0.42413E-04   -0.44239E-04 13080   0.160E-01    0.313E-01
DAV:   3    -0.808861335167E+03   -0.15432E-05   -0.10060E-04 10005   0.763E-02    0.116E-01
DAV:   4    -0.808861340018E+03   -0.48515E-05   -0.52487E-05  8850   0.674E-02    0.110E-01
DAV:   5    -0.808861340763E+03   -0.74442E-06   -0.44286E-05  8430   0.574E-02
   1 F= -.80886134E+03 E0= -.80886134E+03  d E =-.313971E-25  mag=    36.0000
```

This is critic2's table, with the atoms in order of atomic number. Volumes are in bohr³, each of 0.14818 Å³. The last column has the valence electrons in each basin, and the columns cp, ncp and mult, which label the sites, aren't used. Nor are Pop and Lap, the sums of the whole density and its Laplacian, which the cusps spoil.

```
* Integrated atomic properties
# Integrable properties 1 to 4
# Id   cp   ncp   Name  Z   mult     Volume            Pop             Lap          electrons
  1    1    1      Cl   17  --   1.79440002E+02  1.91936473E+01  3.09103343E-01  7.73975411E+00
  2    2    2      Cl   17  --   1.80274517E+02  1.74030371E+01  9.16004836E-01  7.74278079E+00
  3    3    3      Cl   17  --   1.81205133E+02  1.76533536E+01  3.30221240E-01  7.74322932E+00
  4    4    4      Cl   17  --   1.76147594E+02  1.72463832E+01  3.60082899E+00  7.73661904E+00
  5    5    5      Cl   17  --   1.85045702E+02  1.73416959E+01 -3.30651616E-01  7.75199023E+00
  6    6    6      Cl   17  --   1.82137311E+02  1.73389625E+01  1.10062587E+00  7.74248790E+00
  7    7    7      Cl   17  --   1.85748493E+02  1.77924084E+01  1.46045046E+00  7.75901036E+00
  8    8    8      Cl   17  --   1.81966177E+02  1.76735296E+01  1.21679416E+00  7.74381568E+00
  9    9    9      Cl   17  --   2.00056189E+02  1.73479236E+01 -1.89742839E+00  7.76213056E+00
  10   10   10     Cl   17  --   2.00744604E+02  1.78261149E+01  1.36846340E+00  7.76436838E+00
  11   11   11     Cl   17  --   2.00235528E+02  1.77312742E+01 -2.61767059E+00  7.76229463E+00
  12   12   12     Cl   17  --   1.97143095E+02  1.73148088E+01 -1.81640144E+00  7.74547828E+00
  13   13   13     Cl   17  --   1.77853180E+02  1.85468412E+01  2.33511733E-01  7.73847809E+00
  14   14   14     Cl   17  --   1.77863959E+02  1.72488330E+01  5.77269552E-01  7.74028889E+00
  15   15   15     Cl   17  --   1.76301454E+02  1.76157581E+01  9.42234751E-01  7.73552382E+00
  16   16   16     Cl   17  --   1.79081451E+02  1.72104802E+01 -1.68806214E-01  7.74214802E+00
  17   17   17     Cl   17  --   1.81994759E+02  1.73256963E+01  1.21260046E-01  7.74209618E+00
  18   18   18     Cl   17  --   1.82875225E+02  1.75160870E+01  6.99726866E-01  7.75113847E+00
  19   19   19     Cl   17  --   1.85713455E+02  1.73288666E+01  1.11207394E+00  7.75178789E+00
  20   20   20     Cl   17  --   1.83752563E+02  1.74025000E+01  3.31760062E-01  7.75194091E+00
  21   21   21     Cl   17  --   2.03674105E+02  1.77185720E+01 -1.35150775E+00  7.77849481E+00
  22   22   22     Cl   17  --   1.96329486E+02  1.73726637E+01  1.37200886E+00  7.74595347E+00
  23   23   23     Cl   17  --   1.98408691E+02  1.76286966E+01 -2.25633207E+00  7.75959881E+00
  24   24   24     Cl   17  --   1.94449032E+02  1.74646397E+01 -1.46916121E+00  7.74525103E+00
  25   25   25     Cl   17  --   1.78033594E+02  2.01838819E+01 -7.81535939E-01  7.73837667E+00
  26   26   26     Cl   17  --   1.79546826E+02  1.72800883E+01 -2.52006178E-01  7.74267633E+00
  27   27   27     Cl   17  --   1.79378287E+02  1.80587128E+01 -2.38606683E-01  7.73992771E+00
  28   28   28     Cl   17  --   1.79016504E+02  1.73282351E+01  6.01900488E-01  7.74205452E+00
  29   29   29     Cl   17  --   1.90380876E+02  1.79841395E+01 -1.32388541E+00  7.76061227E+00
  30   30   30     Cl   17  --   1.88706826E+02  1.76358428E+01  2.15359799E+00  7.76088975E+00
  31   31   31     Cl   17  --   1.86351147E+02  1.74443001E+01  1.06949565E+00  7.75126449E+00
  32   32   32     Cl   17  --   1.84075573E+02  1.75128498E+01 -9.22377265E-01  7.75228537E+00
  33   33   33     Cl   17  --   1.99128282E+02  1.73168609E+01 -7.71623085E-01  7.76120268E+00
  34   34   34     Cl   17  --   1.89888090E+02  1.77790255E+01 -2.89523343E+00  7.72902711E+00
  35   35   35     Cl   17  --   2.07698195E+02  1.75600916E+01 -2.35387631E-01  7.78109805E+00
  36   36   36     Cl   17  --   1.96914066E+02  1.77664621E+01 -7.40734735E+00  7.74603641E+00
  37   37   37     K    19  --   1.37412226E+02  1.79880716E+01  3.46186115E+00  8.13801265E+00
  38   38   38     K    19  --   1.34178983E+02  1.78867603E+01 -3.37187758E+00  8.14234918E+00
  39   39   39     K    19  --   1.34105850E+02  1.74960681E+01 -3.72740880E+00  8.14270091E+00
  40   40   40     K    19  --   1.35801342E+02  1.86928519E+01 -1.09910398E+01  8.13998358E+00
  41   41   41     V    23  --   7.77667272E+01  2.12335269E+01 -9.67463666E-01  1.15707710E+01
  42   42   42     V    23  --   7.75230650E+01  2.46793237E+01 -3.77022849E+00  1.15711312E+01
  43   43   43     V    23  --   7.76293422E+01  2.11366468E+01  1.36796937E+00  1.15720519E+01
  44   44   44     V    23  --   7.74704631E+01  2.20798738E+01 -1.74575670E+00  1.15703016E+01
  45   45   45     V    23  --   7.76186271E+01  2.13890096E+01 -1.79947016E+00  1.15718096E+01
  46   46   46     V    23  --   7.74637288E+01  2.14696068E+01 -3.59053654E-01  1.15731860E+01
  47   47   47     V    23  --   7.77738703E+01  2.18165468E+01 -2.60014738E-02  1.15689664E+01
  48   48   48     V    23  --   7.78503266E+01  2.08406722E+01  8.70576907E-03  1.15734868E+01
  49   49   49     V    23  --   7.75222502E+01  2.13387239E+01 -1.11136279E+00  1.15711943E+01
  50   50   50     V    23  --   7.76356793E+01  2.12419618E+01  5.25414380E-02  1.15705044E+01
  51   51   51     V    23  --   7.73518345E+01  2.11383570E+01 -1.09980575E-01  1.15715976E+01
  52   52   52     V    23  --   7.73813567E+01  2.18947104E+01 -1.93800726E+00  1.15727768E+01
  53   53   53     Rb   37  --   1.67608957E+02  3.52662824E+01  1.72473145E+01  8.14672683E+00
  54   54   54     Rb   37  --   1.68815881E+02  3.74754528E+01  4.37172233E+00  8.14746352E+00
  55   55   55     Rb   37  --   1.67209262E+02  3.46970750E+01  1.53787682E+01  8.14976540E+00
  56   56   56     Rb   37  --   1.68704746E+02  3.49044026E+01 -4.08656238E+00  8.14782315E+00
  57   57   57     Tl   81  --   1.91892051E+02  7.99368261E+01 -3.84677764E+00  1.42531664E+01
  58   58   58     Tl   81  --   1.91930851E+02  7.49008166E+01 -6.12767348E+00  1.42475049E+01
  59   59   59     Tl   81  --   1.89553399E+02  7.54406343E+01  1.13435695E+01  1.42570263E+01
  60   60   60     Tl   81  --   1.92092035E+02  8.58174388E+01 -2.03515780E+00  1.42475867E+01
------------------------------------------------------------------------------------------------
  Sum                            9.65785283E+03  1.42685490E+03 -2.93831626E-11  5.39999998E+02
```

critic2 took 15.5 s, reading the grids included, with 16 threads (AMD EPYC).

The basins hold 540.000 of the cell's 540 valence electrons, and fill 1431.15 of its 1431.15 Å³. An atom's charge is the valence count that the calculation gives it, less the electrons N in its basin. Its radius is that of a sphere of the basin's volume.

The moments are sums of VASP's spin density in soft-edged spheres round the atoms, as large as can be without overlapping (radii V 1.10 Å). They miss the spin between the spheres, so they can lie below VASP's projected moments.

| Site | Atoms | Fractional position | Valence | N | Charge (e) | Volume (Å³) | Radius (Å) | Moment in a sphere (μB) |
| --- | --- | --- | --- | --- | --- | --- | --- | --- |
| K1 | 1 | 0.565 0.337 0.175 | 9 | 8.138 | +0.862 | 20.36 | 1.69 | 0.00 |
| K2 | 1 | 0.068 0.447 0.328 | 9 | 8.142 | +0.858 | 19.88 | 1.68 | 0.00 |
| K3 | 1 | 0.067 0.788 0.327 | 9 | 8.143 | +0.857 | 19.87 | 1.68 | 0.00 |
| K4 | 1 | 0.933 0.214 0.671 | 9 | 8.140 | +0.860 | 20.12 | 1.69 | 0.00 |
| Rb1 | 1 | 0.426 0.000 0.827 | 9 | 8.147 | +0.853 | 24.84 | 1.81 | 0.00 |
| Rb2 | 1 | 0.571 0.000 0.175 | 9 | 8.148 | +0.852 | 25.02 | 1.81 | 0.00 |
| Rb3 | 1 | 0.928 0.553 0.671 | 9 | 8.150 | +0.850 | 24.78 | 1.81 | 0.00 |
| Rb4 | 1 | 0.569 0.669 0.174 | 9 | 8.148 | +0.852 | 25.00 | 1.81 | 0.00 |
| Tl1 | 1 | 0.932 0.881 0.675 | 15 | 14.253 | +0.747 | 28.44 | 1.89 | +0.01 |
| Tl2 | 1 | 0.432 0.661 0.826 | 15 | 14.248 | +0.752 | 28.44 | 1.89 | +0.01 |
| Tl3 | 1 | 0.068 0.120 0.325 | 15 | 14.257 | +0.743 | 28.09 | 1.89 | +0.01 |
| Tl4 | 1 | 0.432 0.333 0.825 | 15 | 14.248 | +0.752 | 28.47 | 1.89 | +0.01 |
| V1 | 1 | 0.842 0.988 0.946 | 13 | 11.571 | +1.429 | 11.52 | 1.40 | +2.47 |
| V2 | 1 | 0.158 0.346 0.056 | 13 | 11.571 | +1.429 | 11.49 | 1.40 | +2.47 |
| V3 | 1 | 0.341 0.286 0.552 | 13 | 11.572 | +1.428 | 11.50 | 1.40 | +2.47 |
| V4 | 1 | 0.661 0.048 0.446 | 13 | 11.570 | +1.430 | 11.48 | 1.40 | +2.47 |
| V5 | 1 | 0.841 0.653 0.947 | 13 | 11.572 | +1.428 | 11.50 | 1.40 | +2.47 |
| V6 | 1 | 0.156 0.013 0.056 | 13 | 11.573 | +1.427 | 11.48 | 1.40 | +2.47 |
| V7 | 1 | 0.340 0.953 0.551 | 13 | 11.569 | +1.431 | 11.52 | 1.40 | +2.47 |
| V8 | 1 | 0.664 0.714 0.445 | 13 | 11.573 | +1.427 | 11.54 | 1.40 | +2.47 |
| V9 | 1 | 0.841 0.321 0.946 | 13 | 11.571 | +1.429 | 11.49 | 1.40 | +2.47 |
| V10 | 1 | 0.157 0.678 0.057 | 13 | 11.570 | +1.430 | 11.50 | 1.40 | +2.47 |
| V11 | 1 | 0.343 0.619 0.551 | 13 | 11.572 | +1.428 | 11.46 | 1.40 | +2.47 |
| V12 | 1 | 0.661 0.381 0.445 | 13 | 11.573 | +1.427 | 11.47 | 1.40 | +2.47 |
| Cl1 | 1 | 0.519 0.044 0.597 | 7 | 7.740 | -0.740 | 26.59 | 1.85 | 0.00 |
| Cl2 | 1 | 0.481 0.289 0.400 | 7 | 7.743 | -0.743 | 26.71 | 1.85 | 0.00 |
| Cl3 | 1 | 0.022 0.109 0.902 | 7 | 7.743 | -0.743 | 26.85 | 1.86 | 0.00 |
| Cl4 | 1 | 0.977 0.225 0.099 | 7 | 7.737 | -0.737 | 26.10 | 1.84 | 0.00 |
| Cl5 | 1 | 0.176 0.193 0.498 | 7 | 7.752 | -0.752 | 27.42 | 1.87 | +0.01 |
| Cl6 | 1 | 0.824 0.142 0.502 | 7 | 7.742 | -0.742 | 26.99 | 1.86 | +0.01 |
| Cl7 | 1 | 0.677 0.858 0.000 | 7 | 7.759 | -0.759 | 27.53 | 1.87 | +0.01 |
| Cl8 | 1 | 0.324 0.475 0.004 | 7 | 7.744 | -0.744 | 26.96 | 1.86 | +0.01 |
| Cl9 | 1 | 0.782 0.062 0.294 | 7 | 7.762 | -0.762 | 29.65 | 1.92 | +0.01 |
| Cl10 | 1 | 0.216 0.278 0.702 | 7 | 7.764 | -0.764 | 29.75 | 1.92 | +0.01 |
| Cl11 | 1 | 0.278 0.258 0.207 | 7 | 7.762 | -0.762 | 29.67 | 1.92 | +0.01 |
| Cl12 | 1 | 0.725 0.080 0.794 | 7 | 7.745 | -0.745 | 29.21 | 1.91 | +0.01 |
| Cl13 | 1 | 0.521 0.711 0.597 | 7 | 7.739 | -0.739 | 26.36 | 1.85 | 0.00 |
| Cl14 | 1 | 0.483 0.955 0.401 | 7 | 7.740 | -0.740 | 26.36 | 1.85 | 0.00 |
| Cl15 | 1 | 0.022 0.774 0.903 | 7 | 7.736 | -0.736 | 26.13 | 1.84 | 0.00 |
| Cl16 | 1 | 0.976 0.892 0.099 | 7 | 7.742 | -0.742 | 26.54 | 1.85 | 0.00 |
| Cl17 | 1 | 0.178 0.856 0.497 | 7 | 7.742 | -0.742 | 26.97 | 1.86 | +0.01 |
| Cl18 | 1 | 0.826 0.810 0.498 | 7 | 7.751 | -0.751 | 27.10 | 1.86 | +0.01 |
| Cl19 | 1 | 0.676 0.522 0.002 | 7 | 7.752 | -0.752 | 27.52 | 1.87 | +0.01 |
| Cl20 | 1 | 0.322 0.142 0.002 | 7 | 7.752 | -0.752 | 27.23 | 1.87 | +0.01 |
| Cl21 | 1 | 0.792 0.719 0.297 | 7 | 7.779 | -0.779 | 30.18 | 1.93 | +0.01 |
| Cl22 | 1 | 0.215 0.943 0.702 | 7 | 7.746 | -0.746 | 29.09 | 1.91 | +0.01 |
| Cl23 | 1 | 0.272 0.922 0.208 | 7 | 7.760 | -0.760 | 29.40 | 1.91 | +0.01 |
| Cl24 | 1 | 0.718 0.744 0.797 | 7 | 7.745 | -0.745 | 28.81 | 1.90 | +0.01 |
| Cl25 | 1 | 0.521 0.377 0.597 | 7 | 7.738 | -0.738 | 26.38 | 1.85 | 0.00 |
| Cl26 | 1 | 0.483 0.623 0.400 | 7 | 7.743 | -0.743 | 26.61 | 1.85 | 0.00 |
| Cl27 | 1 | 0.022 0.442 0.903 | 7 | 7.740 | -0.740 | 26.58 | 1.85 | 0.00 |
| Cl28 | 1 | 0.976 0.557 0.100 | 7 | 7.742 | -0.742 | 26.53 | 1.85 | 0.00 |
| Cl29 | 1 | 0.179 0.526 0.494 | 7 | 7.761 | -0.761 | 28.21 | 1.89 | +0.01 |
| Cl30 | 1 | 0.826 0.473 0.500 | 7 | 7.761 | -0.761 | 27.96 | 1.88 | +0.01 |
| Cl31 | 1 | 0.677 0.192 0.001 | 7 | 7.751 | -0.751 | 27.61 | 1.88 | +0.01 |
| Cl32 | 1 | 0.321 0.809 0.002 | 7 | 7.752 | -0.752 | 27.28 | 1.87 | +0.01 |
| Cl33 | 1 | 0.782 0.389 0.294 | 7 | 7.761 | -0.761 | 29.51 | 1.92 | +0.01 |
| Cl34 | 1 | 0.224 0.609 0.703 | 7 | 7.729 | -0.729 | 28.14 | 1.89 | +0.01 |
| Cl35 | 1 | 0.272 0.588 0.209 | 7 | 7.781 | -0.781 | 30.78 | 1.94 | +0.01 |
| Cl36 | 1 | 0.721 0.408 0.795 | 7 | 7.746 | -0.746 | 29.18 | 1.91 | +0.01 |

Hirshfeld's rule divides space otherwise. It shares the density at each point among the atoms in proportion to their free, neutral densities, and usually gives smaller charges. Here it was applied to the smooth valence density of the first run.

```
* Integrated atomic properties
# Integrable properties 1 to 4
# Id   cp   ncp   Name  Z   mult     Volume            Pop             Lap          electrons
  1    1    1      Cl   17  --   1.36572156E+02  1.84912085E+01 -1.43171413E+00  7.04591119E+00
  2    2    2      Cl   17  --   1.35703584E+02  1.66839606E+01 -1.43512984E+00  7.03275040E+00
  3    3    3      Cl   17  --   1.36891970E+02  1.69387895E+01 -1.43317012E+00  7.03758988E+00
  4    4    4      Cl   17  --   1.33622438E+02  1.65373762E+01 -1.41156303E+00  7.03613950E+00
  5    5    5      Cl   17  --   1.40477147E+02  1.66951577E+01 -1.31969639E+00  7.11280559E+00
  6    6    6      Cl   17  --   1.39166905E+02  1.67027895E+01 -1.29996591E+00  7.11307754E+00
  7    7    7      Cl   17  --   1.41008674E+02  1.71450027E+01 -1.34521598E+00  7.11935949E+00
  8    8    8      Cl   17  --   1.39310554E+02  1.70386090E+01 -1.30163239E+00  7.11566401E+00
  9    9    9      Cl   17  --   1.52036150E+02  1.67786389E+01 -1.20788939E+00  7.19849353E+00
  10   10   10     Cl   17  --   1.52864690E+02  1.72626384E+01 -1.20740035E+00  7.20656330E+00
  11   11   11     Cl   17  --   1.52293798E+02  1.71632031E+01 -1.21071303E+00  7.19994929E+00
  12   12   12     Cl   17  --   1.51392797E+02  1.67603424E+01 -1.17604739E+00  7.19588101E+00
  13   13   13     Cl   17  --   1.35201419E+02  1.78440074E+01 -1.42836233E+00  7.04400657E+00
  14   14   14     Cl   17  --   1.34943577E+02  1.65401629E+01 -1.41321653E+00  7.04033560E+00
  15   15   15     Cl   17  --   1.34756217E+02  1.69197323E+01 -1.39318224E+00  7.04761618E+00
  16   16   16     Cl   17  --   1.35267801E+02  1.64918665E+01 -1.43477030E+00  7.03254196E+00
  17   17   17     Cl   17  --   1.39161549E+02  1.66910703E+01 -1.29491583E+00  7.11426482E+00
  18   18   18     Cl   17  --   1.39575619E+02  1.68729988E+01 -1.31838388E+00  7.11545302E+00
  19   19   19     Cl   17  --   1.40748656E+02  1.66850718E+01 -1.32328709E+00  7.11522603E+00
  20   20   20     Cl   17  --   1.40107545E+02  1.67613159E+01 -1.31816507E+00  7.11802411E+00
  21   21   21     Cl   17  --   1.53680416E+02  1.71393940E+01 -1.24002536E+00  7.20584636E+00
  22   22   22     Cl   17  --   1.50771665E+02  1.68184068E+01 -1.17646668E+00  7.19655031E+00
  23   23   23     Cl   17  --   1.51313360E+02  1.70613861E+01 -1.21253901E+00  7.19792697E+00
  24   24   24     Cl   17  --   1.49894607E+02  1.69131563E+01 -1.17574519E+00  7.19861431E+00
  25   25   25     Cl   17  --   1.35080811E+02  1.94780501E+01 -1.45945800E+00  7.04099457E+00
  26   26   26     Cl   17  --   1.35199140E+02  1.65610816E+01 -1.43645389E+00  7.03270326E+00
  27   27   27     Cl   17  --   1.36570295E+02  1.73556338E+01 -1.41034673E+00  7.04545493E+00
  28   28   28     Cl   17  --   1.35252260E+02  1.66098684E+01 -1.43341455E+00  7.03271692E+00
  29   29   29     Cl   17  --   1.43026846E+02  1.73288540E+01 -1.36139027E+00  7.11310700E+00
  30   30   30     Cl   17  --   1.42131621E+02  1.69803150E+01 -1.35464443E+00  7.11322975E+00
  31   31   31     Cl   17  --   1.41210090E+02  1.68013501E+01 -1.32540202E+00  7.11553000E+00
  32   32   32     Cl   17  --   1.40175691E+02  1.68699092E+01 -1.32718789E+00  7.11661716E+00
  33   33   33     Cl   17  --   1.51609169E+02  1.67474035E+01 -1.20842579E+00  7.19744301E+00
  34   34   34     Cl   17  --   1.47564305E+02  1.72351633E+01 -1.15978032E+00  7.18924322E+00
  35   35   35     Cl   17  --   1.55850639E+02  1.69793552E+01 -1.23895111E+00  7.20684025E+00
  36   36   36     Cl   17  --   1.50845423E+02  1.72103070E+01 -1.19028071E+00  7.19468248E+00
  37   37   37     K    19  --   2.07904096E+02  1.86551574E+01  1.67511789E+00  8.79661635E+00
  38   38   38     K    19  --   2.03359007E+02  1.85610131E+01  1.69601518E+00  8.80775250E+00
  39   39   39     K    19  --   2.03581875E+02  1.81725032E+01  1.70141250E+00  8.81016356E+00
  40   40   40     K    19  --   2.06779366E+02  1.93736260E+01  1.71813306E+00  8.81119217E+00
  41   41   41     V    23  --   1.52435242E+02  2.25585730E+01  2.44667015E+00  1.28786715E+01
  42   42   42     V    23  --   1.51692512E+02  2.60068869E+01  2.43926908E+00  1.28813799E+01
  43   43   43     V    23  --   1.52863266E+02  2.24589394E+01  2.45974751E+00  1.28773500E+01
  44   44   44     V    23  --   1.51658960E+02  2.34070339E+01  2.45104293E+00  1.28801441E+01
  45   45   45     V    23  --   1.52262683E+02  2.27159109E+01  2.44934611E+00  1.28814278E+01
  46   46   46     V    23  --   1.51671052E+02  2.27919097E+01  2.42473359E+00  1.28782923E+01
  47   47   47     V    23  --   1.52369329E+02  2.31472023E+01  2.47714768E+00  1.28822725E+01
  48   48   48     V    23  --   1.52537970E+02  2.21568298E+01  2.41861806E+00  1.28727081E+01
  49   49   49     V    23  --   1.52540120E+02  2.26656461E+01  2.45456538E+00  1.28809322E+01
  50   50   50     V    23  --   1.52242077E+02  2.25650586E+01  2.43821002E+00  1.28765267E+01
  51   51   51     V    23  --   1.51927403E+02  2.24691636E+01  2.48447909E+00  1.28850527E+01
  52   52   52     V    23  --   1.51923426E+02  2.32164552E+01  2.43551808E+00  1.28774400E+01
  53   53   53     Rb   37  --   2.34976824E+02  3.59448703E+01  1.80168673E+00  8.81613710E+00
  54   54   54     Rb   37  --   2.35156190E+02  3.81282200E+01  1.72512787E+00  8.79427342E+00
  55   55   55     Rb   37  --   2.34391199E+02  3.53683616E+01  1.78724071E+00  8.81329490E+00
  56   56   56     Rb   37  --   2.34844761E+02  3.55526343E+01  1.70957576E+00  8.79046051E+00
  57   57   57     Tl   81  --   2.35792514E+02  8.03726013E+01  1.04948163E+00  1.46929702E+01
  58   58   58     Tl   81  --   2.35876088E+02  7.53441234E+01  1.07675092E+00  1.46932126E+01
  59   59   59     Tl   81  --   2.32089470E+02  7.58730155E+01  1.03091116E+00  1.46941721E+01
  60   60   60     Tl   81  --   2.35697813E+02  8.62555918E+01  1.06413203E+00  1.46884014E+01
------------------------------------------------------------------------------------------------
  Sum                            9.65785283E+03  1.42685490E+03  1.66377578E-10  5.39999998E+02
```

critic2 took 30.9 s, reading the grids included, with 16 threads (AMD EPYC).

| Element | Valence | Mean N | Hirshfeld charge (e) | Bader charge (e) |
| --- | --- | --- | --- | --- |
| Rb | 9 | 8.804 | +0.196 | +0.852 |
| K | 9 | 8.806 | +0.194 | +0.859 |
| Tl | 15 | 14.692 | +0.308 | +0.749 |
| V | 13 | 12.879 | +0.121 | +1.429 |
| Cl | 7 | 7.118 | -0.118 | -0.750 |

The nominal charges are oxidation states that were assumed with the composition, and not calculated, so they need not be this structure's. Against them the mean Bader charges are Rb +0.85 for +1 (85%), K +0.86 for +1 (86%), Tl +0.75 for +1 (75%), V +1.43 for +2 (71%) and Cl -0.75 for -1 (75%).

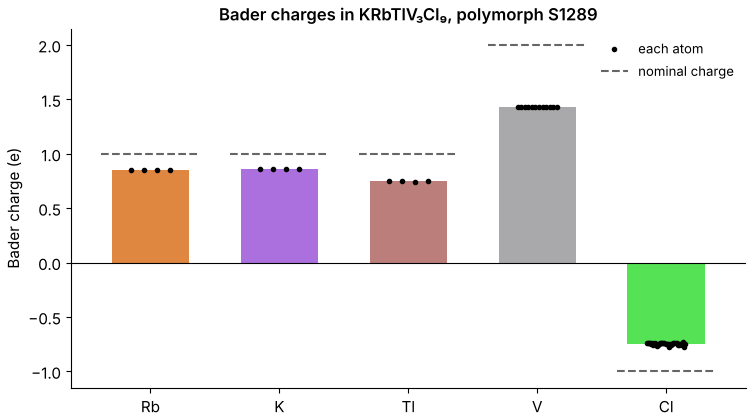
The Bader charge of each atom (dots) and each element's mean (bars), with the assumed nominal charges (dashed).

Neighbours are pairs with no third atom in the sphere that they span, and within 1.2 times either atom's nearest distance, with each distance scaled by the two covalent radii. A contact with under a fifth of the density of the densest one between the same elements is left out, as is one whose line dips twice. Along each pair's straight line the density of all electrons was interpolated, and its least value found. That lies close to the bond critical point of an unbent bond. It is low where closed shells touch, and higher where electrons are shared. Its place divides the distance into two radii.

| Pair | Distance (Å) | In the cell | Least density (e/Å³) | First radius (Å) | Second radius (Å) |
| --- | --- | --- | --- | --- | --- |
| V6–Cl23 | 2.429 | 1 | 0.329 | 1.07 | 1.36 |
| V3–Cl10 | 2.430 | 1 | 0.329 | 1.07 | 1.36 |
| V5–Cl24 | 2.430 | 1 | 0.328 | 1.07 | 1.36 |
| V8–Cl21 | 2.430 | 1 | 0.330 | 1.07 | 1.36 |
| V11–Cl34 | 2.430 | 1 | 0.327 | 1.07 | 1.36 |
| V12–Cl33 | 2.434 | 1 | 0.326 | 1.07 | 1.36 |
| V2–Cl11 | 2.435 | 1 | 0.325 | 1.07 | 1.36 |
| V1–Cl12 | 2.437 | 1 | 0.323 | 1.07 | 1.36 |
| V4–Cl9 | 2.437 | 1 | 0.324 | 1.07 | 1.36 |
| V7–Cl22 | 2.437 | 1 | 0.323 | 1.07 | 1.36 |
| V10–Cl35 | 2.438 | 1 | 0.324 | 1.07 | 1.37 |
| V9–Cl36 | 2.442 | 1 | 0.319 | 1.07 | 1.37 |
| V11–Cl17 | 2.484 | 1 | 0.287 | 1.09 | 1.39 |
| V4–Cl18 | 2.486 | 1 | 0.284 | 1.09 | 1.39 |
| V3–Cl5 | 2.488 | 1 | 0.284 | 1.09 | 1.39 |
| V12–Cl6 | 2.488 | 1 | 0.284 | 1.09 | 1.39 |
| V9–Cl31 | 2.489 | 1 | 0.283 | 1.07 | 1.42 |
| V2–Cl20 | 2.490 | 1 | 0.282 | 1.07 | 1.42 |
| V8–Cl18 | 2.490 | 1 | 0.283 | 1.10 | 1.39 |
| V9–Cl19 | 2.490 | 1 | 0.282 | 1.07 | 1.42 |
| V2–Cl8 | 2.491 | 1 | 0.282 | 1.07 | 1.42 |
| V12–Cl30 | 2.491 | 1 | 0.281 | 1.07 | 1.42 |
| V10–Cl32 | 2.492 | 1 | 0.281 | 1.07 | 1.42 |
| V10–Cl8 | 2.493 | 1 | 0.281 | 1.07 | 1.42 |
| V1–Cl7 | 2.494 | 1 | 0.279 | 1.07 | 1.42 |
| V5–Cl7 | 2.494 | 1 | 0.280 | 1.07 | 1.42 |
| V6–Cl32 | 2.494 | 1 | 0.280 | 1.07 | 1.42 |
| V6–Cl20 | 2.495 | 1 | 0.280 | 1.07 | 1.42 |
| V7–Cl17 | 2.497 | 1 | 0.278 | 1.07 | 1.42 |
| V4–Cl6 | 2.499 | 1 | 0.276 | 1.07 | 1.42 |
| V7–Cl5 | 2.500 | 1 | 0.276 | 1.07 | 1.43 |
| V11–Cl29 | 2.501 | 1 | 0.275 | 1.08 | 1.43 |
| V3–Cl29 | 2.503 | 1 | 0.274 | 1.08 | 1.43 |
| V1–Cl31 | 2.507 | 1 | 0.271 | 1.08 | 1.43 |
| V5–Cl19 | 2.507 | 1 | 0.271 | 1.08 | 1.43 |
| V8–Cl30 | 2.507 | 1 | 0.271 | 1.08 | 1.43 |
| V11–Cl26 | 2.508 | 1 | 0.267 | 1.08 | 1.43 |
| V5–Cl28 | 2.512 | 1 | 0.265 | 1.08 | 1.43 |
| V7–Cl14 | 2.512 | 1 | 0.265 | 1.08 | 1.43 |
| V3–Cl2 | 2.514 | 1 | 0.264 | 1.08 | 1.43 |
| V9–Cl4 | 2.514 | 1 | 0.264 | 1.08 | 1.43 |
| V1–Cl16 | 2.515 | 1 | 0.264 | 1.08 | 1.43 |
| V4–Cl1 | 2.516 | 1 | 0.263 | 1.08 | 1.43 |
| V12–Cl25 | 2.517 | 1 | 0.262 | 1.08 | 1.43 |
| V6–Cl3 | 2.520 | 1 | 0.260 | 1.08 | 1.44 |
| V8–Cl13 | 2.520 | 1 | 0.260 | 1.08 | 1.44 |
| V2–Cl27 | 2.522 | 1 | 0.259 | 1.08 | 1.44 |
| V10–Cl15 | 2.528 | 1 | 0.255 | 1.09 | 1.44 |
| V4–Cl2 | 2.533 | 1 | 0.253 | 1.09 | 1.44 |
| V5–Cl27 | 2.533 | 1 | 0.253 | 1.09 | 1.44 |
| V6–Cl4 | 2.533 | 1 | 0.253 | 1.09 | 1.44 |
| V1–Cl3 | 2.534 | 1 | 0.252 | 1.09 | 1.44 |
| V11–Cl25 | 2.534 | 1 | 0.253 | 1.09 | 1.44 |
| V10–Cl28 | 2.535 | 1 | 0.251 | 1.09 | 1.44 |
| V12–Cl2 | 2.535 | 1 | 0.252 | 1.09 | 1.44 |
| V2–Cl28 | 2.536 | 1 | 0.251 | 1.09 | 1.45 |
| V6–Cl16 | 2.536 | 1 | 0.252 | 1.09 | 1.45 |
| V8–Cl26 | 2.536 | 1 | 0.252 | 1.09 | 1.45 |
| V9–Cl3 | 2.536 | 1 | 0.251 | 1.09 | 1.45 |
| V9–Cl27 | 2.537 | 1 | 0.252 | 1.09 | 1.45 |
| V2–Cl4 | 2.538 | 1 | 0.250 | 1.09 | 1.45 |
| V12–Cl26 | 2.538 | 1 | 0.251 | 1.09 | 1.45 |
| V3–Cl25 | 2.539 | 1 | 0.249 | 1.09 | 1.45 |
| V5–Cl15 | 2.539 | 1 | 0.250 | 1.09 | 1.45 |
| V7–Cl1 | 2.539 | 1 | 0.250 | 1.09 | 1.45 |
| V10–Cl16 | 2.540 | 1 | 0.249 | 1.09 | 1.45 |
| V1–Cl15 | 2.541 | 1 | 0.249 | 1.09 | 1.45 |
| V4–Cl14 | 2.541 | 1 | 0.248 | 1.09 | 1.45 |
| V8–Cl14 | 2.542 | 1 | 0.248 | 1.09 | 1.45 |
| V11–Cl13 | 2.542 | 1 | 0.248 | 1.09 | 1.45 |
| V3–Cl1 | 2.543 | 1 | 0.248 | 1.09 | 1.45 |
| V7–Cl13 | 2.545 | 1 | 0.245 | 1.09 | 1.45 |
| Tl3–Cl23 | 3.117 | 1 | 0.139 | 1.56 | 1.56 |
| Tl3–Cl33 | 3.134 | 1 | 0.134 | 1.57 | 1.57 |
| Tl3–Cl9 | 3.134 | 1 | 0.134 | 1.57 | 1.57 |
| Tl3–Cl11 | 3.154 | 1 | 0.130 | 1.58 | 1.58 |
| Rb3–Cl24 | 3.178 | 1 | 0.098 | 1.56 | 1.62 |
| Rb4–Cl33 | 3.187 | 1 | 0.097 | 1.56 | 1.63 |
| Rb1–Cl10 | 3.191 | 1 | 0.096 | 1.56 | 1.63 |
| Rb3–Cl10 | 3.191 | 1 | 0.095 | 1.56 | 1.63 |
| Rb2–Cl9 | 3.192 | 1 | 0.096 | 1.56 | 1.63 |
| Rb3–Cl36 | 3.205 | 1 | 0.093 | 1.57 | 1.63 |
| Rb1–Cl24 | 3.211 | 1 | 0.091 | 1.57 | 1.64 |
| Rb3–Cl34 | 3.213 | 1 | 0.090 | 1.57 | 1.64 |
| Rb1–Cl22 | 3.223 | 1 | 0.089 | 1.58 | 1.64 |
| Rb2–Cl21 | 3.229 | 1 | 0.089 | 1.58 | 1.65 |
| Rb4–Cl23 | 3.231 | 1 | 0.088 | 1.58 | 1.65 |
| Rb4–Cl21 | 3.231 | 1 | 0.089 | 1.58 | 1.65 |
| Rb2–Cl11 | 3.234 | 1 | 0.087 | 1.58 | 1.65 |
| Rb2–Cl23 | 3.249 | 1 | 0.085 | 1.59 | 1.66 |
| Rb4–Cl35 | 3.253 | 1 | 0.085 | 1.59 | 1.66 |
| Rb3–Cl18 | 3.256 | 1 | 0.081 | 1.60 | 1.66 |
| Rb1–Cl12 | 3.271 | 1 | 0.081 | 1.60 | 1.67 |
| Rb3–Cl30 | 3.274 | 1 | 0.078 | 1.60 | 1.67 |
| Rb2–Cl7 | 3.282 | 1 | 0.077 | 1.61 | 1.67 |
| Rb4–Cl19 | 3.284 | 1 | 0.076 | 1.61 | 1.67 |
| Rb1–Cl20 | 3.285 | 1 | 0.076 | 1.61 | 1.68 |
| Rb2–Cl31 | 3.291 | 1 | 0.075 | 1.61 | 1.68 |
| Rb4–Cl7 | 3.292 | 1 | 0.075 | 1.61 | 1.68 |
| Rb1–Cl32 | 3.301 | 1 | 0.073 | 1.62 | 1.68 |
| Rb4–Cl32 | 3.310 | 1 | 0.073 | 1.62 | 1.69 |
| Rb2–Cl20 | 3.318 | 1 | 0.072 | 1.63 | 1.69 |
| Rb1–Cl7 | 3.333 | 1 | 0.070 | 1.63 | 1.70 |
| Rb3–Cl29 | 3.362 | 1 | 0.066 | 1.65 | 1.71 |
| Rb4–Cl26 | 3.365 | 1 | 0.061 | 1.65 | 1.72 |
| Rb2–Cl14 | 3.366 | 1 | 0.061 | 1.65 | 1.72 |
| Rb1–Cl1 | 3.435 | 1 | 0.053 | 1.68 | 1.75 |
| Rb3–Cl27 | 3.466 | 1 | 0.049 | 1.70 | 1.77 |
| Rb1–Cl3 | 3.672 | 1 | 0.034 | 1.80 | 1.87 |
| Rb2–Cl16 | 3.687 | 1 | 0.033 | 1.81 | 1.88 |
| Rb4–Cl28 | 3.701 | 1 | 0.032 | 1.81 | 1.89 |
| Rb3–Cl13 | 3.703 | 1 | 0.032 | 1.81 | 1.89 |
| K3–Cl23 | 3.090 | 1 | 0.090 | 1.45 | 1.64 |
| K3–Cl21 | 3.105 | 1 | 0.087 | 1.46 | 1.65 |
| K2–Cl21 | 3.110 | 1 | 0.086 | 1.46 | 1.65 |
| K2–Cl11 | 3.110 | 1 | 0.086 | 1.46 | 1.65 |
| K2–Cl35 | 3.121 | 1 | 0.085 | 1.47 | 1.65 |
| K4–Cl12 | 3.123 | 1 | 0.084 | 1.47 | 1.66 |
| K3–Cl35 | 3.136 | 1 | 0.082 | 1.47 | 1.66 |
| K4–Cl22 | 3.136 | 1 | 0.082 | 1.47 | 1.66 |
| K1–Cl11 | 3.147 | 1 | 0.080 | 1.48 | 1.67 |
| K4–Cl10 | 3.153 | 1 | 0.079 | 1.48 | 1.67 |
| K1–Cl33 | 3.158 | 1 | 0.079 | 1.48 | 1.67 |
| K2–Cl33 | 3.159 | 1 | 0.077 | 1.48 | 1.67 |
| K3–Cl9 | 3.163 | 1 | 0.077 | 1.49 | 1.68 |
| K1–Cl9 | 3.166 | 1 | 0.077 | 1.49 | 1.68 |
| K4–Cl36 | 3.169 | 1 | 0.076 | 1.49 | 1.68 |
| K1–Cl35 | 3.191 | 1 | 0.073 | 1.50 | 1.69 |
| K2–Cl5 | 3.222 | 1 | 0.065 | 1.51 | 1.71 |
| K3–Cl17 | 3.229 | 1 | 0.064 | 1.52 | 1.71 |
| K4–Cl6 | 3.231 | 1 | 0.064 | 1.52 | 1.71 |
| K3–Cl29 | 3.240 | 1 | 0.062 | 1.52 | 1.72 |
| K3–Cl18 | 3.241 | 1 | 0.064 | 1.52 | 1.72 |
| K2–Cl29 | 3.247 | 1 | 0.061 | 1.53 | 1.72 |
| K4–Cl30 | 3.249 | 1 | 0.062 | 1.53 | 1.72 |
| K1–Cl8 | 3.258 | 1 | 0.062 | 1.53 | 1.73 |
| K1–Cl19 | 3.270 | 1 | 0.059 | 1.54 | 1.73 |
| K2–Cl30 | 3.271 | 1 | 0.060 | 1.54 | 1.73 |
| K4–Cl5 | 3.281 | 1 | 0.059 | 1.54 | 1.74 |
| K1–Cl31 | 3.294 | 1 | 0.056 | 1.55 | 1.75 |
| K1–Cl2 | 3.346 | 1 | 0.047 | 1.57 | 1.77 |
| K3–Cl16 | 3.402 | 1 | 0.041 | 1.60 | 1.80 |
| K2–Cl28 | 3.406 | 1 | 0.041 | 1.60 | 1.81 |
| K4–Cl3 | 3.439 | 1 | 0.038 | 1.62 | 1.82 |
| Rb3–Tl1 | 3.737 | 1 | 0.037 | 1.79 | 1.94 |
| Rb1–Tl4 | 3.786 | 1 | 0.034 | 1.82 | 1.97 |
| Rb1–Tl2 | 3.816 | 1 | 0.032 | 1.83 | 1.98 |
| Rb3–V8 | 4.007 | 1 | 0.032 | 1.88 | 2.12 |
| Rb4–V5 | 4.045 | 1 | 0.030 | 1.90 | 2.14 |
| Rb1–V6 | 4.055 | 1 | 0.030 | 1.91 | 2.15 |
| Rb2–V1 | 4.065 | 1 | 0.030 | 1.91 | 2.15 |
| K2–Tl3 | 3.723 | 1 | 0.029 | 1.71 | 2.01 |
| K3–Tl3 | 3.755 | 1 | 0.028 | 1.73 | 2.03 |
| K4–Tl1 | 3.767 | 1 | 0.027 | 1.73 | 2.03 |
| K2–V3 | 4.032 | 1 | 0.027 | 1.77 | 2.26 |
| K4–V12 | 4.051 | 1 | 0.027 | 1.78 | 2.27 |
| K3–V11 | 4.053 | 1 | 0.027 | 1.78 | 2.27 |
| Rb2–Rb4 | 3.756 | 1 | 0.024 | 1.88 | 1.88 |
| K1–Rb4 | 3.770 | 1 | 0.018 | 1.81 | 1.96 |
| K1–Rb2 | 3.799 | 1 | 0.017 | 1.82 | 1.98 |
| K4–Rb3 | 3.822 | 1 | 0.017 | 1.83 | 1.99 |
| K2–K3 | 3.847 | 1 | 0.015 | 1.92 | 1.92 |

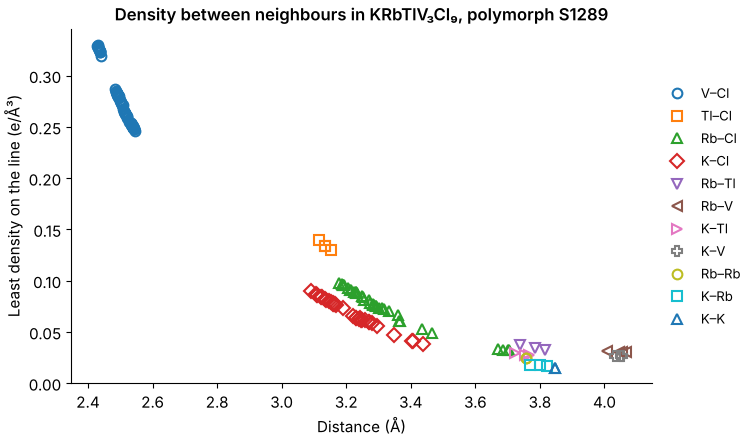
The least electron density on the straight line between each pair of neighbours, against their distance.

This is the density in e/Å³ along the densest contact of each pair of elements, against the share of the way from the first atom to the second.

| Share | V–Cl, 2.43 Å | Tl–Cl, 3.12 Å | Rb–Cl, 3.18 Å | K–Cl, 3.09 Å | Rb–Tl, 3.74 Å | Rb–V, 4.01 Å | K–Tl, 3.72 Å | K–V, 4.03 Å | Rb–Rb, 3.76 Å | K–Rb, 3.77 Å | K–K, 3.85 Å |
| --- | --- | --- | --- | --- | --- | --- | --- | --- | --- | --- | --- |
| 0.15 | 10.5 | 16.4 | 5.85 | 4.16 | 3.41 | 2.87 | 3.26 | 2.79 | 3.37 | 3.18 | 3.07 |
| 0.20 | 6.12 | 6.41 | 2.53 | 2.65 | 1.72 | 1.4 | 1.55 | 1.15 | 1.7 | 1.48 | 1.38 |
| 0.25 | 2.84 | 2.46 | 1.44 | 1.35 | 0.823 | 0.611 | 0.614 | 0.409 | 0.809 | 0.578 | 0.52 |
| 0.30 | 1.24 | 1.03 | 0.752 | 0.623 | 0.358 | 0.245 | 0.23 | 0.141 | 0.35 | 0.213 | 0.187 |
| 0.35 | 0.584 | 0.487 | 0.372 | 0.282 | 0.153 | 0.0994 | 0.0891 | 0.0547 | 0.147 | 0.0799 | 0.0697 |
| 0.40 | 0.363 | 0.26 | 0.189 | 0.14 | 0.0693 | 0.0473 | 0.0413 | 0.0302 | 0.0635 | 0.0336 | 0.0299 |
| 0.45 | 0.333 | 0.164 | 0.113 | 0.0929 | 0.041 | 0.0327 | 0.0295 | 0.0269 | 0.032 | 0.0195 | 0.0175 |
| 0.50 | 0.396 | 0.139 | 0.0992 | 0.0984 | 0.0388 | 0.0331 | 0.0344 | 0.0318 | 0.0242 | 0.0188 | 0.0146 |
| 0.55 | 0.529 | 0.165 | 0.131 | 0.145 | 0.0558 | 0.0417 | 0.0547 | 0.042 | 0.0319 | 0.0292 | 0.0175 |
| 0.60 | 0.739 | 0.246 | 0.214 | 0.242 | 0.1 | 0.0576 | 0.101 | 0.0581 | 0.0634 | 0.0607 | 0.03 |
| 0.65 | 1.04 | 0.412 | 0.377 | 0.422 | 0.199 | 0.0881 | 0.201 | 0.0874 | 0.147 | 0.143 | 0.0698 |
| 0.70 | 1.44 | 0.709 | 0.669 | 0.734 | 0.43 | 0.159 | 0.436 | 0.155 | 0.35 | 0.342 | 0.187 |
| 0.75 | 1.86 | 1.18 | 1.14 | 1.22 | 1.04 | 0.37 | 1.06 | 0.357 | 0.808 | 0.794 | 0.521 |
| 0.80 | 2.39 | 1.76 | 1.74 | 1.8 | 2.97 | 1.15 | 3.02 | 1.11 | 1.7 | 1.68 | 1.38 |
| 0.85 | 6.04 | 2.54 | 2.46 | 2.6 | 9.41 | 4.05 | 9.54 | 3.95 | 3.36 | 3.33 | 3.07 |

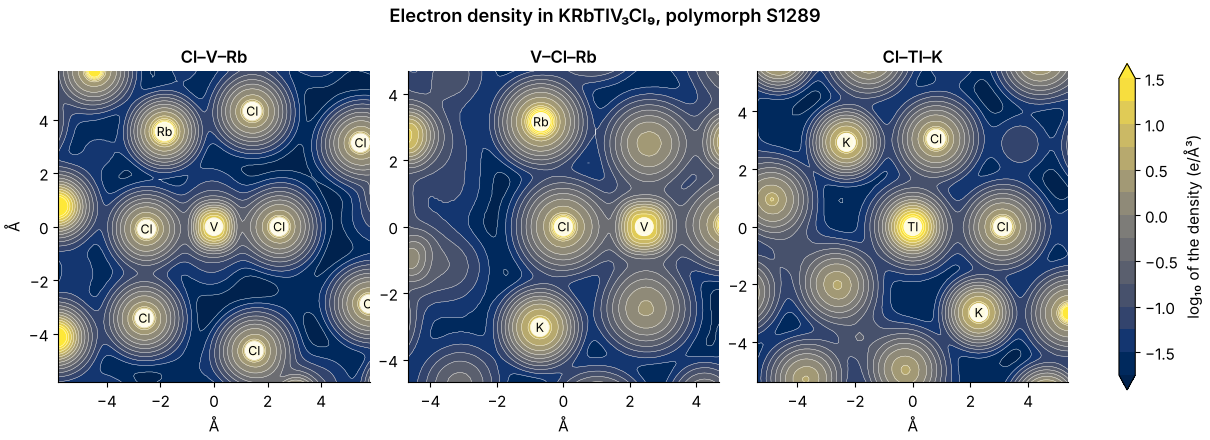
The density of all electrons in planes through Cl–V–Rb, V–Cl–Rb and Cl–Tl–K, with contours a quarter of a decade apart. Atoms within 0.35 Å of a plane are labelled.

The electron localisation function, ELF, is near 1 where electrons pair, 0.5 in a uniform gas, and near 0 between closed shells. It was found from the smooth valence orbitals, as the mean of the two spins', on a grid of 60×70×90 points, so it is only qualitative near a nucleus, and means nothing inside the cores. These are its values along the same lines.

| Share | V–Cl | Tl–Cl | Rb–Cl | K–Cl | Rb–Tl | Rb–V | K–Tl | K–V | Rb–Rb | K–Rb | K–K |
| --- | --- | --- | --- | --- | --- | --- | --- | --- | --- | --- | --- |
| 0.25 | 0.58 | 0.25 | 0.89 | 0.86 | 0.87 | 0.84 | 0.81 | 0.74 | 0.87 | 0.81 | 0.79 |
| 0.30 | 0.38 | 0.38 | 0.85 | 0.78 | 0.77 | 0.65 | 0.57 | 0.36 | 0.77 | 0.59 | 0.52 |
| 0.35 | 0.15 | 0.37 | 0.68 | 0.47 | 0.46 | 0.23 | 0.18 | 0.05 | 0.53 | 0.21 | 0.15 |
| 0.40 | 0.06 | 0.25 | 0.28 | 0.11 | 0.10 | 0.03 | 0.02 | 0.01 | 0.16 | 0.03 | 0.02 |
| 0.45 | 0.14 | 0.13 | 0.06 | 0.03 | 0.02 | 0.01 | 0.01 | 0.01 | 0.02 | 0.01 | 0.01 |
| 0.50 | 0.42 | 0.10 | 0.05 | 0.07 | 0.02 | 0.02 | 0.03 | 0.03 | 0.01 | 0.01 | 0.00 |
| 0.55 | 0.72 | 0.22 | 0.21 | 0.36 | 0.10 | 0.04 | 0.13 | 0.04 | 0.02 | 0.02 | 0.01 |
| 0.60 | 0.84 | 0.54 | 0.60 | 0.71 | 0.28 | 0.07 | 0.29 | 0.07 | 0.16 | 0.18 | 0.02 |
| 0.65 | 0.87 | 0.78 | 0.81 | 0.84 | 0.37 | 0.11 | 0.37 | 0.10 | 0.53 | 0.52 | 0.15 |
| 0.70 | 0.87 | 0.86 | 0.87 | 0.88 | 0.41 | 0.17 | 0.41 | 0.16 | 0.77 | 0.77 | 0.53 |
| 0.75 | 0.84 | 0.88 | 0.89 | 0.89 | 0.39 | 0.29 | 0.39 | 0.28 | 0.87 | 0.87 | 0.79 |

| Pair | Mean ELF where the density is least |
| --- | --- |
| V–Cl | 0.08 |
| Tl–Cl | 0.10 |
| Rb–Cl | 0.03 |
| K–Cl | 0.03 |
| Rb–Tl | 0.02 |
| Rb–V | 0.01 |
| K–Tl | 0.01 |
| K–V | 0.01 |
| Rb–Rb | 0.01 |
| K–Rb | 0.00 |
| K–K | 0.00 |

Its maxima above 0.6 that lie over 0.45 Å from every nucleus mark bonding pairs, lone pairs, or the closed outer shell of an anion or a cation. One this close to a heavy atom can lie inside its core. In a void with almost no density the function is unreliable. Those over 0.5 Å beyond the nearest atom's covalent radius aren't listed. This is the highest beside each site.

| Nearest site | ELF | Fractional position | Distance (Å) | Next nearest | Its distance (Å) |
| --- | --- | --- | --- | --- | --- |
| Cl27 | 0.91 | 0.067 0.443 0.856 | 0.79 | Rb3 | 2.95 |
| Cl14 | 0.91 | 0.433 0.986 0.356 | 0.78 | Rb2 | 2.88 |
| Cl26 | 0.91 | 0.433 0.657 0.356 | 0.79 | Rb4 | 2.88 |
| Cl1 | 0.91 | 0.567 0.014 0.644 | 0.80 | Rb1 | 2.92 |
| Cl3 | 0.91 | 0.067 0.114 0.856 | 0.78 | K4 | 2.92 |
| Cl2 | 0.91 | 0.433 0.314 0.356 | 0.78 | K1 | 2.86 |
| Cl15 | 0.91 | 0.067 0.771 0.856 | 0.79 | Tl1 | 2.87 |
| Cl28 | 0.91 | 0.933 0.557 0.144 | 0.75 | K2 | 2.91 |
| Cl4 | 0.91 | 0.933 0.229 0.144 | 0.76 | Tl3 | 2.88 |
| Cl16 | 0.91 | 0.933 0.886 0.144 | 0.75 | K3 | 2.90 |
| Cl25 | 0.91 | 0.567 0.343 0.644 | 0.79 | Tl4 | 2.87 |
| Cl13 | 0.91 | 0.567 0.686 0.644 | 0.80 | Tl2 | 2.89 |
| Cl8 | 0.91 | 0.400 0.443 0.033 | 0.79 | K1 | 2.51 |
| Cl18 | 0.90 | 0.900 0.800 0.467 | 0.79 | K3 | 2.49 |
| Cl29 | 0.90 | 0.100 0.543 0.522 | 0.80 | Rb3 | 2.62 |
| Cl30 | 0.90 | 0.900 0.457 0.467 | 0.81 | K2 | 2.49 |
| Cl5 | 0.90 | 0.100 0.214 0.522 | 0.75 | K4 | 2.61 |
| Cl32 | 0.90 | 0.400 0.771 0.033 | 0.83 | Rb4 | 2.53 |
| Cl20 | 0.90 | 0.400 0.100 0.033 | 0.82 | Rb2 | 2.54 |
| Cl17 | 0.90 | 0.100 0.871 0.522 | 0.77 | Tl1 | 2.66 |
| Cl7 | 0.90 | 0.600 0.900 0.967 | 0.83 | Rb1 | 2.54 |
| Cl6 | 0.90 | 0.900 0.129 0.478 | 0.75 | Tl3 | 2.65 |
| Cl31 | 0.90 | 0.600 0.229 0.978 | 0.75 | Tl4 | 2.66 |
| Cl19 | 0.90 | 0.600 0.557 0.978 | 0.75 | Tl2 | 2.64 |
| Rb3 | 0.90 | 0.950 0.529 0.722 | 0.77 | Cl27 | 2.69 |
| Rb1 | 0.90 | 0.450 0.000 0.778 | 0.75 | Cl1 | 2.69 |
| Rb4 | 0.90 | 0.650 0.643 0.156 | 0.75 | Cl19 | 2.91 |
| Rb2 | 0.90 | 0.533 0.000 0.222 | 0.76 | Cl14 | 2.63 |
| Cl12 | 0.89 | 0.683 0.043 0.778 | 0.78 | Rb1 | 2.67 |
| Cl24 | 0.89 | 0.650 0.814 0.789 | 0.79 | Rb1 | 2.47 |
| Cl11 | 0.89 | 0.250 0.314 0.233 | 0.78 | K2 | 2.40 |
| Cl33 | 0.89 | 0.817 0.443 0.278 | 0.78 | K2 | 2.60 |
| Cl34 | 0.89 | 0.167 0.571 0.711 | 0.79 | Rb3 | 2.50 |
| Cl22 | 0.89 | 0.217 0.000 0.722 | 0.79 | Rb1 | 2.66 |
| Cl23 | 0.89 | 0.267 0.857 0.233 | 0.76 | K3 | 2.50 |
| Cl35 | 0.89 | 0.267 0.643 0.233 | 0.78 | K3 | 2.53 |
| Cl9 | 0.89 | 0.833 0.986 0.289 | 0.82 | K3 | 2.44 |
| Cl36 | 0.89 | 0.733 0.471 0.767 | 0.78 | Rb3 | 2.55 |
| Cl21 | 0.89 | 0.800 0.657 0.278 | 0.80 | K2 | 2.71 |
| Cl10 | 0.89 | 0.233 0.200 0.722 | 0.81 | Rb1 | 2.54 |
| K1 | 0.88 | 0.550 0.329 0.222 | 0.70 | Cl2 | 2.65 |
| K4 | 0.88 | 0.967 0.171 0.711 | 0.68 | Cl22 | 2.75 |
| K2 | 0.88 | 0.033 0.486 0.289 | 0.66 | Cl21 | 2.74 |
| K3 | 0.88 | 0.033 0.829 0.289 | 0.66 | Cl9 | 2.78 |
| V10 | 0.83 | 0.167 0.629 0.078 | 0.55 | Cl35 | 2.17 |
| V6 | 0.83 | 0.183 0.014 0.022 | 0.54 | Cl3 | 2.24 |
| V12 | 0.83 | 0.633 0.400 0.411 | 0.55 | Cl33 | 2.13 |
| V8 | 0.83 | 0.650 0.671 0.467 | 0.56 | Cl30 | 2.17 |
| V2 | 0.83 | 0.167 0.371 0.078 | 0.52 | Cl11 | 2.15 |
| V5 | 0.83 | 0.783 0.671 0.944 | 0.50 | Cl24 | 2.21 |
| V1 | 0.83 | 0.817 0.986 0.978 | 0.51 | Cl16 | 2.25 |
| V9 | 0.83 | 0.783 0.343 0.944 | 0.51 | Cl19 | 2.22 |
| V11 | 0.83 | 0.333 0.657 0.567 | 0.52 | Cl17 | 2.20 |
| V4 | 0.83 | 0.633 0.071 0.411 | 0.56 | Cl9 | 2.13 |
| V3 | 0.83 | 0.350 0.329 0.533 | 0.53 | Cl29 | 2.15 |
| V7 | 0.83 | 0.283 0.971 0.556 | 0.49 | Cl22 | 2.20 |

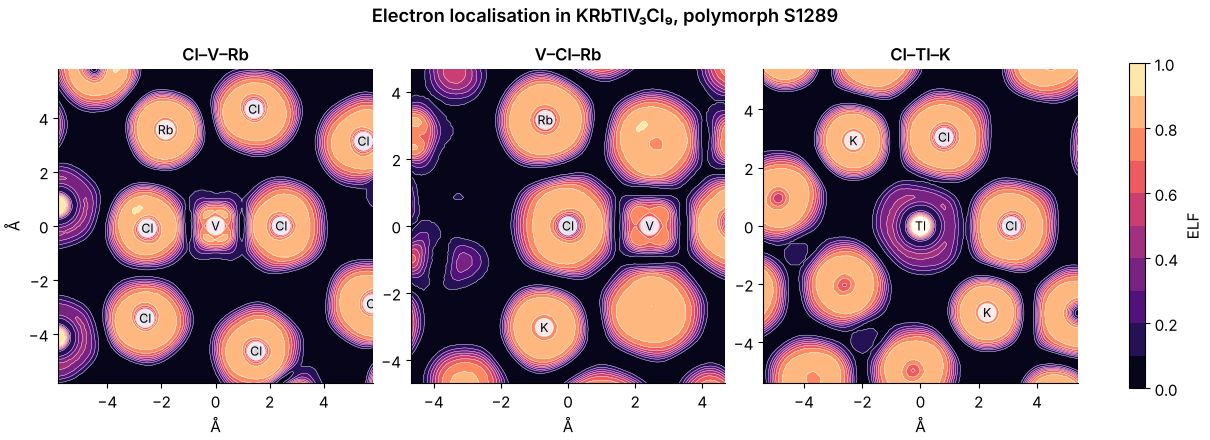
The electron localisation function of the valence electrons in planes through Cl–V–Rb, V–Cl–Rb and Cl–Tl–K. Atoms within 0.35 Å of a plane are labelled, and values inside their cores mean nothing. Any specks or ragged edges where the density is low are numerical noise.

VASP averages an electron's electrostatic energy in the smooth density over a small sphere round each nucleus. Between atoms of one element, a lower energy tends to bind the core electrons more tightly. It isn't a core level, which also feels exchange and correlation, and the true shape of the atom's own shells inside its sphere. So calculated core levels can split by more or less. These are VASP's values in eV, with the atoms in order of atomic number.

```
 average (electrostatic) potential at core
       1-150.7566       2-150.7724       3-150.7978       4-150.7750       5-150.3248
       6-150.3454       7-150.3384       8-150.3313       9-149.7879      10-149.7606
      11-149.7642      12-149.8709      13-150.8050      14-150.7727      15-150.7800
      16-150.7665      17-150.3342      18-150.3249      19-150.3661      20-150.3146
      21-149.7117      22-149.8699      23-149.7832      24-149.8567      25-150.7971
      26-150.7930      27-150.7745      28-150.7679      29-150.3094      30-150.3343
      31-150.3519      32-150.3203      33-149.7959      34-149.9323      35-149.6754
      36-149.9060      37 -82.6687      38 -82.4702      39 -82.4532      40 -82.5970
      41-101.1138      42-101.0593      43-101.0650      44-101.0680      45-101.1026
      46-101.0704      47-101.1025      48-101.0894      49-101.0980      50-101.0542
      51-101.0858      52-101.0693      53 -57.0805      54 -57.1483      55 -57.0747
      56 -57.1618      57 -55.0897      58 -55.1259      59 -54.9659      60 -55.1360
```

| Site | Energy at the core (eV) | Below the element's mean (eV) | Madelung potential of the Bader charges (V) | Of the nominal charges (V) |
| --- | --- | --- | --- | --- |
| K1 | -82.669 | +0.12 | -7.13 | -8.90 |
| K2 | -82.470 | -0.08 | -7.29 | -9.02 |
| K3 | -82.453 | -0.09 | -7.31 | -9.06 |
| K4 | -82.597 | +0.05 | -7.19 | -8.93 |
| Rb1 | -57.081 | -0.04 | -6.96 | -8.58 |
| Rb2 | -57.148 | +0.03 | -6.85 | -8.59 |
| Rb3 | -57.075 | -0.04 | -6.91 | -8.60 |
| Rb4 | -57.162 | +0.05 | -6.83 | -8.58 |
| Tl1 | -55.090 | +0.01 | -6.46 | -8.71 |
| Tl2 | -55.126 | +0.05 | -6.51 | -8.66 |
| Tl3 | -54.966 | -0.11 | -6.54 | -8.81 |
| Tl4 | -55.136 | +0.06 | -6.49 | -8.64 |
| V1 | -101.114 | +0.03 | -11.87 | -16.20 |
| V2 | -101.059 | -0.02 | -11.92 | -16.23 |
| V3 | -101.065 | -0.02 | -11.90 | -16.23 |
| V4 | -101.068 | -0.01 | -11.91 | -16.20 |
| V5 | -101.103 | +0.02 | -11.85 | -16.17 |
| V6 | -101.070 | -0.01 | -11.86 | -16.19 |
| V7 | -101.103 | +0.02 | -11.92 | -16.21 |
| V8 | -101.089 | +0.01 | -11.82 | -16.15 |
| V9 | -101.098 | +0.02 | -11.91 | -16.25 |
| V10 | -101.054 | -0.03 | -11.94 | -16.24 |
| V11 | -101.086 | 0.00 | -11.91 | -16.25 |
| V12 | -101.069 | -0.01 | -11.88 | -16.22 |
| Cl1 | -150.757 | +0.45 | +7.93 | +11.11 |
| Cl2 | -150.772 | +0.46 | +7.99 | +11.07 |
| Cl3 | -150.798 | +0.49 | +8.00 | +11.09 |
| Cl4 | -150.775 | +0.47 | +7.85 | +11.03 |
| Cl5 | -150.325 | +0.02 | +7.15 | +9.67 |
| Cl6 | -150.345 | +0.04 | +7.00 | +9.67 |
| Cl7 | -150.338 | +0.03 | +7.32 | +9.73 |
| Cl8 | -150.331 | +0.02 | +7.01 | +9.66 |
| Cl9 | -149.788 | -0.52 | +6.25 | +8.06 |
| Cl10 | -149.761 | -0.55 | +6.30 | +8.13 |
| Cl11 | -149.764 | -0.54 | +6.27 | +8.09 |
| Cl12 | -149.871 | -0.44 | +6.06 | +8.08 |
| Cl13 | -150.805 | +0.50 | +7.90 | +11.11 |
| Cl14 | -150.773 | +0.47 | +7.99 | +11.16 |
| Cl15 | -150.780 | +0.47 | +7.84 | +11.10 |
| Cl16 | -150.767 | +0.46 | +7.96 | +11.05 |
| Cl17 | -150.334 | +0.03 | +6.99 | +9.65 |
| Cl18 | -150.325 | +0.02 | +7.20 | +9.77 |
| Cl19 | -150.366 | +0.06 | +7.14 | +9.64 |
| Cl20 | -150.315 | +0.01 | +7.18 | +9.72 |
| Cl21 | -149.712 | -0.60 | +6.49 | +8.13 |
| Cl22 | -149.870 | -0.44 | +6.08 | +8.10 |
| Cl23 | -149.783 | -0.52 | +6.30 | +8.17 |
| Cl24 | -149.857 | -0.45 | +6.15 | +8.22 |
| Cl25 | -150.797 | +0.49 | +7.88 | +11.07 |
| Cl26 | -150.793 | +0.49 | +8.02 | +11.12 |
| Cl27 | -150.774 | +0.47 | +7.95 | +11.13 |
| Cl28 | -150.768 | +0.46 | +7.97 | +11.06 |
| Cl29 | -150.309 | 0.00 | +7.20 | +9.56 |
| Cl30 | -150.334 | +0.03 | +7.28 | +9.67 |
| Cl31 | -150.352 | +0.04 | +7.11 | +9.59 |
| Cl32 | -150.320 | +0.01 | +7.18 | +9.71 |
| Cl33 | -149.796 | -0.51 | +6.26 | +8.09 |
| Cl34 | -149.932 | -0.38 | +5.93 | +8.18 |
| Cl35 | -149.675 | -0.63 | +6.38 | +7.95 |
| Cl36 | -149.906 | -0.40 | +6.07 | +8.08 |

The Madelung potentials are Ewald sums over point charges at the other nuclei. A higher one binds electrons more tightly, but it leaves out the atom's own charge and the shapes of its neighbours, so it need not follow small shifts. Their energy, E = ½ Σ qV, is -3.86 eV per atom with the Bader charges and -7.00 with the nominal ones.

## Elastic constants of KRbTlV3Cl9, polymorph S1289

The elastic tensor says how hard the crystal is to deform in each way, and so whether it is mechanically stable, how stiff a polycrystal or a film of it would be, and how fast sound travels in it. It is found here by straining the cell a little, relaxing the atoms and reading the stress.

### The set-up

The calculations are in VASP, with the projector augmented-wave method, plane waves up to 600 eV and r²SCAN+rVV10 with a Hubbard U of 1 eV on V's d shell (fitted to HSE06's moment). The cell has 60 atoms, and its k-mesh is 2×2×2, centred on Γ. There is no spin–orbit coupling. Every distorted cell keeps that mesh and the same Fourier grids, of which the finer is 144×162×216, so that the errors of the grids cancel between cells. VASP calculates one fixed geometry at a time, which is called a point, and a quasi-Newton optimiser outside it moves the atoms between points, with a first guess at the curvatures that it corrects as it goes. The U comes from a separate calculation on this compound, and is held fixed as the cell is strained. No error bar here covers its uncertainty. The spins are parallel, since no other order had been established for this structure in a cell of this size. The cell's moment is 36.00 μB, and the moments within the atoms' spheres are 2.48, 2.48, 2.48, 2.48, 2.48, 2.48, 2.48, 2.48, 2.48, 2.48, 2.48, 2.48 μB on V.

The U and these settings move the minimum a little, so the cell was relaxed again, from where an earlier relaxation had ended, and then the atoms alone. The points' volumes were 1439.94, 1439.94, 1439.94, 1439.94, 1439.94, 1439.94, 1439.94, 1439.94, 1439.94 and 1439.94 Å³. A soft crystal's stress depends strongly on where its atoms sit, so the limit on forces is 3 meV/Å, or 6 after eight points. A relaxation that never meets its limits ends by calculating its best geometry again. VASP's input for the last of these points was:

```
ENCUT = 600
PREC = Normal
LASPH = True
GGA_COMPAT = False
LMAXMIX = 6
LREAL = False
ISIF = 2
ALGO = Normal
EDIFF = 3e-06
NELM = 100
NELMIN = 14
NBANDS = 339
ISMEAR = 0
SIGMA = 0.03
NGXF = 144
NGYF = 162
NGZF = 216
NGX = 60
NGY = 72
NGZ = 96
AMIX = 0.2
AMIX_MAG = 0.6
BMIX_MAG = 0.3
AMIN = 0.03
ISPIN = 2
MAGMOM = 0.0 0.0 0.0 0.0 0.0 0.0 0.0 0.0 0.0 0.0 0.0 0.0 0.0 0.0 0.0 0.0 0.0 0.0 0.0 0.0 0.0 0.0 0.0 0.0 0.0 0.0 0.0 0.0 0.0 0.0 0.0 0.0 0.0 0.0 0.0 0.0 0.0 0.0 0.0 0.0 2.401 2.399 2.4 2.401 2.399 2.398 2.401 2.4 2.4 2.401 2.398 2.399 0.0 0.0 0.0 0.0 0.0 0.0 0.0 0.0
LDAU = True
LDAUTYPE = 2
LDAUL = -1 -1 2 -1 -1
LDAUU = 0 0 1 0 0
LDAUJ = 0 0 0 0 0
METAGGA = R2SCAN
LUSE_VDW = True
IVDW_NL = 2
BPARAM = 11.95
CPARAM = 0.0093
```

At the first point after the run was resumed the electrons settled in these cycles, whose columns are the step, the energy in eV, its change, the change of the band energy, the number of evaluations, and the residuals of the orbitals and of the density:

```
DAV:   1     0.109269435108E+05    0.10927E+05   -0.23538E+05 11880   0.178E+03
DAV:   2     0.203460429333E+04   -0.88923E+04   -0.84669E+04 17685   0.104E+03
DAV:   3    -0.488387835866E+03   -0.25230E+04   -0.24036E+04 21945   0.629E+02
DAV:   4    -0.928318631932E+03   -0.43993E+03   -0.42827E+03 22080   0.252E+02
DAV:   5    -0.995503297430E+03   -0.67185E+02   -0.65255E+02 22080   0.125E+02
DAV:   6    -0.101091049630E+04   -0.15407E+02   -0.14817E+02 22080   0.566E+01    0.765E+02
DAV:   7    -0.777249886965E+03    0.23366E+03   -0.37755E+02 19305   0.795E+01    0.325E+01
DAV:   8    -0.798135211018E+03   -0.20885E+02   -0.11481E+02 21570   0.389E+01    0.273E+01
DAV:   9    -0.805964333512E+03   -0.78291E+01   -0.42210E+01 21765   0.182E+01    0.114E+02
DAV:  10    -0.807187423929E+03   -0.12231E+01   -0.12031E+01 21765   0.121E+01    0.104E+02
DAV:  11    -0.808237807907E+03   -0.10504E+01   -0.48890E+00 21105   0.112E+01    0.537E+01
DAV:  12    -0.809001932506E+03   -0.76412E+00   -0.34180E+00 21135   0.768E+00    0.253E+01
DAV:  13    -0.808860488191E+03    0.14144E+00   -0.12045E+00 20805   0.514E+00    0.918E+00
DAV:  14    -0.808891529940E+03   -0.31042E-01   -0.28467E-01 22050   0.199E+00    0.117E+01
DAV:  15    -0.808883952691E+03    0.75772E-02   -0.22486E-01 20895   0.246E+00    0.420E+00
DAV:  16    -0.808889860800E+03   -0.59081E-02   -0.75241E-02 22080   0.963E-01    0.156E+00
DAV:  17    -0.808888742048E+03    0.11188E-02   -0.21384E-02 22035   0.621E-01    0.618E-01
DAV:  18    -0.808887979230E+03    0.76282E-03   -0.85091E-03 21885   0.378E-01    0.151E+00
DAV:  19    -0.808885331349E+03    0.26479E-02   -0.63424E-03 21285   0.396E-01    0.574E-01
DAV:  20    -0.808884276602E+03    0.10547E-02   -0.44825E-03 20910   0.256E-01    0.399E-01
DAV:  21    -0.808883714297E+03    0.56230E-03   -0.19624E-03 21585   0.207E-01    0.249E-01
DAV:  22    -0.808883079060E+03    0.63524E-03   -0.94078E-04 21315   0.170E-01    0.178E-01
DAV:  23    -0.808882999079E+03    0.79981E-04   -0.14702E-03 21210   0.121E-01    0.252E-01
DAV:  24    -0.808883007860E+03   -0.87810E-05   -0.28706E-04 22050   0.739E-02    0.256E-01
DAV:  25    -0.808882992594E+03    0.15267E-04   -0.71593E-05 19170   0.435E-02    0.327E-01
DAV:  26    -0.808882918935E+03    0.73659E-04   -0.16227E-04 19230   0.569E-02    0.220E-01
DAV:  27    -0.808882909938E+03    0.89973E-05   -0.97100E-05 21285   0.410E-02    0.655E-02
DAV:  28    -0.808882910100E+03   -0.16250E-06   -0.16659E-05 13800   0.213E-02
```

For each point the next listing has VASP's last cycle, its energy in eV and its stress, and then the largest force. The stress is in kbar, in the order xx, yy, zz, xy, yz, zx, and is positive in compression. Below, stresses are multiplied by −0.1, to be in GPa and positive in tension, and are put in the order xx, yy, zz, yz, xz, xy.

```
point 1
DAV:  28    -0.808882910100E+03   -0.16250E-06   -0.16659E-05 13800   0.213E-02
   1 F= -.80888291E+03 E0= -.80888291E+03  d E =-.865942E-17  mag=    35.9988
  in kB      -2.78173    -2.81047    -2.77930    -0.01564    -0.01924     0.03549
  largest force 18.6 meV/Å
point 2
DAV:  17    -0.808885259110E+03    0.95222E-06   -0.67995E-06 10485   0.187E-02
   1 F= -.80888526E+03 E0= -.80888526E+03  d E =-.366846E-14  mag=    36.0000
  in kB      -2.81246    -2.80090    -2.79161     0.00210    -0.00156    -0.00158
  largest force 6.8 meV/Å
point 3
DAV:   8    -0.808885325591E+03    0.23608E-06   -0.31443E-06  9870   0.116E-02
   1 F= -.80888533E+03 E0= -.80888533E+03  d E =-.226686E-12  mag=    36.0000
  in kB      -2.80042    -2.79593    -2.77711    -0.00092    -0.00741     0.00773
  largest force 3.7 meV/Å
point 4
DAV:   5    -0.808885313639E+03    0.88912E-07   -0.16872E-05 12840   0.231E-02
   1 F= -.80888531E+03 E0= -.80888531E+03  d E =-.130703E-11  mag=    36.0000
  in kB      -2.76521    -2.77353    -2.76324    -0.00672    -0.00766     0.01139
  largest force 6.0 meV/Å
point 5
DAV:  14    -0.808885316451E+03   -0.41771E-07   -0.40190E-07  6870   0.546E-03
   1 F= -.80888532E+03 E0= -.80888532E+03  d E =-.318204-122  mag=    36.0000
  in kB      -2.77343    -2.77782    -2.76316    -0.00410    -0.00699     0.00870
  largest force 4.3 meV/Å
point 6
DAV:  14    -0.808885325905E+03    0.24622E-07   -0.61417E-07  6735   0.834E-03
   1 F= -.80888533E+03 E0= -.80888533E+03  d E =-.193195-118  mag=    36.0000
  in kB      -2.79502    -2.78518    -2.77427     0.00125    -0.00532     0.00297
  largest force 2.9 meV/Å
point 7
DAV:  14    -0.808885328907E+03   -0.34313E-07   -0.44162E-07  6285   0.599E-03
   1 F= -.80888533E+03 E0= -.80888533E+03  d E =-.591935-115  mag=    36.0000
  in kB      -2.78598    -2.78036    -2.77109    -0.00240    -0.00587     0.00638
  largest force 4.2 meV/Å
point 8
DAV:  14    -0.808885335511E+03   -0.39523E-07   -0.41901E-07  6240   0.590E-03
   1 F= -.80888534E+03 E0= -.80888534E+03  d E =-.247077-112  mag=    36.0000
  in kB      -2.78184    -2.78204    -2.76914    -0.00225    -0.00675     0.00695
  largest force 3.1 meV/Å
point 9
DAV:  14    -0.808885333135E+03   -0.43612E-07   -0.40262E-07  6240   0.553E-03
   1 F= -.80888533E+03 E0= -.80888533E+03  d E =-.329253-110  mag=    36.0000
  in kB      -2.77605    -2.78094    -2.76950    -0.00408    -0.00603     0.00449
  largest force 2.2 meV/Å
point 10
DAV:  14    -0.808885333348E+03   -0.60827E-08   -0.53396E-08  6240   0.219E-03
   1 F= -.80888533E+03 E0= -.80888533E+03  d E =-.669634-108  mag=    36.0000
  in kB      -2.77615    -2.78092    -2.76951    -0.00402    -0.00600     0.00448
  largest force 1.7 meV/Å
```

The last point's cell, and its atoms' positions in Å and forces in eV/Å, follow. The atoms are in the order 36 Cl, 4 K, 12 V, 4 Rb and 4 Tl.

```
  volume of cell :     1439.94
      direct lattice vectors                 reciprocal lattice vectors
     9.508455700  0.002160200 -0.000228200     0.105179892 -0.045566259 -0.000396733
     4.514038100 10.419683700  0.000090800    -0.000022354  0.095982086 -0.022821628
     1.552215500  3.456400600 14.535240000     0.000001651 -0.000001315  0.068798450

 POSITION                                       TOTAL-FORCE (eV/Angst)
 -----------------------------------------------------------------------------------
      6.06768      2.52182      8.68801         0.000076      0.000195     -0.000263
      6.50026      4.39893      5.81477         0.000067     -0.000026     -0.000492
      2.10550      4.25068     13.10036         0.000052     -0.000246      0.000343
     10.45326      2.69281      1.44238         0.000252     -0.000366      0.000323
      3.31433      3.73515      7.24019        -0.000396     -0.000130     -0.000343
      9.25903      3.21740      7.30604        -0.000158     -0.000079     -0.000294
     11.85620     12.40276     14.53509        -0.000161      0.000229      0.000796
      5.23286      4.95714      0.04855         0.000167      0.000056      0.000338
      8.17119      1.65861      4.26752         0.000119      0.000224     -0.000193
      4.39981      5.32282     10.21516         0.000237      0.000159      0.000149
      4.12977      3.40538      3.01366         0.000065      0.000438      0.000241
      8.48982      3.58284     11.52341        -0.000108     -0.000015     -0.000028
      9.09935      9.47326      8.68641        -0.000108     -0.000179      0.000114
      9.51958     11.34059      5.82103        -0.000033      0.000016     -0.000454
      5.10493     11.18965     13.11734         0.000073     -0.000219      0.000438
     13.44998      9.63683      1.44756         0.000155     -0.000144      0.000289
      6.32720     10.64478      7.22199        -0.000218     -0.000158     -0.000475
     12.28914     10.15915      7.24165        -0.000078      0.000133     -0.000533
      8.78273      5.44926      0.02836         0.000148      0.000047      0.000659
      3.70559      1.48617      0.02668        -0.000022      0.000057      0.000119
     11.23936      8.52255      4.30448        -0.000181     -0.000118     -0.000082
      7.38651     12.24957     10.21401        -0.000123     -0.000338     -0.000067
      7.06862     10.32634      3.02495        -0.000261      0.000151     -0.000039
     11.42311     10.51232     11.57703        -0.000118      0.000300      0.000437
      7.58431      5.99516      8.69030        -0.000102     -0.000216      0.000164
      8.02480      7.87370      5.81623        -0.000043     -0.000197     -0.000347
      3.60439      7.72751     13.11168         0.000366     -0.000081      0.000274
     11.95066      6.15635      1.45559         0.000100     -0.000175      0.000227
      4.84105      7.19458      7.17992        -0.000048      0.000034     -0.000295
     10.76640      6.65262      7.28131        -0.000261     -0.000127     -0.000238
      7.29605      2.00569      0.02209         0.000037      0.000076      0.000505
      6.70814      8.43251      0.02557         0.000085     -0.000036      0.000303
      9.64534      5.06785      4.26495         0.000244     -0.000077     -0.000087
      5.96512      8.77468     10.23393         0.000507     -0.000087      0.000307
      5.57097      6.84735      3.05173        -0.000044     -0.000101     -0.000022
      9.93629      7.00267     11.53548        -0.000240      0.000039      0.000103
      7.16137      4.12487      2.54632         0.000311     -0.000026      0.000188
      3.17362      5.79910      4.76381        -0.000558     -0.000688     -0.001419
      4.69655      9.34035      4.75240        -0.000095     -0.000473     -0.000805
     10.88501      4.55206      9.76134        -0.001032     -0.000083     -0.000679
     13.92994     13.56675     13.74626         0.000666     -0.000431      0.000393
      3.15024      3.79682      0.80807         0.000569     -0.000325     -0.000792
      5.38663      4.89034      8.02554        -0.000389      0.000427      0.000613
      7.19798      2.04642      6.47901        -0.000166      0.000590      0.000307
     12.41225     10.08427     13.76619         0.001142     -0.000514      0.000150
      1.62644      0.32483      0.80819         0.000652     -0.000325     -0.000717
      8.38658     11.83392      8.01964        -0.000342      0.000436      0.000141
     10.22219      8.97587      6.47486        -0.000322      0.000144      0.000120
     10.91524      6.61317     13.74898         0.000817     -0.000682     -0.000068
      4.64356      7.26430      0.82492         0.000579     -0.000115     -0.000316
      6.90611      8.35257      8.02088        -0.000448      0.000007      0.000151
      8.69451      5.50561      6.47352        -0.000683      0.000301     -0.000044
      5.33594      2.85975     12.02089        -0.000590      0.000023     -0.000229
      5.69381      0.60950      2.54016         0.000845      0.000948      0.000131
     12.37104      8.08494      9.75121        -0.000438      0.000685     -0.000090
      8.70150      7.57765      2.53287         0.000445     -0.000024     -0.000432
     13.89678     11.50757      9.82015        -0.000122      0.000111      0.000428
      8.38895      9.74201     12.00741        -0.000726      0.000482      0.000050
      1.68069      2.37607      4.72466        -0.000081     -0.000149      0.000774
      6.89671      6.31846     11.98915        -0.000081      0.000642      0.000267
 -----------------------------------------------------------------------------------
    total drift:                               -0.003177      0.000132      0.003466
```

This is the unstrained structure of polymorph S1289. Reduced by its symmetry, with the conventional cell in Å and degrees and one atom of each site, it is:

```
P1; a 9.508, b 11.355, c 15.021, α 75.4, β 84.1, γ 66.6
K 0.564 0.338 0.175
K 0.068 0.448 0.328
K 0.066 0.788 0.327
K 0.934 0.214 0.672
Rb 0.426 0.000 0.827
Rb 0.570 0.000 0.175
Rb 0.929 0.553 0.671
Rb 0.569 0.669 0.174
Tl 0.933 0.880 0.676
Tl 0.434 0.661 0.826
Tl 0.067 0.120 0.325
Tl 0.433 0.333 0.825
V 0.842 0.988 0.946
V 0.158 0.346 0.056
V 0.341 0.286 0.552
V 0.661 0.048 0.446
V 0.841 0.653 0.947
V 0.156 0.013 0.056
V 0.340 0.953 0.552
V 0.664 0.714 0.445
V 0.841 0.321 0.946
V 0.157 0.678 0.057
V 0.343 0.618 0.552
V 0.661 0.381 0.445
Cl 0.520 0.044 0.598
Cl 0.481 0.289 0.400
Cl 0.023 0.109 0.901
Cl 0.976 0.225 0.099
Cl 0.176 0.193 0.498
Cl 0.824 0.142 0.503
Cl 0.676 0.858 0.000
Cl 0.324 0.475 0.003
Cl 0.782 0.062 0.294
Cl 0.216 0.278 0.703
Cl 0.278 0.258 0.207
Cl 0.725 0.081 0.793
Cl 0.522 0.711 0.598
Cl 0.482 0.955 0.400
Cl 0.022 0.775 0.902
Cl 0.975 0.892 0.100
Cl 0.178 0.857 0.497
Cl 0.827 0.810 0.498
Cl 0.675 0.522 0.002
Cl 0.322 0.142 0.002
Cl 0.792 0.720 0.296
Cl 0.215 0.942 0.703
Cl 0.272 0.922 0.208
Cl 0.718 0.745 0.796
Cl 0.521 0.377 0.598
Cl 0.483 0.623 0.400
Cl 0.022 0.442 0.902
Cl 0.976 0.557 0.100
Cl 0.179 0.527 0.494
Cl 0.826 0.472 0.501
Cl 0.676 0.192 0.002
Cl 0.321 0.809 0.002
Cl 0.782 0.389 0.293
Cl 0.224 0.609 0.704
Cl 0.273 0.587 0.210
Cl 0.721 0.409 0.794
K has 8 or 9 Cl at 3.10–3.76 Å; Rb has 9 Cl at 3.18–3.71 Å; Tl has 8 or 9 Cl at 3.11–3.76 Å; V has 6 Cl at 2.44–2.55 Å.
```

Tensors and directions refer to the frame that has x along a and y in the plane of a and b. In it the conventional cell's vectors, in Å, are:

```
a = 9.5085 0.0022 -0.0002
b = 4.5140 10.4197 0.0001
c = 1.5522 3.4564 14.5352
```

### The strained cells

Hooke's law in Voigt's notation is σ = C ε, where the indices 1 to 6 stand for xx, yy, zz, yz, xz and xy, and a shear is the engineering strain, twice the tensor's entry. The symmetry of this cell leaves 21 independent constants. Each strain gives six stresses, and 6 strains fix them all. Each is taken with both signs, and half the difference of the two stresses is used, which cancels the stress at rest and the term of second order. In each run the first point has the atoms carried along by the strain, and the later ones relax them at a fixed cell. The last geometry is calculated again, from its own orbitals, since the stress settles later than the energy. The forces' change between such repeats is their noise, and can take them a little over the limit.

Strain 1 is ε₁ = 1%.

```
point 1
DAV:  30    -0.808853140554E+03    0.18264E-05   -0.43213E-06  9296   0.172E-02
   1 F= -.80885314E+03 E0= -.80885314E+03  d E =-.107879E-82  mag=    36.0003
  in kB     -10.07981    -5.16698    -5.53291    -1.06660    -0.01073     0.00787
  largest force 71.6 meV/Å
point 2
DAV:  19    -0.808865757736E+03   -0.28912E-05   -0.56443E-06  8280   0.193E-02
   1 F= -.80886576E+03 E0= -.80886576E+03  d E =-.409584E-64  mag=    36.0000
  in kB      -6.87238    -4.41641    -4.86130    -0.76290     0.00754     0.00642
  largest force 8.0 meV/Å
point 3
DAV:  11    -0.808865247059E+03   -0.18609E-05   -0.26986E-05 10792   0.227E-02
   1 F= -.80886525E+03 E0= -.80886525E+03  d E =-.195502E-58  mag=    36.0000
  in kB      -6.76837    -4.35689    -4.83821    -0.92395     0.00659     0.01323
  largest force 10.1 meV/Å
point 4
DAV:  12    -0.808865837326E+03    0.34604E-06   -0.83460E-06  7656   0.176E-02
   1 F= -.80886584E+03 E0= -.80886584E+03  d E =-.330633E-54  mag=    36.0000
  in kB      -6.94195    -4.40306    -4.89601    -0.89997     0.00599     0.00983
  largest force 12.9 meV/Å
point 5
DAV:  14    -0.808865734373E+03    0.32451E-08   -0.14991E-06  6400   0.133E-02
   1 F= -.80886573E+03 E0= -.80886573E+03  d E =-.136757E-49  mag=    36.0000
  in kB      -7.27635    -4.43495    -4.92975    -0.93166     0.00681     0.00441
  largest force 17.3 meV/Å
point 6
DAV:  14    -0.808866004045E+03   -0.11700E-07   -0.85581E-07  6376   0.828E-03
   1 F= -.80886600E+03 E0= -.80886600E+03  d E =-.100222E-45  mag=    36.0000
  in kB      -7.22957    -4.43782    -4.90504    -0.90096     0.00836     0.00351
  largest force 6.6 meV/Å
point 7
DAV:  29    -0.808866001687E+03    0.15206E-05   -0.85209E-06 10264   0.230E-02
   1 F= -.80886600E+03 E0= -.80886600E+03  d E =-.326791E-75  mag=    36.0000
  in kB      -7.26956    -4.47747    -4.95447    -0.89910     0.00893     0.00336
  largest force 5.6 meV/Å
point 8
DAV:  14    -0.808865995751E+03    0.32199E-06   -0.36352E-06  7720   0.154E-02
   1 F= -.80886600E+03 E0= -.80886600E+03  d E =-.173725E-61  mag=    36.0000
  in kB      -7.21248    -4.42106    -4.85155    -0.88510     0.00948    -0.00033
  largest force 10.0 meV/Å
point 9
DAV:  14    -0.808866005810E+03    0.10970E-06   -0.96802E-07  6448   0.937E-03
   1 F= -.80886601E+03 E0= -.80886601E+03  d E =-.515218E-54  mag=    36.0000
  in kB      -7.18544    -4.42382    -4.86580    -0.89845     0.00806     0.00300
  largest force 5.7 meV/Å
point 10
DAV:  29    -0.808866001687E+03    0.15206E-05   -0.85209E-06 10264   0.230E-02
   1 F= -.80886600E+03 E0= -.80886600E+03  d E =-.326791E-75  mag=    36.0000
  in kB      -7.26956    -4.47747    -4.95447    -0.89910     0.00893     0.00336
  largest force 5.6 meV/Å
point 11
DAV:  14    -0.808865995576E+03    0.19788E-06   -0.35554E-06  7720   0.156E-02
   1 F= -.80886600E+03 E0= -.80886600E+03  d E =-.173354E-61  mag=    36.0000
  in kB      -7.21428    -4.42281    -4.85299    -0.88505     0.00942    -0.00035
  largest force 9.9 meV/Å
point 12
DAV:  14    -0.808866006847E+03   -0.71246E-07   -0.14264E-06  6400   0.107E-02
   1 F= -.80886601E+03 E0= -.80886601E+03  d E =-.488009E-54  mag=    36.0000
  in kB      -7.18616    -4.42420    -4.86511    -0.89831     0.00818     0.00280
  largest force 6.8 meV/Å
point 13
DAV:  14    -0.808866005947E+03   -0.19559E-06   -0.12876E-06  6400   0.101E-02
   1 F= -.80886601E+03 E0= -.80886601E+03  d E =-.417826E-49  mag=    36.0000
  in kB      -7.25082    -4.44315    -4.91272    -0.88684     0.00644     0.00647
  largest force 4.0 meV/Å
point 14
DAV:  14    -0.808866006554E+03   -0.11678E-07   -0.12704E-07  6208   0.338E-03
   1 F= -.80886601E+03 E0= -.80886601E+03  d E =-.319418E-45  mag=    36.0000
  in kB      -7.24941    -4.44246    -4.91289    -0.88744     0.00639     0.00653
  largest force 2.8 meV/Å
```

The last point's cell, positions and forces are:

```
  volume of cell :     1454.34
      direct lattice vectors                 reciprocal lattice vectors
     9.603540300  0.002160200 -0.000228200     0.104138506 -0.045566259 -0.000396734
     4.559178500 10.419683700  0.000090800    -0.000022132  0.095982086 -0.022821628
     1.567737700  3.456400600 14.535240000     0.000001635 -0.000001315  0.068798450

 POSITION                                       TOTAL-FORCE (eV/Angst)
 -----------------------------------------------------------------------------------
      6.11633      2.52178      8.68450         0.001069     -0.001006     -0.000649
      6.57475      4.40175      5.81885         0.000455     -0.000308      0.000200
      2.11872      4.24798     13.10234        -0.001000      0.000563      0.001021
     10.57011      2.69240      1.43782        -0.000423      0.000608      0.001201
      3.35981      3.74058      7.23402         0.001256     -0.000416     -0.000088
      9.33581      3.21394      7.31207        -0.000650     -0.000879     -0.001627
     10.42434      8.94970      0.00442        -0.000294      0.000157      0.000211
      5.27250      4.95068      0.04166        -0.001197      0.000303      0.001134
      8.23933      1.66340      4.26865         0.000563      0.000366      0.000922
      4.45785      5.31751     10.21606         0.000658      0.000245      0.000332
      4.15570      3.40910      3.01426        -0.000868     -0.000966     -0.001272
      8.58818      3.57832     11.52499        -0.000815     -0.000726     -0.000810
      9.17847      9.47329      8.68476        -0.000203      0.000504     -0.000532
      9.62325     11.34254      5.82531        -0.000073      0.000587     -0.000152
      5.14801     11.18730     13.11962        -0.000451     -0.000760      0.000113
     13.59665      9.63627      1.44412        -0.000313      0.000580      0.000035
      6.40261     10.65036      7.21772         0.000669      0.000118     -0.000456
     12.39612     10.15598      7.24866         0.000110      0.000817     -0.001358
      8.88667      5.45257      0.03155        -0.000516      0.000394      0.000512
      3.72963      1.47965      0.02056        -0.001084      0.001326      0.002145
     11.33577      8.52844      4.30581         0.000085      0.000587      0.000869
      7.47011     12.24613     10.21323         0.001234     -0.001286      0.000521
      7.12717     10.33101      3.02502        -0.000282      0.001433     -0.001357
     11.55131     10.50676     11.57741         0.000399      0.000585     -0.000474
      7.64757      5.99498      8.68797         0.000172     -0.000107     -0.000340
      8.11422      7.87582      5.82183        -0.000001      0.000388      0.000055
      3.63219      7.72448     13.11402         0.000342     -0.000044      0.000607
     12.08213      6.15623      1.45148        -0.000182      0.000138      0.000081
      4.90165      7.20075      7.17651         0.001487     -0.000772      0.000349
     10.85839      6.64953      7.28904         0.000217      0.000266     -0.002366
      7.38657      2.00915      0.02737        -0.000748      0.000205      0.000200
      6.76247      8.42640      0.01906        -0.001668      0.000003      0.001713
      9.72697      5.07432      4.26651         0.000047     -0.000993      0.000975
      6.03629      8.77096     10.23572         0.000620     -0.000118      0.000708
      5.61662      6.85058      3.04968        -0.000751      0.000273     -0.001532
     10.04718      6.99994     11.53656         0.000589     -0.000306      0.000220
      7.21184      4.13473      2.55041        -0.000017      0.000008      0.000647
      3.18550      5.80967      4.75832         0.000073     -0.000459     -0.000435
      4.72215      9.35009      4.74667         0.000153     -0.000093     -0.000027
     11.01292      4.54328      9.76674        -0.000292     -0.000566     -0.001972
     14.07583     13.56698     13.74984        -0.000158      0.000733     -0.000454
      3.17943      3.79379      0.80347        -0.000783      0.000349     -0.000357
      5.44228      4.89264      8.02187         0.001827     -0.000820      0.000279
      7.26448      2.04614      6.48332         0.000493     -0.000104      0.000259
     12.54247     10.08418     13.76889        -0.000154      0.000618     -0.001308
      1.64032      0.32180      0.80399        -0.000947      0.000513     -0.000013
      8.47241     11.83656      8.01618         0.001764     -0.001640      0.000291
     10.31894      8.97575      6.48048        -0.000091      0.000266      0.000234
     11.03031      6.61338     13.75180        -0.000364      0.000744     -0.000776
      4.68783      7.26111      0.82002        -0.000632      0.000186     -0.000403
      6.97709      8.35531      8.01854         0.001919     -0.000502      0.000645
      8.77637      5.50560      6.47910        -0.000098     -0.000316      0.000239
      9.96657     13.26789     12.01736        -0.002137      0.000702      0.001571
      5.73362      0.62114      2.54120         0.000826     -0.000212      0.000766
     12.51403      8.07445      9.75500        -0.000700      0.001220     -0.001124
      8.77119      7.58823      2.53284         0.001117     -0.000335      0.000603
     14.05719     11.49817      9.82494         0.000323     -0.000433      0.001159
      8.49379      9.73134     12.00156         0.000045     -0.001033     -0.001331
      1.67517      2.38661      4.72036        -0.000954     -0.000347      0.000582
      6.98743      6.30858     11.98466         0.000332     -0.000238     -0.000187
 -----------------------------------------------------------------------------------
    total drift:                               -0.005099     -0.004425      0.001902
```

Strain 1 reversed is ε₁ = −1%.

```
point 1
DAV:  29    -0.808849608474E+03   -0.26314E-05   -0.10959E-05 10824   0.188E-02
   1 F= -.80884961E+03 E0= -.80884961E+03  d E =-.173191E-85  mag=    36.0011
  in kB       5.08985    -0.32093     0.07167     1.27762    -0.00066    -0.00158
  largest force 76.5 meV/Å
point 2
DAV:  20    -0.808862467175E+03    0.46958E-06   -0.12607E-05 10736   0.199E-02
   1 F= -.80886247E+03 E0= -.80886247E+03  d E =-.278709E-66  mag=    36.0000
  in kB       1.89846    -1.04311    -0.49963     0.92544    -0.01290    -0.00380
  largest force 24.4 meV/Å
point 3
DAV:  16    -0.808862253795E+03    0.90308E-06   -0.88024E-06  7896   0.148E-02
   1 F= -.80886225E+03 E0= -.80886225E+03  d E =-.338892E-56  mag=    36.0000
  in kB       2.10498    -1.06403    -0.59010     0.89024    -0.01744     0.00788
  largest force 21.9 meV/Å
point 4
DAV:  11    -0.808862633866E+03    0.14464E-05   -0.27271E-05  9808   0.204E-02
   1 F= -.80886263E+03 E0= -.80886263E+03  d E =-.312890E-51  mag=    36.0000
  in kB       2.09691    -1.02038    -0.53816     0.94842    -0.01394     0.00004
  largest force 28.4 meV/Å
point 5
DAV:  14    -0.808862295641E+03   -0.66067E-06   -0.16714E-06  6424   0.107E-02
   1 F= -.80886230E+03 E0= -.80886230E+03  d E =-.267150E-47  mag=    36.0000
  in kB       2.29992    -1.01815    -0.49975     1.03330    -0.00984    -0.00378
  largest force 11.6 meV/Å
point 6
DAV:  14    -0.808862658990E+03    0.47098E-06   -0.28999E-06  6400   0.182E-02
   1 F= -.80886266E+03 E0= -.80886266E+03  d E =-.101176E-44  mag=    36.0000
  in kB       2.17334    -1.00894    -0.47995     0.98585    -0.01261    -0.00097
  largest force 8.3 meV/Å
point 7
DAV:  28    -0.808862667206E+03   -0.17705E-05   -0.80380E-06 10072   0.190E-02
   1 F= -.80886267E+03 E0= -.80886267E+03  d E =-.893307E-88  mag=    36.0000
  in kB       2.06101    -1.12521    -0.59548     0.98115    -0.01232     0.00063
  largest force 5.3 meV/Å
point 8
DAV:  14    -0.808862688842E+03   -0.23950E-06   -0.13793E-06  7976   0.110E-02
   1 F= -.80886269E+03 E0= -.80886269E+03  d E =-.118169E-61  mag=    36.0000
  in kB       2.19487    -1.02695    -0.50112     0.96042    -0.01305     0.00124
  largest force 3.5 meV/Å
point 9
DAV:  14    -0.808862686943E+03   -0.80014E-07   -0.81964E-07  6400   0.928E-03
   1 F= -.80886269E+03 E0= -.80886269E+03  d E =-.126547E-50  mag=    36.0000
  in kB       2.17921    -1.02476    -0.49286     0.97076    -0.01440     0.00265
  largest force 3.4 meV/Å
point 10
DAV:  14    -0.808862712632E+03    0.98946E-07   -0.96352E-07  6400   0.798E-03
   1 F= -.80886271E+03 E0= -.80886271E+03  d E =-.432014E-47  mag=    36.0000
  in kB       2.17663    -1.01535    -0.47653     0.97429    -0.01373     0.00082
  largest force 3.1 meV/Å
point 11
DAV:  14    -0.808862713189E+03   -0.13577E-07   -0.14001E-07  6184   0.347E-03
   1 F= -.80886271E+03 E0= -.80886271E+03  d E =-.220581E-45  mag=    36.0000
  in kB       2.17625    -1.01581    -0.47732     0.97429    -0.01380     0.00078
  largest force 1.8 meV/Å
```

The last point's cell, positions and forces are:

```
  volume of cell :     1425.54
      direct lattice vectors                 reciprocal lattice vectors
     9.413371100  0.002160200 -0.000228200     0.106242315 -0.045566259 -0.000396733
     4.468897700 10.419683700  0.000090800    -0.000022579  0.095982086 -0.022821628
     1.536693300  3.456400600 14.535240000     0.000001668 -0.000001315  0.068798450

 POSITION                                       TOTAL-FORCE (eV/Angst)
 -----------------------------------------------------------------------------------
      6.01560      2.52414      8.69167         0.000408     -0.000278     -0.000752
      6.42361      4.39706      5.81104        -0.000185     -0.000438     -0.000390
      2.09521      4.25276     13.09752         0.000293     -0.000371      0.000452
     10.33961      2.69108      1.44639         0.000325     -0.000338      0.000555
      3.26647      3.73177      7.24597        -0.000268     -0.000422     -0.000288
      9.17879      3.22199      7.30111        -0.000569     -0.000086     -0.000152
     11.72435     12.39898     14.53109         0.000367     -0.000276     -0.000004
      5.19514      4.96134      0.05400        -0.000012     -0.000182     -0.000442
      8.10139      1.65300      4.26767        -0.000515      0.000383     -0.000531
      4.34036      5.32938     10.21459         0.000685     -0.000470      0.000656
      4.10509      3.40047      3.01236        -0.000414     -0.000086      0.000697
      8.39348      3.58867     11.52374         0.000919     -0.000420     -0.000424
      9.01735      9.47512      8.68824        -0.000195      0.000249      0.000029
      9.41397     11.33907      5.81686        -0.000799      0.000443     -0.000115
      5.06432     11.19158     13.11469         0.000645     -0.000723     -0.000397
     13.30701      9.63492      1.45079         0.000021      0.000028      0.000540
      6.24962     10.64072      7.22614        -0.000133      0.000800      0.000115
     12.17876     10.16265      7.23577        -0.000798      0.000706      0.000186
      8.68281      5.44496      0.02569         0.000209     -0.000003     -0.000061
      3.68377      1.49027      0.03141         0.000033      0.000220     -0.000553
     11.14139      8.51564      4.30412        -0.000698      0.001224     -0.000050
      7.30042     12.25599     10.21415         0.000179     -0.000330      0.000610
      7.01039     10.31985      3.02489        -0.000542      0.000406      0.000662
     11.29589     10.51804     11.57844         0.001352     -0.000814     -0.000389
      7.51813      5.99690      8.69302         0.000271      0.000052      0.000265
      7.93318      7.87213      5.81060        -0.000515      0.000560     -0.000108
      3.57889      7.72994     13.10840         0.001297     -0.000208      0.000263
     11.82271      6.15433      1.45914         0.000169     -0.000131      0.000381
      4.77795      7.19037      7.18346        -0.000142      0.000176     -0.000025
     10.67115      6.65651      7.27530        -0.000790      0.000623     -0.000315
      7.21013      2.00126      0.01824         0.000277     -0.000100     -0.000306
      6.65669      8.43689      0.03087        -0.000260     -0.000180     -0.000587
      9.56230      5.06144      4.26464        -0.000831     -0.000063     -0.000086
      5.89326      8.77983     10.23226         0.000676      0.000142      0.000884
      5.52698      6.84152      3.05321        -0.000256      0.000091     -0.000146
      9.82524      7.00686     11.53627         0.000619     -0.000702     -0.000435
      7.11316      4.11306      2.54201        -0.001020      0.000155     -0.000791
      3.16096      5.78711      4.76744        -0.000868      0.000579      0.000984
      4.67030      9.32896      4.75681        -0.000920      0.000368      0.000676
     10.75446      4.56359      9.75590         0.000481     -0.000120      0.000448
     13.78750     13.56590     13.74328         0.000475     -0.000171     -0.000619
      3.12347      3.79763      0.81139         0.000319     -0.000135     -0.000295
      5.32811      4.89009      8.02920        -0.000095      0.000245      0.000268
      7.12889      2.04738      6.47548        -0.000662      0.000448     -0.000051
     12.28496     10.08365     13.76393         0.000433     -0.000425     -0.000278
      1.61527      0.32587      0.81137         0.000088     -0.000193     -0.000480
      8.29786     11.83331      8.02278        -0.000047      0.000063      0.000469
     10.12287      8.97644      6.46978        -0.000658      0.000457      0.000410
     10.80326      6.61221     13.74612         0.000249     -0.000699     -0.000793
      4.60224      7.26538      0.82882         0.000383     -0.000248     -0.000012
      6.83279      8.35138      8.02298         0.000122      0.000081      0.000558
      8.61015      5.50652      6.46871        -0.000710      0.000391      0.000027
      5.26646      2.87102     12.02215         0.001419     -0.000433      0.001057
     10.12275     11.01713      2.53857        -0.000169     -0.000006      0.000002
     12.22764      8.09596      9.74848        -0.000223      0.001019     -0.000800
      8.63216      7.56671      2.53198        -0.000504      0.000084     -0.000131
     13.73428     11.51873      9.81531         0.001085     -0.000336      0.000848
      8.28326      9.75469     12.01302        -0.000119     -0.000271     -0.000345
      1.68539      2.36475      4.72868        -0.000048      0.000146      0.000091
      6.80602      6.32947     11.99401         0.000168     -0.000481     -0.000984
 -----------------------------------------------------------------------------------
    total drift:                               -0.001874      0.001531      0.009182
```

Strain 2 is ε₂ = 1%.

```
point 1
DAV:  28    -0.808848554931E+03   -0.20133E-06   -0.10364E-05 10736   0.190E-02
   1 F= -.80884855E+03 E0= -.80884855E+03  d E =-.132736E-97  mag=    35.9997
  in kB      -5.16819   -10.93407    -4.94462     0.59471    -0.00736     0.00317
  largest force 64.9 meV/Å
point 2
DAV:  28    -0.808848554931E+03   -0.20165E-06   -0.10364E-05 10736   0.190E-02
   1 F= -.80884855E+03 E0= -.80884855E+03  d E =-.132736E-97  mag=    35.9997
  in kB      -5.16819   -10.93407    -4.94462     0.59471    -0.00737     0.00317
  largest force 64.9 meV/Å
point 3
DAV:   9    -0.808856337240E+03    0.18697E-06   -0.26338E-05 12080   0.277E-02
   1 F= -.80885634E+03 E0= -.80885634E+03  d E =-.196038E-69  mag=    36.0000
  in kB      -4.50439    -8.95224    -4.59150    -0.24053    -0.01650    -0.00409
  largest force 8.6 meV/Å
point 4
DAV:  30    -0.808856314138E+03    0.18341E-05   -0.64566E-06  9696   0.248E-02
   1 F= -.80885631E+03 E0= -.80885631E+03  d E =-.226277E-83  mag=    35.9997
  in kB      -4.42135    -9.02478    -4.49884    -0.26638    -0.01586    -0.00290
  largest force 9.9 meV/Å
point 5
DAV:  30    -0.808856314139E+03    0.18337E-05   -0.64566E-06  9696   0.248E-02
   1 F= -.80885631E+03 E0= -.80885631E+03  d E =-.226277E-83  mag=    35.9997
  in kB      -4.42135    -9.02478    -4.49884    -0.26638    -0.01586    -0.00290
  largest force 9.9 meV/Å
point 6
DAV:   7    -0.808856430902E+03   -0.20862E-05   -0.26295E-05 13928   0.259E-02
   1 F= -.80885643E+03 E0= -.80885643E+03  d E =-.870539E-64  mag=    36.0000
  in kB      -4.41066    -9.27528    -4.47675    -0.12985    -0.01904    -0.00649
  largest force 3.3 meV/Å
point 7
DAV:   7    -0.808856422888E+03   -0.96302E-06   -0.12380E-05 10760   0.236E-02
   1 F= -.80885642E+03 E0= -.80885642E+03  d E =-.286468E-56  mag=    36.0000
  in kB      -4.44139    -9.35730    -4.50303    -0.07525    -0.02246    -0.00153
  largest force 6.3 meV/Å
point 8
DAV:  14    -0.808856460161E+03   -0.10198E-06   -0.11188E-06  6400   0.107E-02
   1 F= -.80885646E+03 E0= -.80885646E+03  d E =-.109908E-49  mag=    36.0000
  in kB      -4.44438    -9.29121    -4.49382    -0.10818    -0.02235     0.00203
  largest force 4.0 meV/Å
point 9
DAV:  14    -0.808856455842E+03   -0.11049E-05   -0.19780E-06  6448   0.124E-02
   1 F= -.80885646E+03 E0= -.80885646E+03  d E =-.590561E-46  mag=    36.0000
  in kB      -4.42489    -9.17399    -4.48497    -0.17409    -0.02172     0.00417
  largest force 8.1 meV/Å
point 10
DAV:  14    -0.808856493107E+03   -0.11470E-06   -0.11357E-06  6400   0.975E-03
   1 F= -.80885649E+03 E0= -.80885649E+03  d E =-.102873E-43  mag=    36.0000
  in kB      -4.41300    -9.20595    -4.48299    -0.14567    -0.02240    -0.00244
  largest force 3.4 meV/Å
point 11
DAV:  31    -0.808856427004E+03   -0.17344E-06   -0.75720E-06  9648   0.206E-02
   1 F= -.80885643E+03 E0= -.80885643E+03  d E =-.828785E-81  mag=    35.9998
  in kB      -4.45236    -9.29549    -4.52912    -0.12852    -0.01873    -0.00590
  largest force 2.0 meV/Å
point 12
DAV:  14    -0.808856429767E+03   -0.48931E-07   -0.51053E-07  7360   0.728E-03
   1 F= -.80885643E+03 E0= -.80885643E+03  d E =-.385729E-54  mag=    36.0000
  in kB      -4.41272    -9.25440    -4.48325    -0.12879    -0.01942    -0.00628
  largest force 3.5 meV/Å
```

The last point's cell, positions and forces are:

```
  volume of cell :     1454.34
      direct lattice vectors                 reciprocal lattice vectors
     9.508455700  0.002181800 -0.000228200     0.105179892 -0.045115108 -0.000396733
     4.514038100 10.523880500  0.000090800    -0.000022354  0.095031769 -0.022821628
     1.552215500  3.490964600 14.535240000     0.000001651 -0.000001302  0.068798450

 POSITION                                       TOTAL-FORCE (eV/Angst)
 -----------------------------------------------------------------------------------
      6.06130      2.55450      8.68260        -0.000030      0.001268      0.000333
      6.50539      4.43444      5.81683        -0.000233     -0.000530      0.001167
      2.10110      4.30159     13.10619         0.000098      0.000708     -0.000606
     10.45937      2.71310      1.44163         0.000154     -0.001597     -0.001223
      3.31724      3.76094      7.23564         0.000178      0.000037      0.000847
      9.25462      3.26129      7.30693         0.000147      0.001478      0.000943
     10.30869      9.02366      0.00396        -0.000051     -0.000654     -0.000796
      5.22953      5.01957      0.04676        -0.000110      0.000936     -0.000523
      8.17053      1.67729      4.26887        -0.000401     -0.000159     -0.000247
      4.39968      5.37485     10.21196        -0.000817     -0.000011      0.000455
      4.12960      3.44061      3.01254         0.000840      0.000528      0.000189
      8.49172      3.61590     11.52603        -0.000138      0.000092     -0.000600
      9.09433      9.57560      8.68160         0.000594      0.000653      0.000075
      9.52445     11.44622      5.82274         0.000379     -0.001271      0.000792
      5.10060     11.30903     13.12134        -0.000245      0.001154     -0.000200
     13.45543      9.72654      1.44597         0.000110     -0.001618     -0.001095
      6.33065     10.73805      7.21851        -0.000241     -0.001503      0.000438
     12.28486     10.27182      7.24299        -0.000590      0.000366      0.000524
      8.78717      5.49235      0.03259         0.000249     -0.001430     -0.000806
      3.70210      1.51372      0.02507        -0.000261      0.000547     -0.000887
     11.23715      8.61018      4.30477         0.000379     -0.000363      0.000246
      7.38697     12.36930     10.21000         0.000339      0.001105      0.000528
      7.06881     10.43194      3.02573         0.000337     -0.000629     -0.000442
     11.42423     10.61581     11.57986        -0.000026     -0.000201     -0.001007
      7.57862      6.06229      8.68557        -0.000121      0.000558      0.000029
      8.02977      7.94376      5.81895         0.000276     -0.001004      0.000864
      3.59922      7.81282     13.11678        -0.000321      0.001031     -0.000587
     11.95671      6.21045      1.45341         0.000143     -0.000679     -0.000791
      4.84464      7.25506      7.17765        -0.000285     -0.001100      0.000556
     10.76268      6.72982      7.28110         0.000463      0.001378      0.000481
      7.29988      2.01341      0.02420        -0.000109     -0.001082     -0.000842
      6.70489      8.53067      0.02545        -0.000350      0.001343     -0.000395
      9.64528      5.11754      4.26577        -0.000098      0.000807      0.000193
      5.96837      8.86163     10.23298        -0.000708     -0.000483      0.000399
      5.56923      6.91812      3.05039        -0.000213      0.000213      0.000095
      9.93541      7.07277     11.54058         0.000567     -0.000420     -0.001251
      7.15811      4.16590      2.54819         0.000192      0.000101     -0.000275
      3.16801      5.85826      4.75867         0.000825      0.001209      0.003172
      4.69287      9.43453      4.74908        -0.000946     -0.001639      0.002665
     10.88713      4.59564      9.76188         0.000351      0.000433     -0.000296
     13.92989     13.69956     13.74969         0.000184      0.000242     -0.000500
      3.15207      3.83776      0.80659        -0.000540     -0.000051     -0.001827
      5.38479      4.93676      8.02136         0.000424     -0.000277      0.000739
      7.19857      2.06895      6.48060        -0.001038      0.000392      0.002426
     12.41204     10.18262     13.76994         0.000112     -0.000491     -0.001517
      1.62804      0.33180      0.80858        -0.001071      0.000572     -0.002705
      8.38478     11.94944      8.01456         0.000760      0.000412      0.001752
     10.22248      9.06787      6.47595         0.000307      0.000029      0.001086
     10.91446      6.67707     13.75396         0.000370      0.000399     -0.000639
      4.64506      7.34027      0.82304        -0.000328      0.000608     -0.001025
      6.90532      8.43323      8.01809         0.000097     -0.000664      0.000486
      8.69523      5.56232      6.47440        -0.000211      0.000637      0.002168
      5.33973      2.88845     12.01941         0.000331      0.000603     -0.000158
      5.69014      0.61611      2.54001         0.000535     -0.000729     -0.000671
     12.37430      8.16653      9.75288        -0.000082     -0.000674     -0.000433
      8.69719      7.65159      2.53447         0.000269     -0.000101     -0.000188
     13.90118     11.62175      9.81989        -0.000047     -0.000090     -0.000465
      8.39255      9.84006     12.00883         0.000108     -0.000646      0.000158
      1.67658      2.39950      4.72460        -0.000252     -0.000049     -0.000440
      6.90003      6.38123     11.98796        -0.000256      0.000308     -0.000369
 -----------------------------------------------------------------------------------
    total drift:                                0.000767      0.003845      0.005443
```

Strain 2 reversed is ε₂ = −1%.

```
point 1
DAV:  28    -0.808845339457E+03    0.22562E-05   -0.11981E-05 10880   0.226E-02
   1 F= -.80884534E+03 E0= -.80884534E+03  d E =-.184401E-79  mag=    36.0002
  in kB      -0.28112     6.06878    -0.52315    -0.77921    -0.00945     0.00471
  largest force 74.6 meV/Å
point 2
DAV:  15    -0.808854036339E+03    0.50842E-06   -0.27643E-06  8640   0.163E-02
   1 F= -.80885404E+03 E0= -.80885404E+03  d E =-.212729E-60  mag=    36.0000
  in kB      -1.15946     3.63879    -1.06077     0.16659     0.00403     0.00247
  largest force 3.7 meV/Å
point 3
DAV:  29    -0.808854029963E+03   -0.90600E-07   -0.64358E-06  9576   0.171E-02
   1 F= -.80885403E+03 E0= -.80885403E+03  d E =-.911451E-89  mag=    36.0000
  in kB      -1.04990     3.82179    -0.94526     0.16175     0.00412     0.00304
  largest force 7.8 meV/Å
point 4
DAV:   7    -0.808854192916E+03   -0.18475E-05   -0.28865E-05 13120   0.265E-02
   1 F= -.80885419E+03 E0= -.80885419E+03  d E =-.882131E-74  mag=    36.0000
  in kB      -0.97159     4.09388    -0.89270     0.04885     0.00124     0.01101
  largest force 3.3 meV/Å
point 5
DAV:   8    -0.808854173539E+03   -0.17003E-06   -0.31744E-06  9040   0.128E-02
   1 F= -.80885417E+03 E0= -.80885417E+03  d E =-.829571E-64  mag=    36.0000
  in kB      -0.94886     4.15409    -0.89101     0.01210    -0.00166     0.01406
  largest force 4.6 meV/Å
point 6
DAV:  14    -0.808853932497E+03    0.83394E-06   -0.26629E-06  6984   0.178E-02
   1 F= -.80885393E+03 E0= -.80885393E+03  d E =-.684841E-54  mag=    36.0000
  in kB      -0.92609     4.14057    -0.89302     0.01172    -0.00672     0.02272
  largest force 5.6 meV/Å
point 7
DAV:  14    -0.808854099499E+03   -0.90906E-07   -0.12132E-06  6400   0.108E-02
   1 F= -.80885410E+03 E0= -.80885410E+03  d E =-.122783E-50  mag=    36.0000
  in kB      -0.97045     4.05807    -0.89627     0.06160    -0.00288     0.01562
  largest force 3.8 meV/Å
point 8
DAV:  28    -0.808854192492E+03    0.22198E-05   -0.25496E-05 13216   0.236E-02
   1 F= -.80885419E+03 E0= -.80885419E+03  d E =-.723173E-91  mag=    35.9998
  in kB      -1.02454     4.02724    -0.94913     0.04385     0.00229     0.01188
  largest force 1.9 meV/Å
point 9
DAV:  28    -0.808854192492E+03    0.22199E-05   -0.25496E-05 13216   0.236E-02
   1 F= -.80885419E+03 E0= -.80885419E+03  d E =-.723173E-91  mag=    35.9998
  in kB      -1.02454     4.02724    -0.94913     0.04385     0.00229     0.01188
  largest force 1.9 meV/Å
point 10
DAV:  14    -0.808854193176E+03   -0.13170E-06   -0.57268E-07  7808   0.775E-03
   1 F= -.80885419E+03 E0= -.80885419E+03  d E =-.569028E-64  mag=    36.0000
  in kB      -0.96731     4.08744    -0.88833     0.04513     0.00149     0.01116
  largest force 3.6 meV/Å
```

The last point's cell, positions and forces are:

```
  volume of cell :     1425.54
      direct lattice vectors                 reciprocal lattice vectors
     9.508455700  0.002138600 -0.000228200     0.105179892 -0.046026524 -0.000396733
     4.514038100 10.315486900  0.000090800    -0.000022354  0.096951602 -0.022821628
     1.552215500  3.421836600 14.535240000     0.000001651 -0.000001328  0.068798450

 POSITION                                       TOTAL-FORCE (eV/Angst)
 -----------------------------------------------------------------------------------
      6.07349      2.48799      8.69014        -0.000073     -0.000679      0.001694
      6.49437      4.36406      5.80948        -0.000774      0.000905     -0.000160
      2.11151      4.19892     13.09825         0.000123     -0.000718     -0.001919
     10.44847      2.67372      1.44688        -0.000628      0.001034     -0.000210
      3.31088      3.70843      7.24105        -0.000185      0.001531      0.001664
      9.26217      3.17343      7.30167         0.000873     -0.000834      0.001572
     11.85310     12.29043     14.53419        -0.000646      0.000956     -0.000689
      5.23710      4.89511      0.05236         0.000703     -0.001042     -0.000325
      8.17251      1.64172      4.26396        -0.000468     -0.000211     -0.000269
      4.40002      5.26938     10.21571        -0.001012     -0.000350      0.000356
      4.13051      3.37090      3.01709         0.000617      0.000251      0.000093
      8.48885      3.54766     11.52390         0.000189      0.000208     -0.000406
      9.10371      9.37024      8.68873         0.000833     -0.000785      0.001119
      9.51325     11.23613      5.81616        -0.000151      0.000547      0.000011
      5.11093     11.06882     13.11598         0.000256     -0.000693     -0.001059
     13.44597      9.54799      1.45265        -0.000322      0.000863      0.000123
      6.32242     10.55135      7.22347        -0.000184      0.000640      0.000909
     12.29251     10.04718      7.23689         0.000794     -0.001467      0.001291
      8.77945      5.40626      0.02701        -0.000404      0.000823     -0.000270
      3.71043      1.45935      0.03137         0.000191     -0.001533     -0.001106
     11.24092      8.43659      4.30209        -0.000118     -0.000094      0.000374
      7.38513     12.12751     10.21518         0.000106      0.001246      0.000536
      7.06971     10.22271      3.02732         0.000352     -0.000465     -0.000180
     11.42298     10.40769     11.57733        -0.000166     -0.000093     -0.000844
      7.58964      5.92705      8.69248         0.000385     -0.000986      0.001191
      8.01850      7.80466      5.81098        -0.000232      0.000640     -0.000298
      3.61103      7.64123     13.10960        -0.000005     -0.000901     -0.001782
     11.94573      6.10266      1.46087        -0.000448      0.000887      0.000123
      4.83685      7.13394      7.17969        -0.000627      0.000713      0.000862
     10.76889      6.57554      7.27767         0.001055     -0.001304      0.001382
      7.29367      1.99737      0.02314        -0.000162      0.000894     -0.000814
      6.71254      8.33492      0.02913         0.000561     -0.000990     -0.000926
      9.64477      5.01802      4.26201        -0.000369      0.000634     -0.000059
      5.96285      8.68673     10.23352        -0.000796     -0.000147      0.000075
      5.57363      6.77711      3.05513         0.000098     -0.000361      0.000371
      9.93728      6.93172     11.53403         0.000707     -0.000501     -0.001131
      7.16515      4.08431      2.54580         0.000493     -0.000096     -0.000662
      3.17677      5.74017      4.76474         0.000643      0.000743      0.000771
      4.69981      9.24833      4.75282        -0.000275     -0.000890      0.000309
     10.87921      4.50687      9.75623         0.001702      0.001247      0.002964
     13.93163     13.43300     13.74607        -0.000077      0.000348     -0.000286
      3.14961      3.75639      0.81229         0.000569      0.000449      0.000071
      5.38774      4.84330      8.02672        -0.000831      0.000371     -0.000640
      7.19638      2.02455      6.47400        -0.000135     -0.000439     -0.000823
     12.41388      9.98515     13.76547        -0.000618     -0.000386      0.000605
      1.62635      0.31874      0.81127         0.000505     -0.000284      0.001355
      8.38743     11.71757      8.02178        -0.000824      0.000208     -0.000815
     10.22065      8.88483      6.47092        -0.000047     -0.000033     -0.001109
     10.91736      6.54874     13.74739        -0.000458     -0.000585      0.000114
      4.64323      7.18867      0.82945         0.000491      0.000055      0.000004
      6.90608      8.27144      8.02141        -0.000858      0.000571     -0.000814
      8.69257      5.44935      6.46954         0.000421      0.000232     -0.001170
      9.84505     13.14537     12.02338         0.000091      0.000511     -0.000905
      5.69713      0.60512      2.54132        -0.000041     -0.000358     -0.000449
     12.36653      8.00384      9.74857        -0.000371     -0.000473      0.000318
      8.70532      7.50502      2.53231         0.000052      0.000058     -0.000793
     13.89104     11.39221      9.82030        -0.000367      0.000101     -0.000128
      8.38435      9.64380     12.00658        -0.000001      0.000220      0.000859
      1.68479      2.35356      4.72546         0.000227     -0.000159     -0.000144
      6.89315      6.25513     11.99096        -0.000366     -0.000031      0.000068
 -----------------------------------------------------------------------------------
    total drift:                               -0.004227      0.000742      0.001536
```

Strain 3 is ε₃ = 1%.

```
point 1
DAV:  29    -0.808849778410E+03   -0.90511E-06   -0.93369E-06 10312   0.220E-02
   1 F= -.80884978E+03 E0= -.80884978E+03  d E =-.445211E-70  mag=    36.0003
  in kB      -5.54620    -4.98116   -10.71006     0.29980    -0.01410     0.01889
  largest force 101.7 meV/Å
point 2
DAV:  29    -0.808849778410E+03   -0.90545E-06   -0.93369E-06 10312   0.220E-02
   1 F= -.80884978E+03 E0= -.80884978E+03  d E =-.445211E-70  mag=    36.0003
  in kB      -5.54620    -4.98116   -10.71006     0.29980    -0.01410     0.01889
  largest force 101.7 meV/Å
point 3
DAV:  18    -0.808866638150E+03    0.21525E-05   -0.31055E-06  7848   0.139E-02
   1 F= -.80886664E+03 E0= -.80886664E+03  d E =-.580756E-41  mag=    36.0000
  in kB      -4.88164    -4.49827    -6.45130     0.20857    -0.02343     0.04672
  largest force 13.7 meV/Å
point 4
DAV:   8    -0.808866976741E+03   -0.76701E-06   -0.52219E-06  9472   0.129E-02
   1 F= -.80886698E+03 E0= -.80886698E+03  d E =-.183942E-39  mag=    36.0000
  in kB      -4.90387    -4.49291    -6.91115     0.21869    -0.01873     0.03654
  largest force 4.2 meV/Å
point 5
DAV:   8    -0.808866862826E+03   -0.53882E-06   -0.73128E-06  9632   0.154E-02
   1 F= -.80886686E+03 E0= -.80886686E+03  d E =-.500035E-38  mag=    36.0000
  in kB      -4.94195    -4.51227    -7.12301     0.22947    -0.02053     0.04280
  largest force 9.4 meV/Å
point 6
DAV:  14    -0.808866924246E+03    0.14578E-05   -0.40835E-06  6960   0.112E-02
   1 F= -.80886692E+03 E0= -.80886692E+03  d E =-.294225E-36  mag=    36.0000
  in kB      -4.90426    -4.49914    -7.00728     0.21630    -0.02237     0.04562
  largest force 5.6 meV/Å
point 7
DAV:  14    -0.808866904442E+03    0.12414E-05   -0.16789E-06  6696   0.112E-02
   1 F= -.80886690E+03 E0= -.80886690E+03  d E =-.215846E-35  mag=    36.0000
  in kB      -4.85932    -4.46497    -6.76035     0.21129    -0.02290     0.04426
  largest force 9.1 meV/Å
point 8
DAV:  14    -0.808866973692E+03    0.57000E-07   -0.64131E-07  6280   0.783E-03
   1 F= -.80886697E+03 E0= -.80886697E+03  d E =-.751612E-35  mag=    36.0000
  in kB      -4.88971    -4.48634    -6.87530     0.21532    -0.02080     0.04162
  largest force 3.2 meV/Å
point 9
DAV:  29    -0.808866972649E+03   -0.20459E-06   -0.79334E-06 10296   0.218E-02
   1 F= -.80886697E+03 E0= -.80886697E+03  d E =-.201030E-59  mag=    35.9998
  in kB      -4.90868    -4.50402    -6.89866     0.21663    -0.02045     0.04213
  largest force 2.9 meV/Å
point 10
DAV:  14    -0.808866927104E+03    0.46789E-06   -0.13125E-06  7712   0.122E-02
   1 F= -.80886693E+03 E0= -.80886693E+03  d E =-.115470E-39  mag=    36.0000
  in kB      -4.89129    -4.49125    -6.93052     0.21510    -0.01883     0.03885
  largest force 4.2 meV/Å
point 11
DAV:  14    -0.808866962361E+03   -0.74273E-07   -0.67890E-07  6400   0.878E-03
   1 F= -.80886696E+03 E0= -.80886696E+03  d E =-.121487E-36  mag=    36.0000
  in kB      -4.89383    -4.49125    -6.92657     0.21554    -0.02014     0.04093
  largest force 3.4 meV/Å
point 12
DAV:  14    -0.808866921083E+03    0.11241E-05   -0.27377E-06  8216   0.133E-02
   1 F= -.80886692E+03 E0= -.80886692E+03  d E =-.293662E-35  mag=    36.0000
  in kB      -4.93157    -4.51267    -6.92976     0.22202    -0.02417     0.04832
  largest force 5.5 meV/Å
point 13
DAV:  14    -0.808866925106E+03   -0.21639E-07   -0.19178E-07  6184   0.446E-03
   1 F= -.80886693E+03 E0= -.80886693E+03  d E =-.178274E-34  mag=    36.0000
  in kB      -4.91412    -4.49617    -6.91498     0.22170    -0.02410     0.04836
  largest force 2.7 meV/Å
```

The last point's cell, positions and forces are:

```
  volume of cell :     1454.34
      direct lattice vectors                 reciprocal lattice vectors
     9.508455700  0.002160200 -0.000230500     0.105179892 -0.045566259 -0.000392805
     4.514038100 10.419683700  0.000091700    -0.000022354  0.095982086 -0.022595671
     1.552215500  3.456400600 14.680592400     0.000001652 -0.000001315  0.068117277

 POSITION                                       TOTAL-FORCE (eV/Angst)
 -----------------------------------------------------------------------------------
      6.06957      2.52108      8.76423         0.000318     -0.000618      0.000115
      6.49524      4.40141      5.88670         0.000645     -0.000366     -0.000201
      2.10998      4.24887     13.24401        -0.000573      0.000437     -0.000233
     10.44959      2.69413      1.44470         0.000185      0.000250      0.000975
      3.31138      3.73559      7.31693         0.000492     -0.001027     -0.000788
      9.25974      3.21623      7.37393         0.000198     -0.000806     -0.000608
     11.85449     12.40334     14.67492        -0.000179      0.000117      0.000662
      5.23498      4.95565      0.05109        -0.000497      0.000108     -0.000239
      8.16513      1.66048      4.32857         0.000974      0.000285      0.000342
      4.40452      5.32034     10.30210         0.000747      0.000173      0.000753
      4.12173      3.40809      3.02585        -0.000756     -0.000487      0.000122
      8.49701      3.57908     11.65466        -0.000427      0.000125     -0.000642
      9.10215      9.47268      8.76194        -0.000681      0.000133      0.000563
      9.51570     11.34270      5.89017        -0.000034     -0.000081     -0.000151
      5.10939     11.18790     13.25869        -0.000244     -0.000333     -0.000973
     13.44677      9.63739      1.44809        -0.000097      0.000452      0.000685
      6.32475     10.64679      7.30051         0.000511     -0.000106     -0.000366
     12.28942     10.15907      7.31261         0.000890      0.000592     -0.000259
      8.78163      5.45091      0.02187        -0.000534     -0.000063      0.000465
      3.70837      1.48449      0.03077        -0.000369      0.000753      0.000862
     11.23389      8.52549      4.36524         0.000040      0.000251     -0.000130
      7.39160     12.24761     10.29977        -0.000113     -0.001292      0.000089
      7.06132     10.32982      3.03832        -0.000237      0.000912      0.000357
     11.42965     10.50945     11.70795        -0.000356      0.000052     -0.000822
      7.58715      5.99388      8.76687        -0.000162      0.000361      0.000391
      8.02029      7.87563      5.88591         0.000093      0.000079     -0.000009
      3.60762      7.72514     13.25322         0.000083      0.000433     -0.000306
     11.94744      6.15792      1.45522        -0.000107     -0.000324      0.000445
      4.83849      7.19596      7.26057         0.000861     -0.000142     -0.000411
     10.76670      6.65384      7.35098        -0.000068     -0.000523     -0.000330
      7.29399      2.00496      0.01515        -0.000164      0.000451      0.000317
      6.71188      8.43114      0.03073        -0.000414     -0.000312      0.000448
      9.64006      5.07113      4.32633         0.000236     -0.001080      0.000154
      5.97246      8.77182     10.32114         0.000394      0.000356      0.000716
      5.56507      6.84961      3.06387         0.000002      0.000053      0.000201
      9.94144      7.00124     11.66799        -0.001112      0.000498     -0.000061
      7.16476      4.12309      2.57190        -0.000541      0.000143      0.001016
      3.18090      5.79659      4.81435        -0.000734     -0.000851     -0.002416
      4.70312      9.33686      4.80420         0.000173      0.000793     -0.002160
     10.87794      4.55438      9.85580         0.000247     -0.000272     -0.001192
     13.93082     13.56553     13.88548        -0.000543      0.000685      0.001375
      3.15026      3.79635      0.81120        -0.000731      0.000132      0.001165
      5.38534      4.89039      8.10513         0.001449     -0.000555     -0.001490
      7.19646      2.04685      6.54805         0.000640     -0.000579     -0.001617
     12.41328     10.08414     13.90458        -0.000299      0.000423      0.001318
      1.62702      0.32436      0.81278        -0.000446      0.000587      0.001445
      8.38627     11.83449      8.09734         0.000629     -0.000841     -0.001144
     10.22119      8.97712      6.54322        -0.000194      0.000255     -0.001360
     10.91582      6.61267     13.88915        -0.000719      0.000616      0.002225
      4.64432      7.26376      0.82838        -0.000769     -0.000039      0.000434
      6.90619      8.35314      8.09968         0.001235      0.000111     -0.000726
      8.69328      5.50630      6.54268         0.000500     -0.000741     -0.001668
      5.33023      2.86225     12.14079        -0.000565     -0.000239      0.001093
      5.69946      0.60769      2.56505        -0.000228     -0.000026      0.001009
     12.36413      8.08813      9.84799         0.000221      0.000892     -0.000320
      8.70752      7.57527      2.55837         0.000015     -0.000126      0.001188
     13.89826     11.50822      9.92010         0.000735      0.000853      0.000701
      8.38778      9.74194     12.12818        -0.000825     -0.000489     -0.001701
      1.68179      2.37489      4.76877         0.000555      0.000078      0.000987
      6.89623      6.31942     12.10687         0.000650     -0.000122     -0.000294
 -----------------------------------------------------------------------------------
    total drift:                               -0.003144      0.000955      0.011278
```

Strain 3 reversed is ε₃ = −1%.

```
point 1
DAV:  30    -0.808846102235E+03    0.24617E-05   -0.17472E-05 11592   0.208E-02
   1 F= -.80884610E+03 E0= -.80884610E+03  d E =-.339941E-74  mag=    36.0000
  in kB       0.09899    -0.55524     5.75059    -0.35017     0.00581    -0.01268
  largest force 114.9 meV/Å
point 2
DAV:  30    -0.808846102235E+03    0.24617E-05   -0.17472E-05 11592   0.208E-02
   1 F= -.80884610E+03 E0= -.80884610E+03  d E =-.339941E-74  mag=    36.0000
  in kB       0.09899    -0.55524     5.75059    -0.35017     0.00581    -0.01268
  largest force 114.9 meV/Å
point 3
DAV:  15    -0.808863700946E+03    0.28467E-05   -0.16725E-05 10168   0.197E-02
   1 F= -.80886370E+03 E0= -.80886370E+03  d E =-.389946E-74  mag=    36.0000
  in kB      -0.58783    -0.99292     1.45725    -0.22162     0.01808    -0.04054
  largest force 5.1 meV/Å
point 4
DAV:   7    -0.808863779504E+03   -0.16312E-05   -0.20004E-05  9552   0.202E-02
   1 F= -.80886378E+03 E0= -.80886378E+03  d E =-.222017E-70  mag=    36.0000
  in kB      -0.52625    -0.92498     1.67495    -0.21892     0.01800    -0.03896
  largest force 10.4 meV/Å
point 5
DAV:   7    -0.808863789856E+03   -0.13939E-05   -0.16783E-05  9600   0.217E-02
   1 F= -.80886379E+03 E0= -.80886379E+03  d E =-.294790E-67  mag=    36.0000
  in kB      -0.45107    -0.89545     1.83339    -0.24462     0.01523    -0.03443
  largest force 6.4 meV/Å
point 6
DAV:  14    -0.808863816118E+03   -0.10707E-06   -0.10847E-06  6376   0.756E-03
   1 F= -.80886382E+03 E0= -.80886382E+03  d E =-.111321E-63  mag=    36.0000
  in kB      -0.47914    -0.90306     1.83339    -0.23441     0.01468    -0.03247
  largest force 4.2 meV/Å
point 7
DAV:  14    -0.808863816622E+03    0.39039E-06   -0.14826E-06  7248   0.928E-03
   1 F= -.80886382E+03 E0= -.80886382E+03  d E =-.233350E-61  mag=    36.0000
  in kB      -0.52311    -0.91880     1.76106    -0.21931     0.01625    -0.03510
  largest force 4.4 meV/Å
point 8
DAV:  14    -0.808863822944E+03   -0.18554E-07   -0.81767E-07  6208   0.913E-03
   1 F= -.80886382E+03 E0= -.80886382E+03  d E =-.104621E-59  mag=    36.0000
  in kB      -0.47260    -0.91050     1.79284    -0.24082     0.01506    -0.03307
  largest force 3.1 meV/Å
point 9
DAV:  32    -0.808863820257E+03    0.10700E-05   -0.56731E-06  9176   0.169E-02
   1 F= -.80886382E+03 E0= -.80886382E+03  d E =-.107054E-80  mag=    36.0006
  in kB      -0.48079    -0.92221     1.78098    -0.24270     0.01539    -0.03266
  largest force 4.5 meV/Å
point 10
DAV:  14    -0.808863779384E+03   -0.87015E-06   -0.27612E-06  7344   0.155E-02
   1 F= -.80886378E+03 E0= -.80886378E+03  d E =-.103103E-69  mag=    36.0000
  in kB      -0.45627    -0.88401     1.84575    -0.23492     0.02006    -0.04353
  largest force 9.4 meV/Å
point 11
DAV:  14    -0.808863827461E+03    0.13750E-06   -0.10453E-06  6400   0.762E-03
   1 F= -.80886383E+03 E0= -.80886383E+03  d E =-.401102E-65  mag=    36.0000
  in kB      -0.44847    -0.89004     1.82570    -0.24341     0.01674    -0.03673
  largest force 4.3 meV/Å
point 12
DAV:  14    -0.808863827696E+03   -0.15061E-07   -0.12339E-07  6376   0.307E-03
   1 F= -.80886383E+03 E0= -.80886383E+03  d E =-.124060E-62  mag=    36.0000
  in kB      -0.45034    -0.89163     1.82354    -0.24325     0.01672    -0.03668
  largest force 2.4 meV/Å
```

The last point's cell, positions and forces are:

```
  volume of cell :     1425.54
      direct lattice vectors                 reciprocal lattice vectors
     9.508455700  0.002160200 -0.000225900     0.105179892 -0.045566259 -0.000400741
     4.514038100 10.419683700  0.000089900    -0.000022354  0.095982086 -0.023052150
     1.552215500  3.456400600 14.389887600     0.000001651 -0.000001315  0.069493384

 POSITION                                       TOTAL-FORCE (eV/Angst)
 -----------------------------------------------------------------------------------
      6.06406      2.52366      8.61117        -0.000426      0.000344      0.001011
      6.50266      4.39817      5.74431        -0.000550      0.000455     -0.001044
      2.10356      4.25092     12.95617         0.000596      0.000040     -0.000660
     10.45906      2.69036      1.43830        -0.000283      0.000013      0.000616
      3.31494      3.73583      7.16526        -0.000828      0.000903     -0.000547
      9.25575      3.22005      7.23736         0.000586     -0.000046      0.001493
     10.30843      8.94436      0.00429        -0.000547      0.000280      0.000183
      5.23308      4.95771      0.04691         0.001010     -0.000472     -0.001802
      8.17494      1.65813      4.20651         0.001364     -0.000791     -0.001255
      4.39460      5.32560     10.12993        -0.001411      0.000367     -0.000409
      4.13792      3.40263      3.00105         0.001306     -0.000306      0.001806
      8.48472      3.58572     11.39226        -0.000653      0.000286      0.000673
      9.09499      9.47503      8.61061         0.000020     -0.000029      0.000969
      9.52081     11.34009      5.75278        -0.000481      0.000198     -0.000750
      5.10317     11.18988     12.97663        -0.000072      0.000129     -0.000284
     13.45519      9.63519      1.44598        -0.000102     -0.000400      0.000760
      6.32765     10.64364      7.14525        -0.001116      0.000324     -0.000063
     12.28612     10.16089      7.16985         0.000700     -0.000805      0.001733
      8.78688      5.44593      0.03374        -0.000490      0.000510     -0.000101
      3.70452      1.48667      0.02194         0.001277     -0.000973     -0.001450
     11.24270      8.52028      4.24443         0.001137     -0.000450     -0.001446
      7.38100     12.25164     10.12960        -0.000968      0.001306     -0.000259
      7.07550     10.32295      3.01134         0.001545     -0.000911      0.001564
     11.41819     10.51407     11.44625        -0.000677      0.000374      0.000526
      7.57974      5.99713      8.61383        -0.000248      0.000079      0.000811
      8.02665      7.87329      5.74795        -0.000629     -0.000137     -0.000915
      3.60393      7.72862     12.96976        -0.000093     -0.000235     -0.000943
     11.95588      6.15333      1.45462         0.000068      0.000454      0.000580
      4.84161      7.19423      7.10121        -0.001363      0.000372     -0.000610
     10.76333      6.65287      7.21138         0.001135     -0.000330      0.001353
      7.30128      2.00501      0.02800        -0.000452      0.000094     -0.000149
      6.70623      8.43293      0.02067         0.001378     -0.000202     -0.001433
      9.64842      5.06589      4.20427         0.001233     -0.000277     -0.001032
      5.95767      8.77745     10.14872        -0.001194     -0.000160     -0.000224
      5.57692      6.84489      3.04059         0.001399     -0.000522      0.001089
      9.93276      7.00321     11.40214        -0.000478      0.000169      0.000428
      7.15859      4.12652      2.51946         0.000584     -0.000143     -0.001059
      3.16487      5.80122      4.71419         0.000620      0.000940      0.001084
      4.68904      9.34431      4.70208         0.000004     -0.001530      0.001019
     10.89116      4.54952      9.66474        -0.000544      0.001378      0.001007
     13.93180     13.56645     13.60634         0.000161      0.000049     -0.000161
      3.15229      3.79607      0.80392        -0.000116      0.000364     -0.001284
      5.38583      4.89140      7.94743        -0.000229      0.000572      0.000268
      7.19698      2.04769      6.40976        -0.000725      0.000182      0.001642
     12.41391     10.08288     13.62701        -0.000114      0.000111     -0.000299
      1.62770      0.32428      0.80270        -0.000314     -0.000072     -0.002172
      8.38501     11.83444      7.94288        -0.000617      0.000491      0.000321
     10.22063      8.97613      6.40659         0.000086     -0.000481      0.001405
     10.91761      6.61216     13.60704        -0.000240     -0.000409     -0.000758
      4.64482      7.26377      0.82170        -0.000194      0.000224     -0.001146
      6.90422      8.35287      7.94356        -0.000422     -0.000711      0.000090
      8.69313      5.50647      6.40469        -0.000365      0.000622      0.001031
      9.85788     13.27582     11.90060        -0.001404      0.001229     -0.001199
      5.68813      0.61152      2.51339         0.001194     -0.001019     -0.001437
     12.37754      8.08215      9.65269        -0.000890     -0.000534      0.001291
      8.69556      7.58024      2.50564         0.000870     -0.000253     -0.000935
     13.89555     11.50663      9.71971         0.000045     -0.000048     -0.000279
      8.39104      9.74192     11.88813         0.000049     -0.000540      0.000782
      1.67777      2.37793      4.68044         0.000398     -0.000280     -0.000278
      6.89886      6.31731     11.87246         0.000472      0.000208      0.000848
 -----------------------------------------------------------------------------------
    total drift:                               -0.002156     -0.000702     -0.006730
```

Strain 4 is ε₄ = 1.5%.

```
point 1
DAV:  27    -0.808860704618E+03    0.20612E-05   -0.24312E-05 12592   0.243E-02
   1 F= -.80886070E+03 E0= -.80886070E+03  d E =-.641895E-93  mag=    35.9996
  in kB      -2.81580    -2.77151    -2.77746    -0.03255    -3.61489     0.39435
  largest force 57.9 meV/Å
point 2
DAV:  27    -0.808860704618E+03    0.20616E-05   -0.24312E-05 12592   0.243E-02
   1 F= -.80886070E+03 E0= -.80886070E+03  d E =-.641895E-93  mag=    35.9996
  in kB      -2.81580    -2.77151    -2.77746    -0.03255    -3.61489     0.39435
  largest force 57.9 meV/Å
point 3
DAV:  27    -0.808868872303E+03    0.27407E-06   -0.48336E-06  7208   0.212E-02
   1 F= -.80886887E+03 E0= -.80886887E+03  d E =-.153923E-55  mag=    36.0000
  in kB      -2.67470    -2.70966    -2.66537    -0.03064    -2.22821    -0.20178
  largest force 8.8 meV/Å
point 4
DAV:  30    -0.808868875133E+03    0.18224E-05   -0.21889E-05 12195   0.186E-02
   1 F= -.80886888E+03 E0= -.80886888E+03  d E =-.317673E-20  mag=    36.0004
  in kB      -2.68290    -2.72782    -2.67476    -0.03720    -2.22216    -0.20236
  largest force 9.2 meV/Å
point 5
DAV:   8    -0.808869030744E+03    0.96327E-06   -0.72711E-06 10635   0.184E-02
   1 F= -.80886903E+03 E0= -.80886903E+03  d E =-.274267E-13  mag=    36.0000
  in kB      -2.65989    -2.71198    -2.66262    -0.02857    -2.38781    -0.12542
  largest force 4.3 meV/Å
point 6
DAV:   7    -0.808869051326E+03   -0.59125E-06   -0.21161E-05 12915   0.239E-02
   1 F= -.80886905E+03 E0= -.80886905E+03  d E =-.289972-124  mag=    36.0000
  in kB      -2.69133    -2.74547    -2.69956    -0.02615    -2.42643    -0.09494
  largest force 3.8 meV/Å
point 7
DAV:  14    -0.808869084761E+03   -0.75910E-07   -0.70295E-07  6960   0.693E-03
   1 F= -.80886908E+03 E0= -.80886908E+03  d E =-.194621-114  mag=    36.0000
  in kB      -2.69836    -2.74445    -2.69964    -0.02512    -2.37613    -0.11828
  largest force 3.1 meV/Å
point 8
DAV:  30    -0.808869103629E+03   -0.54606E-06   -0.10186E-05 11490   0.173E-02
   1 F= -.80886910E+03 E0= -.80886910E+03  d E =-.618831E-20  mag=    36.0016
  in kB      -2.74995    -2.79321    -2.76127    -0.02231    -2.37509    -0.11774
  largest force 4.4 meV/Å
point 9
DAV:  14    -0.808869019493E+03   -0.21898E-06   -0.20949E-06  8190   0.118E-02
   1 F= -.80886902E+03 E0= -.80886902E+03  d E =-.164991E-11  mag=    36.0000
  in kB      -2.71091    -2.75072    -2.71347    -0.02437    -2.36579    -0.14149
  largest force 3.1 meV/Å
point 10
DAV:  14    -0.808869035356E+03   -0.52758E-07   -0.57943E-07  6960   0.690E-03
   1 F= -.80886904E+03 E0= -.80886904E+03  d E =-.805537-114  mag=    36.0000
  in kB      -2.70485    -2.74515    -2.70179    -0.02642    -2.36661    -0.13967
  largest force 5.0 meV/Å
point 11
DAV:  14    -0.808868809179E+03    0.68576E-07   -0.48920E-06  7260   0.166E-02
   1 F= -.80886881E+03 E0= -.80886881E+03  d E =-.607325-109  mag=    36.0000
  in kB      -2.67485    -2.72008    -2.64824    -0.03661    -2.37572    -0.12663
  largest force 15.4 meV/Å
point 12
DAV:  14    -0.808869066854E+03    0.45980E-06   -0.14487E-06  6960   0.103E-02
   1 F= -.80886907E+03 E0= -.80886907E+03  d E =-.129278-107  mag=    36.0000
  in kB      -2.69289    -2.74007    -2.69623    -0.03049    -2.36868    -0.13449
  largest force 5.3 meV/Å
point 13
DAV:  14    -0.808869067770E+03   -0.20344E-07   -0.18938E-07  6240   0.386E-03
   1 F= -.80886907E+03 E0= -.80886907E+03  d E =-.313855-106  mag=    36.0000
  in kB      -2.69325    -2.74014    -2.69473    -0.03037    -2.36896    -0.13377
  largest force 3.6 meV/Å
```

The last point's cell, positions and forces are:

```
  volume of cell :     1439.85
      direct lattice vectors                 reciprocal lattice vectors
     9.508455700  0.002158500 -0.000212000     0.105179892 -0.045565846 -0.000054990
     4.514038100 10.419684400  0.078238400    -0.000022354  0.096158657 -0.023542818
     1.552215500  3.565414900 14.561163000     0.000001651 -0.000517332  0.068802330

 POSITION                                       TOTAL-FORCE (eV/Angst)
 -----------------------------------------------------------------------------------
      6.06549      2.57197      8.70481         0.000384     -0.000522     -0.000357
      6.50190      4.45819      5.84699         0.000372      0.000066     -0.000930
      2.10732      4.36583     13.13196         0.000356     -0.000532      0.001592
     10.45323      2.69039      1.46333         0.000818     -0.000600      0.001061
      3.31317      3.79114      7.26187        -0.000537     -0.000437     -0.001831
      9.25934      3.26682      7.33050        -0.000268     -0.000644     -0.001049
     11.85838     12.51109     14.62755        -0.000199     -0.000148      0.000696
      5.23314      4.96176      0.08944         0.000077     -0.000241      0.000688
      8.16590      1.70093      4.28128         0.001154      0.000315     -0.000742
      4.39793      5.39142     10.24499         0.000725     -0.000216      0.000431
      4.13287      3.41894      3.04481        -0.000461     -0.000887      0.000292
      8.48996      3.67510     11.54399         0.000156      0.000222      0.000570
      9.09835      9.52338      8.75619        -0.000537      0.000096      0.000656
      9.51980     11.39807      5.90458        -0.000389     -0.000051     -0.000983
      5.10660     11.30342     13.20302         0.001029     -0.000937      0.000664
     13.44943      9.63505      1.52153         0.000370     -0.000389     -0.000605
      6.32596     10.70074      7.30065        -0.000597      0.000564     -0.001061
     12.28982     10.21158      7.31619        -0.000305      0.001008     -0.000647
      8.78440      5.44834      0.07213        -0.001085      0.000067      0.000743
      3.70481      1.48983      0.03831         0.000073      0.000306      0.000661
     11.23788      8.55971      4.37458        -0.000693     -0.000158     -0.001313
      7.38898     12.31770     10.29948        -0.000040     -0.000823      0.000222
      7.07014     10.34188      3.10849         0.000221      0.000829      0.001056
     11.42196     10.60571     11.65162        -0.000511     -0.000366      0.001092
      7.58186      6.04379      8.73478         0.000162      0.000053      0.000164
      8.02658      7.93096      5.87528         0.000209      0.000208     -0.000993
      3.60584      7.84271     13.17121         0.001310     -0.000266      0.001333
     11.95056      6.15347      1.50465         0.000338     -0.000255     -0.000361
      4.84017      7.25241      7.23038         0.000237      0.000358     -0.001277
     10.76689      6.70429      7.33776        -0.000856      0.000506     -0.001819
      7.29767      2.00332      0.03379        -0.000826      0.000275      0.000127
      6.70711      8.43710      0.09265        -0.000324     -0.000196      0.000606
      9.64717      5.10635      4.31204         0.000477     -0.000701     -0.000928
      5.96780      8.84134     10.29366         0.001044      0.000608      0.000819
      5.57273      6.86238      3.10944         0.000497     -0.000199     -0.000020
      9.93231      7.09898     11.58506        -0.001201      0.000369      0.001746
      7.16213      4.15028      2.57983        -0.000020      0.000444     -0.002144
      3.17182      5.83018      4.80264         0.000530     -0.000101      0.000315
      4.69252      9.37366      4.81894         0.000915      0.000162      0.000749
     10.88562      4.62715      9.79389        -0.000202     -0.000227      0.003562
     13.93184     13.67672     13.84667        -0.000558      0.000538     -0.001706
      3.15129      3.79761      0.83924        -0.000333      0.000416     -0.002354
      5.38492      4.94442      8.05764        -0.000177      0.000524      0.002661
      7.19679      2.10130      6.49345         0.000263      0.000063      0.002718
     12.41298     10.19483     13.84266        -0.000452      0.000077     -0.001680
      1.62664      0.32624      0.81305        -0.000479     -0.000119     -0.002672
      8.38602     11.88765      8.10459         0.000038      0.000065      0.002462
     10.22253      9.02958      6.54365         0.000278     -0.000257      0.001627
     10.91593      6.72446     13.79843        -0.000599     -0.000108     -0.002636
      4.64373      7.26557      0.88283        -0.000434      0.000204     -0.001537
      6.90600      8.40540      8.08089        -0.000115      0.000094      0.001759
      8.69566      5.55957      6.51771        -0.000419      0.000371      0.001586
      9.84858     13.36631     12.12307         0.000056      0.000093      0.000474
      5.69479      0.63009      2.54299         0.000140     -0.000275     -0.002389
     12.37217      8.16064      9.81640        -0.000011     -0.000804      0.001303
      8.70191      7.59992      2.58961         0.000469      0.000290     -0.001377
     13.89710     11.58267      9.90822        -0.000332      0.000170     -0.000495
      8.38540      9.82932     12.08062        -0.000002      0.000593      0.000123
      1.67982      2.40575      4.73984        -0.000070      0.000569      0.000015
      6.89732      6.40129     12.03685         0.000330     -0.000061     -0.000669
 -----------------------------------------------------------------------------------
    total drift:                                0.000995      0.010213      0.003765
```

Strain 4 reversed is ε₄ = −1.5%.

```
point 1
DAV:  29    -0.808861276616E+03   -0.13448E-05   -0.52638E-06  9328   0.192E-02
   1 F= -.80886128E+03 E0= -.80886128E+03  d E =-.517647E-60  mag=    36.0001
  in kB      -2.74047    -2.70999    -2.67752    -0.03457     3.60387    -0.38540
  largest force 56.9 meV/Å
point 2
DAV:  25    -0.808869469443E+03   -0.17237E-05   -0.32434E-06  7224   0.141E-02
   1 F= -.80886947E+03 E0= -.80886947E+03  d E =-.836771E-51  mag=    36.0000
  in kB      -2.78684    -2.76125    -2.69041    -0.05883     2.18745     0.21456
  largest force 6.3 meV/Å
point 3
DAV:  29    -0.808869460034E+03    0.18972E-05   -0.91248E-06 11385   0.178E-02
   1 F= -.80886946E+03 E0= -.80886946E+03  d E =-.732406E-28  mag=    35.9989
  in kB      -2.79278    -2.77386    -2.70422    -0.05873     2.21476     0.20040
  largest force 8.8 meV/Å
point 4
DAV:   7    -0.808869591214E+03   -0.16461E-05   -0.10307E-05 11835   0.202E-02
   1 F= -.80886959E+03 E0= -.80886959E+03  d E =-.628067E-19  mag=    36.0000
  in kB      -2.73294    -2.70832    -2.63643    -0.04919     2.38151     0.12620
  largest force 4.2 meV/Å
point 5
DAV:   6    -0.808869619540E+03   -0.26650E-05   -0.18516E-05 12855   0.206E-02
   1 F= -.80886962E+03 E0= -.80886962E+03  d E =-.458939E-15  mag=    36.0000
  in kB      -2.73988    -2.71121    -2.64358    -0.04707     2.37807     0.12478
  largest force 8.3 meV/Å
point 6
DAV:  14    -0.808869561652E+03    0.32206E-06   -0.19058E-06  7815   0.921E-03
   1 F= -.80886956E+03 E0= -.80886956E+03  d E =-.668012E-11  mag=    36.0000
  in kB      -2.77245    -2.72330    -2.64965    -0.03917     2.34774     0.12875
  largest force 7.3 meV/Å
point 7
DAV:  14    -0.808869633286E+03   -0.11026E-06   -0.11180E-06  7080   0.980E-03
   1 F= -.80886963E+03 E0= -.80886963E+03  d E =-.234660-119  mag=    36.0000
  in kB      -2.74020    -2.70970    -2.64356    -0.04823     2.35475     0.14019
  largest force 2.9 meV/Å
point 8
DAV:  14    -0.808869572305E+03    0.85922E-07   -0.27539E-06  6960   0.161E-02
   1 F= -.80886957E+03 E0= -.80886957E+03  d E =-.710260-115  mag=    36.0000
  in kB      -2.72550    -2.70358    -2.63433    -0.05141     2.37232     0.14309
  largest force 7.9 meV/Å
point 9
DAV:  14    -0.808869633445E+03    0.60725E-07   -0.22022E-06  6960   0.133E-02
   1 F= -.80886963E+03 E0= -.80886963E+03  d E =-.769041-111  mag=    36.0000
  in kB      -2.75396    -2.71674    -2.64517    -0.04346     2.36531     0.14098
  largest force 5.3 meV/Å
point 10
DAV:  14    -0.808869621121E+03   -0.14043E-08   -0.50563E-07  6465   0.701E-03
   1 F= -.80886962E+03 E0= -.80886962E+03  d E =-.248654-108  mag=    36.0000
  in kB      -2.72716    -2.70856    -2.64340    -0.05456     2.35860     0.13996
  largest force 4.3 meV/Å
point 11
DAV:  14    -0.808869621479E+03   -0.13999E-07   -0.10203E-07  6240   0.293E-03
   1 F= -.80886962E+03 E0= -.80886962E+03  d E =-.263733-106  mag=    36.0000
  in kB      -2.72573    -2.70677    -2.64151    -0.05456     2.35846     0.13990
  largest force 2.4 meV/Å
```

The last point's cell, positions and forces are:

```
  volume of cell :     1439.85
      direct lattice vectors                 reciprocal lattice vectors
     9.508455700  0.002161900 -0.000244400     0.105179892 -0.045571798 -0.000738522
     4.514038100 10.419683000 -0.078056800    -0.000022353  0.095816314 -0.022103006
     1.552215500  3.347386300 14.509317000     0.000001651  0.000514702  0.068802310

 POSITION                                       TOTAL-FORCE (eV/Angst)
 -----------------------------------------------------------------------------------
      6.06960      2.47093      8.66976         0.000133     -0.000221     -0.000158
      6.49885      4.33942      5.78193         0.000119      0.000455     -0.000351
      2.10373      4.13629     13.06995         0.000416     -0.000083      0.000517
     10.45408      2.69606      1.42222        -0.000086     -0.000711      0.000609
      3.31537      3.67820      7.21763        -0.000605      0.000283     -0.001008
      9.25858      3.16782      7.28079        -0.000076     -0.000287     -0.000825
     10.30217      8.94771     -0.06513         0.000020     -0.000410      0.000471
      5.23285      4.95349      0.00817        -0.000027      0.000236      0.001368
      8.17633      1.61754      4.25278         0.000239     -0.000260      0.000727
      4.40106      5.25211     10.18375         0.000058      0.000788      0.000953
      4.12701      3.39433      2.98315         0.000335     -0.000260     -0.000735
      8.49052      3.48875     11.50440        -0.000770      0.000303     -0.000349
      9.10048      9.42237      8.61536        -0.000632      0.000118     -0.000159
      9.51939     11.28297      5.73657        -0.000174      0.000883     -0.000461
      5.10364     11.07646     13.03366         0.000247      0.000210      0.000172
     13.45130      9.63933      1.37530        -0.000327     -0.000865     -0.000022
      6.32837     10.58717      7.14251         0.000198      0.000916     -0.000499
     12.28839     10.10635      7.16576        -0.000310      0.000325     -0.000387
      8.78171      5.45086     -0.01397        -0.000122     -0.000669      0.000318
      3.70640      1.48326      0.01479         0.000135      0.000369      0.001659
     11.24026      8.48699      4.23319         0.000255     -0.000599      0.000814
      7.38365     12.17998     10.12663        -0.000106     -0.000232      0.000912
      7.06700     10.31235      2.94221         0.000031     -0.000485     -0.000372
     11.42502     10.41741     11.50378        -0.000852      0.001151     -0.000309
      7.58677      5.94539      8.64490        -0.000545     -0.000154     -0.000342
      8.02295      7.81585      5.75678         0.000122      0.000628     -0.000458
      3.60296      7.61309     13.05326         0.000603      0.000610      0.000686
     11.95150      6.15973      1.40800        -0.000276     -0.000687     -0.000215
      4.84182      7.13540      7.12871         0.000064      0.000567     -0.000684
     10.76601      6.60095      7.22374        -0.000728     -0.000098     -0.000591
      7.29511      2.00836      0.01186         0.000125     -0.000302      0.000696
      6.70940      8.42892     -0.04085        -0.000141     -0.000124      0.001121
      9.64311      5.03092      4.21712         0.000328     -0.000145      0.000616
      5.96244      8.70536     10.17311         0.000102      0.000830      0.000644
      5.56925      6.83345      2.99550         0.000135      0.000010     -0.000875
      9.94071      6.90491     11.48687        -0.000366      0.000140     -0.000214
      7.15962      4.10297      2.51499         0.000460     -0.000416      0.001071
      3.17274      5.77064      4.72288        -0.000149     -0.000482     -0.001100
      4.69864      9.30902      4.68464         0.000735      0.000425     -0.002194
     10.88402      4.47416      9.72671        -0.000498     -0.000747     -0.000602
     13.92855     13.45684     13.64801         0.000430     -0.000312     -0.001082
      3.14968      3.79675      0.77749         0.001012      0.000090     -0.000930
      5.38812      4.83521      7.99212        -0.000446      0.000765      0.000728
      7.19917      1.99155      6.46333        -0.000322     -0.000164      0.001043
     12.41215      9.97414     13.69162         0.000153     -0.000270     -0.001360
      1.62671      0.32442      0.80405         0.000416     -0.000730     -0.000874
      8.38690     11.77914      7.93293        -0.000635      0.000520      0.001400
     10.22161      8.92228      6.40493        -0.000094     -0.000008      0.000870
     10.91500      6.50226     13.70117         0.000819     -0.000590     -0.001896
      4.64400      7.26378      0.76842         0.000321      0.000041     -0.000470
      6.90617      8.29822      7.95968        -0.000820      0.000766      0.000863
      8.69343      5.45162      6.42859        -0.001071      0.000193      0.000381
      5.33782      2.77024     11.99504         0.000011      0.000494      0.001441
      5.69118      0.59286      2.53833         0.000722     -0.000922      0.001310
     12.37002      8.00661      9.68594        -0.000367      0.000953     -0.000989
      8.69948      7.55871      2.47770         0.001093     -0.001507     -0.000548
     13.89716     11.42920      9.73292         0.000755     -0.000248      0.000208
      8.39230      9.65233     11.93408         0.000377      0.000197     -0.000652
      1.68101      2.34855      4.70902        -0.000465     -0.000324      0.000494
      6.89747      6.23295     11.94114         0.000041      0.000046     -0.000380
 -----------------------------------------------------------------------------------
    total drift:                               -0.006800     -0.005341      0.005130
```

Strain 5 is ε₅ = 1.5%.

```
point 1
DAV:  30    -0.808855742739E+03   -0.10067E-05   -0.14712E-05  9328   0.207E-02
   1 F= -.80885574E+03 E0= -.80885574E+03  d E =-.245197E-70  mag=    36.0005
  in kB      -2.73478    -2.82681    -2.67990     0.00135     0.38197    -4.32618
  largest force 81.3 meV/Å
point 2
DAV:  17    -0.808870459100E+03    0.13924E-05   -0.49682E-06  8360   0.331E-02
   1 F= -.80887046E+03 E0= -.80887046E+03  d E =-.178148E-60  mag=    36.0000
  in kB      -2.71790    -2.80412    -2.56019     0.01156    -0.21680    -1.78697
  largest force 15.4 meV/Å
point 3
DAV:  10    -0.808870203357E+03   -0.91777E-06   -0.23655E-05 10488   0.207E-02
   1 F= -.80887020E+03 E0= -.80887020E+03  d E =-.109291E-55  mag=    36.0000
  in kB      -2.72374    -2.77267    -2.58249     0.03073    -0.19920    -1.85521
  largest force 27.5 meV/Å
point 4
DAV:  10    -0.808870504390E+03   -0.85667E-06   -0.13756E-05  8472   0.190E-02
   1 F= -.80887050E+03 E0= -.80887050E+03  d E =-.901055E-53  mag=    36.0000
  in kB      -2.68478    -2.75871    -2.56411     0.00976    -0.18991    -1.90443
  largest force 28.1 meV/Å
point 5
DAV:  14    -0.808870503091E+03   -0.24404E-07   -0.14562E-06  6408   0.114E-02
   1 F= -.80887050E+03 E0= -.80887050E+03  d E =-.633949E-50  mag=    36.0000
  in kB      -2.74656    -2.79225    -2.65189     0.01733    -0.15850    -2.03421
  largest force 17.8 meV/Å
point 6
DAV:  14    -0.808870635799E+03   -0.78304E-07   -0.12025E-06  6280   0.122E-02
   1 F= -.80887064E+03 E0= -.80887064E+03  d E =-.372537E-48  mag=    36.0000
  in kB      -2.76137    -2.79419    -2.65367     0.02082    -0.14653    -2.09083
  largest force 7.3 meV/Å
point 7
DAV:  14    -0.808870621189E+03    0.32086E-06   -0.22294E-06  6432   0.140E-02
   1 F= -.80887062E+03 E0= -.80887062E+03  d E =-.976396E-47  mag=    36.0000
  in kB      -2.69555    -2.75345    -2.56619     0.01259    -0.14035    -2.10502
  largest force 6.2 meV/Å
point 8
DAV:  14    -0.808870683008E+03    0.12930E-06   -0.86874E-07  6304   0.746E-03
   1 F= -.80887068E+03 E0= -.80887068E+03  d E =-.720236E-46  mag=    36.0000
  in kB      -2.70087    -2.75680    -2.57885     0.01349    -0.14400    -2.09481
  largest force 4.2 meV/Å
point 9
DAV:  31    -0.808870682052E+03   -0.62669E-06   -0.11661E-05 10448   0.182E-02
   1 F= -.80887068E+03 E0= -.80887068E+03  d E =-.417122E-71  mag=    36.0006
  in kB      -2.76040    -2.81541    -2.64312     0.01408    -0.14409    -2.09367
  largest force 4.8 meV/Å
point 10
DAV:  31    -0.808870682052E+03   -0.62660E-06   -0.11661E-05 10448   0.182E-02
   1 F= -.80887068E+03 E0= -.80887068E+03  d E =-.417122E-71  mag=    36.0006
  in kB      -2.76040    -2.81541    -2.64312     0.01408    -0.14409    -2.09367
  largest force 4.8 meV/Å
point 11
DAV:  14    -0.808870648346E+03    0.34962E-06   -0.21366E-06  7504   0.164E-02
   1 F= -.80887065E+03 E0= -.80887065E+03  d E =-.352377E-55  mag=    36.0000
  in kB      -2.70162    -2.76112    -2.59092     0.00963    -0.13895    -2.11616
  largest force 5.3 meV/Å
point 12
DAV:  14    -0.808870649321E+03   -0.18670E-07   -0.19459E-07  6400   0.494E-03
   1 F= -.80887065E+03 E0= -.80887065E+03  d E =-.137494E-50  mag=    36.0000
  in kB      -2.70057    -2.75978    -2.58921     0.00989    -0.13889    -2.11634
  largest force 4.1 meV/Å
```

The last point's cell, positions and forces are:

```
  volume of cell :     1439.85
      direct lattice vectors                 reciprocal lattice vectors
     9.508454000  0.002160200  0.071085200     0.105188784 -0.045566259 -0.001185649
     4.514038800 10.419683700  0.033946100     0.000148817  0.095982086 -0.022822744
     1.661229800  3.456400600 14.546881600    -0.000514366 -0.000001315  0.068802308

 POSITION                                       TOTAL-FORCE (eV/Angst)
 -----------------------------------------------------------------------------------
      6.11809      2.52106      8.73079        -0.000443      0.000723      0.002710
      6.55495      4.40065      5.86013        -0.000926      0.000868      0.000526
      2.21914      4.25185     13.11957         0.000573     -0.000066     -0.002793
     10.45441      2.69143      1.52157        -0.000831     -0.000026     -0.001836
      3.37035      3.73434      7.26743        -0.000403      0.001911      0.002665
      9.30554      3.21813      7.36860         0.000446      0.000899      0.001744
     10.30193      8.94773      0.08161        -0.000509      0.000096     -0.001324
      5.23858      4.95626      0.08106         0.001081     -0.000086     -0.000564
      8.21188      1.65624      4.31360        -0.000795     -0.000847     -0.000808
      4.46347      5.32520     10.25843        -0.001539      0.000015      0.000347
      4.14304      3.40684      3.03215         0.000903      0.000567      0.000075
      8.59110      3.58169     11.60106        -0.000184      0.000314     -0.000072
      9.15074      9.47288      8.75521         0.000974     -0.000884      0.001146
      9.57273     11.34201      5.89169         0.000378     -0.000546      0.000384
      5.21854     11.19101     13.15721        -0.000356      0.000816     -0.000439
     13.45135      9.63521      1.54840        -0.000561     -0.000132     -0.000454
      6.38405     10.64389      7.27514        -0.000361     -0.000603      0.001062
     12.33758     10.16100      7.32581         0.000376     -0.001949      0.001336
      8.78083      5.44979      0.10148         0.000314      0.000139     -0.000794
      3.71351      1.48508      0.05158         0.000639     -0.001405     -0.001705
     11.27877      8.52062      4.37554         0.000682     -0.000600     -0.000193
      7.45203     12.25202     10.28302         0.000279      0.002052      0.001112
      7.08071     10.32735      3.06704         0.000151     -0.001182     -0.000483
     11.52303     10.51050     11.67777        -0.000005     -0.000125     -0.000547
      7.63441      5.99365      8.74653        -0.000014     -0.000364      0.001233
      8.07952      7.87540      5.87744        -0.000228     -0.000287      0.000167
      3.71721      7.72854     13.14025        -0.000614     -0.000263     -0.002490
     11.95195      6.15493      1.54444        -0.000340      0.000944     -0.000323
      4.89943      7.19488      7.21871        -0.001381     -0.000179      0.000713
     10.81535      6.65376      7.35622         0.001400     -0.000370      0.002322
      7.29440      2.00672      0.08339         0.000206     -0.000318     -0.000788
      6.71609      8.43047      0.07405         0.001177      0.000508     -0.001122
      9.68849      5.06525      4.32529        -0.000077      0.001557     -0.000228
      6.03023      8.77723     10.29420        -0.001019     -0.000916     -0.000262
      5.58337      6.84644      3.08223        -0.000336      0.000240      0.000879
     10.03350      7.00083     11.62568         0.001316     -0.000772     -0.001378
      7.18346      4.12434      2.60284         0.000413      0.000207     -0.001656
      3.20474      5.79649      4.78958         0.000947      0.002004      0.003472
      4.72822      9.33825      4.79002        -0.000689     -0.001608      0.002458
     10.95824      4.55400      9.83367         0.001162      0.001552      0.002553
     14.04127     13.56737     13.85650         0.000434     -0.000181     -0.000871
      3.15286      3.79607      0.82768        -0.000793      0.000229     -0.001488
      5.43894      4.89045      8.06763        -0.000039      0.000872      0.001176
      7.24941      2.04714      6.52595        -0.000971      0.000695      0.001537
     12.52330     10.08462     13.86474         0.000299     -0.000384     -0.000901
      1.62983      0.32407      0.81727        -0.000883      0.000372     -0.001001
      8.43919     11.83408      8.08641        -0.000087      0.000601      0.000862
     10.27418      8.97688      6.54730        -0.000652     -0.000142      0.000551
     11.02611      6.61355     13.83658        -0.000012     -0.000606     -0.001124
      4.64683      7.26364      0.85617        -0.000503      0.000510     -0.000506
      6.95920      8.35288      8.07859         0.000102     -0.000475      0.000724
      8.74665      5.50596      6.53383        -0.000669      0.001002      0.001567
      5.42861      2.85916     12.05344         0.000593      0.000667     -0.002689
      5.71162      0.61017      2.58902         0.001143     -0.001101     -0.002428
     12.44260      8.08845      9.83431        -0.000564     -0.002159      0.001445
      8.71916      7.57789      2.60441         0.000719     -0.000476     -0.002197
     13.97229     11.50871      9.92373        -0.000273     -0.000102     -0.000919
      8.47801      9.74133     12.06881         0.000153     -0.000369      0.000038
      1.71305      2.37369      4.73995         0.000212     -0.000018     -0.000449
      6.98606      6.31823     12.03938        -0.000011     -0.000814      0.000025
 -----------------------------------------------------------------------------------
    total drift:                                0.006863     -0.001538     -0.000685
```

Strain 5 reversed is ε₅ = −1.5%.

```
point 1
DAV:  27    -0.808855901012E+03   -0.17080E-06   -0.23372E-05 11912   0.228E-02
   1 F= -.80885590E+03 E0= -.80885590E+03  d E =-.104687E-86  mag=    36.0013
  in kB      -2.73928    -2.81373    -2.71087     0.01119    -0.39404     4.33517
  largest force 81.4 meV/Å
point 2
DAV:  32    -0.808870442864E+03   -0.32684E-05   -0.51486E-05  9696   0.487E-02
   1 F= -.80887044E+03 E0= -.80887044E+03  d E =-.380644E-87  mag=    35.9990
  in kB      -2.35517    -2.39082    -2.32270     0.00260     0.20622     1.84455
  largest force 19.5 meV/Å
point 3
DAV:  28    -0.808870528270E+03   -0.10837E-05   -0.70290E-06  9856   0.194E-02
   1 F= -.80887053E+03 E0= -.80887053E+03  d E =-.310540E-82  mag=    36.0012
  in kB      -2.76454    -2.81581    -2.72050    -0.00255     0.20473     1.84854
  largest force 15.5 meV/Å
point 4
DAV:  28    -0.808870528270E+03   -0.10833E-05   -0.70290E-06  9856   0.194E-02
   1 F= -.80887053E+03 E0= -.80887053E+03  d E =-.310540E-82  mag=    36.0012
  in kB      -2.76454    -2.81581    -2.72050    -0.00255     0.20473     1.84854
  largest force 15.5 meV/Å
point 5
DAV:  28    -0.808870528271E+03   -0.10840E-05   -0.70289E-06  9856   0.194E-02
   1 F= -.80887053E+03 E0= -.80887053E+03  d E =-.310540E-82  mag=    36.0012
  in kB      -2.76454    -2.81581    -2.72050    -0.00255     0.20473     1.84854
  largest force 15.5 meV/Å
point 6
DAV:   8    -0.808870799249E+03   -0.63921E-06   -0.13036E-05 10016   0.200E-02
   1 F= -.80887080E+03 E0= -.80887080E+03  d E =-.419871E-65  mag=    36.0000
  in kB      -2.72975    -2.75399    -2.73777    -0.00363     0.13254     2.14409
  largest force 7.0 meV/Å
point 7
DAV:   7    -0.808870788241E+03   -0.74809E-06   -0.21904E-05 10016   0.238E-02
   1 F= -.80887079E+03 E0= -.80887079E+03  d E =-.944076E-56  mag=    36.0000
  in kB      -2.72918    -2.74719    -2.73962    -0.00028     0.12340     2.17475
  largest force 9.0 meV/Å
point 8
DAV:  14    -0.808870777433E+03   -0.32938E-07   -0.17731E-06  6424   0.121E-02
   1 F= -.80887078E+03 E0= -.80887078E+03  d E =-.509732E-44  mag=    36.0000
  in kB      -2.72635    -2.75130    -2.74096    -0.00404     0.11823     2.15801
  largest force 7.5 meV/Å
point 9
DAV:  14    -0.808870798836E+03   -0.60259E-07   -0.11019E-06  6400   0.117E-02
   1 F= -.80887080E+03 E0= -.80887080E+03  d E =-.129460E-42  mag=    36.0000
  in kB      -2.71544    -2.74347    -2.71621    -0.00454     0.13857     2.09766
  largest force 5.2 meV/Å
point 10
DAV:  14    -0.808870799659E+03    0.11805E-06   -0.22729E-06  6968   0.995E-03
   1 F= -.80887080E+03 E0= -.80887080E+03  d E =-.112903E-41  mag=    36.0000
  in kB      -2.71711    -2.73850    -2.70984     0.00131     0.15108     2.09292
  largest force 7.3 meV/Å
point 11
DAV:  27    -0.808870804658E+03   -0.22015E-05   -0.13356E-05 10808   0.203E-02
   1 F= -.80887080E+03 E0= -.80887080E+03  d E =-.871210E-84  mag=    36.0011
  in kB      -2.78338    -2.81812    -2.78860    -0.00698     0.14001     2.09794
  largest force 4.9 meV/Å
point 12
DAV:  14    -0.808870780480E+03    0.74149E-06   -0.19916E-06  8080   0.115E-02
   1 F= -.80887078E+03 E0= -.80887078E+03  d E =-.404000E-55  mag=    36.0000
  in kB      -2.74237    -2.76224    -2.74433    -0.00124     0.14150     2.11275
  largest force 3.8 meV/Å
point 13
DAV:  14    -0.808870791364E+03   -0.42863E-07   -0.45461E-07  6424   0.582E-03
   1 F= -.80887079E+03 E0= -.80887079E+03  d E =-.610843E-44  mag=    36.0000
  in kB      -2.72565    -2.74945    -2.73027    -0.00345     0.14135     2.11120
  largest force 3.5 meV/Å
point 14
DAV:  14    -0.808870791611E+03   -0.58717E-08   -0.65622E-08  6400   0.261E-03
   1 F= -.80887079E+03 E0= -.80887079E+03  d E =-.247392E-42  mag=    36.0000
  in kB      -2.72553    -2.74946    -2.72984    -0.00350     0.14124     2.11147
  largest force 1.9 meV/Å
```

The last point's cell, positions and forces are:

```
  volume of cell :     1439.85
      direct lattice vectors                 reciprocal lattice vectors
     9.508457400  0.002160200 -0.071541600     0.105182833 -0.045566259  0.000392138
     4.514037400 10.419683700 -0.033764500    -0.000193527  0.095982086 -0.022823080
     1.443201200  3.456400600 14.523598400     0.000517669 -0.000001315  0.068802332

 POSITION                                       TOTAL-FORCE (eV/Angst)
 -----------------------------------------------------------------------------------
      6.01483      2.52324      8.64086        -0.000048     -0.000107      0.001604
      6.44617      4.39714      5.76583        -0.000243     -0.000027      0.001532
      1.99241      4.24915     13.08543         0.000055      0.000475     -0.001432
     10.45500      2.69308      1.36654         0.000013      0.000504     -0.001585
      3.25739      3.73606      7.20619         0.000311      0.000040      0.001927
      9.21094      3.21648      7.24191         0.000230     -0.000137      0.001481
     10.30746      8.94440     -0.07638         0.000230      0.000162     -0.001337
      5.22840      4.95722      0.01705        -0.000037      0.000183     -0.001536
      8.13176      1.66007      4.22033        -0.000353     -0.000251      0.000342
      4.33493      5.32187     10.16700        -0.000643     -0.000168      0.000509
      4.11853      3.40171      2.99643        -0.000025      0.000458     -0.000822
      8.38834      3.58503     11.45117         0.000166      0.000457     -0.000154
      9.04586      9.47490      8.61439         0.000451     -0.000751      0.001181
      9.46594     11.33937      5.74729         0.000082     -0.000609      0.001166
      4.99209     11.18802     13.08121         0.000031      0.000505     -0.000422
     13.45169      9.63717      1.35022         0.000052      0.000425     -0.001573
      6.26883     10.64593      7.16427        -0.000067     -0.000690      0.001649
     12.23959     10.15846      7.15568         0.000463     -0.000763      0.001475
      8.78612      5.44823     -0.03975         0.000352      0.000200     -0.001337
      3.69941      1.48699      0.00347        -0.000049     -0.000168     -0.001890
     11.20009      8.52357      4.23265         0.000135     -0.000234      0.000591
      7.31907     12.24842     10.14045         0.000066      0.000355      0.000731
      7.05921     10.32399      2.98438        -0.000015     -0.000141     -0.000857
     11.32285     10.51541     11.48148        -0.000143     -0.000113     -0.000469
      7.53219      5.99707      8.63056         0.000182     -0.000329      0.001151
      7.97011      7.87209      5.75266        -0.000166     -0.000648      0.001210
      3.49235      7.72634     13.08696        -0.000173      0.000337     -0.001221
     11.95207      6.15647      1.36987         0.000131      0.000510     -0.001603
      4.78213      7.19493      7.13558        -0.000152     -0.000430      0.001373
     10.71611      6.65215      7.20467         0.000492     -0.000179      0.001653
      7.29923      2.00429     -0.03361         0.000455      0.000245     -0.001426
      6.70182      8.43375     -0.02100         0.000101      0.000252     -0.001760
      9.60294      5.06819      4.20397        -0.000073      0.000394      0.000679
      5.89962      8.77373     10.17045        -0.000240     -0.000382      0.000331
      5.56137      6.84539      3.02233        -0.000208      0.000049     -0.000423
      9.83816      7.00639     11.45055         0.000521     -0.000065     -0.000629
      7.14026      4.12277      2.49235        -0.000434     -0.000034      0.000513
      3.14015      5.79925      4.73128        -0.000126      0.000156      0.000693
      4.66439      9.34118      4.70889        -0.000076     -0.000386      0.001071
     10.80857      4.55248      9.68738        -0.001101      0.000441     -0.001432
     13.81931     13.56591     13.64092         0.000472     -0.000861      0.000160
      3.14975      3.79667      0.79064         0.000079     -0.001278     -0.000500
      5.33258      4.89080      7.97848        -0.000580      0.001346      0.000828
      7.14585      2.04582      6.42925        -0.000105      0.001185      0.001224
     12.30224     10.08377     13.67200         0.000036     -0.000920      0.000771
      1.62568      0.32479      0.80139        -0.000382     -0.000687      0.000010
      8.33187     11.83438      7.94838        -0.000455      0.001342      0.000055
     10.16950      8.97530      6.40056         0.000276      0.000611     -0.000369
     10.80538      6.61266     13.66582        -0.000160     -0.000866      0.000073
      4.64265      7.26382      0.79584        -0.000946     -0.001127     -0.000777
      6.85142      8.35288      7.95941        -0.000098      0.000796     -0.000449
      8.64190      5.50508      6.41110        -0.000288      0.001035      0.000098
      5.24198      2.86236     11.98822        -0.000078      0.000416      0.000039
      5.67551      0.60797      2.49437         0.000640      0.000156     -0.000567
     12.29768      8.08530      9.66815         0.000142      0.000039      0.001104
      8.68363      7.57588      2.46424        -0.000269     -0.000733     -0.001385
     13.81989     11.50891      9.71910        -0.000372      0.000191     -0.001401
      8.29818      9.74579     11.94561         0.000398     -0.000273     -0.000187
      1.64772      2.37623      4.70831         0.000507     -0.000163      0.000053
      6.80629      6.32157     11.93827         0.001034      0.000256      0.000270
 -----------------------------------------------------------------------------------
    total drift:                               -0.009918     -0.001403      0.006648
```

Strain 6 is ε₆ = 1.5%.

```
point 1
DAV:  30    -0.808858238303E+03   -0.18720E-06   -0.49575E-06  9096   0.208E-02
   1 F= -.80885824E+03 E0= -.80885824E+03  d E =-.141847E-90  mag=    36.0000
  in kB      -4.42014    -1.63354    -2.25451    -4.00457    -0.00498    -0.00302
  largest force 53.5 meV/Å
point 2
DAV:  30    -0.808858238303E+03   -0.18746E-06   -0.49575E-06  9096   0.208E-02
   1 F= -.80885824E+03 E0= -.80885824E+03  d E =-.141847E-90  mag=    36.0000
  in kB      -4.42014    -1.63354    -2.25451    -4.00457    -0.00498    -0.00302
  largest force 53.5 meV/Å
point 3
DAV:  19    -0.808865387477E+03    0.16767E-05   -0.74227E-06  8192   0.166E-02
   1 F= -.80886539E+03 E0= -.80886539E+03  d E =-.111112E-62  mag=    36.0000
  in kB      -3.94672    -3.05066    -2.41590    -2.74098     0.00556     0.00553
  largest force 8.6 meV/Å
point 4
DAV:  10    -0.808865388563E+03    0.60115E-06   -0.15556E-05  9288   0.186E-02
   1 F= -.80886539E+03 E0= -.80886539E+03  d E =-.261071E-55  mag=    36.0000
  in kB      -4.24415    -2.92775    -2.40217    -2.83933     0.00969     0.00610
  largest force 17.8 meV/Å
point 5
DAV:   8    -0.808864798722E+03   -0.21325E-05   -0.22572E-05 10872   0.227E-02
   1 F= -.80886480E+03 E0= -.80886480E+03  d E =-.424270E-51  mag=    36.0000
  in kB      -4.49785    -2.74265    -2.41817    -3.02676     0.01108     0.01881
  largest force 11.3 meV/Å
point 6
DAV:  14    -0.808865475929E+03    0.93599E-06   -0.27244E-06  6400   0.132E-02
   1 F= -.80886548E+03 E0= -.80886548E+03  d E =-.136679E-47  mag=    36.0000
  in kB      -4.24687    -2.86337    -2.39079    -2.88498     0.00889     0.00920
  largest force 5.7 meV/Å
point 7
DAV:  16    -0.808865557020E+03   -0.15998E-05   -0.12045E-05  8656   0.230E-02
   1 F= -.80886556E+03 E0= -.80886556E+03  d E =-.487821E-45  mag=    36.0000
  in kB      -4.19484    -2.83782    -2.40023    -2.92615     0.00755     0.01306
  largest force 16.3 meV/Å
point 8
DAV:  28    -0.808865489047E+03   -0.14997E-05   -0.77653E-06 10232   0.165E-02
   1 F= -.80886549E+03 E0= -.80886549E+03  d E =-.549731E-86  mag=    36.0001
  in kB      -4.35047    -2.97273    -2.49360    -2.88797     0.00951     0.00991
  largest force 5.3 meV/Å
point 9
DAV:  28    -0.808865489047E+03   -0.14991E-05   -0.77653E-06 10232   0.165E-02
   1 F= -.80886549E+03 E0= -.80886549E+03  d E =-.549731E-86  mag=    36.0001
  in kB      -4.35047    -2.97273    -2.49360    -2.88798     0.00951     0.00991
  largest force 5.3 meV/Å
point 10
DAV:  16    -0.808865613225E+03   -0.16093E-05   -0.15519E-05 10600   0.213E-02
   1 F= -.80886561E+03 E0= -.80886561E+03  d E =-.530273E-60  mag=    36.0000
  in kB      -4.13405    -2.88157    -2.41614    -2.92460     0.00829     0.00838
  largest force 16.0 meV/Å
point 11
DAV:  24    -0.808789607407E+03    0.14613E-05   -0.28407E-05 12616   0.235E-02
   1 F= -.80878961E+03 E0= -.80878961E+03  d E =-.147550E-50  mag=    36.0000
  in kB      -1.27267    -2.54215    -2.71300    -3.85122    -0.01877     0.02477
  largest force 91.5 meV/Å
point 12
DAV:  23    -0.808865260207E+03    0.30291E-06   -0.92164E-06  7720   0.155E-02
   1 F= -.80886526E+03 E0= -.80886526E+03  d E =-.440431E-47  mag=    36.0000
  in kB      -3.56823    -2.45519    -2.09449    -2.99097     0.00595     0.01225
  largest force 23.3 meV/Å
point 13
DAV:  28    -0.808865489047E+03   -0.14993E-05   -0.77653E-06 10232   0.165E-02
   1 F= -.80886549E+03 E0= -.80886549E+03  d E =-.549731E-86  mag=    36.0001
  in kB      -4.35047    -2.97273    -2.49360    -2.88798     0.00951     0.00991
  largest force 5.3 meV/Å
point 14
DAV:  16    -0.808865613224E+03   -0.16101E-05   -0.15520E-05 10600   0.213E-02
   1 F= -.80886561E+03 E0= -.80886561E+03  d E =-.530274E-60  mag=    36.0000
  in kB      -4.13405    -2.88157    -2.41614    -2.92460     0.00829     0.00838
  largest force 16.0 meV/Å
point 15
DAV:  23    -0.808789623588E+03    0.23823E-05   -0.27260E-05 12880   0.289E-02
   1 F= -.80878962E+03 E0= -.80878962E+03  d E =-.100343E-50  mag=    36.0000
  in kB      -1.32635    -2.58752    -2.75553    -3.84623    -0.01794     0.02284
  largest force 90.1 meV/Å
point 16
DAV:  29    -0.808865307524E+03    0.17438E-05   -0.11632E-05  8816   0.172E-02
   1 F= -.80886531E+03 E0= -.80886531E+03  d E =-.288978E-46  mag=    36.0000
  in kB      -3.97293    -2.86424    -2.47347    -2.99166     0.00729     0.00889
  largest force 10.2 meV/Å
point 17
DAV:  28    -0.808865489047E+03   -0.14995E-05   -0.77653E-06 10232   0.165E-02
   1 F= -.80886549E+03 E0= -.80886549E+03  d E =-.549731E-86  mag=    36.0001
  in kB      -4.35047    -2.97273    -2.49360    -2.88798     0.00951     0.00991
  largest force 5.3 meV/Å
point 18
DAV:  16    -0.808865613225E+03   -0.16095E-05   -0.15519E-05 10600   0.213E-02
   1 F= -.80886561E+03 E0= -.80886561E+03  d E =-.530274E-60  mag=    36.0000
  in kB      -4.13405    -2.88157    -2.41614    -2.92460     0.00829     0.00838
  largest force 16.0 meV/Å
point 19
DAV:  26    -0.808789627808E+03   -0.12024E-05   -0.57220E-06  8592   0.190E-02
   1 F= -.80878963E+03 E0= -.80878963E+03  d E =-.421349E-50  mag=    36.0000
  in kB      -1.36299    -2.63450    -2.82018    -3.85448    -0.01737     0.02037
  largest force 102.1 meV/Å
point 20
DAV:  21    -0.808865303947E+03    0.42564E-06   -0.11567E-05  9104   0.200E-02
   1 F= -.80886530E+03 E0= -.80886530E+03  d E =-.294181E-47  mag=    36.0000
  in kB      -3.54078    -2.41543    -2.02871    -2.98148     0.00639     0.01175
  largest force 14.9 meV/Å
point 21
DAV:  28    -0.808865489047E+03   -0.14995E-05   -0.77653E-06 10232   0.165E-02
   1 F= -.80886549E+03 E0= -.80886549E+03  d E =-.549731E-86  mag=    36.0001
  in kB      -4.35047    -2.97273    -2.49360    -2.88797     0.00951     0.00991
  largest force 5.3 meV/Å
point 22
DAV:  16    -0.808865613025E+03   -0.22193E-05   -0.16861E-05 10960   0.220E-02
   1 F= -.80886561E+03 E0= -.80886561E+03  d E =-.530798E-60  mag=    36.0000
  in kB      -4.13267    -2.88025    -2.41627    -2.92484     0.00825     0.00853
  largest force 16.3 meV/Å
point 23
DAV:  30    -0.808787929190E+03   -0.39177E-06   -0.94981E-06  8872   0.185E-02
   1 F= -.80878793E+03 E0= -.80878793E+03  d E =-.297998E-49  mag=    36.0000
  in kB      -1.37514    -2.67819    -2.86805    -3.86251    -0.01848     0.02528
  largest force 99.8 meV/Å
point 24
DAV:  28    -0.808865489047E+03   -0.14991E-05   -0.77653E-06 10232   0.165E-02
   1 F= -.80886549E+03 E0= -.80886549E+03  d E =-.549731E-86  mag=    36.0001
  in kB      -4.35047    -2.97273    -2.49360    -2.88798     0.00951     0.00991
  largest force 5.3 meV/Å
point 25
DAV:  16    -0.808865613224E+03   -0.16097E-05   -0.15520E-05 10600   0.213E-02
   1 F= -.80886561E+03 E0= -.80886561E+03  d E =-.530275E-60  mag=    36.0000
  in kB      -4.13405    -2.88157    -2.41614    -2.92460     0.00829     0.00838
  largest force 16.0 meV/Å
point 26
DAV:  15    -0.808865487224E+03    0.16478E-05   -0.16345E-06  6472   0.117E-02
   1 F= -.80886549E+03 E0= -.80886549E+03  d E =-.203689E-53  mag=    36.0000
  in kB      -4.24056    -2.86143    -2.42638    -2.89359     0.00853     0.00871
  largest force 7.5 meV/Å
point 27
DAV:  14    -0.808865476631E+03   -0.20227E-07   -0.55853E-07  6328   0.629E-03
   1 F= -.80886548E+03 E0= -.80886548E+03  d E =-.767141E-49  mag=    36.0000
  in kB      -4.25398    -2.87003    -2.39305    -2.88494     0.00883     0.00884
  largest force 6.8 meV/Å
```

The last point's cell, positions and forces are:

```
  volume of cell :     1439.85
      direct lattice vectors                 reciprocal lattice vectors
     9.508471900  0.073473600 -0.000228200     0.105527575 -0.046357715 -0.000396733
     4.592185700 10.453539000  0.000090800    -0.000742261  0.095987653 -0.022821628
     1.578138500  3.468042200 14.535240000     0.000001661 -0.000001327  0.068798450

 POSITION                                       TOTAL-FORCE (eV/Angst)
 -----------------------------------------------------------------------------------
      6.08312      2.56005      8.68783        -0.001322     -0.000047      0.000362
      6.53591      4.45470      5.81492         0.000776     -0.000077      0.000394
      2.13421      4.25953     13.10098        -0.000644     -0.000477     -0.000353
     10.47569      2.77803      1.44248         0.001723      0.000077     -0.000520
      3.34512      3.77338      7.24184        -0.000591      0.001017      0.000948
      9.28050      3.27462      7.30299        -0.000297     -0.000512      0.000323
     11.95248     12.50504     14.53270         0.000136      0.000571     -0.000113
      5.26728      4.98165      0.04752        -0.000013     -0.000572     -0.000022
      8.19760      1.71330      4.27052        -0.000215     -0.000501      0.000761
      4.42797      5.36060     10.21309        -0.000089     -0.000715     -0.000571
      4.16643      3.43246      3.01090         0.000535      0.000069     -0.000674
      8.50534      3.65322     11.52718        -0.000053     -0.000803      0.000455
      9.16608      9.53597      8.68630        -0.001476      0.000062     -0.000268
      9.60700     11.41972      5.82087         0.000726      0.000227      0.000499
      5.18663     11.22140     13.11702        -0.000467     -0.000313     -0.000306
     13.52614      9.74215      1.44806         0.001491      0.000054     -0.000435
      6.40774     10.70537      7.22525         0.000004      0.000762      0.000400
     12.36210     10.23823      7.23891        -0.000351     -0.000356     -0.000073
      8.82622      5.52877      0.02424         0.000558      0.001149     -0.000571
      3.71381      1.49960      0.03043        -0.000019     -0.000765     -0.000093
     11.31566      8.60047      4.30753        -0.000049      0.000238      0.000001
      7.46461     12.31292     10.21098        -0.000273      0.000651     -0.000798
      7.15672     10.37355      3.02312        -0.000048      0.000713     -0.000584
     11.49097     10.60455     11.57936         0.000659     -0.000240      0.000506
      7.62655      6.04524      8.69106        -0.001644     -0.000235      0.000107
      8.08490      7.94209      5.81607         0.000975      0.000130      0.000438
      3.65895      7.74719     13.11116        -0.000453     -0.000449     -0.000403
     12.00088      6.25230      1.45426         0.001783      0.000109     -0.000600
      4.89749      7.24314      7.18349        -0.000263      0.001000      0.000811
     10.81191      6.72275      7.28007        -0.000443     -0.000785     -0.000328
      7.31523      2.07314      0.02255        -0.000039      0.000353     -0.000421
      6.76962      8.46947      0.02713         0.000385     -0.000668     -0.000373
      9.69404      5.13617      4.26777         0.000851      0.000354      0.000733
      6.01865      8.82346     10.23300        -0.000271      0.000020     -0.000659
      5.63745      6.87958      3.04693        -0.000416     -0.000105     -0.000373
      9.97712      7.08225     11.53754        -0.000030      0.000353      0.000698
      7.21373      4.17197      2.54247        -0.004658      0.001096      0.000669
      3.23830      5.81678      4.76585        -0.004658      0.001073     -0.000391
      4.78564      9.36731      4.75294        -0.004126      0.001766      0.000039
     10.89636      4.64229      9.75689         0.005984     -0.002502      0.001916
     14.03109     13.67537     13.74660        -0.000369     -0.000425     -0.000833
      3.18006      3.81527      0.80811         0.000213      0.000610     -0.001652
      5.42203      4.93462      8.02702         0.000017     -0.000256      0.001329
      7.21487      2.09596      6.47785         0.000712      0.000523      0.001535
     12.48723     10.18210     13.76456        -0.000400     -0.000522     -0.001046
      1.62977      0.33209      0.80956         0.000041      0.000511     -0.002320
      8.47256     11.90210      8.02026        -0.000034     -0.000501      0.001441
     10.28962      9.04926      6.47359         0.000569      0.000245      0.001663
     10.96358      6.69946     13.74814        -0.000438     -0.000371     -0.001436
      4.70087      7.29294      0.82421        -0.000091      0.000506     -0.001504
      6.96671      8.40864      8.02256         0.000021     -0.000178      0.001238
      8.73607      5.56781      6.47280         0.000652      0.000485      0.001356
      5.33787      2.90415     12.02235         0.003046     -0.000445     -0.001343
      5.71682      0.64963      2.54118        -0.001594     -0.000826     -0.000876
     12.41274      8.18302      9.75018         0.002379     -0.001279      0.001517
      8.77817      7.64059      2.53064        -0.001756     -0.000044     -0.001159
     13.96614     11.61553      9.81723         0.000986     -0.000013      0.000220
      8.44410      9.81189     12.00831         0.001538     -0.000450      0.000636
      1.71698      2.38460      4.72822        -0.001270      0.000644     -0.000373
      6.92611      6.37243     11.99427         0.002103      0.000061      0.000476
 -----------------------------------------------------------------------------------
    total drift:                               -0.009957     -0.005807      0.005977
```

Strain 6 reversed is ε₆ = −1.5%.

```
point 1
DAV:  28    -0.808857787524E+03    0.18785E-06   -0.25355E-05 12784   0.246E-02
   1 F= -.80885779E+03 E0= -.80885779E+03  d E =-.235403E-74  mag=    35.9997
  in kB      -0.93331    -3.72645    -3.25185     4.02639    -0.00694     0.01065
  largest force 58.9 meV/Å
point 2
DAV:  35    -0.808857787388E+03    0.27589E-05   -0.47713E-06  9840   0.175E-02
   1 F= -.80885779E+03 E0= -.80885779E+03  d E =-.543097E-19  mag=    35.9993
  in kB      -0.89277    -3.68156    -3.21128     4.02812    -0.00682     0.00980
  largest force 58.5 meV/Å
point 3
DAV:  17    -0.808865471651E+03    0.19434E-05   -0.37163E-06  9450   0.151E-02
   1 F= -.80886547E+03 E0= -.80886547E+03  d E =-.578298E-11  mag=    36.0000
  in kB      -1.56011    -2.34617    -3.08575     2.60455    -0.01817    -0.00776
  largest force 9.8 meV/Å
point 4
DAV:  17    -0.808863841100E+03   -0.27837E-05   -0.85147E-06  9210   0.180E-02
   1 F= -.80886384E+03 E0= -.80886384E+03  d E =-.103854-114  mag=    36.0000
  in kB      -1.15812    -2.21214    -3.08093     2.42689    -0.03040     0.00426
  largest force 19.8 meV/Å
point 5
DAV:  18    -0.808865346793E+03    0.29465E-06   -0.18304E-06  6915   0.115E-02
   1 F= -.80886535E+03 E0= -.80886535E+03  d E =-.405520-109  mag=    36.0000
  in kB      -1.28413    -2.39633    -3.09324     2.66775    -0.02189    -0.00471
  largest force 24.6 meV/Å
point 6
DAV:  14    -0.808865490805E+03   -0.43668E-06   -0.10936E-06  6915   0.986E-03
   1 F= -.80886549E+03 E0= -.80886549E+03  d E =-.368930-106  mag=    36.0000
  in kB      -1.31393    -2.44115    -3.07385     2.72206    -0.02189    -0.00648
  largest force 5.6 meV/Å
point 7
DAV:  14    -0.808865624320E+03    0.75597E-07   -0.17638E-06  6960   0.919E-03
   1 F= -.80886562E+03 E0= -.80886562E+03  d E =-.440848-104  mag=    36.0000
  in kB      -1.30668    -2.51724    -3.09028     2.81194    -0.02171     0.00294
  largest force 4.4 meV/Å
point 8
DAV:  14    -0.808865610382E+03   -0.89516E-07   -0.80763E-07  6510   0.761E-03
   1 F= -.80886561E+03 E0= -.80886561E+03  d E =-.739065-103  mag=    36.0000
  in kB      -1.30447    -2.51455    -3.08917     2.80407    -0.02092    -0.00377
  largest force 5.2 meV/Å
point 9
DAV:  14    -0.808865605990E+03    0.30050E-08   -0.92747E-07  6465   0.999E-03
   1 F= -.80886561E+03 E0= -.80886561E+03  d E =-.439920-102  mag=    36.0000
  in kB      -1.31600    -2.50111    -3.07666     2.79033    -0.01823    -0.01051
  largest force 5.4 meV/Å
point 10
DAV:  14    -0.808865636979E+03   -0.93860E-07   -0.80888E-07  6780   0.825E-03
   1 F= -.80886564E+03 E0= -.80886564E+03  d E =-.179830-101  mag=    36.0000
  in kB      -1.33099    -2.52535    -3.08973     2.81513    -0.02029    -0.00259
  largest force 3.6 meV/Å
point 11
DAV:  14    -0.808865637373E+03   -0.25975E-08   -0.90469E-08  6240   0.257E-03
   1 F= -.80886564E+03 E0= -.80886564E+03  d E =-.517654-101  mag=    36.0000
  in kB      -1.32997    -2.52446    -3.08874     2.81515    -0.02019    -0.00270
  largest force 3.1 meV/Å
```

The last point's cell, positions and forces are:

```
  volume of cell :     1439.85
      direct lattice vectors                 reciprocal lattice vectors
     9.508439500 -0.069153200 -0.000228200     0.104844042 -0.044779929 -0.000396733
     4.435890500 10.385828400  0.000090800     0.000697551  0.095987318 -0.022821628
     1.526292500  3.444759000 14.535240000     0.000001642 -0.000001303  0.068798450

 POSITION                                       TOTAL-FORCE (eV/Angst)
 -----------------------------------------------------------------------------------
      6.05106      2.48426      8.68832        -0.000174     -0.000416     -0.000279
      6.46211      4.34369      5.81428         0.000842      0.000282      0.000311
      2.07868      4.24153     13.09961        -0.000375     -0.000300      0.000048
     10.43174      2.60705      1.44225         0.000416      0.000051      0.000095
      3.28142      3.69622      7.23910         0.000240      0.000206      0.000027
      9.23591      3.16200      7.30749         0.000260     -0.000962      0.000665
     10.23541      8.85428      0.00249        -0.000393      0.000864     -0.000175
      5.20036      4.93290      0.04963        -0.000320     -0.000413     -0.000755
      8.14538      1.60327      4.26516         0.001189     -0.000063      0.000138
      4.36920      5.28570     10.21737        -0.000817      0.000075     -0.000968
      4.09543      3.37785      3.01570         0.000739      0.000057      0.000294
      8.47395      3.51183     11.52106        -0.000798      0.000494      0.000990
      9.03158      9.41135      8.68673        -0.000058     -0.000360     -0.000067
      9.42981     11.26212      5.82108         0.000703     -0.000095      0.000125
      5.02557     11.15735     13.11804        -0.000576     -0.000088      0.000053
     13.37526      9.53019      1.44781         0.000380      0.000221     -0.000058
      6.24456     10.58352      7.21995         0.000258      0.000076     -0.000165
     12.21494     10.08159      7.24324         0.000007     -0.000580      0.000701
      8.74076      5.36839      0.03190        -0.000309      0.000595     -0.000219
      3.69899      1.47309      0.02363        -0.000076     -0.000218     -0.000377
     11.16397      8.44454      4.30224         0.000884     -0.000188     -0.000195
      7.30562     12.18836     10.21706        -0.000333     -0.000206     -0.001193
      6.98218     10.27904      3.02683         0.001042     -0.000225     -0.000155
     11.35552     10.42070     11.57573        -0.000924      0.000364      0.000616
      7.54136      5.94523      8.68971        -0.000107     -0.000224      0.000036
      7.96213      7.80622      5.81600         0.000645      0.000130      0.000183
      3.55167      7.70751     13.11169        -0.000403     -0.000029      0.000330
     11.90198      6.05923      1.45712         0.000246      0.000314     -0.000096
      4.78286      7.14509      7.17752         0.000175      0.000513      0.000023
     10.71917      6.58438      7.28106         0.000064     -0.000777      0.000908
      7.27873      1.93618      0.02159        -0.000107      0.000818     -0.000198
      6.64884      8.39626      0.02547        -0.000203     -0.000545     -0.000722
      9.59741      4.99990      4.26267         0.000755     -0.000334      0.000261
      5.91036      8.72548     10.23564        -0.000499      0.000012     -0.000841
      5.50823      6.81305      3.05601         0.000596     -0.000026     -0.000341
      9.89390      6.92377     11.53432        -0.000451     -0.000178      0.001034
      7.11586      4.07458      2.54868         0.000195      0.000006     -0.000027
      3.11244      5.77971      4.76070         0.000229     -0.000253      0.000322
      4.61104      9.31072      4.75122         0.000370     -0.000226      0.000606
     10.86610      4.46525      9.76224        -0.000212     -0.000162      0.000556
     13.83074     13.45688     13.74632        -0.000720      0.000942     -0.000441
      3.12208      3.77794      0.80800        -0.000510      0.001057     -0.000585
      5.34939      4.84604      8.02467         0.000787     -0.001219     -0.000092
      7.17939      1.99790      6.47940         0.000600     -0.001075      0.000559
     12.33909      9.98556     13.76791        -0.000686      0.000607     -0.000285
      1.62448      0.31748      0.80728        -0.000253      0.000839      0.000233
      8.29856     11.76610      8.01961         0.000490     -0.001084      0.000485
     10.15302      8.90380      6.47534         0.000566     -0.000615      0.000685
     10.86834      6.52598     13.74928        -0.000811      0.000772     -0.000420
      4.58836      7.23495      0.82631        -0.000453      0.000918     -0.000386
      6.84406      8.29636      8.01983         0.000434     -0.000730      0.000057
      8.65097      5.44472      6.47318         0.000737     -0.000806      0.000338
      9.76843     13.20174     12.02031        -0.002867      0.001038     -0.000709
      5.67261      0.56902      2.53908         0.000995     -0.000055     -0.000513
     12.32655      7.98827      9.75096        -0.001800      0.001052      0.000913
      8.62755      7.51429      2.53490         0.000814     -0.000222     -0.000525
     13.82409     11.40114      9.82309        -0.000114      0.000071      0.000011
      8.33045      9.67470     12.00673        -0.000234      0.000185     -0.000594
      1.64660      2.36642      4.72121         0.000037      0.000066     -0.000031
      6.86368      6.26589     11.98493        -0.000114      0.000049     -0.000191
 -----------------------------------------------------------------------------------
    total drift:                               -0.005909      0.010906      0.006310
```

### From the stresses to their changes

With a finite basis, VASP's normal stresses carry an offset, which its energies don't, and which falls as one over the volume. It can be read from any strain that changes the volume, provided that both its cells settled and stayed in the same state. Between the two signs, Simpson's rule gives the work per volume as (σ₊ + 4σ₀ + σ₋)·ε/3, and the excess of that over the rise in energy per volume, divided by the change in relative volume, is the offset.

| strain | work (MPa) | rise in energy (MPa) | change in relative volume | offset (GPa) |
| --- | --- | --- | --- | --- |
| 1 | 5.39 | -0.37 | 0.020 | 0.288 |
| 2 | 5.43 | -0.25 | 0.020 | 0.284 |
| 3 | 5.39 | -0.34 | 0.020 | 0.287 |

Their median, 0.287 GPa, times the unstrained volume over the cell's own, is taken off every normal stress from here on. The values span 0.004 GPa. That leaves the unstrained cell with a stress of -0.009 -0.009 -0.010 0.001 0.000 0.000 GPa.

Strain 1. Less the offset, the relaxed stress is 0.441 0.160 0.207 -0.001 -0.001 0.089 GPa, and the opposite strain's -0.507 -0.188 -0.242 0.001 0.000 -0.097. Half their difference is 0.474 0.174 0.225 -0.001 0.000 0.093 GPa. From the first points, with the atoms clamped, it is 0.761 0.245 0.283 0.001 0.000 0.117 GPa. The atoms relaxed away from where the strain put them. Taking half the difference between the two signs, the root mean square and the largest shift of each element are, in mÅ: Cl 13.7 and 16.6; K 23.9 and 25.1; V 5.6 and 6.8; Rb 21.2 and 22.5; Tl 24.9 and 25.2.

Strain 2. Less the offset, the relaxed stress is 0.157 0.642 0.164 0.002 0.001 0.013 GPa, and the opposite strain's -0.193 -0.698 -0.201 0.000 -0.001 -0.005. Half their difference is 0.175 0.670 0.183 0.001 0.001 0.009 GPa. From the first points, with the atoms clamped, it is 0.247 0.853 0.224 0.000 0.000 -0.069 GPa. The atoms relaxed away from where the strain put them. Taking half the difference between the two signs, the root mean square and the largest shift of each element are, in mÅ: Cl 9.6 and 14.2; K 4.6 and 5.4; V 3.7 and 4.6; Rb 4.5 and 4.9; Tl 4.4 and 5.1.

Strain 3. Less the offset, the relaxed stress is 0.208 0.166 0.408 0.002 -0.005 -0.022 GPa, and the opposite strain's -0.245 -0.200 -0.472 -0.002 0.004 0.024. Half their difference is 0.226 0.183 0.440 0.002 -0.004 -0.023 GPa. From the first points, with the atoms clamped, it is 0.285 0.224 0.826 0.001 -0.002 -0.032 GPa. The atoms relaxed away from where the strain put them. Taking half the difference between the two signs, the root mean square and the largest shift of each element are, in mÅ: Cl 13.1 and 19.9; K 7.4 and 8.7; V 3.4 and 4.9; Rb 6.9 and 7.5; Tl 3.0 and 4.0.

Strain 4. Less the offset, the relaxed stress is -0.017 -0.013 -0.017 0.237 0.013 0.003 GPa, and the opposite strain's -0.014 -0.016 -0.023 -0.236 -0.014 0.005. Half their difference is -0.002 0.002 0.003 0.236 0.014 -0.001 GPa. From the first points, with the atoms clamped, it is 0.004 0.003 0.005 0.361 -0.039 0.000 GPa. The atoms relaxed away from where the strain put them. Taking half the difference between the two signs, the root mean square and the largest shift of each element are, in mÅ: Cl 10.9 and 16.6; K 5.3 and 7.0; V 6.6 and 8.1; Rb 4.2 and 6.1; Tl 5.3 and 7.3.

Strain 5. Less the offset, the relaxed stress is -0.017 -0.011 -0.028 0.014 0.212 -0.001 GPa, and the opposite strain's -0.014 -0.012 -0.014 -0.014 -0.211 0.000. Half their difference is -0.001 0.001 -0.007 0.014 0.211 -0.001 GPa. From the first points, with the atoms clamped, it is 0.000 0.001 -0.002 -0.039 0.433 0.000 GPa. The atoms relaxed away from where the strain put them. Taking half the difference between the two signs, the root mean square and the largest shift of each element are, in mÅ: Cl 13.2 and 20.7; K 6.5 and 8.7; V 7.4 and 10.0; Rb 7.3 and 9.9; Tl 3.2 and 4.4.

Strain 6. Less the offset, the relaxed stress is 0.139 0.000 -0.047 -0.001 -0.001 0.288 GPa, and the opposite strain's -0.154 -0.034 0.022 0.002 0.000 -0.282. Half their difference is 0.146 0.017 -0.035 -0.001 -0.001 0.285 GPa. From the first points, with the atoms clamped, it is 0.174 -0.105 -0.050 0.000 0.001 0.402 GPa. The atoms relaxed away from where the strain put them. Taking half the difference between the two signs, the root mean square and the largest shift of each element are, in mÅ: Cl 12.0 and 16.4; K 19.6 and 20.4; V 5.0 and 6.2; Rb 18.5 and 19.3; Tl 17.0 and 18.1.

### Checks

The energies give a second estimate of each strain's stiffness, ε·Cε/|ε|², which owes nothing to the stresses. It can be much noisier, since the number of plane waves changes in steps with the cell, and so is only a check against gross errors. The sag is the work done on a cell, by the trapezoid rule, less its rise in energy, as a mean over the two signs. It is near zero if the response is linear, and large if the atoms or electrons fell into another state.

| strain | stiffness from the stresses (GPa) | from the energies (GPa) | mean sag (meV/atom) | largest shift of an atom (mÅ) | largest stress that the fit misses (GPa) |
| --- | --- | --- | --- | --- | --- |
| 1 | 47.4 | 46.7 | 0.006 | 26.6 | 0.003 |
| 2 | 67.0 | 66.8 | 0.001 | 14.4 | 0.002 |
| 3 | 44.0 | 44.4 | -0.003 | 20.4 | 0.001 |
| 4 | 15.8 | 15.8 | -0.001 | 17.0 | 0.000 |
| 5 | 14.1 | 14.5 | -0.006 | 21.9 | 0.000 |
| 6 | 19.0 | 19.6 | -0.009 | 24.8 | 0.002 |

To test the k-mesh, strain 1's relaxed cells were calculated again on a 3×3×2 mesh, without relaxing further. Less the offset, the stress came out, in GPa, as:

```
strain 1          0.4417 0.1618 0.2079 -0.0008 -0.0006 0.0888
strain 1 reversed -0.5082 -0.1878 -0.2422 0.0015 -0.0002 -0.0972
```

Divided by the strain's smallest component, 1%, the change in half their difference moves a constant by at most 0.08 GPa.

To test the strain's size, strain 6 was repeated at half of it.

For ε₆ = 0.75%, the points were:

```
point 1
DAV:  29    -0.808878262389E+03    0.11729E-06   -0.15496E-05 11488   0.254E-02
   1 F= -.80887826E+03 E0= -.80887826E+03  d E =-.570640E-72  mag=    36.0004
  in kB      -3.70312    -2.32438    -2.59766    -2.01278    -0.00861     0.00127
  largest force 27.0 meV/Å
point 2
DAV:  29    -0.808878262389E+03    0.11756E-06   -0.15496E-05 11488   0.254E-02
   1 F= -.80887826E+03 E0= -.80887826E+03  d E =-.570640E-72  mag=    36.0004
  in kB      -3.70311    -2.32438    -2.59766    -2.01278    -0.00861     0.00127
  largest force 27.0 meV/Å
point 3
DAV:  29    -0.808878262389E+03    0.11729E-06   -0.15496E-05 11488   0.254E-02
   1 F= -.80887826E+03 E0= -.80887826E+03  d E =-.570640E-72  mag=    36.0004
  in kB      -3.70312    -2.32438    -2.59766    -2.01278    -0.00861     0.00127
  largest force 27.0 meV/Å
point 4
DAV:  13    -0.808880120130E+03   -0.13533E-05   -0.95680E-06  9208   0.214E-02
   1 F= -.80888012E+03 E0= -.80888012E+03  d E =-.338132E-55  mag=    36.0000
  in kB      -3.35195    -3.03123    -2.66920    -1.31925     0.00150     0.00150
  largest force 9.8 meV/Å
point 5
DAV:  13    -0.808875791688E+03    0.31530E-06   -0.19645E-05  9600   0.188E-02
   1 F= -.80887579E+03 E0= -.80887579E+03  d E =-.811969E-50  mag=    36.0000
  in kB      -3.48442    -3.43709    -2.59907    -0.78710     0.01429     0.00149
  largest force 27.8 meV/Å
point 6
DAV:  14    -0.808879685974E+03   -0.87374E-06   -0.75315E-06  8632   0.145E-02
   1 F= -.80887969E+03 E0= -.80887969E+03  d E =-.910762E-44  mag=    36.0000
  in kB      -3.56177    -3.05474    -2.63887    -1.27924     0.00494     0.00325
  largest force 9.9 meV/Å
point 7
DAV:  14    -0.808879979578E+03    0.26506E-06   -0.16064E-06  6400   0.124E-02
   1 F= -.80887998E+03 E0= -.80887998E+03  d E =-.482581E-42  mag=    36.0000
  in kB      -3.45730    -2.95798    -2.59836    -1.34400     0.00245     0.00418
  largest force 6.4 meV/Å
point 8
DAV:  14    -0.808879991102E+03   -0.18009E-06   -0.27816E-06  6232   0.167E-02
   1 F= -.80887999E+03 E0= -.80887999E+03  d E =-.689512E-41  mag=    36.0000
  in kB      -3.51706    -2.91999    -2.58162    -1.36159     0.00089     0.00869
  largest force 8.3 meV/Å
point 9
DAV:  14    -0.808879983435E+03   -0.20962E-07   -0.76278E-07  6232   0.726E-03
   1 F= -.80887998E+03 E0= -.80887998E+03  d E =-.269607E-40  mag=    36.0000
  in kB      -3.55993    -2.87958    -2.57241    -1.39259     0.00063     0.00792
  largest force 6.4 meV/Å
point 10
DAV:  28    -0.808879985786E+03    0.31083E-07   -0.58846E-06  9640   0.166E-02
   1 F= -.80887999E+03 E0= -.80887999E+03  d E =-.313720E-73  mag=    36.0007
  in kB      -3.64724    -2.96812    -2.66254    -1.39459     0.00164     0.00766
  largest force 5.9 meV/Å
point 11
DAV:  28    -0.808879985786E+03    0.31083E-07   -0.58846E-06  9640   0.166E-02
   1 F= -.80887999E+03 E0= -.80887999E+03  d E =-.313720E-73  mag=    36.0007
  in kB      -3.64724    -2.96812    -2.66254    -1.39459     0.00164     0.00766
  largest force 5.9 meV/Å
point 12
DAV:  14    -0.808880076989E+03   -0.19938E-06   -0.16225E-06  8040   0.106E-02
   1 F= -.80888008E+03 E0= -.80888008E+03  d E =-.157556E-57  mag=    36.0000
  in kB      -3.48092    -2.85945    -2.62773    -1.45882     0.00146     0.00193
  largest force 10.8 meV/Å
point 13
DAV:  14    -0.808880073432E+03   -0.49517E-06   -0.15870E-06  6424   0.107E-02
   1 F= -.80888007E+03 E0= -.80888007E+03  d E =-.103404E-49  mag=    36.0000
  in kB      -3.50816    -2.85502    -2.60285    -1.44098     0.00184    -0.00016
  largest force 4.2 meV/Å
point 14
DAV:  30    -0.808880069810E+03    0.20741E-05   -0.62251E-06  9320   0.226E-02
   1 F= -.80888007E+03 E0= -.80888007E+03  d E =-.249550E-69  mag=    35.9995
  in kB      -3.55905    -2.90573    -2.65630    -1.43988     0.00260     0.00023
  largest force 5.0 meV/Å
point 15
DAV:  14    -0.808880071562E+03    0.30115E-07   -0.63198E-07  7408   0.758E-03
   1 F= -.80888007E+03 E0= -.80888007E+03  d E =-.140489E-51  mag=    36.0000
  in kB      -3.51396    -2.85917    -2.60556    -1.43977     0.00238    -0.00081
  largest force 4.6 meV/Å
```

For ε₆ = −0.75%, the points were:

```
point 1
DAV:  28    -0.808878630249E+03   -0.71154E-06   -0.10489E-05 10552   0.258E-02
   1 F= -.80887863E+03 E0= -.80887863E+03  d E =-.106604-109  mag=    36.0004
  in kB      -1.91640    -3.31963    -3.05714     2.00552    -0.00353     0.00694
  largest force 29.7 meV/Å
point 2
DAV:  17    -0.808880458350E+03   -0.13113E-05   -0.50887E-06  8320   0.149E-02
   1 F= -.80888046E+03 E0= -.80888046E+03  d E =-.235732E-69  mag=    36.0000
  in kB      -2.09745    -2.55746    -2.89618     1.33914    -0.00670    -0.00394
  largest force 4.2 meV/Å
point 3
DAV:   6    -0.808880515552E+03   -0.16699E-05   -0.28313E-05 12368   0.239E-02
   1 F= -.80888052E+03 E0= -.80888052E+03  d E =-.980690E-61  mag=    36.0000
  in kB      -2.06233    -2.62775    -2.96022     1.36895    -0.01014     0.00006
  largest force 12.1 meV/Å
point 4
DAV:   8    -0.808880473693E+03   -0.77277E-06   -0.15419E-05  9664   0.202E-02
   1 F= -.80888047E+03 E0= -.80888047E+03  d E =-.206334E-52  mag=    36.0000
  in kB      -2.04990    -2.75633    -2.96964     1.48668    -0.01233     0.00392
  largest force 8.1 meV/Å
point 5
DAV:  14    -0.808880547369E+03   -0.48734E-07   -0.74025E-07  6376   0.881E-03
   1 F= -.80888055E+03 E0= -.80888055E+03  d E =-.165147E-45  mag=    36.0000
  in kB      -2.05543    -2.69453    -2.93774     1.44396    -0.01001     0.00487
  largest force 3.7 meV/Å
point 6
DAV:  14    -0.808880528474E+03    0.29580E-06   -0.25933E-06  6416   0.176E-02
   1 F= -.80888053E+03 E0= -.80888053E+03  d E =-.142044E-43  mag=    36.0000
  in kB      -2.08320    -2.62662    -2.92428     1.37839    -0.00651    -0.00310
  largest force 8.7 meV/Å
point 7
DAV:  14    -0.808880553989E+03   -0.18656E-07   -0.66397E-07  6208   0.619E-03
   1 F= -.80888055E+03 E0= -.80888055E+03  d E =-.113007E-42  mag=    36.0000
  in kB      -2.07053    -2.68490    -2.93437     1.42887    -0.00717    -0.00454
  largest force 2.8 meV/Å
point 8
DAV:  26    -0.808880573528E+03   -0.17539E-05   -0.28476E-05 12432   0.326E-02
   1 F= -.80888057E+03 E0= -.80888057E+03  d E =-.171224-115  mag=    36.0028
  in kB      -2.18146    -2.80213    -3.06066     1.42880    -0.00673    -0.00297
  largest force 5.2 meV/Å
point 9
DAV:  14    -0.808880403855E+03   -0.59649E-06   -0.26583E-05 11608   0.200E-02
   1 F= -.80888040E+03 E0= -.80888040E+03  d E =-.262753E-78  mag=    36.0000
  in kB      -2.06979    -2.67496    -2.92747     1.42863    -0.00541    -0.00782
  largest force 5.7 meV/Å
point 10
DAV:  14    -0.808880532198E+03    0.42882E-06   -0.12728E-06  6496   0.105E-02
   1 F= -.80888053E+03 E0= -.80888053E+03  d E =-.258515E-58  mag=    36.0000
  in kB      -2.07019    -2.67975    -2.93027     1.42869    -0.00760    -0.00367
  largest force 3.1 meV/Å
point 11
DAV:  14    -0.808880522917E+03   -0.26802E-06   -0.21362E-06  6520   0.119E-02
   1 F= -.80888052E+03 E0= -.80888052E+03  d E =-.102843E-48  mag=    36.0000
  in kB      -2.09680    -2.69352    -2.94977     1.43802    -0.01055     0.00266
  largest force 3.1 meV/Å
point 12
DAV:  14    -0.808880524050E+03   -0.17637E-07   -0.20811E-07  6232   0.449E-03
   1 F= -.80888052E+03 E0= -.80888052E+03  d E =-.489657E-45  mag=    36.0000
  in kB      -2.08904    -2.68664    -2.94455     1.43739    -0.01048     0.00236
  largest force 2.0 meV/Å
```

Less the offset, the relaxed stress is 0.065 -0.001 -0.026 0.000 0.000 0.144 GPa, and the opposite strain's -0.078 -0.018 0.008 0.001 0.000 -0.144. Half their difference is 0.071 0.009 -0.017 -0.001 0.000 0.144 GPa. Doubled, that is 0.142 0.017 -0.034 -0.001 0.000 0.288 GPa, against the whole strain's 0.146 0.017 -0.035 -0.001 -0.001 0.285. The difference has a part of 0.0009 GPa that is common to the three normal stresses, and at most 0.0028 GPa besides. The first is read as noise in the pressure, which any strain would have, and over a normal strain of 1% it is 0.09 GPa in a constant. The second holds noise as well as any curvature, and over the whole strain's smallest component, 1.5%, it is 0.18 GPa.

### The tensor

A least-squares fit of a tensor with the crystal's symmetry to all these stresses has 15 to spare. It leaves at most 0.30 GPa unexplained in a constant, and a standard deviation of 0.11 GPa. With the atoms relaxed it is, in GPa:

```
    47.4     17.5     22.5     -0.1     -0.1      9.6
    17.5     67.0     18.3      0.1      0.1      1.1
    22.5     18.3     44.0      0.2     -0.5     -2.3
    -0.1      0.1      0.2     15.8      0.9     -0.1
    -0.1      0.1     -0.5      0.9     14.1      0.0
     9.6      1.1     -2.3     -0.1      0.0     19.0
```

With the atoms clamped it is:

```
    76.1     24.6     28.4      0.2      0.0     11.7
    24.6     85.3     22.4      0.1      0.0     -6.9
    28.4     22.4     82.6      0.3     -0.1     -3.3
     0.2      0.1      0.3     24.1     -2.6      0.0
     0.0      0.0     -0.1     -2.6     28.9      0.0
    11.7     -6.9     -3.3      0.0      0.0     26.8
```

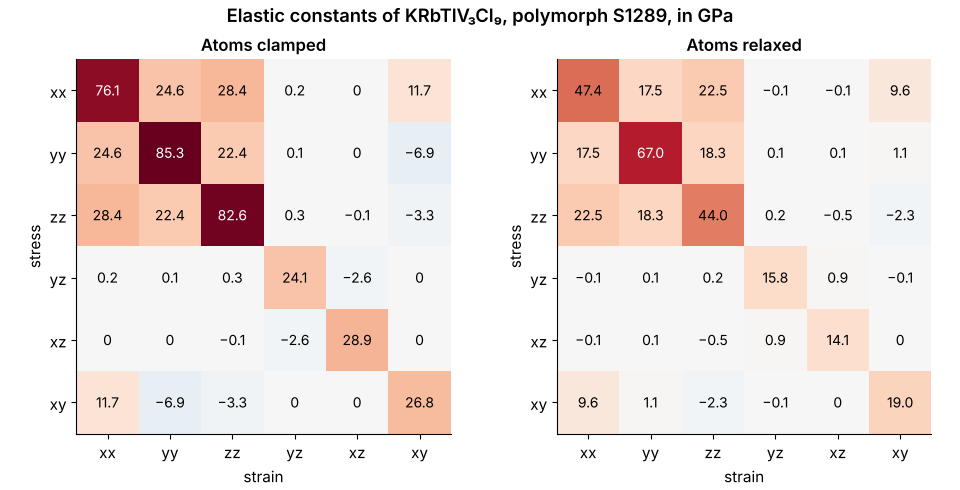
The elastic constants of polymorph S1289 in GPa, with the atoms carried along by the strain (left) and after they relax (right). The atoms' own relaxation lowers the six diagonal constants by 21 to 51%.

The error bar of a constant is taken as the root of the summed squares of the fit's scatter, the change with the mesh and the change with the size of the strain, which is √(0.11² + 0.08² + 0.18²) = 0.23 GPa. A constant with an index of 1, 2 or 3 also has the noise in the pressure, which makes √(0.23² + 0.09²) = 0.25 GPa. It covers those alone, as far as the runs here test them. It leaves out the cutoff, the Fourier grids, the limit on forces, the stress left in the unstrained cell, the functional's error and the effect of temperature.

A crystal is mechanically stable if every strain costs energy, which needs all six eigenvalues to be positive in Kelvin's form, where each shear's row and column is multiplied by √2. They are 16.4, 27.4, 32.3, 38.8, 47.5 and 93.7 GPa. It is mechanically stable, since the tensor's least eigenvalue is 16.4 GPa, for a strain in the proportions ε₁ = 1, ε₃ = −0.92, ε₅ = −0.07, ε₆ = −1.09. This tests uniform strains only. The atoms relax within each strained cell's own size and symmetry, so an unstable vibration need not show.

In 1 of the 15 cells the relaxation stopped above the limit on forces, at up to 7 meV/Å.

### A polycrystal's moduli

The compliance is the tensor's inverse. In 1/TPa it is:

```
   34.64    -4.06   -17.09     0.38    -0.46   -19.38
   -4.06    17.38    -5.12    -0.07    -0.24     0.45
  -17.09    -5.12    34.33    -0.48     1.12    13.13
    0.38    -0.07    -0.48    63.71    -4.19     0.04
   -0.46    -0.24     1.12    -4.19    71.27     0.52
  -19.38     0.45    13.13     0.04     0.52    64.01
```

Voigt's bound gives every grain the same strain. With A = C₁₁ + C₂₂ + C₃₃ = 158.4, B = C₁₂ + C₁₃ + C₂₃ = 58.3 and D = C₄₄ + C₅₅ + C₆₆ = 48.9 GPa, the bulk modulus is (A + 2B)/9 = 30.6 GPa and the shear modulus (A − B + 3D)/15 = 16.4 GPa. Reuss's bound gives every grain the same stress. The same sums of the compliance are A′ = 86.34, B′ = -26.27 and D′ = 199.00 per TPa, so the bulk modulus is 1/(A′ + 2B′) = 29.6 GPa and the shear modulus 15/(4A′ − 4B′ + 3D′) = 14.3 GPa.

Hill's means of the two bounds are K = 30.1 GPa and G = 15.4 GPa. Young's modulus is then 9KG/(3K + G) = 39.4 GPa, and Poisson's ratio (3K − 2G)/(6K + 2G) = 0.281. The universal index of anisotropy comes from the ratios of the bounds, as 5 × 16.444/14.320 + 30.552/29.585 − 6 = 0.77, where an isotropic solid has 0.

Pugh's ratio K/G is 1.95. The larger it is, the more easily the crystal shears for its resistance to compression.

### How it depends on direction

Written with four indices, C_ijkl is the entry of Voigt's matrix, and S_ijkl is that of the compliance above, halved for each of its two pairs of indices that is a shear. Along a unit vector n, Young's modulus is 1/(S_ijkl n_i n_j n_k n_l), and the linear compressibility, by which a pressure shortens that direction, is S_ijkk n_i n_j. The shear modulus and Poisson's ratio also depend on a second direction at right angles, so the table has their ranges. The squares of the three sound speeds are the eigenvalues of C_ijkl n_j n_l over the density. The directions are those of the conventional cell.

| direction | Young's modulus (GPa) | linear compressibility (1/TPa) | shear modulus (GPa) | Poisson's ratio | sound speeds (km/s) |
| --- | --- | --- | --- | --- | --- |
| [1 0 0] | 28.9 | 13.49 | 14.0 to 15.6 | 0.12 to 0.49 | 1.95, 2.08, 3.69 |
| [0 1 0] | 53.6 | 6.91 | 16.2 to 23.7 | 0.12 to 0.51 | 2.09, 2.53, 4.26 |
| [0 0 1] | 29.8 | 11.79 | 14.0 to 16.5 | 0.07 to 0.57 | 1.97, 2.13, 3.48 |
| [1 1 0] | 56.9 | 8.83 | 14.0 to 15.5 | 0.13 to 0.37 | 2.05, 2.17, 4.24 |
| [1 −1 0] | 42.1 | 11.45 | 12.3 to 14.6 | -0.01 to 0.53 | 1.93, 2.00, 4.04 |
| [1 0 1] | 36.7 | 12.00 | 10.3 to 17.8 | 0.16 to 0.40 | 1.78, 2.22, 3.65 |
| [1 0 −1] | 36.3 | 12.62 | 9.1 to 17.8 | 0.15 to 0.39 | 1.61, 2.23, 3.56 |
| [0 1 1] | 36.7 | 9.42 | 17.2 to 17.8 | 0.12 to 0.53 | 2.21, 2.26, 3.82 |
| [0 1 −1] | 31.5 | 11.00 | 15.0 to 17.0 | 0.09 to 0.56 | 2.07, 2.19, 3.58 |
| [1 1 1] | 42.6 | 9.62 | 13.6 to 17.9 | 0.18 to 0.41 | 2.10, 2.22, 3.95 |
| [1 1 −1] | 39.7 | 10.82 | 11.1 to 18.4 | 0.18 to 0.39 | 1.88, 2.25, 3.79 |
| [1 −1 1] | 35.3 | 12.75 | 9.6 to 17.7 | 0.15 to 0.40 | 1.68, 2.22, 3.55 |
| [1 −1 −1] | 39.7 | 10.88 | 10.9 to 18.4 | 0.18 to 0.39 | 1.87, 2.25, 3.79 |

Over all directions, given as Cartesian unit vectors, Young's modulus runs from 22.6 GPa along (0.91, -0.40, -0.01) to 57.6 GPa along (-0.02, 1.00, 0.00), and the linear compressibility runs from 6.91 per TPa along (0.40, 0.91, 0.00) to 14.79 per TPa along (0.91, -0.40, 0.08). The shear modulus runs from 8.4 to 23.7 GPa, and Poisson's ratio from -0.02 to 0.58.

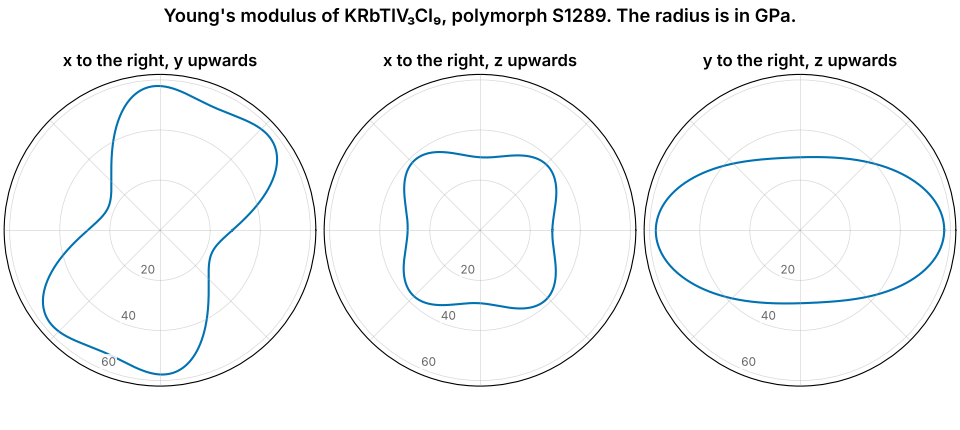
Young's modulus of polymorph S1289 along each direction in the three Cartesian planes. An isotropic solid would give three equal circles. Over all directions, in these planes or not, it runs from 22.6 to 57.6 GPa.

### Sound and the Debye temperature

With the standard atomic masses, the cell's 3203.28 u in 1439.94 Å³ make a density ρ of 3.694 g/cm³. In a polycrystal the longitudinal speed is √((K + 4G/3)/ρ) = 3.700 km/s and the transverse √(G/ρ) = 2.041 km/s. With these as v_l and v_t, Debye's mean speed is v = [(2/v_t³ + 1/v_l³)/3]^(−1/3) = 2.274 km/s. Averaging the single crystal's own 1/v³ over directions gives 2.244 km/s instead. With 60 atoms in the cell, Debye's wave number is k_D = (6π² N/V)^(1/3) = 1.3513 per Å, and the Debye temperature is ħ k_D v/k_B = 235 K. It governs the lattice's heat capacity at low temperatures, and ignores the optical branches.

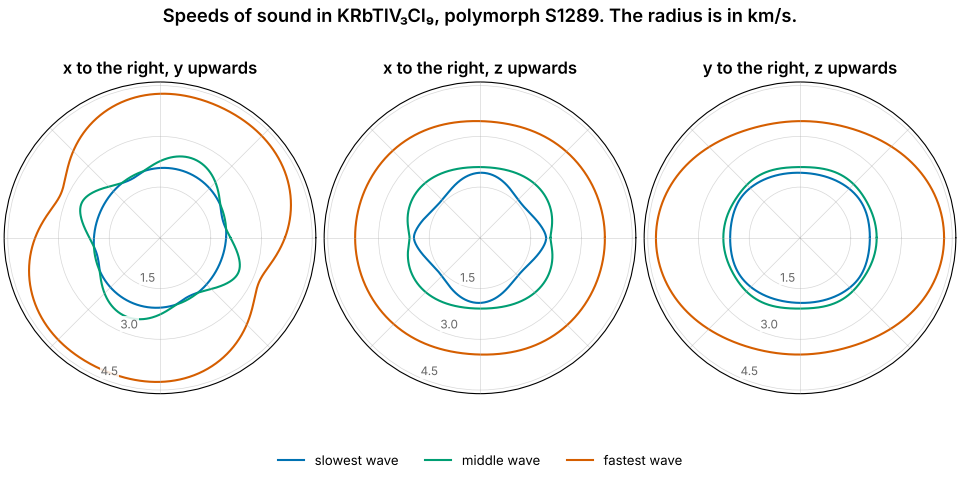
The phase speeds of the three sound waves of polymorph S1289 along each direction in the three Cartesian planes. In these planes the slowest falls to 1.58 km/s, and the fastest reaches 4.27 km/s.

For error bars, the working above was repeated on 1,000 tensors. In each, every independent constant was shifted by a Gaussian draw with a standard deviation of 0.23 GPa. The noise in the pressure, 0.09 GPa, was drawn once for all the constants whose indices are both at most 3, and separately for each that has one such index. Half the range that holds the middle 68% of the results gives K = 30.1 ± 0.1 GPa, G = 15.4 ± 0.1 GPa, a Young's modulus of 39.4 ± 0.2 GPa, a Poisson's ratio of 0.281 ± 0.002, a longitudinal speed of 3.70 ± 0.01 km/s, a transverse speed of 2.04 ± 0.01 km/s and a Debye temperature of 235 ± 1 K. These leave out the uncertainty of Hill's mean itself, which the bounds put within ±0.5 GPa for K and ±1.1 GPa for G.

### Films

A film that is held to a substrate has an equal strain e in its plane and no stress on its faces. Its energy per volume is M e², where M is the plane's biaxial modulus, and its strain along the normal is proportional to e. The tensor gives these for the low-index planes:

| plane | biaxial modulus (GPa) | normal strain over e | energy at a misfit of 2% (meV/atom) |
| --- | --- | --- | --- |
| (1 0 0) | 45.2 | -1.20 | 2.7 |
| (0 1 0) | 56.7 | -0.56 | 3.4 |
| (0 0 1) | 55.7 | -0.93 | 3.3 |
| (1 1 0) | 62.3 | -0.54 | 3.7 |
| (1 0 1) | 54.8 | -0.98 | 3.3 |
| (1 0 −1) | 53.8 | -0.99 | 3.2 |
| (1 −1 0) | 58.3 | -0.83 | 3.5 |
| (0 1 1) | 55.1 | -0.64 | 3.3 |
| (0 1 −1) | 52.9 | -0.79 | 3.2 |
| (1 1 1) | 61.1 | -0.59 | 3.7 |
| (1 1 −1) | 58.0 | -0.70 | 3.5 |
| (1 −1 1) | 60.5 | -0.77 | 3.6 |
| (1 −1 −1) | 58.6 | -0.81 | 3.5 |

### How far to trust it

These are the constants of a perfect crystal at 0 K without vibrations. Warming usually softens a crystal, and pores soften a polycrystal much more. No error bar here covers the functional's own error. The cell has no centre of inversion, so a strain may polarise it. These constants are at zero electric field, and the sound speeds leave out the stiffening that such a polarisation would bring.

## Compression and biaxial strain of KRbTlV3Cl9, polymorph S1289

The elastic constants hold for small strains. These calculations go further, to see how the crystal stiffens under pressure, which of its bonds give way, and what it would cost to hold it to a substrate. They also follow its gap.

### The set-up

The settings and the unstrained structure are those of the elastic constants: VASP with plane waves up to 600 eV and r²SCAN+rVV10 with a Hubbard U of 1 eV on V's d shell (fitted to HSE06's moment), in a cell of 60 atoms with a 2×2×2 k-mesh. There is no spin–orbit coupling. The spins are parallel, since no other order had been established for this structure in a cell of this size. Normal stresses first have the finite basis's offset taken off, which the strained cells put at 0.287 GPa, with tension positive, times the unstrained volume over the cell's own. The unstrained cell keeps a stress of -0.009 -0.009 -0.010 0.001 0.000 0.000 GPa, with tension positive and in the order xx, yy, zz, yz, xz, xy. All pressures, stresses and energies here are counted from the unstrained cell's. A gap is the least over the k-mesh and the two k-points at which an earlier k-mesh had its band edges, so an edge that moved elsewhere, or to another k-point that was equivalent before the strain, would be missed. That earlier run had no U, so the true gap may be smaller even at rest. The k-points are in the calculated cell's reciprocal vectors. A relaxation starts from a guess in the open learned potential PET-OMat, as far as that stays near the start, and DFT takes it to forces under 10 meV/Å, or 20 after eight points. One that doesn't get there may end by repeating its best geometry. For each point the listings have VASP's last cycle, its energy in eV and its stress, and then the largest force. The stress is in kbar, in the order xx, yy, zz, xy, yz, zx, and is positive in compression, so a tenth of the mean of the first three is a pressure in GPa. The unstrained cell's last point was:

```
DAV:  14    -0.808885333348E+03   -0.60827E-08   -0.53396E-08  6240   0.219E-03
   1 F= -.80888533E+03 E0= -.80888533E+03  d E =-.669634-108  mag=    36.0000
  in kB      -2.77615    -2.78092    -2.76951    -0.00402    -0.00600     0.00448
```

The levels, in eV, are:

```
on the mesh  k = 0.0000 0.0000 0.5000  spin 1  highest filled 3.5155  lowest empty 6.1389
at an edge   k = 0.0000 0.0000 0.5000  spin 1  highest filled 3.5156  lowest empty 6.1390
at an edge   k = 0.0000 0.0000 0.5000  spin 2  highest filled 1.6758  lowest empty 6.1659
```

The gap is 6.1389 − 3.5156 = 2.6233 eV.

### Under pressure

At each pressure the cell and the atoms relax to the least enthalpy, E + PV. The cell keeps its atoms and whatever symmetry it has, so a transition that needs a larger or less symmetric one would not show. Space groups are those found within 0.01 Å.

At a target of 0.75 GPa the points were:

```
point 1
DAV:  29    -0.808806436991E+03   -0.27315E-05   -0.85460E-06  9728   0.196E-02
   1 F= -.80880644E+03 E0= -.80880644E+03  d E =-.236465E-95  mag=    36.0000
  in kB       4.85201     4.84725     4.68901    -0.00316     0.00444    -0.00272
  largest force 8.2 meV/Å
point 2
DAV:  29    -0.808806436991E+03   -0.27316E-05   -0.85460E-06  9728   0.196E-02
   1 F= -.80880644E+03 E0= -.80880644E+03  d E =-.236465E-95  mag=    36.0000
  in kB       4.85201     4.84725     4.68901    -0.00316     0.00444    -0.00272
  largest force 8.2 meV/Å
point 3
DAV:  29    -0.808806436991E+03   -0.27318E-05   -0.85460E-06  9728   0.196E-02
   1 F= -.80880644E+03 E0= -.80880644E+03  d E =-.236465E-95  mag=    36.0000
  in kB       4.85201     4.84725     4.68901    -0.00316     0.00444    -0.00272
  largest force 8.2 meV/Å
point 4
DAV:   8    -0.808807747451E+03   -0.24040E-05   -0.21934E-05 10608   0.223E-02
   1 F= -.80880775E+03 E0= -.80880775E+03  d E =-.345620E-79  mag=    36.0000
  in kB       4.70760     4.67906     4.46748    -0.01231     0.01084    -0.01226
  largest force 12.3 meV/Å
point 5
DAV:   7    -0.808806805002E+03   -0.15058E-05   -0.28060E-05 10048   0.236E-02
   1 F= -.80880681E+03 E0= -.80880681E+03  d E =-.990345E-71  mag=    36.0000
  in kB       4.69295     4.69688     4.54479     0.00495     0.01195    -0.02863
  largest force 20.1 meV/Å
point 6
DAV:   7    -0.808807643149E+03   -0.12926E-05   -0.14265E-05  9680   0.196E-02
   1 F= -.80880764E+03 E0= -.80880764E+03  d E =-.570033E-64  mag=    36.0000
  in kB       4.40761     4.44939     4.87409     0.01610    -0.04474     0.05844
  largest force 6.7 meV/Å
point 7
DAV:   7    -0.808806733922E+03   -0.24087E-05   -0.27354E-05  9696   0.240E-02
   1 F= -.80880673E+03 E0= -.80880673E+03  d E =-.181988E-59  mag=    36.0000
  in kB       4.44366     4.56347     4.89409     0.05853    -0.03209     0.04146
  largest force 18.4 meV/Å
point 8
DAV:   6    -0.808806391315E+03   -0.15929E-05   -0.16648E-05  9784   0.199E-02
   1 F= -.80880639E+03 E0= -.80880639E+03  d E =-.154771E-56  mag=    36.0000
  in kB       4.65203     4.66198     4.66804     0.00311    -0.00750     0.00754
  largest force 8.3 meV/Å
```

The last point's cell, positions and forces are:

```
  volume of cell :     1406.09
      direct lattice vectors                 reciprocal lattice vectors
     9.420477095  0.019640025 -0.001122128     0.106247653 -0.046029420 -0.000386785
     4.491438506 10.367383439  0.000399156    -0.000204023  0.096545628 -0.023026861
     1.542838077  3.440176378 14.410093144     0.000008279 -0.000006259  0.069396412

 POSITION                                       TOTAL-FORCE (eV/Angst)
 -----------------------------------------------------------------------------------
      6.02347      2.51520      8.62661         0.000427      0.000438      0.000157
      6.43707      4.38999      5.74738        -0.000467      0.000023      0.001952
      2.10218      4.22661     12.97178         0.001307     -0.001435      0.000404
     10.35520      2.69947      1.44426        -0.001051     -0.000069     -0.001889
      3.27661      3.72667      7.18144        -0.001156      0.000073      0.001498
      9.18938      3.21270      7.23967         0.000261     -0.000408      0.000614
     11.75765     12.35830     14.40819        -0.001345      0.000288     -0.003076
      5.20800      4.93239      0.05346         0.001156     -0.001020     -0.000282
      8.11570      1.65774      4.21275         0.000823     -0.000139      0.003010
      4.34749      5.30895     10.14084         0.000025      0.002097     -0.000983
      4.12270      3.38590      3.00329        -0.000170     -0.001171     -0.002867
      8.39893      3.58810     11.41002        -0.000851     -0.000287      0.001100
      9.03843      9.43203      8.62469         0.000250      0.000241      0.000071
      9.44134     11.29742      5.75557        -0.000616      0.000027      0.001645
      5.08687     11.13081     12.99269         0.001468     -0.001395     -0.000242
     13.33763      9.60846      1.45162        -0.000097     -0.000113     -0.002442
      6.27322     10.60067      7.16097        -0.000342      0.000405      0.001623
     12.20430     10.11789      7.17198         0.000970      0.000269      0.000930
      8.70185      5.43723      0.02817        -0.000811     -0.000165     -0.002302
      3.68814      1.47849      0.02953         0.001422     -0.000574      0.000012
     11.17005      8.48395      4.25159         0.000638     -0.000248      0.002721
      7.32110     12.20253     10.14145        -0.000881     -0.000998     -0.000911
      7.04214     10.26871      3.01404         0.000346      0.000122     -0.002357
     11.31700     10.48093     11.46480        -0.000724      0.001514      0.001683
      7.53228      5.97128      8.62868        -0.000266      0.000261      0.000258
      7.95319      7.84854      5.74916        -0.000250      0.000432      0.001489
      3.59503      7.68662     12.98487         0.001738     -0.000552      0.000429
     11.84563      6.14485      1.46020        -0.000919     -0.000244     -0.002366
      4.79468      7.16701      7.11561        -0.001130      0.001165      0.002937
     10.68829      6.62891      7.21408         0.000761     -0.000106      0.000337
      7.22324      2.01300      0.02350        -0.000567      0.000192     -0.002932
      6.67517      8.39007      0.02746         0.001748     -0.001310     -0.000144
      9.58137      5.04915      4.21066         0.000616     -0.000518      0.002600
      5.90388      8.74253     10.15816        -0.000562      0.000352     -0.000556
      5.55163      6.80832      3.04504         0.000906      0.000090     -0.003091
      9.83973      6.98590     11.41959        -0.001150     -0.000168      0.001527
      7.12492      4.10597      2.51701         0.000815     -0.000497      0.001111
      3.16960      5.76229      4.72725         0.000179     -0.000779     -0.000825
      4.68629      9.28782      4.71433         0.001609      0.000771     -0.000698
     10.77296      4.55605      9.67232        -0.001247     -0.000509      0.000240
     13.82310     13.51598     13.62196         0.000549     -0.002278      0.000553
      3.13343      3.77849      0.80990         0.000068     -0.001189     -0.002990
      5.34153      4.87444      7.96235        -0.003526      0.004165     -0.001114
      7.13669      2.04787      6.41315         0.000016      0.001629      0.004872
     12.31319     10.05008     13.64238        -0.001932     -0.000834      0.002813
      1.61676      0.32419      0.80796         0.002002     -0.003189     -0.002781
      8.32511     11.78297      7.95773        -0.001222      0.002417     -0.002895
     10.14459      8.94174      6.40953         0.002226     -0.000873      0.001462
     10.82416      6.59649     13.62209         0.000933     -0.002783      0.001755
      4.61919      7.22879      0.82822         0.001983     -0.002162     -0.002864
      6.85170      8.31828      7.95675        -0.001590      0.001372     -0.002637
      8.62433      5.48991      6.40772         0.001069      0.001074      0.002851
      5.27646      2.86088     11.91868        -0.005753      0.005541     -0.002339
     10.15053     10.97413      2.51568         0.002347     -0.001228      0.000774
     12.25212      8.06807      9.66318        -0.004354      0.006162      0.002195
      8.65197      7.54317      2.50682         0.003684     -0.001120      0.001689
     13.76118     11.47581      9.72798         0.000201     -0.000482      0.002028
      8.30474      9.71339     11.90910         0.000180     -0.000997     -0.001403
      1.69202      2.35749      4.68981        -0.000282     -0.000659     -0.000237
      6.81995      6.30389     11.89454         0.000534     -0.000623     -0.002113
 -----------------------------------------------------------------------------------
    total drift:                               -0.008675      0.002855     -0.004461
```

The levels, in eV, are:

```
on the mesh  k = 0.0000 0.0000 0.5000  spin 1  highest filled 3.7427  lowest empty 6.4075
at an edge   k = 0.0000 0.0000 0.5000  spin 1  highest filled 3.7429  lowest empty 6.4076
at an edge   k = 0.0000 0.0000 0.5000  spin 2  highest filled 1.9526  lowest empty 6.4379
```

The gap is 6.4075 − 3.7429 = 2.6646 eV.

At a target of 2.00 GPa the points were:

```
point 1
DAV:  28    -0.808396715593E+03   -0.80727E-06   -0.16046E-05 11496   0.194E-02
   1 F= -.80839672E+03 E0= -.80839672E+03  d E =-.714475-120  mag=    35.9996
  in kB      17.83069    17.78631    17.46102    -0.03484     0.00488    -0.02665
  largest force 20.2 meV/Å
point 2
DAV:  13    -0.808415534315E+03    0.10256E-05   -0.37525E-06  8344   0.154E-02
   1 F= -.80841553E+03 E0= -.80841553E+03  d E =-.388554E-95  mag=    36.0000
  in kB      16.60929    16.68747    16.88818     0.04586    -0.02259     0.03577
  largest force 4.9 meV/Å
point 3
DAV:   7    -0.808407444506E+03   -0.29842E-05   -0.18961E-05 10824   0.237E-02
   1 F= -.80840744E+03 E0= -.80840744E+03  d E =-.278126E-90  mag=    36.0000
  in kB      16.94969    17.12481    17.42607     0.09783    -0.03904     0.05701
  largest force 10.5 meV/Å
point 4
DAV:  26    -0.808407469029E+03   -0.18373E-06   -0.26178E-05 12688   0.298E-02
   1 F= -.80840747E+03 E0= -.80840747E+03  d E =-.741506-114  mag=    36.0000
  in kB      17.05751    17.00406    16.90880    -0.02967     0.00693    -0.01829
  largest force 4.5 meV/Å
```

The last point's cell, positions and forces are:

```
  volume of cell :     1359.42
      direct lattice vectors                 reciprocal lattice vectors
     9.298180200  0.041638300 -0.002646800     0.107756867 -0.046681671 -0.000371258
     4.457501600 10.289399100  0.000174000    -0.000442713  0.097379588 -0.023312151
     1.528531800  3.415137200 14.236693800     0.000020039 -0.000009869  0.070241243

 POSITION                                       TOTAL-FORCE (eV/Angst)
 -----------------------------------------------------------------------------------
      5.96114      2.50407      8.54308        -0.001057      0.000121     -0.003390
      6.34815      4.37365      5.65719         0.001984     -0.000534     -0.000286
      2.09394      4.19035     12.79242        -0.001160      0.000482      0.003984
     10.21675      2.70554      1.44384         0.001922     -0.000686     -0.000687
      3.22387      3.71196      7.10155         0.001651     -0.000578     -0.002173
      9.09142      3.20270      7.14929        -0.001905      0.001273     -0.003906
     11.61645     12.28728     14.23037         0.001966     -0.001126      0.001822
      5.17123      4.89421      0.05678        -0.002107      0.001020      0.003373
      8.03720      1.65308      4.14160         0.000204      0.000146      0.000579
      4.27276      5.28668     10.03721         0.001655     -0.000172     -0.002233
      4.10953      3.35627      2.98359        -0.000476      0.000144     -0.000992
      8.27196      3.58990     11.25245         0.000744     -0.000086      0.003100
      8.95195      9.36911      8.54000        -0.000890     -0.000013     -0.003479
      9.33057     11.22970      5.66768         0.001816     -0.001208      0.000024
      5.05741     11.04231     12.81686        -0.000859      0.000073      0.003647
     13.17787      9.56121      1.45280         0.002000     -0.001079      0.000042
      6.19715     10.53331      7.07742         0.001469     -0.001613     -0.000975
     12.08432     10.05393      7.07658        -0.001977      0.000726     -0.003429
      8.58728      5.41658      0.02574         0.001932     -0.000632      0.001433
      3.66112      1.46625      0.03128        -0.002266      0.000652      0.003513
     11.07239      8.42378      4.18133        -0.000605     -0.000158      0.000431
      7.22777     12.13010     10.03971         0.000642     -0.001320     -0.002535
      6.99918     10.18483      2.99466        -0.000391     -0.000224     -0.001056
     11.16705     10.43015     11.30836         0.000867     -0.000941      0.003298
      7.45886      5.93409      8.54493        -0.000945      0.000443     -0.003578
      7.85236      7.80843      5.65916         0.001960     -0.001191      0.000276
      3.57776      7.62499     12.80706        -0.001148      0.000443      0.003734
     11.69761      6.12327      1.46198         0.001955     -0.000720      0.000299
      4.73001      7.12457      7.02818         0.001907     -0.000509     -0.001465
     10.57823      6.59083      7.12244        -0.002159      0.000812     -0.003288
      7.12024      2.01940      0.02367         0.001869     -0.000663      0.001140
      6.62584      8.32652      0.02693        -0.001963      0.000711      0.003473
      9.49137      5.02020      4.13961        -0.000295      0.000152      0.000739
      5.81811      8.69240     10.05324         0.001007     -0.000404     -0.002876
      5.52121      6.75005      3.02943        -0.000091      0.000453     -0.001082
      9.70383      6.95710     11.25956         0.000501      0.000032      0.003178
      7.07141      4.07627      2.47872        -0.000872      0.000520      0.000427
      3.16427      5.70649      4.67497        -0.002416      0.000804     -0.001107
      4.67112      9.20985      4.66047        -0.001726      0.001037     -0.001049
     10.61646      4.55581      9.54854         0.000399     -0.000930     -0.001598
     13.67009     13.43495     13.44793         0.000397      0.000586     -0.000292
      3.10766      3.75081      0.80822         0.000393      0.000356      0.001910
      5.27788      4.84902      7.87635        -0.001673     -0.000213     -0.001275
      7.05039      2.04733      6.32544        -0.000440      0.000575     -0.001193
     12.17209      9.99445     13.46884        -0.000828      0.000571      0.000238
      1.60060      0.32288      0.80446         0.002004     -0.000334      0.000880
      8.23772     11.70534      7.87246         0.000171     -0.001395     -0.000276
     10.03521      8.88807      6.32081        -0.000119      0.000163      0.001119
     10.69463      6.56693     13.44594         0.000052      0.000426     -0.000984
      4.58227      7.17511      0.82788         0.001239     -0.000479      0.002182
      6.77516      8.26554      7.86920        -0.001970     -0.000758     -0.000433
      8.52515      5.46420      6.31930        -0.000122      0.000218      0.000465
      5.19501      2.85935     11.77637         0.000530      0.000149      0.002446
     10.06302     10.89197      2.48358        -0.001110     -0.001020      0.000079
     12.08798      8.03957      9.54055         0.001741      0.000862     -0.002238
      8.57789      7.49153      2.47243        -0.000104      0.002123      0.000616
     13.57841     11.41948      9.60239        -0.002580      0.001479     -0.001316
      8.19238      9.66325     11.77020        -0.001852      0.000475     -0.000050
      1.70133      2.33282      4.64021         0.002505     -0.000665      0.000029
      6.71746      6.27496     11.75938        -0.001376      0.001626      0.000765
 -----------------------------------------------------------------------------------
    total drift:                                0.005068      0.003459     -0.006079
```

The levels, in eV, are:

```
on the mesh  k = 0.0000 0.0000 0.5000  spin 1  highest filled 4.0815  lowest empty 6.7935
at an edge   k = 0.0000 0.0000 0.5000  spin 1  highest filled 4.0816  lowest empty 6.7931
at an edge   k = 0.0000 0.0000 0.5000  spin 2  highest filled 2.3666  lowest empty 6.8263
```

The gap is 6.7931 − 4.0816 = 2.7115 eV.

At a target of 3.00 GPa the points were:

```
point 1
DAV:  26    -0.807889381148E+03   -0.20997E-05   -0.19292E-05 11928   0.254E-02
   1 F= -.80788938E+03 E0= -.80788938E+03  d E =-.530948E-12  mag=    36.0006
  in kB      28.15972    28.16356    27.60274    -0.01320    -0.00793    -0.01532
  largest force 28.4 meV/Å
point 2
DAV:  18    -0.807931062380E+03    0.29940E-06   -0.53368E-06  7760   0.177E-02
   1 F= -.80793106E+03 E0= -.80793106E+03  d E =-.383746E-87  mag=    36.0000
  in kB      27.19262    27.13516    26.83173    -0.03308     0.00996    -0.02534
  largest force 8.8 meV/Å
point 3
DAV:   8    -0.807946209807E+03   -0.29058E-05   -0.24145E-05 11104   0.253E-02
   1 F= -.80794621E+03 E0= -.80794621E+03  d E =-.146345E-80  mag=    36.0000
  in kB      26.42306    26.46462    26.55981     0.02806    -0.00846    -0.01027
  largest force 12.7 meV/Å
point 4
DAV:   8    -0.807935554582E+03   -0.14023E-05   -0.11001E-05  9592   0.163E-02
   1 F= -.80793555E+03 E0= -.80793555E+03  d E =-.194862E-76  mag=    36.0000
  in kB      26.72009    26.72982    27.09368     0.00776    -0.01952     0.04280
  largest force 8.5 meV/Å
point 5
DAV:   8    -0.807933117698E+03   -0.41155E-06   -0.14551E-05  9608   0.248E-02
   1 F= -.80793312E+03 E0= -.80793312E+03  d E =-.148265E-72  mag=    36.0000
  in kB      26.80658    26.85126    27.14413     0.02678    -0.02048     0.03198
  largest force 18.0 meV/Å
point 6
DAV:   7    -0.807932640064E+03   -0.12436E-05   -0.94875E-06 10280   0.224E-02
   1 F= -.80793264E+03 E0= -.80793264E+03  d E =-.781544E-70  mag=    36.0000
  in kB      26.92283    26.94359    26.94240     0.01053    -0.01146     0.00794
  largest force 7.6 meV/Å
```

The last point's cell, positions and forces are:

```
  volume of cell :     1328.93
      direct lattice vectors                 reciprocal lattice vectors
     9.220375085  0.053511190 -0.003837562     0.108728673 -0.047102531 -0.000356644
     4.433587221 10.234225714  0.000321560    -0.000578321  0.097962623 -0.023514085
     1.518322252  3.397902325 14.118744162     0.000029566 -0.000015034  0.070828268

 POSITION                                       TOTAL-FORCE (eV/Angst)
 -----------------------------------------------------------------------------------
      5.92115      2.49420      8.48590         0.000176     -0.000654     -0.000636
      6.29223      4.35933      5.59736        -0.002713      0.000388     -0.002359
      2.08515      4.16679     12.67080         0.002469     -0.000739      0.000246
     10.12803      2.70609      1.44117         0.000306      0.000548      0.002752
      3.19197      3.69935      7.04879        -0.002591      0.000364     -0.004035
      9.02892      3.19369      7.08806        -0.001660     -0.001008      0.000474
     11.52389     12.23423     14.10880         0.000658      0.000155      0.002129
      5.14410      4.86846      0.05854         0.003288     -0.001441     -0.000243
      7.98731      1.64833      4.09400        -0.000553      0.000141     -0.001218
      4.22562      5.26829      9.96683         0.001285     -0.000388     -0.000418
      4.10022      3.33549      2.96830        -0.000047     -0.000433      0.003235
      8.18976      3.59019     11.14635         0.000590     -0.000269     -0.001357
      8.89448      9.32204      8.48217         0.000127     -0.000531      0.000484
      9.25956     11.17843      5.61011        -0.002616      0.000668     -0.002033
      5.03349     10.98190     12.69835         0.003075     -0.001171     -0.000304
     13.07413      9.52445      1.45244         0.000875      0.000173      0.002109
      6.14839     10.48323      7.02177        -0.003509      0.000865     -0.002728
     12.00534     10.00580      7.01302        -0.000776      0.000739     -0.000140
      8.51313      5.39945      0.02289         0.000762     -0.000302      0.004153
      3.64137      1.45780      0.03086         0.003527     -0.000149      0.000471
     11.00792      8.37883      4.13510        -0.001260      0.000615      0.000018
      7.16570     12.07667      9.97031         0.000195     -0.000915      0.000325
      6.96893     10.12560      2.97954         0.000001      0.000170      0.002387
     11.06859     10.38900     11.20211         0.000669      0.000487     -0.000442
      7.41078      5.90616      8.48739         0.000373     -0.000824      0.000194
      7.78794      7.77687      5.59953        -0.002536      0.000423     -0.001565
      3.56233      7.58270     12.68675         0.003150     -0.000550      0.000709
     11.60192      6.10428      1.46212         0.000818     -0.000288      0.002168
      4.68914      7.09193      6.96900        -0.002858      0.000784     -0.002364
     10.50654      6.56087      7.06163        -0.000958     -0.000079      0.000248
      7.05427      2.02150      0.02312         0.000413      0.000159      0.002026
      6.58992      8.28226      0.02531         0.003160     -0.001756      0.000147
      9.43315      4.99755      4.09259        -0.002035     -0.000269     -0.002381
      5.76035      8.65633      9.97989         0.000476     -0.000044      0.001522
      5.49938      6.70989      3.01774         0.000703      0.000046      0.001928
      9.61543      6.93480     11.15083        -0.000147     -0.000040     -0.001206
      7.03416      4.05628      2.45255        -0.001262      0.000262     -0.000964
      3.15736      5.66889      4.64065        -0.002488      0.000064     -0.001568
      4.65694      9.15644      4.62479        -0.001659      0.001631     -0.001020
     10.52001      4.55009      9.46768        -0.000410     -0.001217     -0.002590
     13.56897     13.37588     13.33008         0.000807     -0.001554      0.000054
      3.08909      3.73161      0.80617         0.000283     -0.000489      0.002489
      5.23796      4.82860      7.81794        -0.000504      0.000619     -0.001063
      6.99555      2.04461      6.26657        -0.001948      0.000811     -0.000966
     12.07937      9.95231     13.35079         0.002238      0.000220      0.000759
      1.58922      0.32246      0.80076         0.000387     -0.000850      0.001533
      8.18092     11.64756      7.81531         0.000472      0.000297     -0.002006
      9.96367      8.84710      6.26233        -0.000556      0.000533     -0.000683
     10.60953      6.54404     13.32580         0.002603     -0.000732      0.001733
      4.55566      7.13793      0.82740         0.001128     -0.000659      0.001536
      6.72513      8.22599      7.80948         0.000161     -0.000589     -0.001339
      8.46087      5.44348      6.26030        -0.001211      0.001483     -0.000211
      5.14486      2.85462     11.67942        -0.005842      0.004766      0.000325
     10.00447     10.83234      2.46072         0.000344     -0.001816     -0.000421
     11.98433      8.01237      9.45708        -0.000632      0.006353      0.001650
      8.52773      7.45469      2.44810         0.001072      0.000613      0.000364
     13.45819     11.37746      9.51682         0.002377     -0.001629      0.001029
      8.11796      9.62505     11.67465         0.002863     -0.001801     -0.000175
      1.70866      2.31590      4.60660        -0.004053      0.000486     -0.001772
      6.65092      6.25472     11.66719         0.002991     -0.001677     -0.000990
 -----------------------------------------------------------------------------------
    total drift:                               -0.002713      0.011577      0.001000
```

The levels, in eV, are:

```
on the mesh  k = 0.0000 0.0000 0.5000  spin 1  highest filled 4.3202  lowest empty 7.0474
on the mesh  k = 0.0000 0.0000 0.0000  spin 2  highest filled 2.6556  lowest empty 7.0174
at an edge   k = 0.0000 0.0000 0.5000  spin 1  highest filled 4.3202  lowest empty 7.0474
at an edge   k = 0.0000 0.0000 0.5000  spin 2  highest filled 2.6532  lowest empty 7.0382
```

The gap is 7.0174 − 4.3202 = 2.6972 eV.

Together, the points are:

| pressure (GPa) | volume (Å³/atom) | energy (meV/atom) | a, b, c (Å) | space group | gap (eV) | cell's moment (μB) | largest atom's moment (μB) | K–Cl (Å) | Rb–Cl (Å) | Tl–Cl (Å) | V–Cl (Å) |
| --- | --- | --- | --- | --- | --- | --- | --- | --- | --- | --- | --- |
| 0.000 | 23.999 | 0.00 | 9.5085, 11.3555, 15.0210 | P1 | 2.623 | 36.00 | 2.48 | 3.2341 | 3.3216 | 3.2533 | 2.5128 |
| 0.751 | 23.435 | 1.32 | 9.4205, 11.2985, 14.8952 | P1 | 2.665 | 36.00 | 2.47 | 3.2011 | 3.2866 | 3.2249 | 2.5044 |
| 1.994 | 22.657 | 7.96 | 9.2983, 11.2134, 14.7202 | P1 | 2.712 | 36.00 | 2.46 | 3.1563 | 3.2388 | 3.1843 | 2.4917 |
| 2.995 | 22.149 | 15.88 | 9.2205, 11.1533, 14.6010 | P1 | 2.697 | 36.00 | 2.45 | 3.1270 | 3.2078 | 3.1578 | 2.4824 |

By 3.00 GPa the crystal's lengths have changed by -2.64% on average, and its mean bond lengths by -3.31% for K–Cl, -3.43% for Rb–Cl, -2.94% for Tl–Cl and -1.21% for V–Cl. The columns of bonds follow the same pairs of atoms at every pressure, those that at rest are within 1.2 times an atom's nearest distance and under 1 Å longer than the sum of the covalent radii, or else under 1.1 times that sum, counting only a cation's distances to anions.

The Birch–Murnaghan equation of third order is P = (3K/2)(x⁷ − x⁵)[1 + (3/4)(K′ − 4)(x² − 1)], with x = (V₀/V)^(1/3). With V₀ held at 23.999 Å³/atom, a fit to 4 points gives K = 29.0 ± 0.4 GPa and K′ = 6.31 ± 0.41, where the error bars are the standard errors of the fit. It returns the pressures 0.000 0.744 2.000 2.993 GPa, and misses none by more than 0.007. A single crystal under pressure has the same stress everywhere, so K should equal Reuss's bound from the elastic tensor, which is 29.6 GPa.

The parabola through the three points nearest to zero pressure gives the gap a slope of +61.5 ± 16.2 meV/GPa. Against the logarithm of the volume the slope, which is the gap's deformation potential, is -1.88 ± 0.75 eV. The error bar is the largest change as further points join the fit.

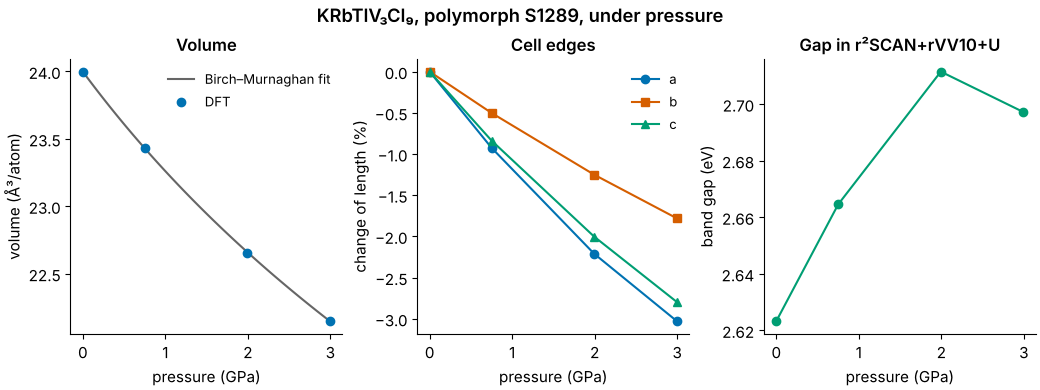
The volume of polymorph S1289 against pressure (left), and the change in its cell's edges (middle) and its gap in DFT (right). That is the conventional P1 cell of these runs, whose a, b and c at rest are 9.51, 11.36 and 15.02 Å. At 3.00 GPa the volume is 7.7% smaller than at rest.

### As a strained film

The (0 0 1) planes are the lattice's most widely spaced, with the normal (0.00, 0.00, 1.00), and are the one orientation tried for a film. That plane is stretched or squeezed equally in all directions, as a substrate would hold it, with a positive misfit for a stretch, while the atoms, the thickness and the tilt of the cell's third axis relax. The cell is bulk crystal, with no surface or interface.

At a misfit of -2.0% the points were:

```
point 1
DAV:  28    -0.808673527523E+03   -0.77502E-06   -0.16531E-05 11672   0.251E-02
   1 F= -.80867353E+03 E0= -.80867353E+03  d E =-.101103E-62  mag=    36.0017
  in kB       6.54582    11.09714    -3.56997     2.43369    -0.01228    -0.00765
  largest force 11.2 meV/Å
point 2
DAV:   8    -0.808673837541E+03   -0.34492E-06   -0.29577E-05 11840   0.300E-02
   1 F= -.80867384E+03 E0= -.80867384E+03  d E =-.485843E-48  mag=    36.0000
  in kB       7.69299    12.22440    -2.89683     2.41868     0.03434    -0.10293
  largest force 8.2 meV/Å
```

The last point's cell, positions and forces are:

```
  volume of cell :     1409.78
      direct lattice vectors                 reciprocal lattice vectors
     9.318285828  0.002117212  0.002246787     0.107326542 -0.046496239 -0.000422521
     4.423757278 10.211290010 -0.000014478    -0.000016858  0.097938091 -0.022374728
     1.524990085  3.385460293 14.817601595    -0.000016274  0.000007146  0.067487347

 POSITION                                       TOTAL-FORCE (eV/Angst)
 -----------------------------------------------------------------------------------
      5.98821      2.45187      8.84672         0.002765     -0.000192      0.003880
      6.33009      4.32648      5.93525        -0.005774      0.002691     -0.005167
      2.10469      4.14872     13.37273         0.004101     -0.001479     -0.001260
     10.20159      2.65790      1.46890        -0.004771      0.002265      0.002858
      3.21505      3.67101      7.40473        -0.002079      0.000897     -0.002578
      9.11058      3.13441      7.41909         0.001415      0.001409      0.003356
     11.58302     12.17061     14.79884        -0.002729      0.001352      0.002182
      5.16303      4.84220      0.07578         0.002357     -0.001269      0.000549
      8.02182      1.61705      4.37509        -0.003299      0.000128     -0.005151
      4.30285      5.21829     10.38641         0.000681     -0.000648      0.000386
      4.05908      3.33425      3.04715         0.001268      0.000918      0.002549
      8.31488      3.51395     11.77827         0.001232     -0.001458     -0.000027
      8.95749      9.26510      8.84068         0.003304     -0.002808      0.002977
      9.29311     11.12943      5.93800        -0.004061      0.001983     -0.004399
      5.04526     10.94817     13.38580         0.003079     -0.000574     -0.000621
     13.14290      9.46013      1.46832        -0.004206      0.002454      0.002524
      6.16701     10.44928      7.38644        -0.000871      0.000376     -0.003871
     12.08096      9.93907      7.35784         0.000568     -0.002029      0.000940
      8.56992      5.36044      0.00956        -0.001838      0.001408      0.003695
      3.66857      1.44221      0.05591         0.002520     -0.001249      0.000049
     11.03553      8.34320      4.41279        -0.000843     -0.000235     -0.003364
      7.23223     12.00956     10.38622         0.001706      0.002162      0.001934
      6.93363     10.11710      3.05892         0.000551     -0.001171      0.002559
     11.18925     10.30416     11.83300         0.002894      0.000280      0.000434
      7.47738      5.85601      8.84723         0.003462     -0.002182      0.003881
      7.82515      7.73338      5.92954        -0.004878      0.002087     -0.005248
      3.57376      7.55490     13.38028         0.003185     -0.001100     -0.001213
     11.67283      6.05209      1.47713        -0.004281      0.002327      0.002828
      4.71115      7.06263      7.34356        -0.002532     -0.000355     -0.004743
     10.58713      6.50563      7.39436         0.001616     -0.000711      0.002096
      7.11023      1.98050      0.00389        -0.001819      0.000769      0.004278
      6.61312      8.24787      0.05467         0.003443      0.000557     -0.000114
      9.46714      4.96149      4.37232        -0.001852      0.002473     -0.005281
      5.84058      8.60016     10.40040         0.002009     -0.002938      0.001448
      5.47084      6.70343      3.08862         0.000661     -0.000972      0.004977
      9.73320      6.86441     11.79071         0.001554     -0.001194     -0.000775
      7.07134      4.01945      2.58153         0.000458      0.000132     -0.003629
      3.16752      5.65462      4.87783         0.000949     -0.000840      0.000324
      4.66168      9.12896      4.86742         0.001282     -0.001964      0.000710
     10.61017      4.48570      9.92499        -0.004693      0.002999      0.000496
     13.64952     13.29526     14.01209        -0.000344     -0.000288     -0.000932
      3.08877      3.72046      0.83515         0.000338     -0.000568     -0.000524
      5.27879      4.79077      8.18985        -0.000897      0.000111      0.001051
      7.05880      2.00203      6.59360        -0.000876      0.000132      0.001118
     12.16354      9.88433     14.03203        -0.000838      0.000360     -0.000796
      1.59772      0.31784      0.83386         0.000089     -0.000694      0.000243
      8.21879     11.59642      8.18270        -0.000917      0.001811     -0.000082
     10.02351      8.79449      6.58704        -0.000352      0.000341      0.000046
     10.69552      6.48233     14.01599        -0.000123      0.000140     -0.000903
      4.55570      7.11769      0.85221         0.000400     -0.000702     -0.001306
      6.76789      8.18496      8.17949         0.000118      0.000567      0.002473
      8.52470      5.39322      6.58669        -0.000796     -0.000512      0.000704
      5.18270      2.82359     12.27044        -0.000340      0.002041     -0.002351
     10.04792     10.78681      2.58695         0.005332     -0.001680     -0.000921
     12.07206      7.94562      9.92477        -0.001920     -0.000388     -0.001468
      8.57452      7.40829      2.57893         0.002790     -0.004740      0.000897
     13.57305     11.29714     10.00276        -0.001473      0.000673      0.001038
      8.17337      9.56687     12.25525        -0.000000      0.000778     -0.002314
      1.69750      2.30746      4.82637         0.003326     -0.000797      0.000228
      6.71280      6.21352     12.23597        -0.000053     -0.000882     -0.000672
 -----------------------------------------------------------------------------------
    total drift:                                0.002584     -0.004195     -0.002216
```

The levels, in eV, are:

```
on the mesh  k = 0.0000 0.0000 0.5000  spin 1  highest filled 3.7704  lowest empty 6.2784
at an edge   k = 0.0000 0.0000 0.5000  spin 1  highest filled 3.7711  lowest empty 6.2783
at an edge   k = 0.0000 0.0000 0.5000  spin 2  highest filled 1.8855  lowest empty 6.2887
```

The gap is 6.2783 − 3.7711 = 2.5072 eV.

At a misfit of +2.0% the points were:

```
point 1
DAV:  31    -0.808693279734E+03    0.26083E-05   -0.27997E-05 13576   0.247E-02
   1 F= -.80869328E+03 E0= -.80869328E+03  d E =-.149990E-88  mag=    36.0002
  in kB     -10.79132   -15.37994    -2.26136    -2.44327    -0.01599     0.03113
  largest force 9.5 meV/Å
point 2
DAV:   8    -0.808694190155E+03   -0.27129E-06   -0.29527E-05 12408   0.295E-02
   1 F= -.80869419E+03 E0= -.80869419E+03  d E =-.211514E-72  mag=    36.0000
  in kB     -11.10183   -15.68824    -2.48273    -2.45447    -0.01678     0.04891
  largest force 9.0 meV/Å
point 3
DAV:  12    -0.808694192008E+03   -0.11376E-06   -0.35387E-06  8104   0.165E-02
   1 F= -.80869419E+03 E0= -.80869419E+03  d E =-.158418E-59  mag=    36.0000
  in kB     -10.90190   -15.43550    -2.97197    -2.43325     0.00752    -0.04755
  largest force 9.2 meV/Å
point 4
DAV:   8    -0.808694197574E+03   -0.98815E-06   -0.10474E-05 10736   0.198E-02
   1 F= -.80869420E+03 E0= -.80869420E+03  d E =-.471504E-55  mag=    36.0000
  in kB     -10.72514   -15.27115    -2.87868    -2.43379     0.01703    -0.07397
  largest force 4.6 meV/Å
point 5
DAV:   8    -0.808694169185E+03   -0.25330E-05   -0.14246E-05  9752   0.197E-02
   1 F= -.80869417E+03 E0= -.80869417E+03  d E =-.599913E-51  mag=    36.0000
  in kB     -10.88012   -15.45509    -2.87200    -2.44604     0.00449    -0.03076
  largest force 12.8 meV/Å
point 6
DAV:   8    -0.808693886615E+03   -0.43365E-06   -0.45321E-06  9608   0.147E-02
   1 F= -.80869389E+03 E0= -.80869389E+03  d E =-.443345E-48  mag=    36.0000
  in kB     -10.85156   -15.44205    -2.84847    -2.45383    -0.02249     0.04588
  largest force 12.7 meV/Å
point 7
DAV:  10    -0.808693958738E+03    0.17761E-05   -0.13651E-05 11040   0.231E-02
   1 F= -.80869396E+03 E0= -.80869396E+03  d E =-.387947E-46  mag=    36.0000
  in kB     -10.88744   -15.47444    -2.77778    -2.45274    -0.01656     0.03106
  largest force 5.3 meV/Å
point 8
DAV:  29    -0.808693964640E+03   -0.88451E-06   -0.53681E-06  9464   0.172E-02
   1 F= -.80869396E+03 E0= -.80869396E+03  d E =-.521601E-94  mag=    35.9999
  in kB     -10.94320   -15.52978    -2.82377    -2.45162    -0.01043     0.01914
  largest force 9.1 meV/Å
point 9
DAV:  29    -0.808693964640E+03   -0.88442E-06   -0.53681E-06  9464   0.172E-02
   1 F= -.80869396E+03 E0= -.80869396E+03  d E =-.521601E-94  mag=    35.9999
  in kB     -10.94320   -15.52978    -2.82377    -2.45162    -0.01043     0.01914
  largest force 9.1 meV/Å
point 10
DAV:   8    -0.808693953494E+03    0.62842E-06   -0.13060E-05 10856   0.236E-02
   1 F= -.80869395E+03 E0= -.80869395E+03  d E =-.225068E-75  mag=    36.0000
  in kB     -10.71126   -15.28836    -2.53800    -2.44731    -0.00535     0.00316
  largest force 7.4 meV/Å
```

The last point's cell, positions and forces are:

```
  volume of cell :     1471.82
      direct lattice vectors                 reciprocal lattice vectors
     9.698624455  0.002203480 -0.002837332     0.103117446 -0.044672757 -0.000369515
     4.604318903 10.628077397  0.000227816    -0.000028179  0.094103101 -0.023241734
     1.579326763  3.527416111 14.280186019     0.000020489 -0.000010377  0.070027396

 POSITION                                       TOTAL-FORCE (eV/Angst)
 -----------------------------------------------------------------------------------
      6.15040      2.58946      8.53644        -0.000867      0.000539     -0.000399
      6.66572      4.47352      5.70349        -0.000941      0.000482     -0.001737
      2.11000      4.35233     12.86189        -0.000314      0.000192      0.001460
     10.70007      2.73071      1.42152        -0.001075      0.000372      0.000547
      3.41697      3.79686      7.08837        -0.000725      0.001459     -0.000313
      9.40121      3.30279      7.19734        -0.000465      0.001669     -0.001351
     10.55614      9.10481      0.02012        -0.000403      0.000011      0.001706
      5.29754      5.07396      0.02557        -0.000154      0.000175      0.003996
      8.31491      1.70222      4.16547        -0.000374     -0.000963     -0.002604
      4.50692      5.42129     10.06034        -0.000066     -0.000973     -0.003349
      4.19200      3.47839      2.98892         0.001004      0.000977      0.001441
      8.67445      3.64677     11.29434         0.000554      0.000337      0.003141
      9.24301      9.68062      8.54081         0.000956     -0.000472     -0.001922
      9.74005     11.55434      5.71385         0.000694     -0.000044     -0.001413
      5.17005     11.42847     12.88072        -0.000952      0.000755      0.003046
     13.75517      9.81453      1.43012        -0.000616     -0.000098      0.001707
      6.48944     10.83839      7.07370        -0.000367     -0.000265     -0.001217
     12.49044     10.38164      7.13303        -0.000527     -0.000876     -0.002491
      9.00035      5.53755      0.04726         0.000580      0.000092      0.002831
      3.73732      1.53311      0.00309        -0.000289     -0.000754      0.002393
     11.43602      8.70559      4.20187         0.001165     -0.000624     -0.002198
      7.54716     12.48699     10.05737         0.002159      0.001320     -0.002652
      7.19506     10.54208      3.00046        -0.000075     -0.001190      0.001182
     11.66832     10.71459     11.34549         0.000416     -0.000768      0.003615
      7.69588      6.13189      8.54225         0.000086     -0.000365     -0.002199
      8.21769      8.01690      5.71288        -0.000020     -0.000030     -0.001796
      3.63927      7.89802     12.87719        -0.001686      0.000134      0.001222
     12.22689      6.26219      1.43718        -0.000230      0.000299      0.001730
      4.97441      7.32470      7.03270        -0.001573     -0.000244     -0.002356
     10.94012      6.80261      7.17255         0.000174     -0.000122     -0.002100
      7.48657      2.02802      0.04098         0.000442     -0.000449      0.002975
      6.79911      8.62088      0.00238         0.000188      0.000936      0.002319
      9.81717      5.17686      4.16266         0.000603      0.001186     -0.002210
      6.10096      8.94575     10.08614         0.000269     -0.001139     -0.003765
      5.66646      6.99227      3.02209        -0.000883      0.000295      0.002239
     10.14617      7.14004     11.30694         0.001960     -0.000547      0.002097
      7.24976      4.22935      2.50371         0.000993     -0.000621     -0.000640
      3.17738      5.94290      4.66665         0.000258      0.000697     -0.000159
      4.73189      9.55179      4.65791        -0.000461     -0.001009      0.000048
     11.15587      4.61872      9.59791         0.000285      0.000567     -0.000239
     14.21515     13.83587     13.50856        -0.000787      0.000206     -0.001022
      3.20849      3.87467      0.78912        -0.001238     -0.000089     -0.002437
      5.49742      4.98747      7.87437        -0.001043      0.000492      0.004401
      7.33269      2.09246      6.36919        -0.000945      0.000340      0.002109
     12.66573     10.28236     13.52849        -0.000604      0.000292     -0.001662
      1.65200      0.33455      0.79044        -0.000556      0.000594     -0.002286
      8.55585     12.06993      7.87013         0.000159      0.000307      0.004036
     10.41514      9.16027      6.36774         0.000003      0.000035      0.002403
     11.13766      6.74342     13.51081        -0.000613     -0.000368     -0.000768
      4.73016      7.41193      0.80447        -0.001081      0.000564     -0.002148
      7.04693      8.51840      7.87676        -0.000250      0.000009      0.003019
      8.86017      5.62031      6.36494        -0.001036      0.000392      0.003087
     10.09802     13.52037     11.80604         0.002564      0.000845      0.000332
      5.75757      0.64709      2.48937         0.000016     -0.000415     -0.004269
     12.67409      8.22246      9.58358         0.000110     -0.003582     -0.002346
      8.82241      7.75021      2.48342         0.004499     -0.000677     -0.005851
     14.22598     11.71659      9.64616         0.000058      0.000304      0.000011
      8.60741      9.91669     11.79117         0.000577      0.000241      0.000674
      1.65768      2.44642      4.64212         0.000388      0.000207     -0.000243
      7.08539      6.42311     11.77550         0.000053     -0.000637      0.000376
 -----------------------------------------------------------------------------------
    total drift:                               -0.008151      0.000211     -0.010908
```

The levels, in eV, are:

```
on the mesh  k = 0.0000 0.0000 0.5000  spin 1  highest filled 3.2648  lowest empty 5.9648
at an edge   k = 0.0000 0.0000 0.5000  spin 1  highest filled 3.2648  lowest empty 5.9649
at an edge   k = 0.0000 0.0000 0.5000  spin 2  highest filled 1.4473  lowest empty 6.0105
```

The gap is 5.9648 − 3.2648 = 2.7000 eV.

The stress that the unstrained cell keeps does work on any strain, which would favour one sign. So the strain energy is the energy less V₀ σ₀:ε, where ε is the whole strain of the relaxed cell. Together, the points are:

| misfit (%) | energy (meV/atom) | strain energy (meV/atom) | from the elastic tensor (meV/atom) | mean tension in the plane (GPa) | strain along the normal (%) | space group | gap (eV) | cell's moment (μB) | largest atom's moment (μB) |
| --- | --- | --- | --- | --- | --- | --- | --- | --- | --- |
| -2.0 | 3.52 | 3.50 | 3.34 | -1.280 | 1.94 | P1 | 2.507 | 36.00 | 2.48 |
| 0.0 | 0.00 | 0.00 | 0.00 | 0.000 | 0.00 | P1 | 2.623 | 36.00 | 2.48 |
| 2.0 | 3.19 | 3.22 | 3.34 | 1.028 | -1.75 | P1 | 2.700 | 36.00 | 2.48 |

The elastic tensor gives this plane a biaxial modulus M of 55.7 GPa, an energy of M e² per volume, and a strain along the normal of -0.93 e. The strain energies depart from that as the response stops being linear.

A strain can split a band edge or change which band it is, so the gap's slope is given for each side, from the unstrained point and the nearest other. For each 1% by which the misfit rises it is +58 meV when squeezed and +38 meV when stretched.

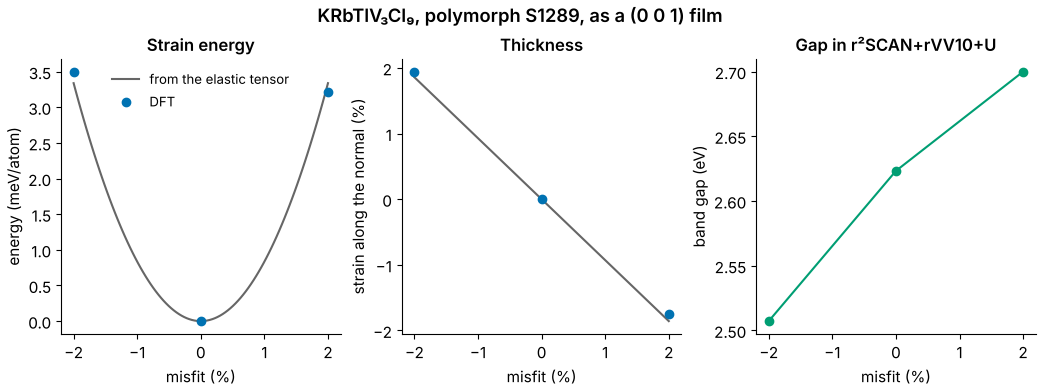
The strain energy of polymorph S1289 when its (0 0 1) plane is stretched or squeezed equally in all directions (left), and its strain along the normal (middle) and its gap in DFT (right). The grey lines are what the elastic tensor predicts.

### How far to trust it

The error bars are those of the fits, and leave out the functional's error and the effect of temperature. These runs follow this polymorph alone, in its own cell and symmetry, so they would miss most transitions. These gaps are those of r²SCAN+rVV10+U, which are usually too small, so their changes mean more than their sizes.

## Ideal strength of KRbTlV3Cl9, polymorph S1289

The ideal strength is the highest stress that a perfect crystal bears before it gives way. A real one fails at its flaws far sooner, but the ideal strength sets the limit, and shows which bonds go first and whether shear or tension is the easier way to fail.

The settings and the unstrained structure are those of the elastic constants: VASP with plane waves up to 600 eV and r²SCAN+rVV10 with a Hubbard U of 1 eV on V's d shell (fitted to HSE06's moment), in a cell of 60 atoms with a 2×2×2 k-mesh. There is no spin–orbit coupling. The spins are parallel, since no other order had been established for this structure in a cell of this size. A load is applied in steps, each to the last one's relaxed cell. One strain is imposed, and the other five and the atoms relax until those stresses match the unstrained cell's, to forces under 10 meV/Å, or 20 after eight points. A relaxation starts from a guess in the open learned potential PET-OMat, where that stays near the start. That guess could break a bond too soon, so where the stress falls by over 3% straight after its highest, the step is done again without it. So only the first peak is found, which may be a slip or a change of structure rather than a fracture. The first pull is across the most widely spaced planes. The shear slides the most widely spaced planes along their shortest repeat, in one sense only. The cell keeps whatever symmetry the load leaves it, so a weaker way of failing that breaks that symmetry, or needs a larger cell, would be missed. The numbers of k-points and of points in the Fourier grids stay as they were, so along a stretch the k-mesh gets finer and the grids coarser.

For each point the listings have VASP's last cycle, its energy in eV and its stress, and then the largest force. The stress is in kbar, in the order xx, yy, zz, xy, yz, zx, and is positive in compression. In the tables it is multiplied by −0.1 and resolved on the load. It is the true stress, and the strain is the engineering one. Normal stresses first have the finite basis's offset taken off, which is 0.287 GPa, with tension positive, times the unstrained volume over the cell's own. The unstrained cell keeps a stress of -0.009 -0.009 -0.010 0.001 0.000 0.000 GPa, with tension positive and in the order xx, yy, zz, yz, xz, xy. Indices are the conventional cell's, and Cartesian directions refer to the frame that has x along a and y in the plane of a and b. The unstrained cell's last point was:

```
DAV:  14    -0.808885333348E+03   -0.60827E-08   -0.53396E-08  6240   0.219E-03
   1 F= -.80888533E+03 E0= -.80888533E+03  d E =-.669634-108  mag=    36.0000
  in kB      -2.77615    -2.78092    -2.76951    -0.00402    -0.00600     0.00448
```

Gaps are followed on the k-mesh alone, whose points are in the calculated cell's reciprocal vectors, so the true one may be smaller.

The levels, in eV, are:

```
on the mesh  k = 0.0000 0.0000 0.5000  spin 1  highest filled 3.5155  lowest empty 6.1389
```

The gap is 6.1389 − 3.5155 = 2.6234 eV.

### The pull across (0 0 1)

In Cartesian axes the pull is along (0.00, 0.00, 1.00). Each step adds a strain of 4% to the last cell. At step 5 the stress fell when the relaxation started from the guess, so that run is set aside, and from that step on the listings are of runs without one.

Step 1:

```
point 1
DAV:  28    -0.808692869323E+03    0.13953E-05   -0.13638E-05 11128   0.215E-02
   1 F= -.80869287E+03 E0= -.80869287E+03  d E =-.125435E-63  mag=    35.9999
  in kB      -1.73890    -2.21069   -12.98548    -0.25623    -0.00421    -0.03569
  largest force 17.3 meV/Å
point 2
DAV:  15    -0.808695112317E+03   -0.23574E-07   -0.68373E-06  9440   0.227E-02
   1 F= -.80869511E+03 E0= -.80869511E+03  d E =-.436071E-32  mag=    36.0000
  in kB      -2.70024    -2.67867   -13.15458     0.01481    -0.00944     0.00688
  largest force 5.1 meV/Å
```

The last point's cell, positions and forces are:

```
  volume of cell :     1463.53
      direct lattice vectors                 reciprocal lattice vectors
     9.347153252  0.059213520  0.002765097     0.107279016 -0.046479943 -0.000421001
     4.499990233 10.386297361  0.000048620    -0.000605105  0.096542974 -0.021930358
     1.551290294  3.443566498 15.116646027    -0.000019621  0.000008191  0.066152388

 POSITION                                       TOTAL-FORCE (eV/Angst)
 -----------------------------------------------------------------------------------
      6.01826      2.52420      8.98904        -0.001069      0.000393      0.001715
      6.38351      4.42515      6.08834        -0.001329      0.000944     -0.000625
      2.13026      4.22640     13.68325         0.000907     -0.000561     -0.000854
     10.24709      2.76035      1.47053        -0.000293     -0.000297     -0.001078
      3.25910      3.73895      7.55861         0.000282      0.001257      0.001387
      9.15146      3.23625      7.55477        -0.000829      0.001821     -0.000324
     11.70008     12.41525     15.08789        -0.000213      0.000211     -0.001113
      5.19492      4.94799      0.08511        -0.000483      0.000369      0.001246
      8.04654      1.69255      4.49710        -0.002062      0.000165     -0.001258
      4.36442      5.31156     10.56273         0.000316     -0.000658     -0.000820
      4.06971      3.41522      3.07777        -0.000880      0.000422      0.000562
      8.37826      3.60821     12.04728         0.000467     -0.000625      0.001192
      9.04065      9.45694      8.98312         0.000890     -0.000482     -0.000095
      9.39753     11.34513      6.08626        -0.000658     -0.000115     -0.000617
      5.12232     11.14074     13.68762         0.000252      0.000681      0.000215
     13.24075      9.67641      1.46434        -0.000608     -0.000199     -0.000261
      6.26100     10.63371      7.54741         0.000640     -0.000681      0.001187
     12.17163     10.15881      7.50004        -0.001271     -0.001287      0.000058
     10.18528      8.93516     15.11338         0.000744      0.000444     -0.000974
      3.67501      1.49010      0.07153         0.000037     -0.001013      0.000222
     11.10850      8.53905      4.53250        -0.001224      0.000245     -0.001197
      7.34325     12.22100     10.55921         0.001965      0.000681      0.000029
      6.99903     10.31519      3.09320        -0.000139     -0.000326      0.000021
     11.30077     10.51480     12.10160         0.001295     -0.000337     -0.000164
      7.53576      5.98668      8.99216        -0.000451     -0.000191      0.000039
      7.90287      7.88975      6.08059        -0.000712      0.000151     -0.000773
      3.62182      7.68807     13.68650         0.000092     -0.000495     -0.001478
     11.74654      6.21209      1.47100        -0.000201      0.001000      0.000251
      4.78224      7.18978      7.51011        -0.000896     -0.000864      0.001225
     10.65333      6.67033      7.53193        -0.000363      0.000810     -0.000202
      8.69841      5.49217     15.10536         0.000528     -0.000877     -0.001100
      6.67316      8.41497      0.07047         0.000319      0.000974      0.000926
      9.51674      5.09519      4.49385        -0.001260      0.001701     -0.001166
      5.93525      8.75356     10.58186        -0.000185     -0.001413     -0.000497
      5.51294      6.84136      3.11436        -0.000859      0.000177      0.000508
      9.81600      7.02156     12.06423         0.002773     -0.000968      0.000163
      7.11602      4.12030      2.63502         0.000417     -0.000186     -0.001367
      3.22395      5.75426      4.98160         0.002244      0.000705      0.002073
      4.74292      9.28344      4.97480         0.000421     -0.002030      0.001081
     10.66222      4.61579     10.11197         0.001009      0.001221      0.002327
     13.77169     13.57093     14.30164        -0.001117      0.001876      0.000470
      3.11624      3.79464      0.84567         0.001761     -0.000483     -0.003426
      5.32699      4.88993      8.34777        -0.001995      0.001957      0.001026
      7.09465      2.07156      6.73382         0.002264     -0.000534      0.003537
     12.26045     10.10384     14.32046        -0.002318      0.000575      0.001393
      1.60012      0.33457      0.84983         0.001062     -0.000847     -0.003724
      8.31803     11.81472      8.33606        -0.001744      0.001216      0.000626
     10.10996      8.98421      6.72532         0.003250     -0.002073      0.003393
     10.76487      6.64345     14.31045        -0.001571      0.000458     -0.000614
      4.61043      7.24968      0.85955         0.001030     -0.000731     -0.002000
      6.84425      8.34458      8.33938        -0.002075      0.000968     -0.000134
      8.58669      5.52215      6.72671         0.002144     -0.001371      0.003344
      5.20285      2.90098     12.52591         0.000317      0.000711     -0.001578
     10.15248     11.00487      2.63627         0.000178     -0.000779     -0.000751
     12.15158      8.13970     10.12036        -0.001146     -0.001301      0.000333
      8.65442      7.56397      2.62917         0.000534     -0.000360     -0.000819
     13.70110     11.53861     10.20773        -0.000566      0.000399     -0.003889
      8.26446      9.75090     12.51313        -0.000371     -0.000172      0.000699
      1.71410      2.35029      4.92391         0.001204     -0.000205      0.000785
      6.77826      6.34015     12.48146        -0.000451     -0.000070      0.000864
 -----------------------------------------------------------------------------------
    total drift:                                0.005217      0.000302      0.002831
```

The levels, in eV, are:

```
on the mesh  k = 0.0000 0.0000 0.5000  spin 1  highest filled 3.4138  lowest empty 5.8975
```

The gap is 5.8975 − 3.4138 = 2.4837 eV.

Step 2:

```
point 1
DAV:  31    -0.808155631125E+03    0.17112E-05   -0.90871E-06 10336   0.180E-02
   1 F= -.80815563E+03 E0= -.80815563E+03  d E =-.652878E-22  mag=    36.0000
  in kB      -1.77570    -2.03249   -21.79642    -0.14079    -0.00699     0.01314
  largest force 13.8 meV/Å
point 2
DAV:  22    -0.808157761800E+03    0.20331E-05   -0.24693E-05 10360   0.186E-02
   1 F= -.80815776E+03 E0= -.80815776E+03  d E =-.109175E-36  mag=    36.0000
  in kB      -2.60847    -2.59427   -21.67033     0.00232    -0.00798     0.00544
  largest force 4.5 meV/Å
```

The last point's cell, positions and forces are:

```
  volume of cell :     1492.67
      direct lattice vectors                 reciprocal lattice vectors
     9.215609897  0.103651973  0.002769456     0.109043108 -0.047250607 -0.000407385
     4.486252493 10.353204698 -0.000723725    -0.001085310  0.097057264 -0.021079964
     1.545784050  3.431756521 15.721053531    -0.000019259  0.000012792  0.063608070

 POSITION                                       TOTAL-FORCE (eV/Angst)
 -----------------------------------------------------------------------------------
      5.98775      2.52006      9.29161        -0.001375      0.000303     -0.000416
      6.27369      4.44972      6.38354        -0.000706      0.000612      0.004241
      2.15261      4.20027     14.29547        -0.000371      0.000667      0.000469
     10.06301      2.81813      1.48256         0.000097      0.000026     -0.003401
      3.21155      3.74112      7.90873         0.000649      0.000934      0.004315
      9.05967      3.25169      7.79675        -0.001118      0.001357      0.000071
     11.56711     12.41536     15.64320         0.000414     -0.000197     -0.002529
      5.16142      4.93751      0.14267        -0.000201      0.000061     -0.000717
      7.91835      1.72807      4.72167        -0.001623      0.000321      0.001706
      4.35639      5.28780     10.94029         0.000159     -0.000506      0.000460
      3.99055      3.42990      3.15936        -0.001137      0.000385     -0.001767
      8.30557      3.61484     12.57509         0.000767      0.000158      0.000357
      8.99782      9.43316      9.28070        -0.000552      0.000645     -0.001554
      9.28247     11.34696      6.37502         0.000248     -0.000189      0.003094
      5.14125     11.09027     14.29126        -0.000027      0.000333      0.000450
     13.05473      9.70661      1.46718         0.000196     -0.000060     -0.003445
      6.20388     10.61910      7.90066         0.000758     -0.000631      0.003828
     12.07005     10.15119      7.75145        -0.001068     -0.000366     -0.000594
     10.05883      8.95393     15.66254         0.000942     -0.000334     -0.002600
      3.64373      1.49150      0.12958        -0.000018      0.000138     -0.001101
     10.97332      8.55725      4.75364        -0.001746      0.000574      0.001754
      7.32774     12.18045     10.93215         0.001334      0.000029      0.000646
      6.91204     10.31266      3.17470        -0.000978      0.000521     -0.001742
     11.22040     10.49547     12.62802         0.001065     -0.000819     -0.000410
      7.50327      5.97222      9.29644        -0.000872      0.000313     -0.000386
      7.78770      7.90349      6.36870        -0.000196      0.000383      0.003594
      3.64244      7.64584     14.29450        -0.000293     -0.000235      0.000757
     11.56785      6.25692      1.47389         0.000502      0.000058     -0.003700
      4.73083      7.18119      7.86871        -0.000133     -0.000474      0.003385
     10.55720      6.68065      7.77682        -0.000801      0.000589      0.000202
      8.56989      5.51265     15.65128         0.001284     -0.000468     -0.002628
      6.63827      8.39853      0.12706        -0.000302      0.000619     -0.000848
      9.38563      5.12569      4.71742        -0.001931      0.001140      0.001827
      5.92917      8.72185     10.95746         0.000435     -0.000614     -0.000242
      5.44094      6.84381      3.19160        -0.001022      0.000579     -0.001457
      9.73979      7.02369     12.59370         0.001403     -0.000357     -0.000016
      7.05555      4.12208      2.71551        -0.001169      0.000369     -0.002998
      3.25041      5.72133      5.21779        -0.000299      0.000666      0.003419
      4.76425      9.23809      5.21215        -0.001383     -0.000495      0.002597
     10.49550      4.65263     10.46853         0.001918     -0.000126     -0.001505
     13.63840     13.56315     14.86682         0.001667     -0.001088     -0.000046
      3.08208      3.79203      0.89142        -0.000745      0.000633     -0.001404
      5.27927      4.88501      8.69154         0.001055     -0.001387      0.000116
      7.00286      2.09270      6.99315        -0.001017      0.000006      0.000492
     12.13687     10.11010     14.88465         0.001382     -0.000464      0.000021
      1.57035      0.34490      0.89765        -0.000810     -0.000221     -0.001080
      8.26326     11.79131      8.67258         0.000816     -0.000425     -0.000503
     10.01013      8.98685      6.97943        -0.000791      0.000724      0.000130
     10.64135      6.66149     14.88058         0.001882     -0.000640      0.000774
      4.57662      7.23596      0.90239        -0.001040      0.000280     -0.002269
      6.79248      8.33185      8.67842         0.001572     -0.000165      0.000953
      8.49060      5.53527      6.98398        -0.001176      0.000307      0.001134
      5.10509      2.92457     13.05986         0.001019     -0.000400      0.000954
     10.08786     10.98560      2.71762        -0.000154     -0.000376     -0.001536
     11.98438      8.17107     10.48596         0.000948     -0.002231     -0.001683
      8.59805      7.55388      2.70985         0.000203      0.000245     -0.001422
     13.57043     11.54204     10.58843         0.001886     -0.000882      0.000878
      8.18626      9.73507     13.05188         0.000605     -0.000068      0.001066
      1.71560      2.33827      5.13834        -0.001120      0.000622     -0.000298
      6.70500      6.34341     12.99829         0.000967     -0.000375      0.000607
 -----------------------------------------------------------------------------------
    total drift:                                0.008616      0.006021      0.016096
```

The levels, in eV, are:

```
on the mesh  k = 0.0000 0.0000 0.5000  spin 1  highest filled 3.2894  lowest empty 5.5819
```

The gap is 5.5819 − 3.2894 = 2.2925 eV.

Step 3:

```
point 1
DAV:  30    -0.807330371752E+03    0.14178E-05   -0.90511E-06 10232   0.183E-02
   1 F= -.80733037E+03 E0= -.80733037E+03  d E =-.528941E-30  mag=    36.0021
  in kB      -1.72901    -2.07237   -28.45628    -0.18694     0.01522    -0.00682
  largest force 21.1 meV/Å
point 2
DAV:  25    -0.807333578630E+03    0.30715E-06   -0.45841E-06  7032   0.184E-02
   1 F= -.80733358E+03 E0= -.80733358E+03  d E =-.839466E-12  mag=    36.0000
  in kB      -2.47512    -2.50114   -27.72152    -0.01584    -0.00984     0.01027
  largest force 6.0 meV/Å
point 3
DAV:  12    -0.807333053390E+03   -0.12900E-07   -0.10569E-05 10624   0.191E-02
   1 F= -.80733305E+03 E0= -.80733305E+03  d E =-.495739-118  mag=    36.0000
  in kB      -2.97258    -2.91277   -27.63055     0.02922    -0.02735     0.02181
  largest force 11.5 meV/Å
point 4
DAV:  12    -0.807333603441E+03    0.24525E-06   -0.47583E-06  9256   0.187E-02
   1 F= -.80733360E+03 E0= -.80733360E+03  d E =-.770647-113  mag=    36.0000
  in kB      -2.46159    -2.49651   -27.59499    -0.01872     0.00261    -0.00365
  largest force 9.9 meV/Å
```

The last point's cell, positions and forces are:

```
  volume of cell :     1527.63
      direct lattice vectors                 reciprocal lattice vectors
     9.106258727  0.142385995 -0.004542140     0.110563639 -0.047914776 -0.000284171
     4.476797731 10.330241705 -0.000612509    -0.001534125  0.097466793 -0.020306171
     1.528644016  3.430388237 16.349897326     0.000030658 -0.000009660  0.061161624

 POSITION                                       TOTAL-FORCE (eV/Angst)
 -----------------------------------------------------------------------------------
      5.97232      2.51806      9.58558        -0.001202     -0.001126      0.006071
      6.16558      4.48391      6.68783        -0.001879     -0.000545     -0.000540
      2.17214      4.17985     14.94380         0.001956      0.000386     -0.003880
      9.88727      2.87373      1.48335         0.001447      0.000835     -0.000796
      3.16824      3.75065      8.28465        -0.003063     -0.000774      0.002367
      8.97773      3.27417      8.01507        -0.001343     -0.001194      0.004385
     11.44553     12.42688     16.19182         0.001200      0.000699     -0.000055
      5.13396      4.92907      0.25125         0.002707      0.000488     -0.006849
      7.77754      1.77494      4.93785        -0.000047     -0.000938     -0.000407
      4.37067      5.26407     11.32971        -0.005003      0.000619      0.003889
      3.88424      3.45423      3.26969         0.006710     -0.000615     -0.004931
      8.26148      3.61835     13.10809        -0.001625      0.001370      0.000455
      8.97058      9.41845      9.57150        -0.001336     -0.000313      0.006955
      9.16744     11.36679      6.67848        -0.002461     -0.000985      0.000558
      5.16121     11.04996     14.93811         0.002021      0.000107     -0.004289
     12.88218      9.74430      1.46009         0.001906      0.001145     -0.000465
      6.15253     10.61729      8.28598        -0.003232      0.000505      0.001973
     11.97924     10.15485      7.97959        -0.000962      0.000064      0.004399
      9.94325      8.97953     16.20619         0.000427      0.000399     -0.000540
      3.61106      1.49342      0.22219         0.003924      0.000721     -0.004065
     10.82449      8.59571      4.96376         0.002015     -0.001185      0.001850
      7.34188     12.14827     11.32047        -0.005001      0.000908      0.005734
      6.80932     10.32730      3.27651         0.004035     -0.000307     -0.003445
     11.16789     10.47534     13.16563        -0.000656     -0.000228     -0.000833
      7.48544      5.96228      9.59339        -0.001163      0.000039      0.006145
      7.67230      7.93051      6.67112        -0.001483     -0.000281      0.000193
      3.66518      7.61328     14.94684         0.002484     -0.000421     -0.004517
     11.40230      6.30358      1.47169         0.001698      0.000749     -0.000963
      4.68506      7.18132      8.25331        -0.003142      0.000205      0.001045
     10.47172      6.70081      7.99907        -0.001380     -0.000936      0.004827
      8.44833      5.53863     16.17868         0.000696      0.001505      0.001343
      6.60446      8.38998      0.21439         0.003419     -0.000406     -0.003434
      9.24554      5.17120      4.93353        -0.000612     -0.000562     -0.000361
      5.95000      8.69231     11.34589        -0.009006      0.003052      0.002868
      5.34993      6.86821      3.29416         0.004736     -0.001576     -0.003258
      9.69895      7.02566     13.12743         0.000748     -0.001098     -0.002021
      6.95935      4.14705      2.84518         0.000885     -0.000691     -0.002125
      3.23710      5.71319      5.45328         0.000370      0.000357     -0.000528
      4.75009      9.22135      5.44519        -0.000358      0.000276      0.000822
     10.37756      4.67380     10.82872         0.000327      0.000363      0.002309
     13.52402     13.56485     15.44105        -0.001718     -0.000591     -0.001481
      3.04165      3.79341      0.95844        -0.003409     -0.000994      0.001008
      5.24225      4.88448      9.04402         0.003104      0.000691      0.000351
      6.91309      2.12039      7.24785         0.002206      0.000439     -0.000583
     12.03213     10.12267     15.46338        -0.002734     -0.000946     -0.000813
      1.53285      0.35635      0.96136        -0.003118     -0.000980     -0.000013
      8.22287     11.78106      9.01962         0.002739      0.000412     -0.000161
      9.91304      9.00403      7.22775         0.002615      0.001445     -0.000910
     10.53612      6.68236     15.46241        -0.002678     -0.000723     -0.000988
      4.53837      7.23080      0.96474        -0.002907     -0.001473      0.000797
      6.75263      8.32651      9.02750         0.003394      0.001076     -0.000588
      8.39860      5.55894      7.23694         0.002468      0.000892     -0.001198
      5.03155      2.94598     13.60415         0.000114      0.001171     -0.001077
     10.01038     10.98809      2.80168        -0.002473      0.001768     -0.001886
     11.86244      8.20206     10.85714         0.002204     -0.000298      0.001342
      8.52746      7.56079      2.79219        -0.003484     -0.000114     -0.001775
     13.51760     11.52722     10.98315         0.001400     -0.000496      0.000311
      8.16275      9.70836     13.62140         0.001828     -0.001020     -0.001579
      1.67947      2.34366      5.35218        -0.000468     -0.000038     -0.000550
      6.68086      6.33601     13.51550         0.002160     -0.000836     -0.000091
 -----------------------------------------------------------------------------------
    total drift:                                0.000850      0.005361      0.010145
```

The levels, in eV, are:

```
on the mesh  k = 0.0000 0.0000 0.5000  spin 1  highest filled 3.1455  lowest empty 5.2279
```

The gap is 5.2279 − 3.1455 = 2.0824 eV.

Step 4:

```
point 1
DAV:  31    -0.806327493492E+03   -0.16717E-05   -0.55386E-06  9296   0.171E-02
   1 F= -.80632749E+03 E0= -.80632749E+03  d E =-.908380-125  mag=    36.0003
  in kB      -1.69058    -1.88059   -30.11589    -0.12329     0.01905     0.01815
  largest force 27.8 meV/Å
point 2
DAV:  16    -0.806331481910E+03    0.54690E-06   -0.14404E-05 11776   0.208E-02
   1 F= -.80633148E+03 E0= -.80633148E+03  d E =-.615604E-79  mag=    36.0000
  in kB      -3.68304    -3.74329   -30.50974    -0.03690    -0.01376     0.00509
  largest force 16.0 meV/Å
point 3
DAV:  16    -0.806330283188E+03    0.29837E-06   -0.62493E-06  9584   0.167E-02
   1 F= -.80633028E+03 E0= -.80633028E+03  d E =-.462290E-71  mag=    36.0000
  in kB      -1.87131    -1.77617   -28.32398     0.05555    -0.02164    -0.02059
  largest force 17.9 meV/Å
point 4
DAV:  31    -0.806330293456E+03    0.12550E-05   -0.32015E-06  8992   0.163E-02
   1 F= -.80633029E+03 E0= -.80633029E+03  d E =-.661375E-85  mag=    36.0002
  in kB      -2.03353    -1.93799   -28.48398     0.05739    -0.01739    -0.02496
  largest force 19.3 meV/Å
point 5
DAV:  14    -0.806331736426E+03   -0.78770E-06   -0.19243E-05 11448   0.243E-02
   1 F= -.80633174E+03 E0= -.80633174E+03  d E =-.298428E-71  mag=    36.0000
  in kB      -2.52282    -2.52194   -29.16224    -0.00069    -0.01025     0.00710
  largest force 9.5 meV/Å
```

The last point's cell, positions and forces are:

```
  volume of cell :     1564.01
      direct lattice vectors                 reciprocal lattice vectors
     8.992815956  0.189319377 -0.035933427     0.112224700 -0.048645783  0.000180453
     4.474402587 10.322334736 -0.002389245    -0.002137467  0.097799281 -0.019662824
     1.468399113  3.450636978 17.003212005     0.000236868 -0.000089062  0.058810036

 POSITION                                       TOTAL-FORCE (eV/Angst)
 -----------------------------------------------------------------------------------
      5.94025      2.52783      9.87848        -0.001701      0.001137     -0.001267
      6.02377      4.53834      6.98925        -0.000282      0.000739      0.002126
      2.18795      4.16597     15.62158        -0.001502      0.000089      0.001043
      9.67627      2.95756      1.43648        -0.000602     -0.000075     -0.001433
      3.10155      3.77340      8.69060         0.000373      0.001780     -0.001280
      8.86458      3.31818      8.20805         0.000078      0.000664      0.003597
     11.29078     12.47795     16.65768        -0.000166     -0.000404     -0.002444
      5.12725      4.92449      0.49131        -0.000699      0.000611      0.000740
      7.59172      1.84282      5.15203        -0.000631     -0.000383      0.003783
      4.37472      5.25050     11.71991         0.000195     -0.000962     -0.004050
      3.70685      3.50442      3.43960         0.000027      0.000750      0.000340
      8.22828      3.61515     13.58993         0.001122     -0.000419      0.000815
      8.92950      9.42492      9.85945        -0.000151     -0.000400     -0.001394
      9.02217     11.41934      6.98783         0.001000     -0.000616      0.002244
      5.18563     11.02011     15.62820        -0.001101      0.000574      0.001908
     12.68373      9.82420      1.40877        -0.000359      0.000878     -0.001138
      6.08319     10.64143      8.69610         0.000173     -0.001384     -0.002016
     11.86444     10.18758      8.17523         0.000413     -0.001348      0.001770
      9.78695      9.04186     16.64598         0.001389     -0.000269     -0.001606
      3.58331      1.50380      0.39363        -0.000835      0.000150      0.000435
     10.63377      8.67076      5.16502         0.000070     -0.000116      0.002780
      7.35572     12.13402     11.71673         0.000903      0.001060     -0.003067
      6.67357     10.37919      3.41140        -0.000537     -0.000141      0.000163
     11.13333     10.47682     13.65412         0.001503     -0.000737      0.001259
      7.44989      5.97045      9.88825        -0.000742      0.000206     -0.001691
      7.52619      7.98475      6.97567        -0.000159     -0.000773      0.002088
      3.69228      7.59636     15.63938        -0.001072      0.000475      0.001687
     11.20661      6.38281      1.43355        -0.000769      0.000559     -0.000877
      4.61978      7.19804      8.65507        -0.000001     -0.000993      0.000537
     10.35796      6.74640      8.19572         0.000831     -0.000161      0.003536
      8.28307      5.59457     16.59372         0.001265     -0.000239     -0.002906
      6.57742      8.39725      0.38108        -0.000633      0.000919      0.000845
      9.06983      5.24484      5.14995        -0.000144      0.000810      0.003988
      5.95743      8.68046     11.72622        -0.000084     -0.000767     -0.005121
      5.19923      6.94919      3.45968        -0.000847      0.000168      0.000967
      9.68748      7.02845     13.59841         0.001742     -0.000878      0.000170
      6.75829      4.22854      3.17673        -0.000196     -0.000226     -0.000060
      3.16490      5.74241      5.69051        -0.001195      0.000996      0.000209
      4.69109      9.24633      5.66441        -0.000867     -0.000460     -0.000743
     10.26449      4.70238     11.20224         0.002269      0.000705      0.002123
     13.39469     13.59747     15.97687         0.001330     -0.000543     -0.006555
      2.98791      3.81047      1.06272         0.003584     -0.003086     -0.006394
      5.18762      4.89877      9.40142        -0.000399      0.000607      0.008373
      6.79008      2.16631      7.49779        -0.001258      0.000817     -0.000749
     11.90900     10.16465     16.00869         0.000994     -0.002071     -0.004627
      1.48184      0.38108      1.05135         0.002064     -0.002242     -0.007087
      8.16891     11.79489      9.37574         0.000371     -0.000172      0.007974
      9.78573      9.05026      7.46728        -0.001661      0.000994     -0.001271
     10.41045      6.72871     16.00374        -0.000587     -0.001273     -0.003323
      4.49163      7.24633      1.06682         0.004286     -0.003012     -0.007874
      6.69509      8.34255      9.37721        -0.001076     -0.000303      0.009426
      8.27542      5.60724      7.48493        -0.002653      0.001879     -0.001287
      4.95255      2.97589     14.09834         0.003973      0.000747     -0.001974
      5.42921      0.70877      2.93038         0.001133     -0.000644     -0.004005
     11.74874      8.25072     11.22080        -0.004144      0.001668      0.002879
      8.41830      7.59087      2.91637         0.001486     -0.000356     -0.004384
     13.44242     11.54470     11.38141         0.000376      0.000270      0.002750
      8.16426      9.69166     14.07693        -0.003188      0.003226      0.005395
      1.61749      2.35659      5.56823         0.000205      0.000224      0.001608
      6.68770      6.32439     13.93332        -0.002916      0.001753      0.003065
 -----------------------------------------------------------------------------------
    total drift:                               -0.000369      0.005835     -0.011165
```

The levels, in eV, are:

```
on the mesh  k = 0.5000 0.0000 0.0000  spin 1  highest filled 3.0243  lowest empty 4.9248
on the mesh  k = 0.5000 0.0000 0.5000  spin 1  highest filled 3.0236  lowest empty 4.9243
```

The gap is 4.9243 − 3.0243 = 1.9000 eV.

Step 5:

```
point 1
DAV:  30    -0.804875406626E+03   -0.21661E-07   -0.16537E-05 11752   0.193E-02
   1 F= -.80487541E+03 E0= -.80487541E+03  d E =-.244154-103  mag=    35.9995
  in kB      -9.97439    -7.99433   -48.99713     1.04786     0.04482    -0.11515
  largest force 318.0 meV/Å
point 2
DAV:  37    -0.805257693238E+03    0.23786E-05   -0.20247E-05 11576   0.248E-02
   1 F= -.80525769E+03 E0= -.80525769E+03  d E =-.231960E-44  mag=    36.0000
  in kB      -3.32686    -2.08168   -32.89939     0.67442     0.07599    -0.16894
  largest force 66.4 meV/Å
point 3
DAV:  37    -0.805257682430E+03   -0.78957E-06   -0.11957E-05 10515   0.179E-02
   1 F= -.80525768E+03 E0= -.80525768E+03  d E =-.183287E-21  mag=    35.9994
  in kB      -3.63083    -2.31394   -33.18735     0.71311     0.07920    -0.17704
  largest force 67.6 meV/Å
point 4
DAV:  22    -0.805357291460E+03   -0.13151E-05   -0.21519E-05 13440   0.282E-02
   1 F= -.80535729E+03 E0= -.80535729E+03  d E =-.216180E-22  mag=    36.0000
  in kB      -2.60603    -2.22878   -26.38287     0.17054    -0.03968     0.00362
  largest force 28.4 meV/Å
point 5
DAV:  20    -0.805363007850E+03    0.17144E-05   -0.63843E-06 10575   0.221E-02
   1 F= -.80536301E+03 E0= -.80536301E+03  d E =-.302491E-17  mag=    36.0000
  in kB      -2.21353    -2.37674   -24.20144    -0.07161     0.00119     0.04114
  largest force 34.6 meV/Å
point 6
DAV:  35    -0.805366950230E+03    0.11010E-06   -0.13729E-05 10740   0.145E-02
   1 F= -.80536695E+03 E0= -.80536695E+03  d E =-.774269-119  mag=    36.0000
  in kB      -2.57596    -2.65068   -25.19907    -0.04624     0.00085    -0.02457
  largest force 13.5 meV/Å
point 7
DAV:  30    -0.805366947710E+03   -0.19158E-05   -0.77259E-06 10875   0.195E-02
   1 F= -.80536695E+03 E0= -.80536695E+03  d E =-.405952E-22  mag=    35.9998
  in kB      -2.39557    -2.51168   -25.06591    -0.06139     0.00489    -0.02347
  largest force 13.1 meV/Å
point 8
DAV:  11    -0.805367395328E+03    0.34587E-06   -0.11433E-05 10830   0.154E-02
   1 F= -.80536740E+03 E0= -.80536740E+03  d E =-.165242E-24  mag=    36.0000
  in kB      -2.38925    -2.39946   -25.25279    -0.00574    -0.00280    -0.00125
  largest force 4.3 meV/Å
point 9
DAV:  13    -0.805367498402E+03    0.42681E-06   -0.68709E-06 10785   0.149E-02
   1 F= -.80536750E+03 E0= -.80536750E+03  d E =-.132156E-13  mag=    36.0000
  in kB      -2.55346    -2.46705   -25.54686     0.04522    -0.01270     0.04242
  largest force 13.9 meV/Å
point 10
DAV:  22    -0.805361430534E+03    0.24741E-05   -0.58388E-06 10080   0.163E-02
   1 F= -.80536143E+03 E0= -.80536143E+03  d E =-.174097E-12  mag=    36.0000
  in kB      -2.57371    -2.25867   -26.39523     0.17245     0.05104    -0.06556
  largest force 59.5 meV/Å
point 11
DAV:  29    -0.805363918514E+03    0.93754E-06   -0.66599E-05 12105   0.514E-02
   1 F= -.80536392E+03 E0= -.80536392E+03  d E =-.156931E-20  mag=    36.0171
  in kB      -2.62142    -2.23991   -26.45163     0.20597     0.01314     0.03431
  largest force 48.9 meV/Å
point 12
DAV:  31    -0.805363977286E+03    0.60449E-06   -0.72834E-06 12060   0.161E-02
   1 F= -.80536398E+03 E0= -.80536398E+03  d E =-.123409E-37  mag=    36.0017
  in kB      -2.74593    -2.42199   -26.60304     0.17400     0.01344     0.03272
  largest force 51.0 meV/Å
point 13
DAV:  14    -0.805373516261E+03    0.14892E-05   -0.53500E-06 10470   0.148E-02
   1 F= -.80537352E+03 E0= -.80537352E+03  d E =-.689373E-13  mag=    36.0000
  in kB      -2.09675    -2.09302   -25.73064    -0.00099     0.04492    -0.02147
  largest force 13.4 meV/Å
point 14
DAV:  20    -0.805372984504E+03    0.20461E-05   -0.56920E-06  9420   0.152E-02
   1 F= -.80537298E+03 E0= -.80537298E+03  d E =-.163212E-97  mag=    36.0000
  in kB      -2.47569    -2.61602   -26.06850    -0.07488    -0.02398    -0.02466
  largest force 18.5 meV/Å
```

The last point's cell, positions and forces are:

```
  volume of cell :     1599.47
      direct lattice vectors                 reciprocal lattice vectors
     8.865017582  0.249289373 -0.102360891     0.114209584 -0.049529216  0.001200288
     4.479601694 10.329552545  0.000991723    -0.002981349  0.098104383 -0.019278164
     1.338880182  3.515905229 17.684984998     0.000661214 -0.000292177  0.056553171

 POSITION                                       TOTAL-FORCE (eV/Angst)
 -----------------------------------------------------------------------------------
      5.84708      2.57417     10.19428        -0.000546     -0.002043     -0.003726
      5.85495      4.61814      7.30398         0.001040     -0.000932     -0.005986
      2.17711      4.17622     16.33637         0.003770     -0.000886     -0.001624
      9.44802      3.06469      1.29080         0.002737     -0.001922      0.006189
      3.00262      3.82136      9.07309        -0.001300      0.000280     -0.007103
      8.70448      3.39641      8.45562        -0.000542     -0.002250     -0.006098
     11.05942     12.60310     16.99097        -0.003173      0.000382     -0.002479
      5.12560      4.93693      0.82139         0.001317     -0.010341     -0.004872
      7.37165      1.94315      5.42493         0.001215     -0.004356     -0.004077
      4.31599      5.27420     12.07325        -0.000349      0.000295      0.002329
      3.43559      3.60491      3.63626        -0.002136     -0.000713      0.008909
      8.20905      3.62526     14.00688         0.003790     -0.003866     -0.013733
      8.83512      9.47682     10.17822         0.001069     -0.001026     -0.000903
      8.86143     11.50436      7.31680         0.001572     -0.000963     -0.004201
      5.17439     11.04030     16.36858         0.001681      0.000729      0.002114
     12.44662      9.94971      1.29215         0.002485      0.000855      0.003518
      5.98754     10.69908      9.08386        -0.002902      0.001383     -0.008299
     11.70922     10.26588      8.42709        -0.001627      0.000033     -0.000866
      9.54596      9.15781     16.95283        -0.002043      0.002104      0.001119
      3.57353      1.52033      0.64130        -0.001752     -0.004452      0.008577
     10.42043      8.77671      5.43746        -0.001565      0.001879     -0.004059
      7.31369     12.16859     12.08129        -0.002714      0.003222     -0.000007
      6.47164     10.48258      3.58865         0.000623     -0.000941      0.009902
     11.12107     10.51823     14.06225        -0.001496      0.001928     -0.009415
      7.35512      6.01925     10.20903         0.000586     -0.001356      0.000142
      7.35945      8.06792      7.29697         0.003633     -0.001082     -0.005315
      3.68486      7.62684     16.36212         0.001342     -0.001236      0.002261
     10.95939      6.49853      1.31494         0.003499     -0.002173      0.004522
      4.52168      7.24526      9.03825        -0.002628     -0.000104     -0.006247
     10.19695      6.82780      8.45223        -0.001557      0.002975     -0.000823
      8.05280      5.72079     16.89993        -0.004162      0.004142     -0.002753
      6.56025      8.40734      0.64820         0.002156      0.005517      0.005838
      8.85575      5.34112      5.43023         0.002126      0.001084     -0.003026
      5.90184      8.71866     12.07357        -0.003023      0.000749      0.000906
      4.95088      7.08687      3.66823         0.000223      0.000931      0.010468
      9.69856      7.04228     13.99287        -0.000902     -0.001496     -0.002691
      6.44096      4.37256      3.62557        -0.005211      0.001500      0.008700
      3.04677      5.79582      5.98627         0.001404      0.000222      0.000017
      4.59798      9.30835      5.93294         0.006497     -0.001428      0.004279
     10.11355      4.77873     11.54090        -0.004151     -0.003097      0.000776
     13.21763     13.69554     16.47443        -0.002068      0.001799     -0.006092
      2.91902      3.84677      1.17047         0.003397     -0.000853      0.018178
      5.08783      4.94663      9.74758        -0.002191      0.001529      0.003103
      6.63000      2.24059      7.79096         0.002533     -0.000104     -0.008165
     11.72652     10.26821     16.49821        -0.001386      0.002372     -0.000424
      1.42039      0.41278      1.15460         0.005774     -0.000807      0.002786
      8.07285     11.84988      9.72778        -0.005392      0.002628      0.005013
      9.62525      9.13248      7.76098         0.001041      0.000544     -0.001622
     10.24037      6.82367     16.48394         0.000227     -0.000225      0.005321
      4.41963      7.28631      1.19104         0.002831      0.000947      0.006135
      6.59424      8.39829      9.72244        -0.006486      0.002677      0.004020
      8.11368      5.68662      7.78120         0.001032     -0.002356     -0.007257
      4.84063      3.03320     14.43053         0.000257     -0.000713     -0.000537
      5.27035      0.79471      3.20450         0.001724     -0.000124     -0.001632
     11.60276      8.33685     11.56383         0.002458      0.000100     -0.000102
      8.25184      7.65491      3.20355         0.002613     -0.000812     -0.002627
     13.26286     11.64122     11.74190        -0.003104      0.001714      0.002524
      8.16918      9.70877     14.32981        -0.002569     -0.000545     -0.005379
      1.53541      2.38038      5.81325         0.001825     -0.000604      0.001200
      6.71608      6.31779     14.20510        -0.001504      0.009283      0.003294
 -----------------------------------------------------------------------------------
    total drift:                               -0.000346     -0.000777      0.026514
```

The levels, in eV, are:

```
on the mesh  k = 0.5000 0.0000 0.0000  spin 1  highest filled 2.9354  lowest empty 4.7627
on the mesh  k = 0.5000 0.0000 0.5000  spin 1  highest filled 2.9350  lowest empty 4.7621
```

The gap is 4.7621 − 2.9354 = 1.8267 eV.

The table follows the longest of each kind of bond that the unstrained crystal has, which are the contacts within 1.2 times an atom's nearest distance and under 1 Å longer than the sum of the covalent radii, or else under 1.1 times that sum, counting only a cation's distances to anions. Together, the steps are:

| strain (%) | stress (GPa) | energy (meV/atom) | volume (Å³/atom) | space group | gap on the mesh (eV) | cell's moment (μB) | largest atom's moment (μB) | longest K–Cl (Å) | longest Rb–Cl (Å) | longest Tl–Cl (Å) | longest V–Cl (Å) |
| --- | --- | --- | --- | --- | --- | --- | --- | --- | --- | --- | --- |
| 0.00 | -0.010 | 0.00 | 23.999 | P1 | 2.623 | 36.00 | 2.48 | 3.756 | 3.710 | 3.407 | 2.554 |
| 4.00 | 1.033 | 3.17 | 24.392 | P1 | 2.484 | 36.00 | 2.49 | 3.681 | 3.682 | 3.626 | 2.553 |
| 8.16 | 1.890 | 12.13 | 24.878 | P1 | 2.292 | 36.00 | 2.50 | 3.943 | 3.933 | 3.869 | 2.565 |
| 12.49 | 2.489 | 25.86 | 25.461 | P1 | 2.082 | 36.00 | 2.50 | 4.223 | 4.209 | 4.140 | 2.573 |
| 16.99 | 2.652 | 42.56 | 26.067 | P1 | 1.900 | 36.00 | 2.50 | 4.492 | 4.506 | 4.295 | 2.582 |
| 21.67 | 2.349 | 58.54 | 26.658 | P1 | 1.827 | 36.00 | 2.50 | 4.922 | 4.813 | 4.809 | 2.586 |

In the relaxed steps the other five stresses stay within 0.015 GPa of the unstrained cell's. The first step's rise in stress over its strain is 26.1 GPa, where the elastic tensor, calculated separately, gives 29.1 for a very small one. The work of a step is the mean of stress times volume at its two ends, times its logarithmic strain, summed over the components. Up to step 4 that comes to 41.8 meV per atom, against a rise in energy of 42.6.

The highest stress is 2.65 GPa, at step 4, so the peak lies at a strain between 12.5 and 21.7%. If the curve bends downwards, no step rises by more than the one before it, so the peak is at most 2 × 2.489 − 1.890 = 3.09 GPa. The strength is then 2.65 to 3.09 GPa. At step 5 the bond that has stretched most in proportion, which need not be the longest, is K–Cl, from 3.30 Å at rest to 4.92.

### The shear on (0 0 −1) along [1 0 0]

In Cartesian axes the plane's normal is (0.00, 0.00, -1.00), and the side that it faces slides along (1.00, 0.00, 0.00). Each step adds a strain of 5.3% to the last cell.

Step 1:

```
point 1
DAV:  29    -0.808709246088E+03   -0.18571E-05   -0.59393E-06  9440   0.201E-02
   1 F= -.80870925E+03 E0= -.80870925E+03  d E =-.501796E-59  mag=    35.9995
  in kB      -2.67933    -2.74779    -2.75911    -0.01083     0.01182     7.20680
  largest force 17.6 meV/Å
point 2
DAV:  29    -0.808709246087E+03   -0.18567E-05   -0.59393E-06  9440   0.201E-02
   1 F= -.80870925E+03 E0= -.80870925E+03  d E =-.501796E-59  mag=    35.9995
  in kB      -2.67933    -2.74779    -2.75911    -0.01083     0.01182     7.20680
  largest force 17.6 meV/Å
point 3
DAV:  29    -0.808709246087E+03   -0.18566E-05   -0.59393E-06  9440   0.201E-02
   1 F= -.80870925E+03 E0= -.80870925E+03  d E =-.501796E-59  mag=    35.9995
  in kB      -2.67933    -2.74779    -2.75911    -0.01083     0.01182     7.20680
  largest force 17.6 meV/Å
point 4
DAV:  29    -0.808709246088E+03   -0.18571E-05   -0.59393E-06  9440   0.201E-02
   1 F= -.80870925E+03 E0= -.80870925E+03  d E =-.501796E-59  mag=    35.9995
  in kB      -2.67933    -2.74779    -2.75911    -0.01083     0.01182     7.20680
  largest force 17.6 meV/Å
point 5
DAV:   8    -0.808710244786E+03   -0.77829E-06   -0.24281E-05 12424   0.251E-02
   1 F= -.80871024E+03 E0= -.80871024E+03  d E =-.122951E-50  mag=    36.0000
  in kB      -2.77519    -2.89876    -2.89450    -0.00802     0.03196     7.16757
  largest force 8.3 meV/Å
```

The last point's cell, positions and forces are:

```
  volume of cell :     1442.49
      direct lattice vectors                 reciprocal lattice vectors
     9.496722495  0.009515605 -0.000226268     0.105345376 -0.045673474  0.005282062
     4.516531994 10.419648586  0.020027737    -0.000096796  0.096058555 -0.022928494
     0.778711586  3.483479472 14.590693758     0.000001767 -0.000132562  0.068568391

 POSITION                                       TOTAL-FORCE (eV/Angst)
 -----------------------------------------------------------------------------------
      5.64548      2.54117      8.71585         0.001253      0.000940      0.001176
      6.15332      4.40815      5.84991        -0.002325      0.000768     -0.002344
      1.35238      4.27751     13.15695        -0.000814      0.000215      0.000666
     10.40543      2.70264      1.45399         0.001713     -0.000537     -0.000063
      2.92262      3.75166      7.23266        -0.000129     -0.000283      0.000002
      8.88851      3.22927      7.36556        -0.001238      0.001323      0.000511
     11.08282     12.43238     14.60768        -0.000574     -0.000347      0.000300
      5.21070      4.96002      0.08044        -0.000329      0.000783      0.001007
      7.91102      1.67092      4.35147        -0.001762      0.000325      0.001161
      3.89263      5.34132     10.19175         0.000302     -0.000904     -0.001771
      4.00952      3.39234      3.06508        -0.000371      0.001398      0.002227
      7.80528      3.62658     11.54573         0.000935     -0.000476      0.000717
      8.67679      9.49411      8.72066         0.002309     -0.000905     -0.000372
      9.17692     11.35097      5.86237        -0.001895      0.000005     -0.001683
      4.35312     11.21542     13.19129        -0.001299      0.000653      0.001141
     13.40470      9.64712      1.47402         0.000664     -0.001314     -0.000143
      5.93262     10.66345      7.22605         0.000698      0.000273     -0.000512
     11.91795     10.17249      7.32110        -0.000574      0.000969     -0.000313
      8.78077      5.45551      0.02790         0.000233      0.000411     -0.000371
      3.67887      1.49239      0.04220        -0.000503     -0.000628      0.000484
     10.98298      8.53454      4.39794        -0.001071     -0.000174      0.000417
      6.87365     12.27166     10.19427         0.002725     -0.000240     -0.000703
      6.95736     10.31817      3.08461        -0.000383     -0.000691      0.001377
     10.74454     10.55891     11.60784         0.000994      0.000401      0.000170
      7.16625      6.01612      8.72065         0.002438     -0.000294     -0.000206
      7.67848      7.88372      5.84634        -0.002134     -0.000254     -0.002358
      2.85451      7.75483     13.18122        -0.001586      0.000547      0.000601
     11.90282      6.16658      1.47732         0.001286     -0.000688      0.000430
      4.44505      7.20972      7.18425        -0.000012     -0.001299     -0.000237
     10.39009      6.66754      7.34800        -0.000861     -0.000379      0.000886
      7.29283      2.00939      0.01949        -0.000203     -0.000363     -0.000215
      6.68318      8.44021      0.05058        -0.000314      0.000644      0.000680
      9.37977      5.07794      4.34717        -0.000971      0.000594      0.001511
      5.45755      8.79492     10.20345         0.000561     -0.001047     -0.002158
      5.45643      6.84117      3.10361        -0.001125     -0.000028      0.002488
      9.26576      7.05190     11.55952         0.002448     -0.001495     -0.000798
      7.01876      4.11730      2.56989        -0.002758      0.001085     -0.000379
      2.94228      5.79612      4.75658         0.002834      0.000428      0.001213
      4.47022      9.33984      4.75273         0.001509     -0.002830      0.000983
     10.32956      4.59050      9.83491        -0.000788      0.001736      0.002541
     13.15904     13.60154     13.81365         0.001003      0.000013      0.000190
      3.12369      3.79760      0.83495        -0.001478      0.001019     -0.001414
      4.98022      4.90752      8.03680        -0.002694     -0.000002      0.001619
      6.83772      2.05906      6.52776         0.001241     -0.001429      0.002495
     11.64158     10.12042     13.82658        -0.000316     -0.000623      0.000511
      1.59898      0.32641      0.82501        -0.001873      0.000901     -0.001957
      7.97988     11.85131      8.03872        -0.001806     -0.000238      0.001507
      9.86347      8.98904      6.53151         0.001684     -0.002237     -0.000242
     10.14462      6.64953     13.80370        -0.000518     -0.000409      0.000388
      4.61712      7.26412      0.85452        -0.000519      0.000833     -0.001123
      6.49939      8.36909      8.02752        -0.001464     -0.001214      0.001700
      8.33467      5.51932      6.52368         0.001431     -0.000870      0.001749
      4.66336      2.90581     12.09076         0.005414      0.003737      0.001976
     10.08129     11.02129      2.56120        -0.001359     -0.001175     -0.006596
     11.83237      8.12001      9.84693        -0.000138      0.002639      0.002243
      8.57607      7.56932      2.54610        -0.003195      0.003593     -0.006812
     13.34654     11.54789      9.89193        -0.001716      0.000320     -0.001697
      7.73385      9.79051     12.06295         0.002619     -0.000282     -0.002132
      1.44873      2.37257      4.72624         0.002820     -0.000845      0.001457
      6.24566      6.36330     12.03926         0.001982     -0.002055     -0.001925
 -----------------------------------------------------------------------------------
    total drift:                                0.006399      0.006100     -0.022800
```

The levels, in eV, are:

```
on the mesh  k = 0.0000 0.0000 0.5000  spin 1  highest filled 3.5013  lowest empty 6.1285
```

The gap is 6.1285 − 3.5013 = 2.6272 eV.

Step 2:

```
point 1
DAV:  30    -0.808232728914E+03   -0.17980E-06   -0.11375E-05 10496   0.190E-02
   1 F= -.80823273E+03 E0= -.80823273E+03  d E =-.981630E-54  mag=    36.0005
  in kB      -2.36930    -2.51346    -2.70988    -0.06407    -0.04837    12.40840
  largest force 17.2 meV/Å
point 2
DAV:  12    -0.808233969884E+03   -0.15323E-05   -0.16465E-05 10672   0.206E-02
   1 F= -.80823397E+03 E0= -.80823397E+03  d E =-.265833E-45  mag=    36.0000
  in kB      -2.56250    -2.62020    -2.59866    -0.03619    -0.00543    12.46975
  largest force 8.2 meV/Å
point 3
DAV:  12    -0.808233948309E+03   -0.17273E-05   -0.10301E-05  8920   0.187E-02
   1 F= -.80823395E+03 E0= -.80823395E+03  d E =-.430455E-41  mag=    36.0000
  in kB      -2.88889    -2.85651    -2.77727     0.00673     0.00484    12.43019
  largest force 8.4 meV/Å
point 4
DAV:  23    -0.808176007569E+03    0.14270E-05   -0.51692E-06  9312   0.187E-02
   1 F= -.80817601E+03 E0= -.80817601E+03  d E =-.526520E-35  mag=    36.0000
  in kB      -5.33837    -4.67215    -4.29324     0.53638    -0.01967    11.56366
  largest force 90.0 meV/Å
point 5
DAV:  29    -0.808233942110E+03    0.35497E-06   -0.56567E-06  9728   0.161E-02
   1 F= -.80823394E+03 E0= -.80823394E+03  d E =-.131016E-54  mag=    35.9999
  in kB      -2.99761    -2.96429    -2.88170     0.01512     0.00113    12.43011
  largest force 5.2 meV/Å
point 6
DAV:  12    -0.808234192466E+03    0.24298E-05   -0.10634E-05  9696   0.197E-02
   1 F= -.80823419E+03 E0= -.80823419E+03  d E =-.743135E-41  mag=    36.0000
  in kB      -2.64944    -2.64415    -2.63072    -0.00198     0.00111    12.44869
  largest force 4.6 meV/Å
```

The last point's cell, positions and forces are:

```
  volume of cell :     1449.91
      direct lattice vectors                 reciprocal lattice vectors
     9.454617613  0.030778875 -0.000207105     0.105918488 -0.046022893  0.010934966
     4.518803735 10.413022664  0.056019761    -0.000313981  0.096293605 -0.023003838
     0.008316518  3.527764239 14.767036729     0.000002677 -0.000365942  0.067805813

 POSITION                                       TOTAL-FORCE (eV/Angst)
 -----------------------------------------------------------------------------------
      5.21308      2.57640      8.80297         0.000651      0.000433      0.000503
      5.80802      4.42771      5.94483        -0.000219      0.000450     -0.000177
      0.59182      4.32519     13.33633         0.000070      0.000187     -0.000544
     10.31896      2.72466      1.46950        -0.001200     -0.000110     -0.001110
      2.54087      3.77453      7.24871         0.000470      0.001108      0.000254
      8.50114      3.25571      7.51954         0.000902      0.000495     -0.000046
     10.27145     12.49175     14.81358        -0.000556      0.000283      0.000050
      5.17815      4.95913      0.12374        -0.000470      0.000250      0.000765
      7.64104      1.68162      4.50675        -0.000178     -0.000377     -0.001537
      3.37303      5.38142     10.21516        -0.001400      0.000009      0.001324
      3.89656      3.36984      3.11765         0.000808      0.000756     -0.001044
      7.06918      3.71239     11.69530         0.000297      0.000944      0.001148
      8.24336      9.52544      8.82703         0.001590     -0.000796      0.000237
      8.83708     11.36406      5.97625         0.000569     -0.000065     -0.000181
      3.59075     11.25689     13.39974        -0.000168      0.000590      0.001225
     13.32175      9.66467      1.51536        -0.001125      0.000193     -0.000318
      5.54982     10.68582      7.26685         0.000100     -0.000317     -0.000094
     11.53003     10.19797      7.51278         0.000651     -0.001267     -0.000447
      8.73807      5.47634      0.03305         0.000191      0.000071     -0.000508
      3.64477      1.49783      0.06582        -0.000748     -0.000617     -0.000393
     10.71876      8.54463      4.57568         0.001263     -0.000424     -0.001599
      6.35689     12.31526     10.23377        -0.000126      0.001093      0.001964
      6.85523     10.29498      3.15417        -0.000306     -0.001173     -0.001415
     10.01235     10.64176     11.77644        -0.000255     -0.000135      0.000929
      6.73734      6.04883      8.81816         0.000883     -0.000306      0.000067
      7.33649      7.90033      5.94371         0.000010     -0.000428     -0.000388
      2.09495      7.80008     13.38124        -0.000479     -0.000131     -0.000127
     11.81660      6.18752      1.50928        -0.001047      0.000887     -0.000095
      4.06178      7.22971      7.21968        -0.000103     -0.000798     -0.000425
      9.99746      6.69669      7.52318         0.001336     -0.000485      0.000257
      7.24955      2.02844      0.01768         0.000106     -0.000192     -0.000658
      6.65113      8.44248      0.09295        -0.000381      0.000732      0.000018
      9.11146      5.09248      4.50864         0.000128      0.000560     -0.001035
      4.94150      8.83597     10.22289        -0.000176     -0.000471      0.000794
      5.35137      6.82323      3.15997        -0.000827      0.000059     -0.000564
      8.54634      7.14259     11.71497         0.000754     -0.000561      0.000365
      6.88601      4.09503      2.63148        -0.002465      0.000658      0.001221
      2.74787      5.77253      4.77188        -0.001234      0.001499      0.001527
      4.27877      9.31065      4.77754        -0.002166     -0.000542      0.001099
      9.71366      4.68024     10.02835         0.002495      0.000042     -0.000599
     12.34878     13.66524     14.01744        -0.000604     -0.000090      0.000796
      3.08949      3.79517      0.87041        -0.001601      0.000693      0.001913
      4.56666      4.93787      8.10132         0.002360     -0.000559     -0.002835
      6.47373      2.08261      6.64531         0.000292     -0.000197     -0.000382
     10.83021     10.18854     14.01808        -0.000749     -0.000022      0.001213
      1.56531      0.32672      0.84380        -0.001239      0.000501      0.001569
      7.56902     11.87701      8.12244         0.003599     -0.000145     -0.002868
      9.50332      9.00761      6.67146         0.001283     -0.000850      0.000519
      9.33423      6.71992     13.98440        -0.001155      0.000212      0.000474
      4.58433      7.25837      0.89560        -0.001434      0.000208      0.002226
      6.08855      8.39595      8.09305         0.002929     -0.000889     -0.002397
      7.97348      5.54234      6.65036         0.000662     -0.000148     -0.000275
      3.93562      3.00357     12.25887         0.001848      0.000235     -0.000227
      9.96691     10.99316      2.62942        -0.002716      0.000580     -0.000361
     11.24056      8.20134     10.07054         0.001820     -0.002119     -0.000416
      8.46417      7.54249      2.59952        -0.002937      0.001088     -0.000182
     12.75597     11.63213     10.07924         0.001062     -0.000130     -0.000771
      7.02780      9.88351     12.21974        -0.000169     -0.000356      0.000084
      1.24250      2.35094      4.74392        -0.000505      0.000019      0.001149
      5.55063      6.45398     12.18320        -0.000392     -0.000133      0.000328
 -----------------------------------------------------------------------------------
    total drift:                               -0.000128      0.000171      0.001841
```

The levels, in eV, are:

```
on the mesh  k = 0.0000 0.0000 0.5000  spin 1  highest filled 3.4798  lowest empty 6.0701
```

The gap is 6.0701 − 3.4798 = 2.5903 eV.

Step 3:

```
point 1
DAV:  32    -0.807545868148E+03   -0.12626E-05   -0.11504E-05 10376   0.216E-02
   1 F= -.80754587E+03 E0= -.80754587E+03  d E =-.261637E-49  mag=    36.0001
  in kB      -2.32082    -2.22091    -2.30479     0.02481     0.10127    16.49970
  largest force 22.9 meV/Å
point 2
DAV:  26    -0.807548441600E+03   -0.91315E-06   -0.14824E-05 10368   0.204E-02
   1 F= -.80754844E+03 E0= -.80754844E+03  d E =-.332723E-32  mag=    36.0000
  in kB      -2.72449    -2.73549    -2.64288    -0.01145    -0.01476    16.16961
  largest force 6.9 meV/Å
```

The last point's cell, positions and forces are:

```
  volume of cell :     1459.78
      direct lattice vectors                 reciprocal lattice vectors
     9.407684914  0.051481407 -0.000078941     0.106550386 -0.046447016  0.016524162
     4.516266138 10.395098439  0.097518112    -0.000529063  0.096645385 -0.023061347
    -0.767628761  3.574197317 14.996339656     0.000004001 -0.000628710  0.066832989

 POSITION                                       TOTAL-FORCE (eV/Angst)
 -----------------------------------------------------------------------------------
      4.77506      2.61529      8.91600         0.000128      0.000723     -0.000269
      5.45786      4.44614      6.06880        -0.000287      0.001417     -0.000353
     -0.17537      4.37015     13.56808        -0.000339      0.004405      0.000296
     10.22355      2.74097      1.48012         0.001074     -0.000514     -0.000520
      2.15746      3.79646      7.27392         0.001424      0.001289     -0.000821
      8.09442      3.28410      7.72794        -0.001130      0.001417      0.000713
      9.43931     12.54610     15.06921        -0.001401      0.000699     -0.000228
      5.14374      4.94719      0.18056        -0.000001      0.000129     -0.000076
      7.36170      1.68874      4.69528         0.000195     -0.001094     -0.000220
      2.85468      5.42418     10.26843         0.002178     -0.004654     -0.004533
      3.78468      3.33738      3.17276        -0.000670      0.000768     -0.001028
      6.30901      3.80288     11.89658        -0.001938      0.000906      0.000491
      7.80048      9.55249      8.96531         0.001468     -0.001138     -0.000137
      8.48754     11.36868      6.12620         0.000259     -0.001422      0.000260
      2.81443     11.29017     13.66693        -0.002310     -0.000958     -0.000281
     13.22780      9.67132      1.55761         0.000116     -0.001310      0.000083
      5.16745     10.70216      7.32025         0.000841     -0.002036     -0.000659
     11.12357     10.22000      7.76337        -0.000148     -0.000829      0.000550
      7.91359      9.06560     15.02466        -0.001321      0.000798      0.000905
      3.61176      1.49668      0.09800         0.000611     -0.000535     -0.000673
     10.44069      8.54865      4.78789         0.000227     -0.000366     -0.001147
      5.84250     12.35324     10.31000         0.001977     -0.001861     -0.001335
      6.75984     10.25402      3.22630        -0.000732     -0.000081     -0.002178
      9.24812     10.72032     12.00420        -0.000457     -0.000224      0.000997
      6.29783      6.08020      8.94499         0.001760     -0.000021     -0.000283
      6.99016      7.91207      6.07476        -0.000489     -0.000486     -0.000038
      1.32625      7.84146     13.63773        -0.003022      0.003663      0.003848
     11.71809      6.20012      1.54201         0.001270      0.000250      0.001286
      3.68276      7.24522      7.26144         0.001004     -0.000529     -0.001350
      9.58824      6.72668      7.75454         0.000647      0.000037      0.002965
      6.42852      5.62083     15.00056        -0.001761     -0.000325      0.000149
      6.61634      8.42883      0.14633         0.000952     -0.000053     -0.000158
      8.83574      5.10127      4.70835         0.000359      0.000938      0.000089
      4.42527      8.87147     10.26953        -0.000389     -0.000602     -0.001736
      5.24903      6.79477      3.22044        -0.001218      0.000956     -0.000733
      7.80833      7.23227     11.92085         0.000614     -0.001263     -0.000401
      6.75465      4.06016      2.72070         0.000601      0.000375     -0.002697
      2.56115      5.73781      4.78876         0.002267      0.000792     -0.003120
      4.09745      9.26610      4.80446         0.000412     -0.003439     -0.003274
      9.08186      4.77745     10.26623         0.000713      0.001587      0.005259
     11.51942     13.71927     14.27378        -0.001442      0.000294     -0.001367
      3.05200      3.78548      0.90979        -0.001022      0.000600     -0.001535
      4.14435      4.97002      8.19205        -0.002402      0.000166      0.000734
      6.10294      2.10674      6.79295         0.000699     -0.000059      0.004218
      9.99949     10.25143     14.26293         0.001918      0.000278     -0.001958
      1.53235      0.32232      0.86299        -0.000806     -0.000014      0.000208
      7.14885     11.89676      8.23957        -0.000356      0.001298     -0.000580
      9.13630      9.01917      6.84805         0.002171     -0.000381      0.003662
      8.50907      6.78742     14.21300         0.000861      0.000639     -0.001892
      4.54728      7.24178      0.94162        -0.002405     -0.000236      0.001207
      5.67107      8.42003      8.18705        -0.001926      0.001405      0.000265
      7.60629      5.56239      6.81245         0.001273     -0.001032      0.002456
      3.18040      3.11788     12.46912         0.000502      0.001181      0.002517
      9.86296     10.94308      2.71308        -0.000600     -0.001158     -0.002760
     10.63724      8.28818     10.35298        -0.001220     -0.001412      0.002023
      8.36200      7.49218      2.66662        -0.000488      0.000194     -0.001744
     12.17242     11.71171     10.31311        -0.000523      0.000871     -0.000614
      6.29526      9.97731     12.41223         0.001492      0.000229      0.001745
      1.04288      2.32073      4.76013        -0.001014     -0.000915      0.001122
      4.84179      6.54958     12.35905         0.001805      0.000639      0.002650
 -----------------------------------------------------------------------------------
    total drift:                               -0.008133      0.002175      0.001305
```

The levels, in eV, are:

```
on the mesh  k = 0.0000 0.0000 0.5000  spin 1  highest filled 3.4560  lowest empty 5.9789
```

The gap is 5.9789 − 3.4560 = 2.5229 eV.

Step 4:

```
point 1
DAV:  30    -0.806684399429E+03    0.36329E-07   -0.68682E-06 10200   0.182E-02
   1 F= -.80668440E+03 E0= -.80668440E+03  d E =-.535226E-39  mag=    36.0001
  in kB      -2.50847    -2.35932    -2.33157     0.04212     0.12059    20.00552
  largest force 22.0 meV/Å
point 2
DAV:  13    -0.806686684524E+03    0.25400E-07   -0.13922E-05 10120   0.184E-02
   1 F= -.80668668E+03 E0= -.80668668E+03  d E =-.601928E-26  mag=    36.0000
  in kB      -2.58706    -2.59419    -2.55070     0.00961     0.00536    19.62486
  largest force 12.3 meV/Å
point 3
DAV:  13    -0.806686537878E+03   -0.86861E-06   -0.88722E-06  7968   0.184E-02
   1 F= -.80668654E+03 E0= -.80668654E+03  d E =-.271703E-20  mag=    36.0000
  in kB      -2.75649    -2.80727    -2.78262     0.00778    -0.02071    19.61501
  largest force 8.5 meV/Å
```

The last point's cell, positions and forces are:

```
  volume of cell :     1471.19
      direct lattice vectors                 reciprocal lattice vectors
     9.377783573  0.066232613  0.000015018     0.106965554 -0.046806888  0.021965700
     4.513170180 10.367995735  0.115628991    -0.000685078  0.097004435 -0.022915452
    -1.556768601  3.583990408 15.218092476     0.000005100 -0.000737006  0.065885351

 POSITION                                       TOTAL-FORCE (eV/Angst)
 -----------------------------------------------------------------------------------
      4.36518      2.63109      9.01816         0.000006     -0.000765      0.000520
      5.11196      4.44521      6.18212         0.001009      0.000788     -0.000874
      8.41692      4.44019     13.79262        -0.000592      0.001187     -0.001575
     10.12733      2.74993      1.48586        -0.000631     -0.000442     -0.001691
      1.78448      3.79639      7.30538         0.000542     -0.000578     -0.000432
      7.70233      3.29389      7.90945         0.000958     -0.000573      0.001787
      8.59834     12.55141     15.29328        -0.002386      0.000509     -0.001175
      5.09719      4.92299      0.24698         0.001535      0.000064     -0.001160
      7.06924      1.68102      4.85969         0.003016      0.000308     -0.000267
      2.36884      5.43365     10.32441        -0.001913     -0.000639      0.000395
      3.63858      3.29885      3.23489         0.002502     -0.000867     -0.002507
      5.55375      3.84793     12.08422        -0.003616      0.002907      0.002301
      7.38260      9.55035      9.07691         0.000705     -0.000868      0.000135
      8.13867     11.34699      6.25228         0.001271     -0.000226     -0.000775
     11.39094     11.33672     13.90791        -0.000225      0.000685     -0.001211
     13.13298      9.66467      1.57709         0.000024     -0.000744     -0.000867
      4.79593     10.69330      7.36547         0.000409      0.000026     -0.000145
     10.73250     10.21405      7.96786         0.000429     -0.000856      0.001921
      7.06969      9.07965     15.22202        -0.003367      0.000289     -0.000501
      3.56575      1.48942      0.13865         0.001340      0.000115     -0.000259
     10.14282      8.53319      4.95468         0.002541      0.000915     -0.000256
      5.37170     12.35164     10.37733        -0.001446     -0.000932      0.000172
      6.64031     10.20372      3.28453         0.002387     -0.001618     -0.002714
      8.47447     10.74002     12.21111        -0.005314      0.000247      0.002283
      5.87932      6.08810      9.05097         0.000141     -0.000717      0.000296
      6.64519      7.90125      6.19101         0.001349      0.000745     -0.000722
      9.91444      7.90506     13.88307        -0.000063      0.000682     -0.001734
     11.61797      6.20263      1.56510        -0.000070     -0.001169     -0.001174
      3.31348      7.23696      7.30124         0.000191     -0.000082     -0.000347
      9.19337      6.73416      7.95590         0.001326      0.000559      0.001643
      5.59067      5.64134     15.19430        -0.003243      0.000228     -0.000995
      6.56679      8.40222      0.18970         0.001396      0.000179     -0.000377
      8.55116      5.09591      4.87800         0.002629      0.000686     -0.000145
      3.94156      8.87217     10.30903        -0.001952     -0.001351     -0.000058
      5.11880      6.76610      3.27693         0.002164     -0.000607     -0.002424
      7.08543      7.27163     12.10255        -0.005326      0.001336      0.002916
      6.58392      4.01698      2.82534        -0.002172      0.000768     -0.001347
      2.34596      5.69574      4.80836        -0.000843      0.000282     -0.000002
      3.88484      9.20911      4.82628        -0.001464     -0.000567     -0.000194
      8.49529      4.84595     10.47739        -0.000248      0.000650      0.000931
     10.68610     13.71788     14.49335         0.002260      0.001081      0.001895
      2.99572      3.77074      0.95077        -0.001369      0.002153      0.003013
      3.73714      4.97834      8.27878         0.000612     -0.002695     -0.001545
      5.74141      2.11167      6.92461        -0.001753      0.000498      0.003536
      9.16267     10.26267     14.48548         0.004461      0.001267     -0.000667
      1.48150      0.31613      0.88819         0.000897      0.000906      0.000083
      6.74842     11.88745      8.33766        -0.000221     -0.001936     -0.004057
      8.77743      9.00479      6.99338        -0.000457      0.001503      0.002771
      7.68053      6.80640     14.42263         0.005533     -0.001431     -0.000945
      4.49064      7.21767      0.97770        -0.000970      0.002743      0.003148
      5.26878      8.42019      8.26863         0.000125     -0.002635     -0.001226
      7.24974      5.56209      6.95140        -0.002031      0.000396      0.002751
      2.44164      3.20925     12.67294        -0.008469     -0.000236      0.000667
      9.73633     10.87112      2.77155         0.005145      0.000955      0.000796
     10.08247      8.34903     10.60774        -0.002980     -0.002585      0.003904
      8.23316      7.42070      2.71387         0.004409      0.001092      0.001913
     11.69848     11.73652     10.47753         0.000222     -0.000034     -0.000888
      5.57241     10.03126     12.59157         0.000930     -0.001420     -0.001715
      0.81530      2.28241      4.78068        -0.001002      0.000759     -0.000444
      4.15864      6.60722     12.51489         0.001662     -0.000933     -0.002365
 -----------------------------------------------------------------------------------
    total drift:                                0.010820      0.005247      0.005083
```

The levels, in eV, are:

```
on the mesh  k = 0.0000 0.0000 0.5000  spin 1  highest filled 3.4122  lowest empty 5.8504
```

The gap is 5.8504 − 3.4122 = 2.4382 eV.

Step 5:

```
point 1
DAV:  38    -0.805647315298E+03   -0.17673E-06   -0.29456E-06  8672   0.133E-02
   1 F= -.80564732E+03 E0= -.80564732E+03  d E =-.159224E-19  mag=    35.9997
  in kB      -2.46220    -2.58732    -2.39003    -0.02269     0.04946    23.00705
  largest force 20.3 meV/Å
point 2
DAV:  38    -0.805649197636E+03    0.80640E-06   -0.58134E-06  9720   0.147E-02
   1 F= -.80564920E+03 E0= -.80564920E+03  d E =-.294669E-92  mag=    36.0000
  in kB      -2.65359    -2.68311    -2.64792    -0.00472    -0.00651    22.84124
  largest force 5.2 meV/Å
```

The last point's cell, positions and forces are:

```
  volume of cell :     1484.63
      direct lattice vectors                 reciprocal lattice vectors
     9.372385900  0.073966500 -0.000057500     0.107067734 -0.047028732  0.027250294
     4.513196100 10.335375700  0.104290200    -0.000768167  0.097317869 -0.022531849
    -2.363969600  3.550492800 15.415615000     0.000005596 -0.000658553  0.065021825

 POSITION                                       TOTAL-FORCE (eV/Angst)
 -----------------------------------------------------------------------------------
      3.99835      2.62706      9.10202         0.001967     -0.001798     -0.000028
      4.78222      4.42893      6.27244        -0.000705      0.000020     -0.001940
      7.58383      4.39156     13.99209         0.001283     -0.000805     -0.001658
     10.03434      2.74527      1.48513         0.000430     -0.000742      0.004184
      1.43443      3.77537      7.33261        -0.000651      0.000863     -0.002811
      7.34760      3.28831      8.03833         0.001058      0.000336     -0.000648
      7.73614     12.49422     15.47170        -0.000104      0.000138      0.002056
      5.03362      4.88660      0.31332        -0.000719     -0.000974      0.002843
      6.78691      1.66362      4.99101         0.000788     -0.000597     -0.001792
      1.90136      5.41426     10.36632        -0.001347      0.000863      0.000303
      3.46342      3.25641      3.29159         0.000500      0.000422      0.002546
      4.74443      3.84575     12.27749        -0.000382     -0.000739     -0.001161
      7.00687      9.52564      9.14767         0.000386      0.000865     -0.000125
      7.81047     11.30576      6.33036        -0.001238      0.001253     -0.002399
     10.54492     11.26738     14.10426         0.000595      0.001703     -0.001066
     13.04337      9.64218      1.57586        -0.000934      0.000436      0.004421
      4.45083     10.66297      7.39198        -0.000972     -0.000059     -0.003022
     10.37850     10.18334      8.09233         0.000204     -0.000158     -0.000681
      6.20966      9.03076     15.37682        -0.001637      0.001646      0.002687
      3.50023      1.47058      0.18480         0.001014      0.000001      0.001193
      9.85191      8.50023      5.06467         0.001137     -0.000968     -0.003363
      4.95803     12.31613     10.40558         0.000165     -0.000051     -0.002174
      6.51044     10.14706      3.31382         0.000196      0.000969      0.002644
      7.66822     10.68838     12.39216        -0.000316     -0.000397     -0.001652
      5.49431      6.07456      9.12591         0.000364      0.000062     -0.001877
      6.31547      7.87397      6.27423        -0.000769      0.000070     -0.001717
      9.08475      7.85064     14.09008         0.000245      0.000535     -0.000786
     11.52046      6.18805      1.57547        -0.001165      0.000907      0.005006
      2.96449      7.20787      7.33140        -0.000695      0.000078     -0.002368
      8.82637      6.72661      8.10757         0.000193      0.000114     -0.001701
      4.73541      5.60862     15.36344        -0.000437      0.000416      0.001669
      6.49850      8.35767      0.21843         0.000206     -0.001445      0.001170
      8.27850      5.07900      5.00893         0.000598     -0.000309     -0.001192
      3.49945      8.83453     10.32506         0.000577      0.000073     -0.001720
      4.96998      6.73991      3.31918         0.000189      0.000556      0.001672
      6.34574      7.24040     12.25906        -0.000415      0.000012     -0.001646
      6.37949      3.97464      2.94196        -0.002161      0.000813      0.001051
      2.10618      5.64565      4.82744         0.000789      0.000502      0.000249
      3.64846      9.14762      4.83920         0.000063     -0.001478     -0.000152
      7.97133      4.88805     10.62781         0.000944      0.001115      0.001071
      9.83620     13.65251     14.66979        -0.000830     -0.002870     -0.000820
      2.91567      3.74791      0.98478         0.002293     -0.000946      0.000155
      3.35405      4.96404      8.35423         0.000523      0.002353     -0.002275
      5.40262      2.10340      7.02776        -0.000509      0.000507     -0.000906
      8.31526     10.20884     14.67267         0.001106     -0.000043     -0.002102
      1.40689      0.30187      0.91540        -0.000043     -0.001064      0.001406
      6.38805     11.85436      8.39428        -0.000841     -0.000401      0.001730
      8.44077      8.97064      7.08735         0.000536     -0.001221      0.001990
      6.84151      6.75827     14.60029        -0.000087     -0.000338     -0.000971
      4.41016      7.18544      0.99855         0.000897     -0.001632     -0.000563
      4.89798      8.39797      8.32442        -0.001258     -0.000062      0.001167
      6.91451      5.54720      7.05255         0.000484     -0.000040      0.000980
      1.66738      3.25972     12.86874        -0.000166      0.000401      0.000074
      9.60490     10.78601      2.80009         0.000460     -0.000431      0.001790
      9.57944      8.40867     10.82557        -0.000407     -0.000458     -0.001351
      8.09218      7.33282      2.73967        -0.000022     -0.000490      0.001644
     11.39045     11.68149     10.52707        -0.000393      0.000344      0.001127
      4.83909     10.02084     12.75614        -0.000580      0.001309     -0.000421
      0.57847      2.23573      4.79532        -0.000775      0.000345     -0.000178
      3.47125      6.60348     12.65032         0.000367      0.000493      0.000440
 -----------------------------------------------------------------------------------
    total drift:                                0.002699     -0.003340     -0.006770
```

The levels, in eV, are:

```
on the mesh  k = 0.0000 0.0000 0.5000  spin 1  highest filled 3.3416  lowest empty 5.6863
```

The gap is 5.6863 − 3.3416 = 2.3447 eV.

The table follows the longest of each kind of bond that the unstrained crystal has, which are the contacts within 1.2 times an atom's nearest distance and under 1 Å longer than the sum of the covalent radii, or else under 1.1 times that sum, counting only a cation's distances to anions. Together, the steps are:

| strain (%) | stress (GPa) | energy (meV/atom) | volume (Å³/atom) | space group | gap on the mesh (eV) | cell's moment (μB) | largest atom's moment (μB) | longest K–Cl (Å) | longest Rb–Cl (Å) | longest Tl–Cl (Å) | longest V–Cl (Å) |
| --- | --- | --- | --- | --- | --- | --- | --- | --- | --- | --- | --- |
| 0.00 | 0.000 | 0.00 | 23.999 | P1 | 2.623 | 36.00 | 2.48 | 3.756 | 3.710 | 3.407 | 2.554 |
| 5.33 | 0.717 | 2.92 | 24.042 | P1 | 2.627 | 36.00 | 2.48 | 3.836 | 3.765 | 3.495 | 2.554 |
| 10.63 | 1.245 | 10.85 | 24.165 | P1 | 2.590 | 36.00 | 2.47 | 3.875 | 3.777 | 3.715 | 2.558 |
| 15.96 | 1.617 | 22.28 | 24.330 | P1 | 2.523 | 36.00 | 2.47 | 3.998 | 4.069 | 3.956 | 2.562 |
| 21.38 | 1.962 | 36.65 | 24.520 | P1 | 2.438 | 36.00 | 2.47 | 4.259 | 4.340 | 4.109 | 2.566 |
| 26.94 | 2.284 | 53.94 | 24.744 | P1 | 2.345 | 36.00 | 2.47 | 4.470 | 4.592 | 4.280 | 2.581 |

In the relaxed steps the other five stresses stay within 0.013 GPa of the unstrained cell's. The first step's rise in stress over its strain is 13.4 GPa, where the elastic tensor, calculated separately, gives 14.0 for a very small one. The work of a step is the mean of stress times volume at its two ends, times its logarithmic strain, summed over the components. Up to step 5 that comes to 53.8 meV per atom, against a rise in energy of 53.9.

The stress was at its highest in the last relaxed step, and the next step did not finish, so that stress, 2.28 GPa at a strain of 26.9%, is only a lower bound on this path's strength.

### All the loads

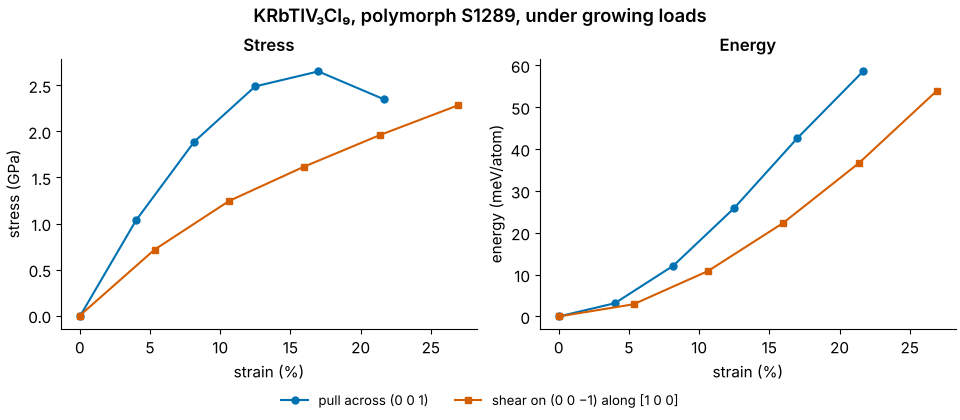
The stress (left) and the energy (right) of polymorph S1289 along each load, with the other strains and the atoms relaxed at every step. A curve's peak, which lies near its highest point, is its ideal strength. A curve that ends without a peak gives only a lower bound on its strength.

These strengths are for a perfect crystal at 0 K, with its symmetry kept, and along these loads alone. The weakest direction may be another, and vibrations and flaws would lower them all. Their ranges come from the steps' size alone, and leave out the k-mesh and the functional's error.

## Vibrations at the zone centre, in DFT: polymorph S1289 of KRbTlV3Cl9

### The relaxed cell

A calculation with spin can converge on a state that isn't the lowest. With a U, here 3.67 eV on V, several fillings of a partly filled shell can each be self-consistent too. So a single point in r²SCAN+rVV10+U came before the relaxation, on a coarse k-mesh and with scf.lower_state_search set to standard. At that setting our DFT code can try other magnetic orders of the same cell and keep a lower one. It doesn't always try any, and no setting proves that a state is the lowest.

That run ended at an energy of -139168.9768 eV, with a net moment of 0.00 μB in its cell. It left the order that it started from, going from parallel moments on 12 V to opposed moments (6 V up, 6 V down). The relaxed cell has a net moment of 0.00 μB, with opposed moments (6 V up, 6 V down). The table has each atom that was given a starting moment or ended either run with at least 0.3 μB. These moments needn't add up to the cell's.

| Atom | Start (μB) | After the single point (μB) | Relaxed (μB) |
|---|---:|---:|---:|
| V1 | 2.40 | 2.50 | 2.53 |
| V2 | 2.40 | -2.49 | -2.53 |
| V3 | 2.40 | -2.49 | -2.53 |
| V4 | 2.40 | 2.50 | 2.53 |
| V5 | 2.40 | 2.49 | 2.53 |
| V6 | 2.40 | -2.49 | -2.53 |
| V7 | 2.40 | -2.49 | -2.53 |
| V8 | 2.40 | 2.49 | 2.52 |
| V9 | 2.40 | 2.50 | 2.53 |
| V10 | 2.40 | -2.50 | -2.53 |
| V11 | 2.40 | -2.49 | -2.53 |
| V12 | 2.40 | 2.49 | 2.53 |

Frequencies are curvatures of the energy at its minimum, and a low one moves a lot with a small error in the structure. So the cell and the atoms were relaxed again with the settings that give the forces: r²SCAN+rVV10 with a Hubbard U of 3.67 eV on V in our DFT code, with projector-augmented waves up to 500 eV and a mesh of 3×3×2 k-points through Γ. All the runs here are without spin–orbit coupling. Our DFT code's steps follow, between which the energy can also shift slightly as the basis follows the cell. The aim was forces under 0.004 eV/Å and stresses under 0.01 GPa.

| Step | Energy above the lowest (meV/atom) | Largest force component (eV/Å) | Pressure (GPa) |
| --- | --- | --- | --- |
| 1 | 6.865 | 0.3805 | 1.774 |
| 2 | 0.452 | 0.0625 | 0.170 |
| 3 | 0.130 | 0.0124 | -0.035 |
| 4 | 0.111 | 0.0037 | -0.001 |
| 5 | 0.000 | 0.0037 | 0.001 |

The volume went from 23.852 to 24.445 Å³ per atom. The total energy at rest is -2319.4898 eV per atom, which compares only with runs of the same build and settings and the same U. The space group is P1 and the point group 1. The gap on this mesh is 4.23 eV. The primitive cell that it returned, averaged over that symmetry, has these vectors, as rows in Å. They fix the Cartesian axes x, y and z of every tensor below:

```
 9.5376   0.0377  -0.0012
 4.5668  10.5409   0.0000
 1.5685   3.4974  14.6140
```

| Atom | Fractional coordinates in the primitive cell | Moment (μB) |
| --- | --- | --- |
| Cl1 | 0.52166 0.04226 0.59975 | 0.00 |
| Cl2 | 0.47928 0.29049 0.39835 | 0.00 |
| Cl3 | 0.02421 0.10914 0.89932 | 0.00 |
| Cl4 | 0.97419 0.22544 0.10093 | 0.00 |
| Cl5 | 0.17357 0.19392 0.49767 | 0.00 |
| Cl6 | 0.82653 0.14089 0.50332 | 0.00 |
| Cl7 | 0.67407 0.85904 1.00038 | 0.00 |
| Cl8 | 0.32650 0.47406 0.00259 | 0.00 |
| Cl9 | 0.78388 0.06140 0.29225 | 0.00 |
| Cl10 | 0.21432 0.27775 0.70434 | 0.00 |
| Cl11 | 0.27979 0.25688 0.20862 | 0.00 |
| Cl12 | 0.72315 0.08177 0.79121 | 0.00 |
| Cl13 | 0.52385 0.70951 0.59961 | 0.00 |
| Cl14 | 0.48031 0.95668 0.39880 | 0.00 |
| Cl15 | 0.02379 0.77454 0.90054 | 0.00 |
| Cl16 | 0.97322 0.89164 0.10130 | 0.00 |
| Cl17 | 0.17551 0.85754 0.49649 | 0.00 |
| Cl18 | 0.82888 0.80862 0.49881 | 0.00 |
| Cl19 | 0.67337 0.52285 0.00245 | 0.00 |
| Cl20 | 0.32403 0.14150 0.00123 | 0.00 |
| Cl21 | 0.79359 0.71952 0.29481 | 0.00 |
| Cl22 | 0.21269 0.94258 0.70443 | 0.00 |
| Cl23 | 0.27367 0.92095 0.20945 | 0.00 |
| Cl24 | 0.71589 0.74581 0.79485 | 0.00 |
| Cl25 | 0.52298 0.37563 0.59986 | 0.00 |
| Cl26 | 0.48113 0.62399 0.39849 | 0.00 |
| Cl27 | 0.02340 0.44250 0.90005 | 0.00 |
| Cl28 | 0.97407 0.55749 0.10185 | 0.00 |
| Cl29 | 0.17649 0.52730 0.49372 | 0.00 |
| Cl30 | 0.82840 0.47133 0.50156 | 0.00 |
| Cl31 | 0.67396 0.19230 0.00202 | 0.00 |
| Cl32 | 0.32345 0.80821 0.00121 | 0.00 |
| Cl33 | 0.78360 0.38885 0.29208 | 0.00 |
| Cl34 | 0.22170 0.60845 0.70595 | 0.00 |
| Cl35 | 0.27491 0.58630 0.21120 | 0.00 |
| Cl36 | 0.71926 0.40999 0.79199 | 0.00 |
| K1 | 0.56502 0.33732 0.17525 | 0.00 |
| K2 | 0.06841 0.44773 0.32746 | 0.00 |
| K3 | 0.06730 0.78765 0.32673 | 0.00 |
| K4 | 0.93283 0.21409 0.67173 | 0.00 |
| V1 | 0.84162 0.98831 0.94514 | 2.53 |
| V2 | 0.15776 0.34586 0.05591 | -2.53 |
| V3 | 0.34074 0.28579 0.55277 | -2.53 |
| V4 | 0.66125 0.04854 0.44544 | 2.53 |
| V5 | 0.84063 0.65369 0.94648 | 2.53 |
| V6 | 0.15567 0.01272 0.05597 | -2.53 |
| V7 | 0.33964 0.95234 0.55245 | -2.53 |
| V8 | 0.66342 0.71375 0.44506 | 2.52 |
| V9 | 0.84109 0.32101 0.94531 | 2.53 |
| V10 | 0.15711 0.67818 0.05713 | -2.53 |
| V11 | 0.34271 0.61817 0.55257 | -2.53 |
| V12 | 0.66099 0.38068 0.44502 | 2.53 |
| Rb1 | 0.42555 0.00029 0.82689 | 0.00 |
| Rb2 | 0.57066 0.00023 0.17482 | 0.00 |
| Rb3 | 0.92840 0.55336 0.67111 | 0.00 |
| Rb4 | 0.56959 0.66915 0.17435 | 0.00 |
| Tl1 | 0.93331 0.87998 0.67595 | 0.00 |
| Tl2 | 0.43347 0.66111 0.82585 | 0.00 |
| Tl3 | 0.06670 0.12025 0.32462 | 0.00 |
| Tl4 | 0.43259 0.33269 0.82456 | 0.00 |

The spins are collinear and not all parallel, with 0.0 μB in the cell: opposed moments (6 V up, 6 V down), reached from a parallel start; the magnetic calculations found this polymorph's lowest order in another arrangement of its atoms, so it isn't used here.

The U is the same as in the magnetic calculations, where it is calculated by linear response. A U belongs to its program's projectors, so this one is our DFT code's alone.

The tensors are averaged over the crystal's symmetry without its spins, which this order may break slightly.

### Displaced cells and force constants

Each atom that symmetry doesn't relate to an earlier one was moved by 0.015 Å, in as many directions as its site's symmetry needs, and in both senses unless symmetry turns one into the other. That takes 360 cells, where there would be 360 without symmetry. Our DFT code returned these energies in eV (at zero smearing) and forces along x, y and z in eV/Å, with the shifts in Å:

```
at rest; energy -139169.388817
Cl1 -0.00084 0.00071 0.00045
Cl2 -0.00069 0.00098 -0.00083
Cl3 0.00032 0.00032 -0.00152
Cl4 -0.00114 0.00073 0.00149
Cl5 0.00103 -0.00099 -0.00106
Cl6 -0.00038 0.00056 0.00158
Cl7 0.00119 -0.00067 0.00198
Cl8 -0.00157 -0.00001 -0.00249
Cl9 0.00116 0.00032 0.00045
Cl10 -0.00163 -0.00026 -0.00173
Cl11 0.00146 0.00116 -0.00134
Cl12 -0.00049 0.00206 0.00207
Cl13 0.00035 -0.00040 0.00084
Cl14 0.00049 0.00004 0.00025
Cl15 -0.00129 0.00118 -0.00039
Cl16 -0.00014 0.00013 0.00162
Cl17 0.00030 0.00047 -0.00025
Cl18 -0.00109 -0.00008 0.00115
Cl19 0.00057 0.00093 0.00113
Cl20 -0.00195 0.00025 -0.00088
Cl21 0.00000 -0.00015 0.00030
Cl22 -0.00191 0.00096 -0.00025
Cl23 0.00048 -0.00110 -0.00120
Cl24 -0.00230 -0.00029 0.00115
Cl25 0.00072 -0.00004 0.00140
Cl26 -0.00140 0.00018 -0.00060
Cl27 -0.00197 -0.00029 -0.00082
Cl28 -0.00146 0.00027 0.00111
Cl29 0.00195 -0.00038 -0.00090
Cl30 -0.00164 0.00209 0.00113
Cl31 0.00007 -0.00119 0.00170
Cl32 -0.00135 0.00165 -0.00196
Cl33 0.00039 -0.00053 0.00054
Cl34 -0.00111 0.00115 -0.00020
Cl35 0.00036 -0.00116 -0.00188
Cl36 -0.00177 0.00046 0.00162
K1 0.00037 -0.00028 -0.00023
K2 0.00150 -0.00038 -0.00033
K3 0.00121 -0.00095 0.00021
K4 -0.00019 -0.00038 -0.00013
V1 0.00087 0.00011 -0.00256
V2 0.00100 0.00006 0.00036
V3 0.00102 -0.00099 0.00189
V4 -0.00040 -0.00041 0.00084
V5 0.00159 -0.00122 -0.00026
V6 -0.00113 -0.00016 0.00267
V7 0.00064 0.00042 -0.00294
V8 -0.00191 -0.00020 -0.00139
V9 0.00182 -0.00038 -0.00229
V10 0.00139 -0.00053 0.00109
V11 0.00109 -0.00131 0.00019
V12 -0.00100 0.00001 -0.00146
Rb1 -0.00098 0.00059 0.00075
Rb2 0.00086 -0.00012 -0.00091
Rb3 -0.00060 0.00066 -0.00036
Rb4 0.00159 -0.00059 -0.00122
Tl1 0.00373 -0.00180 -0.00143
Tl2 0.00264 0.00041 0.00142
Tl3 -0.00165 0.00060 0.00174
Tl4 0.00186 -0.00221 0.00075

Cl1 moved by 0.01500 0.00006 0.00000; energy -139169.388265
Cl1 -0.07259 0.00362 0.00316
Cl2 -0.00149 0.00269 -0.00189
Cl3 0.00048 0.00031 -0.00161
Cl4 -0.00108 0.00074 0.00146
Cl5 0.01052 -0.00649 0.00532
Cl6 0.00678 0.00269 -0.00201
Cl7 0.00111 -0.00071 0.00197
Cl8 -0.00150 0.00001 -0.00258
Cl9 0.00133 -0.00020 -0.00206
Cl10 -0.00090 -0.00274 -0.00274
Cl11 0.00143 0.00120 -0.00135
Cl12 0.00057 0.00234 0.00376
Cl13 0.00019 0.00141 0.00087
Cl14 -0.00088 0.00128 0.00360
Cl15 -0.00112 0.00113 -0.00029
Cl16 -0.00007 0.00006 0.00159
Cl17 0.00249 0.00245 0.00060
Cl18 -0.00001 -0.00369 -0.00024
Cl19 0.00051 0.00094 0.00104
Cl20 -0.00196 0.00019 -0.00093
Cl21 -0.00019 -0.00018 0.00029
Cl22 0.00388 0.00204 -0.00313
Cl23 0.00050 -0.00110 -0.00114
Cl24 -0.00230 -0.00060 0.00161
Cl25 0.00054 0.00203 0.00110
Cl26 -0.00151 0.00052 -0.00050
Cl27 -0.00195 -0.00037 -0.00088
Cl28 -0.00144 0.00025 0.00109
Cl29 0.00096 -0.00103 -0.00070
Cl30 -0.00134 0.00204 0.00125
Cl31 0.00008 -0.00110 0.00166
Cl32 -0.00127 0.00166 -0.00208
Cl33 0.00065 -0.00047 0.00034
Cl34 -0.00069 0.00076 -0.00030
Cl35 0.00029 -0.00111 -0.00193
Cl36 -0.00183 0.00057 0.00155
K1 0.00044 -0.00044 0.00005
K2 0.00154 -0.00010 -0.00079
K3 0.00081 -0.00077 0.00014
K4 -0.00120 -0.00026 -0.00008
V1 0.00065 0.00030 -0.00293
V2 0.00094 0.00008 0.00041
V3 0.01229 -0.00792 0.00422
V4 0.01089 -0.00165 -0.00966
V5 0.00152 -0.00117 -0.00037
V6 -0.00124 -0.00011 0.00276
V7 0.02723 0.00812 0.00463
V8 -0.00074 -0.00030 -0.00164
V9 0.00175 -0.00038 -0.00215
V10 0.00128 -0.00047 0.00114
V11 0.00106 -0.00239 0.00039
V12 -0.00134 -0.00150 -0.00101
Rb1 -0.00003 0.00042 -0.00051
Rb2 0.00113 -0.00005 -0.00092
Rb3 -0.00060 0.00108 -0.00047
Rb4 0.00162 -0.00065 -0.00119
Tl1 0.00163 -0.00117 -0.00192
Tl2 0.00287 -0.00005 0.00195
Tl3 -0.00294 0.00064 0.00136
Tl4 0.00224 -0.00244 0.00073

Cl1 moved by -0.01500 -0.00006 0.00000; energy -139169.388280
Cl1 0.07287 -0.00126 -0.00089
Cl2 0.00008 -0.00076 0.00032
Cl3 0.00016 0.00034 -0.00141
Cl4 -0.00122 0.00075 0.00153
Cl5 -0.00869 0.00465 -0.00759
Cl6 -0.00729 -0.00154 0.00501
Cl7 0.00127 -0.00064 0.00197
Cl8 -0.00160 -0.00005 -0.00242
Cl9 0.00095 0.00085 0.00293
Cl10 -0.00234 0.00225 -0.00071
Cl11 0.00148 0.00113 -0.00133
Cl12 -0.00153 0.00180 0.00039
Cl13 0.00055 -0.00221 0.00080
Cl14 0.00186 -0.00115 -0.00304
Cl15 -0.00143 0.00121 -0.00048
Cl16 -0.00023 0.00020 0.00165
Cl17 -0.00193 -0.00155 -0.00112
Cl18 -0.00214 0.00347 0.00249
Cl19 0.00061 0.00094 0.00119
Cl20 -0.00195 0.00032 -0.00081
Cl21 0.00015 -0.00010 0.00029
Cl22 -0.00778 -0.00017 0.00268
Cl23 0.00045 -0.00111 -0.00125
Cl24 -0.00231 0.00002 0.00069
Cl25 0.00095 -0.00211 0.00171
Cl26 -0.00133 -0.00015 -0.00068
Cl27 -0.00199 -0.00024 -0.00076
Cl28 -0.00148 0.00029 0.00110
Cl29 0.00295 0.00023 -0.00106
Cl30 -0.00193 0.00214 0.00097
Cl31 0.00002 -0.00127 0.00174
Cl32 -0.00141 0.00165 -0.00183
Cl33 0.00011 -0.00059 0.00072
Cl34 -0.00151 0.00153 -0.00010
Cl35 0.00042 -0.00122 -0.00182
Cl36 -0.00170 0.00033 0.00168
K1 0.00029 -0.00013 -0.00052
K2 0.00145 -0.00068 0.00013
K3 0.00162 -0.00111 0.00029
K4 0.00081 -0.00051 -0.00017
V1 0.00109 -0.00008 -0.00221
V2 0.00104 0.00006 0.00031
V3 -0.01023 0.00605 -0.00047
V4 -0.01152 0.00072 0.01086
V5 0.00168 -0.00127 -0.00016
V6 -0.00104 -0.00020 0.00257
V7 -0.02803 -0.00833 -0.01123
V8 -0.00309 -0.00010 -0.00113
V9 0.00189 -0.00040 -0.00243
V10 0.00147 -0.00059 0.00102
V11 0.00113 -0.00023 -0.00002
V12 -0.00066 0.00152 -0.00190
Rb1 -0.00191 0.00074 0.00203
Rb2 0.00058 -0.00020 -0.00090
Rb3 -0.00060 0.00026 -0.00025
Rb4 0.00157 -0.00052 -0.00124
Tl1 0.00586 -0.00244 -0.00092
Tl2 0.00240 0.00087 0.00088
Tl3 -0.00037 0.00057 0.00214
Tl4 0.00150 -0.00198 0.00077

Cl1 moved by 0.00596 0.01376 0.00000; energy -139169.388333
Cl1 -0.02623 -0.05938 0.00094
Cl2 0.00062 0.00281 -0.00632
Cl3 0.00035 0.00023 -0.00143
Cl4 -0.00116 0.00072 0.00152
Cl5 -0.00034 -0.00440 -0.00101
Cl6 0.00369 0.00052 -0.00097
Cl7 0.00114 -0.00080 0.00198
Cl8 -0.00148 0.00016 -0.00253
Cl9 0.00062 -0.00112 0.00044
Cl10 -0.00399 0.00197 0.00090
Cl11 0.00140 0.00104 -0.00137
Cl12 0.00057 0.00191 0.00347
Cl13 0.00226 0.00364 0.00126
Cl14 0.00101 0.00231 0.00583
Cl15 -0.00125 0.00111 -0.00054
Cl16 -0.00013 0.00008 0.00167
Cl17 0.00313 0.00172 0.00074
Cl18 -0.00333 0.00275 0.00362
Cl19 0.00056 0.00109 0.00097
Cl20 -0.00200 0.00018 -0.00077
Cl21 -0.00020 0.00020 0.00060
Cl22 0.00137 0.00070 -0.00271
Cl23 0.00065 -0.00121 -0.00105
Cl24 -0.00284 0.00051 -0.00046
Cl25 0.00232 0.00400 0.00099
Cl26 -0.00112 0.00092 -0.00060
Cl27 -0.00203 -0.00010 -0.00076
Cl28 -0.00151 0.00033 0.00101
Cl29 0.00097 0.00288 -0.00190
Cl30 -0.00144 0.00276 0.00104
Cl31 0.00010 -0.00120 0.00183
Cl32 -0.00132 0.00160 -0.00204
Cl33 0.00076 -0.00060 0.00020
Cl34 -0.00091 0.00163 -0.00020
Cl35 0.00026 -0.00098 -0.00214
Cl36 -0.00173 0.00076 0.00167
K1 0.00030 -0.00016 0.00018
K2 0.00184 -0.00046 -0.00006
K3 0.00129 -0.00130 0.00000
K4 -0.00036 0.00007 -0.00028
V1 0.00079 0.00047 -0.00293
V2 0.00099 0.00000 0.00033
V3 -0.00121 0.02256 -0.00483
V4 0.00293 0.00760 0.00071
V5 0.00182 -0.00134 0.00023
V6 -0.00117 -0.00002 0.00252
V7 0.01817 0.01458 0.00341
V8 -0.00174 -0.00217 -0.00223
V9 0.00183 -0.00048 -0.00238
V10 0.00145 -0.00060 0.00132
V11 -0.00002 -0.00402 0.00017
V12 -0.00240 -0.00101 -0.00059
Rb1 -0.00076 0.00130 0.00075
Rb2 0.00097 -0.00004 -0.00133
Rb3 -0.00004 -0.00022 -0.00030
Rb4 0.00152 -0.00075 -0.00119
Tl1 0.00324 -0.00105 -0.00126
Tl2 0.00247 -0.00023 0.00220
Tl3 -0.00214 0.00128 0.00175
Tl4 0.00149 -0.00273 -0.00006

Cl1 moved by -0.00596 -0.01376 0.00000; energy -139169.388324
Cl1 0.02663 0.05987 0.00095
Cl2 -0.00201 -0.00085 0.00464
Cl3 0.00029 0.00042 -0.00159
Cl4 -0.00114 0.00077 0.00147
Cl5 0.00251 0.00238 -0.00102
Cl6 -0.00434 0.00056 0.00406
Cl7 0.00125 -0.00055 0.00196
Cl8 -0.00161 -0.00020 -0.00246
Cl9 0.00167 0.00178 0.00047
Cl10 0.00072 -0.00248 -0.00433
Cl11 0.00151 0.00129 -0.00130
Cl12 -0.00153 0.00222 0.00068
Cl13 -0.00161 -0.00456 0.00039
Cl14 -0.00006 -0.00220 -0.00539
Cl15 -0.00130 0.00123 -0.00024
Cl16 -0.00017 0.00017 0.00156
Cl17 -0.00260 -0.00077 -0.00127
Cl18 0.00123 -0.00296 -0.00139
Cl19 0.00056 0.00080 0.00126
Cl20 -0.00191 0.00033 -0.00097
Cl21 0.00017 -0.00048 -0.00003
Cl22 -0.00521 0.00120 0.00223
Cl23 0.00030 -0.00100 -0.00134
Cl24 -0.00175 -0.00111 0.00278
Cl25 -0.00079 -0.00397 0.00180
Cl26 -0.00172 -0.00055 -0.00059
Cl27 -0.00190 -0.00051 -0.00088
Cl28 -0.00141 0.00022 0.00118
Cl29 0.00291 -0.00363 0.00011
Cl30 -0.00183 0.00142 0.00117
Cl31 0.00000 -0.00118 0.00158
Cl32 -0.00135 0.00171 -0.00187
Cl33 0.00000 -0.00046 0.00086
Cl34 -0.00131 0.00068 -0.00020
Cl35 0.00045 -0.00134 -0.00161
Cl36 -0.00180 0.00014 0.00156
K1 0.00043 -0.00040 -0.00065
K2 0.00115 -0.00032 -0.00060
K3 0.00114 -0.00059 0.00042
K4 -0.00003 -0.00083 0.00004
V1 0.00095 -0.00024 -0.00220
V2 0.00099 0.00014 0.00039
V3 0.00271 -0.02292 0.00810
V4 -0.00382 -0.00837 0.00113
V5 0.00137 -0.00111 -0.00076
V6 -0.00110 -0.00029 0.00281
V7 -0.01844 -0.01442 -0.00980
V8 -0.00211 0.00178 -0.00053
V9 0.00181 -0.00030 -0.00220
V10 0.00131 -0.00046 0.00085
V11 0.00222 0.00139 0.00020
V12 0.00037 0.00105 -0.00232
Rb1 -0.00119 -0.00013 0.00073
Rb2 0.00075 -0.00021 -0.00049
Rb3 -0.00116 0.00154 -0.00043
Rb4 0.00167 -0.00042 -0.00125
Tl1 0.00424 -0.00256 -0.00159
Tl2 0.00280 0.00106 0.00062
Tl3 -0.00115 -0.00008 0.00174
Tl4 0.00225 -0.00169 0.00155

Cl1 moved by 0.00156 0.00347 0.01451; energy -139169.388233
Cl1 -0.00608 -0.01481 -0.07652
Cl2 -0.00142 -0.00380 0.00297
Cl3 0.00039 0.00040 -0.00112
Cl4 -0.00118 0.00071 0.00197
Cl5 0.00550 -0.00404 0.00001
Cl6 -0.00147 -0.00032 0.00012
Cl7 0.00123 -0.00069 0.00243
Cl8 -0.00164 0.00003 -0.00211
Cl9 -0.00128 0.00087 0.00328
Cl10 -0.00421 0.00420 -0.00120
Cl11 0.00159 0.00101 -0.00063
Cl12 0.00130 0.00232 0.00410
Cl13 0.00057 0.00021 0.00010
Cl14 0.00376 0.00512 0.00696
Cl15 -0.00118 0.00108 -0.00012
Cl16 -0.00010 0.00016 0.00213
Cl17 0.00177 0.00129 -0.00154
Cl18 -0.00241 0.00279 0.00095
Cl19 0.00045 0.00086 0.00145
Cl20 -0.00206 0.00053 -0.00030
Cl21 -0.00015 0.00019 0.00060
Cl22 -0.00498 -0.00021 -0.00102
Cl23 0.00064 -0.00103 -0.00050
Cl24 -0.00164 -0.00147 0.00260
Cl25 0.00124 0.00142 0.00048
Cl26 -0.00122 0.00032 -0.00085
Cl27 -0.00192 -0.00036 -0.00049
Cl28 -0.00138 0.00021 0.00148
Cl29 0.00177 -0.00045 -0.00245
Cl30 -0.00168 0.00219 0.00073
Cl31 0.00002 -0.00104 0.00218
Cl32 -0.00160 0.00155 -0.00147
Cl33 0.00027 -0.00071 0.00067
Cl34 -0.00090 0.00102 -0.00069
Cl35 0.00047 -0.00129 -0.00134
Cl36 -0.00164 0.00049 0.00160
K1 0.00034 -0.00005 -0.00105
K2 0.00147 -0.00021 -0.00051
K3 0.00148 -0.00136 -0.00001
K4 -0.00007 -0.00045 0.00068
V1 0.00065 0.00033 -0.00372
V2 0.00096 0.00006 -0.00044
V3 0.00336 -0.00494 0.01288
V4 -0.01088 0.00627 0.03459
V5 0.00134 -0.00112 -0.00113
V6 -0.00107 -0.00020 0.00170
V7 0.01424 0.00860 0.01139
V8 -0.00199 -0.00181 -0.00086
V9 0.00180 -0.00044 -0.00282
V10 0.00139 -0.00049 0.00040
V11 0.00102 -0.00207 0.00117
V12 -0.00066 0.00063 -0.00046
Rb1 -0.00199 0.00123 0.00432
Rb2 0.00074 -0.00027 -0.00201
Rb3 -0.00040 0.00047 0.00034
Rb4 0.00157 -0.00061 -0.00174
Tl1 0.00284 -0.00100 -0.00008
Tl2 0.00291 0.00081 0.00132
Tl3 -0.00141 0.00078 0.00137
Tl4 0.00156 -0.00292 0.00023

Cl1 moved by -0.00156 -0.00347 -0.01451; energy -139169.388208
Cl1 0.00382 0.01697 0.07940
Cl2 0.00005 0.00582 -0.00465
Cl3 0.00026 0.00026 -0.00189
Cl4 -0.00112 0.00078 0.00102
Cl5 -0.00347 0.00208 -0.00208
Cl6 0.00069 0.00141 0.00305
Cl7 0.00116 -0.00066 0.00151
Cl8 -0.00145 -0.00007 -0.00289
Cl9 0.00362 -0.00022 -0.00243
Cl10 0.00091 -0.00464 -0.00226
Cl11 0.00132 0.00132 -0.00204
Cl12 -0.00222 0.00182 0.00009
Cl13 0.00015 -0.00100 0.00155
Cl14 -0.00289 -0.00515 -0.00666
Cl15 -0.00137 0.00126 -0.00066
Cl16 -0.00020 0.00009 0.00111
Cl17 -0.00121 -0.00034 0.00105
Cl18 0.00025 -0.00296 0.00133
Cl19 0.00067 0.00103 0.00078
Cl20 -0.00185 -0.00002 -0.00143
Cl21 0.00011 -0.00047 -0.00001
Cl22 0.00117 0.00211 0.00051
Cl23 0.00031 -0.00118 -0.00188
Cl24 -0.00295 0.00086 -0.00028
Cl25 0.00025 -0.00150 0.00232
Cl26 -0.00162 0.00005 -0.00034
Cl27 -0.00202 -0.00024 -0.00115
Cl28 -0.00153 0.00033 0.00071
Cl29 0.00212 -0.00034 0.00069
Cl30 -0.00159 0.00199 0.00148
Cl31 0.00007 -0.00133 0.00122
Cl32 -0.00108 0.00176 -0.00243
Cl33 0.00049 -0.00035 0.00040
Cl34 -0.00130 0.00128 0.00028
Cl35 0.00024 -0.00103 -0.00241
Cl36 -0.00189 0.00041 0.00162
K1 0.00039 -0.00052 0.00058
K2 0.00152 -0.00057 -0.00016
K3 0.00095 -0.00053 0.00042
K4 -0.00032 -0.00032 -0.00091
V1 0.00109 -0.00010 -0.00142
V2 0.00102 0.00007 0.00115
V3 -0.00124 0.00288 -0.00896
V4 0.01135 -0.00756 -0.03518
V5 0.00185 -0.00132 0.00059
V6 -0.00120 -0.00011 0.00362
V7 -0.01347 -0.00802 -0.01729
V8 -0.00185 0.00141 -0.00192
V9 0.00184 -0.00035 -0.00177
V10 0.00137 -0.00057 0.00176
V11 0.00117 -0.00057 -0.00078
V12 -0.00136 -0.00059 -0.00246
Rb1 -0.00006 -0.00002 -0.00247
Rb2 0.00097 0.00003 0.00018
Rb3 -0.00080 0.00086 -0.00106
Rb4 0.00162 -0.00057 -0.00070
Tl1 0.00459 -0.00259 -0.00276
Tl2 0.00237 0.00002 0.00152
Tl3 -0.00189 0.00042 0.00210
Tl4 0.00217 -0.00152 0.00127

Cl2 moved by 0.01500 0.00006 0.00000; energy -139169.388248
Cl1 -0.00160 0.00249 -0.00070
Cl2 -0.07560 0.00368 0.00053
Cl3 0.00039 0.00033 -0.00161
Cl4 -0.00098 0.00071 0.00139
Cl5 0.00800 0.00136 -0.00473
Cl6 0.00898 -0.00491 0.00788
Cl7 0.00120 -0.00065 0.00191
Cl8 -0.00160 -0.00007 -0.00249
Cl9 0.00229 -0.00242 -0.00061
Cl10 -0.00179 -0.00090 -0.00436
Cl11 0.00305 0.00164 0.00080
Cl12 -0.00058 0.00211 0.00213
Cl13 0.00024 -0.00004 0.00094
Cl14 0.00027 0.00219 -0.00002
Cl15 -0.00122 0.00116 -0.00032
Cl16 -0.00011 0.00005 0.00154
Cl17 0.00049 0.00042 -0.00005
Cl18 -0.00209 -0.00073 0.00137
Cl19 0.00059 0.00094 0.00096
Cl20 -0.00192 0.00033 -0.00085
Cl21 0.00016 -0.00005 0.00020
Cl22 -0.00164 0.00114 -0.00050
Cl23 0.00048 -0.00112 -0.00138
Cl24 -0.00249 -0.00026 0.00114
Cl25 -0.00069 0.00109 0.00467
Cl26 -0.00168 0.00197 -0.00050
Cl27 -0.00189 -0.00039 -0.00084
Cl28 -0.00129 0.00023 0.00098
Cl29 0.00294 -0.00468 -0.00268
Cl30 0.00055 0.00419 0.00213
Cl31 0.00004 -0.00121 0.00162
Cl32 -0.00135 0.00163 -0.00198
Cl33 0.00608 0.00013 -0.00252
Cl34 -0.00117 0.00101 -0.00022
Cl35 0.00035 -0.00172 -0.00098
Cl36 -0.00180 0.00046 0.00169
K1 0.00134 -0.00036 -0.00110
K2 -0.00028 0.00033 -0.00097
K3 0.00114 -0.00051 0.00005
K4 -0.00101 -0.00035 -0.00044
V1 0.00081 0.00008 -0.00252
V2 0.00068 0.00036 -0.00004
V3 0.01230 -0.00235 -0.00802
V4 0.01116 -0.00839 0.00338
V5 0.00156 -0.00117 -0.00017
V6 -0.00122 -0.00013 0.00284
V7 0.00032 -0.00116 -0.00253
V8 -0.00189 -0.00138 -0.00132
V9 0.00174 -0.00033 -0.00216
V10 0.00114 -0.00049 0.00089
V11 0.00238 -0.00140 -0.00004
V12 0.02881 0.00921 0.00678
Rb1 -0.00088 0.00042 0.00106
Rb2 0.00109 -0.00033 -0.00092
Rb3 -0.00100 0.00090 -0.00042
Rb4 0.00180 -0.00093 -0.00079
Tl1 0.00372 -0.00137 -0.00209
Tl2 0.00271 0.00033 0.00146
Tl3 -0.00337 0.00107 0.00184
Tl4 0.00233 -0.00213 0.00072

Cl2 moved by -0.01500 -0.00006 0.00000; energy -139169.388279
Cl1 -0.00004 -0.00107 0.00155
Cl2 0.07220 -0.00271 -0.00350
Cl3 0.00025 0.00032 -0.00141
Cl4 -0.00132 0.00078 0.00160
Cl5 -0.00616 -0.00340 0.00277
Cl6 -0.00948 0.00590 -0.00458
Cl7 0.00119 -0.00070 0.00203
Cl8 -0.00150 0.00003 -0.00251
Cl9 0.00000 0.00304 0.00150
Cl10 -0.00145 0.00039 0.00094
Cl11 -0.00017 0.00067 -0.00352
Cl12 -0.00040 0.00202 0.00199
Cl13 0.00047 -0.00077 0.00072
Cl14 0.00069 -0.00209 0.00053
Cl15 -0.00133 0.00118 -0.00046
Cl16 -0.00020 0.00021 0.00169
Cl17 0.00007 0.00053 -0.00045
Cl18 -0.00008 0.00057 0.00091
Cl19 0.00053 0.00095 0.00127
Cl20 -0.00199 0.00018 -0.00089
Cl21 -0.00019 -0.00022 0.00037
Cl22 -0.00217 0.00075 0.00002
Cl23 0.00047 -0.00109 -0.00101
Cl24 -0.00211 -0.00032 0.00115
Cl25 0.00216 -0.00121 -0.00190
Cl26 -0.00119 -0.00161 -0.00069
Cl27 -0.00204 -0.00021 -0.00079
Cl28 -0.00163 0.00032 0.00121
Cl29 0.00096 0.00395 0.00095
Cl30 -0.00381 0.00004 0.00010
Cl31 0.00006 -0.00117 0.00178
Cl32 -0.00132 0.00168 -0.00192
Cl33 -0.00520 -0.00116 0.00353
Cl34 -0.00104 0.00129 -0.00018
Cl35 0.00037 -0.00060 -0.00278
Cl36 -0.00173 0.00044 0.00154
K1 -0.00062 -0.00020 0.00063
K2 0.00324 -0.00110 0.00031
K3 0.00129 -0.00139 0.00037
K4 0.00063 -0.00041 0.00018
V1 0.00094 0.00015 -0.00261
V2 0.00131 -0.00022 0.00076
V3 -0.01039 0.00048 0.01225
V4 -0.01198 0.00747 -0.00167
V5 0.00164 -0.00127 -0.00035
V6 -0.00106 -0.00018 0.00249
V7 0.00095 0.00202 -0.00335
V8 -0.00195 0.00098 -0.00145
V9 0.00190 -0.00046 -0.00243
V10 0.00162 -0.00058 0.00128
V11 -0.00019 -0.00123 0.00041
V12 -0.02871 -0.00811 -0.00898
Rb1 -0.00108 0.00075 0.00044
Rb2 0.00062 0.00008 -0.00090
Rb3 -0.00020 0.00042 -0.00031
Rb4 0.00138 -0.00024 -0.00165
Tl1 0.00374 -0.00223 -0.00076
Tl2 0.00256 0.00049 0.00137
Tl3 0.00009 0.00014 0.00166
Tl4 0.00140 -0.00229 0.00078

Cl2 moved by 0.00596 0.01376 0.00000; energy -139169.388320
Cl1 0.00043 0.00254 -0.00496
Cl2 -0.02796 -0.06089 -0.00142
Cl3 0.00032 0.00029 -0.00149
Cl4 -0.00111 0.00065 0.00160
Cl5 0.00483 -0.00099 -0.00365
Cl6 -0.00163 -0.00281 0.00157
Cl7 0.00121 -0.00059 0.00194
Cl8 -0.00160 -0.00013 -0.00247
Cl9 -0.00163 0.00259 0.00297
Cl10 -0.00220 -0.00169 -0.00172
Cl11 0.00271 0.00114 0.00052
Cl12 -0.00049 0.00190 0.00204
Cl13 0.00064 0.00034 0.00083
Cl14 0.00200 0.00406 -0.00021
Cl15 -0.00133 0.00123 -0.00051
Cl16 -0.00022 0.00034 0.00167
Cl17 0.00048 0.00112 -0.00024
Cl18 -0.00217 0.00317 0.00012
Cl19 0.00058 0.00091 0.00101
Cl20 -0.00197 0.00025 -0.00073
Cl21 0.00013 0.00040 0.00027
Cl22 -0.00169 0.00105 -0.00062
Cl23 0.00049 -0.00091 -0.00120
Cl24 -0.00234 -0.00013 0.00094
Cl25 0.00122 0.00210 0.00692
Cl26 0.00042 0.00402 -0.00012
Cl27 -0.00194 -0.00035 -0.00074
Cl28 -0.00143 0.00019 0.00095
Cl29 -0.00063 0.00316 0.00192
Cl30 0.00120 0.00331 0.00208
Cl31 0.00004 -0.00125 0.00185
Cl32 -0.00130 0.00180 -0.00205
Cl33 0.00403 -0.00125 -0.00198
Cl34 -0.00124 0.00150 0.00017
Cl35 -0.00044 -0.00017 -0.00377
Cl36 -0.00170 0.00048 0.00186
K1 0.00067 0.00051 -0.00025
K2 0.00126 0.00034 -0.00024
K3 0.00172 -0.00179 0.00025
K4 -0.00055 0.00011 -0.00019
V1 0.00087 0.00006 -0.00258
V2 0.00086 0.00043 -0.00012
V3 0.00432 0.00686 0.00198
V4 -0.00267 0.02311 -0.00568
V5 0.00165 -0.00129 -0.00007
V6 -0.00111 -0.00024 0.00258
V7 -0.00075 -0.00066 -0.00211
V8 -0.00297 -0.00293 -0.00141
V9 0.00176 -0.00025 -0.00246
V10 0.00159 -0.00063 0.00165
V11 0.00122 -0.00325 -0.00073
V12 0.01904 0.01527 0.00550
Rb1 -0.00103 0.00071 0.00114
Rb2 0.00067 -0.00052 -0.00149
Rb3 -0.00055 0.00030 -0.00056
Rb4 0.00146 -0.00101 -0.00063
Tl1 0.00410 -0.00192 -0.00109
Tl2 0.00257 0.00018 0.00147
Tl3 -0.00187 0.00134 0.00156
Tl4 0.00202 -0.00211 0.00014

Cl2 moved by -0.00596 -0.01376 0.00000; energy -139169.388301
Cl1 -0.00210 -0.00115 0.00592
Cl2 0.02442 0.06378 -0.00121
Cl3 0.00032 0.00036 -0.00153
Cl4 -0.00119 0.00084 0.00139
Cl5 -0.00283 -0.00096 0.00159
Cl6 0.00079 0.00396 0.00151
Cl7 0.00118 -0.00076 0.00199
Cl8 -0.00150 0.00009 -0.00252
Cl9 0.00395 -0.00194 -0.00209
Cl10 -0.00104 0.00117 -0.00174
Cl11 0.00018 0.00119 -0.00323
Cl12 -0.00049 0.00223 0.00208
Cl13 0.00008 -0.00115 0.00083
Cl14 -0.00108 -0.00407 0.00074
Cl15 -0.00123 0.00111 -0.00026
Cl16 -0.00009 -0.00008 0.00156
Cl17 0.00009 -0.00017 -0.00027
Cl18 0.00004 -0.00339 0.00219
Cl19 0.00054 0.00098 0.00122
Cl20 -0.00194 0.00025 -0.00101
Cl21 -0.00016 -0.00068 0.00030
Cl22 -0.00212 0.00085 0.00014
Cl23 0.00046 -0.00130 -0.00119
Cl24 -0.00226 -0.00045 0.00136
Cl25 0.00027 -0.00218 -0.00405
Cl26 -0.00320 -0.00355 -0.00106
Cl27 -0.00199 -0.00026 -0.00089
Cl28 -0.00149 0.00035 0.00124
Cl29 0.00447 -0.00390 -0.00364
Cl30 -0.00443 0.00087 0.00016
Cl31 0.00006 -0.00113 0.00155
Cl32 -0.00137 0.00152 -0.00185
Cl33 -0.00326 0.00018 0.00303
Cl34 -0.00097 0.00080 -0.00057
Cl35 0.00114 -0.00215 0.00000
Cl36 -0.00183 0.00042 0.00137
K1 0.00006 -0.00107 -0.00019
K2 0.00171 -0.00111 -0.00043
K3 0.00071 -0.00010 0.00017
K4 0.00016 -0.00087 -0.00006
V1 0.00088 0.00016 -0.00254
V2 0.00112 -0.00029 0.00085
V3 -0.00217 -0.00888 0.00163
V4 0.00247 -0.02557 0.00788
V5 0.00155 -0.00115 -0.00046
V6 -0.00116 -0.00006 0.00275
V7 0.00205 0.00149 -0.00378
V8 -0.00088 0.00254 -0.00137
V9 0.00188 -0.00053 -0.00213
V10 0.00117 -0.00043 0.00052
V11 0.00098 0.00063 0.00109
V12 -0.01946 -0.01454 -0.00790
Rb1 -0.00093 0.00046 0.00037
Rb2 0.00105 0.00027 -0.00033
Rb3 -0.00066 0.00103 -0.00017
Rb4 0.00172 -0.00016 -0.00180
Tl1 0.00335 -0.00168 -0.00176
Tl2 0.00270 0.00065 0.00136
Tl3 -0.00143 -0.00014 0.00192
Tl4 0.00172 -0.00230 0.00136

Cl2 moved by 0.00156 0.00347 0.01451; energy -139169.388206
Cl1 -0.00158 -0.00419 0.00429
Cl2 -0.00528 -0.01610 -0.07954
Cl3 0.00028 0.00029 -0.00110
Cl4 -0.00106 0.00082 0.00181
Cl5 -0.00015 -0.00205 -0.00255
Cl6 0.00415 -0.00246 0.00265
Cl7 0.00116 -0.00068 0.00224
Cl8 -0.00163 0.00006 -0.00187
Cl9 -0.00212 0.00521 0.00109
Cl10 -0.00386 0.00039 0.00128
Cl11 0.00389 0.00170 0.00138
Cl12 -0.00033 0.00195 0.00260
Cl13 0.00051 -0.00026 0.00062
Cl14 0.00093 0.00158 -0.00065
Cl15 -0.00119 0.00112 0.00002
Cl16 -0.00009 0.00006 0.00199
Cl17 0.00021 0.00076 -0.00070
Cl18 -0.00127 0.00001 -0.00050
Cl19 0.00040 0.00087 0.00161
Cl20 -0.00208 0.00040 -0.00035
Cl21 0.00011 -0.00009 -0.00017
Cl22 -0.00202 0.00078 -0.00012
Cl23 0.00051 -0.00111 -0.00115
Cl24 -0.00224 -0.00041 0.00163
Cl25 0.00402 0.00490 0.00816
Cl26 -0.00126 0.00075 -0.00125
Cl27 -0.00191 -0.00027 -0.00032
Cl28 -0.00134 0.00015 0.00143
Cl29 0.00059 0.00281 -0.00091
Cl30 -0.00024 0.00295 -0.00007
Cl31 0.00004 -0.00103 0.00230
Cl32 -0.00149 0.00161 -0.00158
Cl33 -0.00351 -0.00175 -0.00016
Cl34 -0.00110 0.00142 0.00015
Cl35 0.00119 -0.00274 -0.00009
Cl36 -0.00159 0.00053 0.00220
K1 -0.00002 0.00011 0.00125
K2 0.00069 0.00031 0.00056
K3 0.00138 -0.00126 0.00091
K4 -0.00013 -0.00020 -0.00037
V1 0.00080 0.00014 -0.00329
V2 0.00074 0.00030 -0.00099
V3 -0.01091 0.00673 0.03855
V4 0.00197 -0.00458 0.01175
V5 0.00153 -0.00116 -0.00092
V6 -0.00109 -0.00019 0.00216
V7 0.00103 0.00102 -0.00191
V8 -0.00192 -0.00104 -0.00052
V9 0.00181 -0.00042 -0.00315
V10 0.00116 -0.00048 0.00008
V11 0.00101 -0.00295 0.00068
V12 0.01369 0.00873 0.01287
Rb1 -0.00100 0.00081 0.00000
Rb2 0.00066 -0.00072 -0.00135
Rb3 -0.00036 0.00024 -0.00058
Rb4 0.00181 -0.00022 -0.00135
Tl1 0.00370 -0.00162 -0.00164
Tl2 0.00257 0.00037 0.00076
Tl3 -0.00138 0.00046 0.00288
Tl4 0.00161 -0.00238 -0.00073

Cl2 moved by -0.00156 -0.00347 -0.01451; energy -139169.388236
Cl1 -0.00011 0.00551 -0.00334
Cl2 0.00453 0.01724 0.07586
Cl3 0.00036 0.00036 -0.00192
Cl4 -0.00125 0.00066 0.00118
Cl5 0.00227 0.00009 0.00042
Cl6 -0.00484 0.00355 0.00047
Cl7 0.00123 -0.00067 0.00169
Cl8 -0.00147 -0.00010 -0.00313
Cl9 0.00449 -0.00464 -0.00020
Cl10 0.00057 -0.00090 -0.00470
Cl11 -0.00107 0.00061 -0.00414
Cl12 -0.00065 0.00217 0.00151
Cl13 0.00021 -0.00055 0.00104
Cl14 0.00003 -0.00148 0.00118
Cl15 -0.00137 0.00123 -0.00081
Cl16 -0.00021 0.00020 0.00124
Cl17 0.00035 0.00019 0.00020
Cl18 -0.00088 -0.00017 0.00278
Cl19 0.00073 0.00102 0.00062
Cl20 -0.00183 0.00010 -0.00140
Cl21 -0.00015 -0.00019 0.00075
Cl22 -0.00179 0.00112 -0.00037
Cl23 0.00045 -0.00110 -0.00123
Cl24 -0.00236 -0.00018 0.00066
Cl25 -0.00244 -0.00485 -0.00515
Cl26 -0.00159 -0.00039 0.00006
Cl27 -0.00203 -0.00033 -0.00133
Cl28 -0.00158 0.00040 0.00076
Cl29 0.00331 -0.00359 -0.00085
Cl30 -0.00303 0.00122 0.00226
Cl31 0.00006 -0.00135 0.00109
Cl32 -0.00118 0.00170 -0.00233
Cl33 0.00427 0.00069 0.00125
Cl34 -0.00112 0.00088 -0.00055
Cl35 -0.00050 0.00045 -0.00369
Cl36 -0.00194 0.00037 0.00102
K1 0.00083 -0.00070 -0.00199
K2 0.00232 -0.00110 -0.00123
K3 0.00105 -0.00062 -0.00049
K4 -0.00025 -0.00056 0.00013
V1 0.00095 0.00008 -0.00183
V2 0.00125 -0.00016 0.00173
V3 0.01168 -0.00820 -0.03245
V4 -0.00284 0.00387 -0.01023
V5 0.00167 -0.00129 0.00040
V6 -0.00118 -0.00011 0.00317
V7 0.00026 -0.00019 -0.00396
V8 -0.00192 0.00065 -0.00226
V9 0.00183 -0.00037 -0.00143
V10 0.00160 -0.00058 0.00210
V11 0.00118 0.00033 -0.00029
V12 -0.01519 -0.00845 -0.01578
Rb1 -0.00096 0.00036 0.00151
Rb2 0.00106 0.00049 -0.00048
Rb3 -0.00084 0.00108 -0.00013
Rb4 0.00137 -0.00096 -0.00109
Tl1 0.00376 -0.00199 -0.00120
Tl2 0.00270 0.00045 0.00208
Tl3 -0.00190 0.00075 0.00059
Tl4 0.00212 -0.00204 0.00223

Cl3 moved by 0.01500 0.00006 0.00000; energy -139169.388269
Cl1 -0.00067 0.00066 0.00051
Cl2 -0.00062 0.00094 -0.00085
Cl3 -0.07310 0.00342 -0.00268
Cl4 -0.00199 0.00235 0.00244
Cl5 0.00102 -0.00100 -0.00101
Cl6 -0.00037 0.00053 0.00176
Cl7 0.00335 0.00140 0.00101
Cl8 -0.00128 -0.00009 -0.00266
Cl9 0.00104 0.00031 0.00036
Cl10 -0.00027 0.00017 -0.00362
Cl11 0.00165 0.00131 -0.00112
Cl12 0.00502 0.00299 0.00537
Cl13 0.00040 -0.00048 0.00089
Cl14 0.00056 0.00004 0.00030
Cl15 -0.00149 0.00296 -0.00043
Cl16 -0.00148 0.00131 -0.00170
Cl17 0.00021 0.00042 -0.00011
Cl18 -0.00101 -0.00006 0.00123
Cl19 -0.00043 0.00024 0.00091
Cl20 0.00529 0.00273 0.00308
Cl21 0.00004 -0.00012 0.00020
Cl22 -0.00201 0.00048 -0.00083
Cl23 0.00021 -0.00156 0.00133
Cl24 -0.00213 -0.00030 0.00127
Cl25 0.00090 -0.00007 0.00151
Cl26 -0.00139 0.00014 -0.00050
Cl27 -0.00219 0.00182 -0.00052
Cl28 -0.00157 0.00063 0.00098
Cl29 0.00200 -0.00029 -0.00093
Cl30 -0.00163 0.00208 0.00117
Cl31 0.00917 -0.00661 -0.00421
Cl32 -0.00039 -0.00245 -0.00023
Cl33 0.00027 -0.00043 0.00058
Cl34 -0.00120 0.00122 -0.00007
Cl35 0.00019 -0.00119 -0.00189
Cl36 -0.00058 -0.00220 0.00264
K1 0.00040 0.00002 0.00022
K2 0.00152 -0.00048 -0.00033
K3 0.00149 -0.00088 0.00023
K4 0.00073 -0.00043 0.00040
V1 0.02874 0.00822 -0.01014
V2 0.00075 -0.00153 -0.00005
V3 0.00070 -0.00075 0.00229
V4 -0.00052 -0.00039 0.00079
V5 0.00164 -0.00236 -0.00038
V6 0.00975 -0.00129 0.01187
V7 0.00048 0.00048 -0.00287
V8 -0.00202 -0.00016 -0.00143
V9 0.01336 -0.00788 -0.00490
V10 0.00262 -0.00066 0.00136
V11 0.00105 -0.00128 0.00002
V12 -0.00102 0.00007 -0.00161
Rb1 -0.00137 0.00084 0.00099
Rb2 0.00003 -0.00007 -0.00056
Rb3 -0.00040 0.00046 -0.00036
Rb4 0.00119 -0.00040 -0.00114
Tl1 0.00413 -0.00235 -0.00209
Tl2 0.00247 0.00105 0.00161
Tl3 -0.00142 0.00033 0.00132
Tl4 0.00021 -0.00182 0.00061

Cl3 moved by -0.01500 -0.00006 0.00000; energy -139169.388250
Cl1 -0.00100 0.00073 0.00039
Cl2 -0.00076 0.00102 -0.00077
Cl3 0.07574 -0.00175 -0.00160
Cl4 -0.00034 -0.00090 0.00050
Cl5 0.00103 -0.00097 -0.00109
Cl6 -0.00035 0.00057 0.00138
Cl7 -0.00097 -0.00279 0.00294
Cl8 -0.00181 0.00005 -0.00234
Cl9 0.00126 0.00034 0.00052
Cl10 -0.00296 -0.00067 0.00014
Cl11 0.00125 0.00102 -0.00156
Cl12 -0.00611 0.00111 -0.00130
Cl13 0.00032 -0.00033 0.00077
Cl14 0.00040 0.00006 0.00021
Cl15 -0.00104 -0.00061 -0.00036
Cl16 0.00120 -0.00103 0.00489
Cl17 0.00035 0.00053 -0.00039
Cl18 -0.00115 -0.00012 0.00105
Cl19 0.00157 0.00162 0.00133
Cl20 -0.00899 -0.00216 -0.00467
Cl21 -0.00007 -0.00016 0.00037
Cl22 -0.00180 0.00142 0.00034
Cl23 0.00073 -0.00065 -0.00370
Cl24 -0.00247 -0.00029 0.00103
Cl25 0.00060 -0.00001 0.00129
Cl26 -0.00146 0.00024 -0.00069
Cl27 -0.00175 -0.00242 -0.00112
Cl28 -0.00134 -0.00009 0.00121
Cl29 0.00190 -0.00048 -0.00084
Cl30 -0.00164 0.00211 0.00104
Cl31 -0.00929 0.00436 0.00777
Cl32 -0.00229 0.00573 -0.00364
Cl33 0.00049 -0.00063 0.00048
Cl34 -0.00101 0.00109 -0.00033
Cl35 0.00052 -0.00114 -0.00186
Cl36 -0.00294 0.00313 0.00060
K1 0.00033 -0.00059 -0.00069
K2 0.00147 -0.00030 -0.00033
K3 0.00094 -0.00100 0.00019
K4 -0.00110 -0.00034 -0.00066
V1 -0.02914 -0.00908 0.00572
V2 0.00126 0.00166 0.00077
V3 0.00136 -0.00122 0.00149
V4 -0.00029 -0.00042 0.00090
V5 0.00156 -0.00007 -0.00015
V6 -0.01190 0.00088 -0.00615
V7 0.00082 0.00037 -0.00300
V8 -0.00182 -0.00023 -0.00135
V9 -0.00971 0.00721 0.00035
V10 0.00015 -0.00041 0.00080
V11 0.00114 -0.00135 0.00036
V12 -0.00100 -0.00004 -0.00131
Rb1 -0.00049 0.00029 0.00048
Rb2 0.00168 -0.00018 -0.00126
Rb3 -0.00080 0.00087 -0.00037
Rb4 0.00200 -0.00077 -0.00129
Tl1 0.00332 -0.00125 -0.00077
Tl2 0.00280 -0.00022 0.00122
Tl3 -0.00188 0.00087 0.00217
Tl4 0.00351 -0.00260 0.00089

Cl3 moved by 0.00596 0.01376 0.00000; energy -139169.388322
Cl1 -0.00078 0.00059 0.00056
Cl2 -0.00066 0.00093 -0.00085
Cl3 -0.02556 -0.06142 -0.00211
Cl4 0.00006 0.00254 0.00695
Cl5 0.00102 -0.00112 -0.00099
Cl6 -0.00039 0.00045 0.00172
Cl7 0.00397 0.00059 0.00104
Cl8 -0.00134 0.00060 -0.00250
Cl9 0.00109 0.00017 0.00048
Cl10 -0.00049 -0.00027 -0.00345
Cl11 0.00167 0.00121 -0.00097
Cl12 0.00301 0.00159 0.00476
Cl13 0.00031 -0.00023 0.00077
Cl14 0.00045 0.00003 0.00031
Cl15 0.00050 0.00495 -0.00074
Cl16 0.00037 0.00216 -0.00359
Cl17 0.00026 0.00050 -0.00008
Cl18 -0.00099 0.00000 0.00119
Cl19 -0.00055 0.00420 0.00208
Cl20 0.00203 0.00031 0.00189
Cl21 0.00013 -0.00010 0.00003
Cl22 -0.00255 0.00194 0.00133
Cl23 -0.00010 -0.00254 -0.00126
Cl24 -0.00212 0.00017 0.00112
Cl25 0.00078 -0.00011 0.00133
Cl26 -0.00141 0.00022 -0.00063
Cl27 -0.00039 0.00381 -0.00030
Cl28 -0.00118 0.00100 0.00110
Cl29 0.00198 -0.00028 -0.00101
Cl30 -0.00165 0.00213 0.00100
Cl31 -0.00119 -0.00456 0.00164
Cl32 -0.00371 0.00500 -0.00459
Cl33 0.00033 -0.00041 0.00073
Cl34 -0.00114 0.00139 -0.00022
Cl35 0.00020 -0.00082 -0.00221
Cl36 -0.00460 0.00287 -0.00080
K1 0.00067 -0.00037 -0.00048
K2 0.00144 -0.00055 -0.00030
K3 0.00135 -0.00089 0.00061
K4 0.00014 0.00038 -0.00012
V1 0.01942 0.01464 -0.00900
V2 -0.00034 -0.00101 -0.00053
V3 0.00086 -0.00067 0.00230
V4 -0.00040 -0.00037 0.00072
V5 0.00059 -0.00393 -0.00027
V6 0.00217 0.00779 0.00256
V7 0.00084 0.00043 -0.00340
V8 -0.00200 -0.00025 -0.00120
V9 -0.00087 0.02415 0.00450
V10 0.00150 -0.00246 0.00190
V11 0.00111 -0.00142 0.00028
V12 -0.00097 0.00006 -0.00150
Rb1 -0.00116 0.00131 0.00062
Rb2 0.00046 0.00037 -0.00082
Rb3 -0.00077 0.00025 0.00018
Rb4 0.00165 -0.00094 -0.00103
Tl1 0.00363 -0.00242 -0.00222
Tl2 0.00343 -0.00079 0.00140
Tl3 -0.00170 0.00084 0.00115
Tl4 0.00160 -0.00161 0.00093

Cl3 moved by -0.00596 -0.01376 0.00000; energy -139169.388309
Cl1 -0.00089 0.00080 0.00034
Cl2 -0.00073 0.00103 -0.00077
Cl3 0.02835 0.06116 -0.00188
Cl4 -0.00236 -0.00105 -0.00390
Cl5 0.00103 -0.00085 -0.00111
Cl6 -0.00033 0.00065 0.00141
Cl7 -0.00163 -0.00194 0.00292
Cl8 -0.00176 -0.00064 -0.00249
Cl9 0.00122 0.00049 0.00041
Cl10 -0.00274 -0.00025 -0.00002
Cl11 0.00123 0.00111 -0.00171
Cl12 -0.00400 0.00255 -0.00065
Cl13 0.00040 -0.00058 0.00089
Cl14 0.00051 0.00008 0.00020
Cl15 -0.00312 -0.00270 -0.00002
Cl16 -0.00068 -0.00190 0.00688
Cl17 0.00031 0.00045 -0.00042
Cl18 -0.00116 -0.00018 0.00109
Cl19 0.00164 -0.00228 0.00018
Cl20 -0.00588 0.00017 -0.00358
Cl21 -0.00017 -0.00018 0.00054
Cl22 -0.00125 -0.00005 -0.00184
Cl23 0.00104 0.00033 -0.00115
Cl24 -0.00249 -0.00075 0.00117
Cl25 0.00072 0.00002 0.00148
Cl26 -0.00143 0.00015 -0.00056
Cl27 -0.00351 -0.00430 -0.00133
Cl28 -0.00173 -0.00046 0.00109
Cl29 0.00192 -0.00049 -0.00076
Cl30 -0.00162 0.00205 0.00121
Cl31 0.00140 0.00213 0.00170
Cl32 0.00110 -0.00172 0.00073
Cl33 0.00043 -0.00065 0.00033
Cl34 -0.00107 0.00091 -0.00018
Cl35 0.00051 -0.00150 -0.00154
Cl36 0.00106 -0.00197 0.00402
K1 0.00006 -0.00019 0.00001
K2 0.00155 -0.00022 -0.00036
K3 0.00108 -0.00099 -0.00018
K4 -0.00052 -0.00114 -0.00011
V1 -0.01928 -0.01511 0.00438
V2 0.00232 0.00116 0.00124
V3 0.00120 -0.00131 0.00147
V4 -0.00040 -0.00044 0.00096
V5 0.00262 0.00148 -0.00026
V6 -0.00454 -0.00806 0.00262
V7 0.00046 0.00041 -0.00248
V8 -0.00184 -0.00015 -0.00157
V9 0.00393 -0.02330 -0.00859
V10 0.00125 0.00139 0.00026
V11 0.00108 -0.00121 0.00010
V12 -0.00105 -0.00003 -0.00142
Rb1 -0.00079 -0.00015 0.00088
Rb2 0.00126 -0.00061 -0.00100
Rb3 -0.00043 0.00108 -0.00090
Rb4 0.00153 -0.00024 -0.00141
Tl1 0.00383 -0.00118 -0.00063
Tl2 0.00184 0.00162 0.00144
Tl3 -0.00160 0.00037 0.00234
Tl4 0.00213 -0.00280 0.00056

Cl3 moved by 0.00156 0.00347 0.01451; energy -139169.388216
Cl1 -0.00092 0.00079 0.00084
Cl2 -0.00078 0.00103 -0.00042
Cl3 -0.00780 -0.01503 -0.07747
Cl4 0.00012 0.00649 0.00810
Cl5 0.00118 -0.00091 -0.00048
Cl6 -0.00027 0.00063 0.00214
Cl7 0.00122 -0.00089 0.00031
Cl8 -0.00131 0.00010 -0.00301
Cl9 0.00097 0.00042 0.00104
Cl10 -0.00330 -0.00077 0.00000
Cl11 0.00163 0.00130 -0.00103
Cl12 0.00511 0.00314 0.00294
Cl13 0.00029 -0.00028 0.00108
Cl14 0.00045 0.00012 0.00075
Cl15 -0.00051 0.00250 -0.00126
Cl16 -0.00320 -0.00354 0.00520
Cl17 0.00041 0.00048 0.00030
Cl18 -0.00096 -0.00005 0.00150
Cl19 0.00011 0.00262 -0.00006
Cl20 0.00141 0.00141 -0.00086
Cl21 -0.00015 -0.00019 0.00080
Cl22 -0.00282 0.00293 0.00229
Cl23 0.00237 -0.00223 0.00192
Cl24 -0.00229 -0.00005 0.00070
Cl25 0.00065 -0.00016 0.00165
Cl26 -0.00143 0.00011 -0.00022
Cl27 -0.00164 0.00023 -0.00147
Cl28 -0.00149 0.00050 0.00083
Cl29 0.00197 -0.00057 -0.00056
Cl30 -0.00153 0.00189 0.00152
Cl31 -0.00491 0.00010 0.00256
Cl32 -0.00118 -0.00004 -0.00333
Cl33 0.00020 -0.00033 0.00110
Cl34 -0.00129 0.00128 -0.00023
Cl35 0.00039 -0.00135 -0.00177
Cl36 0.00008 -0.00319 0.00104
K1 0.00057 -0.00047 -0.00049
K2 0.00148 -0.00043 -0.00076
K3 0.00139 -0.00079 -0.00054
K4 -0.00001 -0.00026 0.00000
V1 -0.00348 -0.00079 0.00809
V2 -0.00007 -0.00108 0.00091
V3 0.00121 -0.00113 0.00087
V4 -0.00032 -0.00056 0.00004
V5 0.00112 -0.00176 0.00062
V6 0.01145 -0.00333 0.03853
V7 0.00099 0.00029 -0.00419
V8 -0.00193 -0.00015 -0.00203
V9 -0.00188 0.01573 0.01161
V10 0.00150 0.00015 0.00205
V11 0.00113 -0.00123 -0.00024
V12 -0.00097 0.00008 -0.00221
Rb1 -0.00055 0.00041 0.00169
Rb2 0.00064 -0.00005 -0.00115
Rb3 -0.00054 0.00101 -0.00048
Rb4 0.00137 -0.00035 -0.00132
Tl1 0.00338 -0.00259 -0.00204
Tl2 0.00274 0.00033 0.00238
Tl3 -0.00156 0.00024 0.00027
Tl4 0.00156 -0.00176 0.00194

Cl3 moved by -0.00156 -0.00347 -0.01451; energy -139169.388268
Cl1 -0.00075 0.00059 0.00005
Cl2 -0.00061 0.00093 -0.00121
Cl3 0.00744 0.01561 0.07228
Cl4 -0.00239 -0.00485 -0.00492
Cl5 0.00088 -0.00106 -0.00163
Cl6 -0.00045 0.00047 0.00100
Cl7 0.00118 -0.00044 0.00362
Cl8 -0.00178 -0.00015 -0.00199
Cl9 0.00133 0.00023 -0.00016
Cl10 0.00009 0.00027 -0.00347
Cl11 0.00127 0.00103 -0.00166
Cl12 -0.00619 0.00098 0.00119
Cl13 0.00042 -0.00054 0.00058
Cl14 0.00051 -0.00002 -0.00024
Cl15 -0.00205 -0.00015 0.00049
Cl16 0.00286 0.00374 -0.00192
Cl17 0.00015 0.00046 -0.00081
Cl18 -0.00120 -0.00013 0.00078
Cl19 0.00100 -0.00073 0.00229
Cl20 -0.00532 -0.00091 -0.00088
Cl21 0.00012 -0.00009 -0.00023
Cl22 -0.00096 -0.00110 -0.00285
Cl23 -0.00139 0.00000 -0.00427
Cl24 -0.00231 -0.00054 0.00160
Cl25 0.00084 0.00008 0.00115
Cl26 -0.00142 0.00026 -0.00097
Cl27 -0.00231 -0.00085 -0.00016
Cl28 -0.00142 0.00005 0.00136
Cl29 0.00193 -0.00020 -0.00121
Cl30 -0.00174 0.00229 0.00068
Cl31 0.00499 -0.00246 0.00082
Cl32 -0.00153 0.00341 -0.00061
Cl33 0.00056 -0.00073 -0.00004
Cl34 -0.00092 0.00102 -0.00017
Cl35 0.00032 -0.00098 -0.00198
Cl36 -0.00362 0.00409 0.00221
K1 0.00016 -0.00009 0.00003
K2 0.00152 -0.00035 0.00011
K3 0.00105 -0.00109 0.00097
K4 -0.00042 -0.00048 -0.00044
V1 0.00535 0.00104 -0.01337
V2 0.00206 0.00123 -0.00018
V3 0.00084 -0.00085 0.00291
V4 -0.00049 -0.00025 0.00165
V5 0.00208 -0.00068 -0.00115
V6 -0.01254 0.00244 -0.03084
V7 0.00030 0.00056 -0.00167
V8 -0.00191 -0.00024 -0.00074
V9 0.00536 -0.01599 -0.01619
V10 0.00126 -0.00123 0.00012
V11 0.00106 -0.00140 0.00062
V12 -0.00105 -0.00005 -0.00070
Rb1 -0.00142 0.00076 -0.00020
Rb2 0.00107 -0.00020 -0.00065
Rb3 -0.00066 0.00031 -0.00025
Rb4 0.00182 -0.00082 -0.00111
Tl1 0.00409 -0.00100 -0.00082
Tl2 0.00253 0.00050 0.00043
Tl3 -0.00173 0.00096 0.00323
Tl4 0.00217 -0.00267 -0.00047

Cl4 moved by 0.01500 0.00006 0.00000; energy -139169.388245
Cl1 -0.00076 0.00065 0.00042
Cl2 -0.00053 0.00095 -0.00073
Cl3 -0.00049 0.00203 -0.00047
Cl4 -0.07558 0.00344 0.00069
Cl5 0.00119 -0.00090 -0.00080
Cl6 -0.00057 0.00060 0.00173
Cl7 0.00147 -0.00071 0.00181
Cl8 0.00071 0.00204 -0.00351
Cl9 0.00234 0.00077 -0.00208
Cl10 -0.00164 -0.00021 -0.00164
Cl11 0.00589 0.00186 0.00152
Cl12 -0.00026 0.00218 0.00235
Cl13 0.00041 -0.00048 0.00092
Cl14 0.00065 0.00001 0.00035
Cl15 -0.00136 0.00152 -0.00050
Cl16 -0.00039 0.00225 0.00188
Cl17 0.00033 0.00022 0.00002
Cl18 -0.00103 0.00000 0.00109
Cl19 0.00168 -0.00342 0.00310
Cl20 0.00813 -0.00545 -0.00744
Cl21 -0.00002 -0.00008 0.00037
Cl22 -0.00199 0.00097 -0.00009
Cl23 0.00115 -0.00344 -0.00025
Cl24 -0.00240 -0.00033 0.00120
Cl25 0.00084 -0.00004 0.00144
Cl26 -0.00137 0.00010 -0.00054
Cl27 -0.00331 0.00088 -0.00418
Cl28 -0.00171 0.00205 0.00097
Cl29 0.00197 -0.00038 -0.00082
Cl30 -0.00166 0.00205 0.00117
Cl31 0.00743 0.00129 0.00584
Cl32 -0.00236 0.00100 -0.00218
Cl33 0.00030 -0.00099 -0.00040
Cl34 -0.00106 0.00117 -0.00016
Cl35 0.00050 -0.00106 -0.00183
Cl36 -0.00152 -0.00019 0.00414
K1 -0.00132 0.00044 0.00045
K2 0.00171 -0.00073 -0.00070
K3 0.00149 -0.00108 0.00025
K4 -0.00011 -0.00054 -0.00046
V1 0.00058 -0.00150 -0.00302
V2 0.03041 0.00894 -0.00770
V3 0.00089 -0.00105 0.00177
V4 -0.00069 -0.00010 0.00132
V5 0.00287 -0.00130 -0.00002
V6 0.01043 -0.00804 0.00020
V7 0.00057 0.00050 -0.00316
V8 -0.00200 -0.00013 -0.00150
V9 0.01280 -0.00150 0.00717
V10 0.00140 -0.00167 0.00108
V11 0.00102 -0.00120 0.00009
V12 -0.00122 -0.00003 -0.00133
Rb1 -0.00091 0.00083 0.00115
Rb2 -0.00023 0.00005 -0.00091
Rb3 -0.00036 0.00073 -0.00039
Rb4 0.00153 -0.00017 -0.00105
Tl1 0.00380 -0.00190 -0.00153
Tl2 0.00196 0.00073 0.00141
Tl3 -0.00016 0.00042 0.00248
Tl4 0.00058 -0.00213 0.00104

Cl4 moved by -0.01500 -0.00006 0.00000; energy -139169.388289
Cl1 -0.00091 0.00073 0.00048
Cl2 -0.00086 0.00101 -0.00090
Cl3 0.00116 -0.00134 -0.00249
Cl4 0.07126 -0.00291 0.00363
Cl5 0.00086 -0.00107 -0.00131
Cl6 -0.00015 0.00049 0.00141
Cl7 0.00092 -0.00064 0.00212
Cl8 -0.00379 -0.00204 -0.00151
Cl9 -0.00006 -0.00014 0.00302
Cl10 -0.00161 -0.00030 -0.00180
Cl11 -0.00289 0.00050 -0.00416
Cl12 -0.00071 0.00194 0.00178
Cl13 0.00031 -0.00033 0.00074
Cl14 0.00031 0.00009 0.00017
Cl15 -0.00119 0.00082 -0.00028
Cl16 0.00009 -0.00201 0.00135
Cl17 0.00024 0.00072 -0.00052
Cl18 -0.00112 -0.00018 0.00119
Cl19 -0.00056 0.00535 -0.00091
Cl20 -0.01181 0.00583 0.00553
Cl21 -0.00001 -0.00020 0.00020
Cl22 -0.00183 0.00093 -0.00039
Cl23 -0.00021 0.00120 -0.00215
Cl24 -0.00220 -0.00025 0.00110
Cl25 0.00065 -0.00005 0.00137
Cl26 -0.00148 0.00027 -0.00065
Cl27 -0.00065 -0.00152 0.00259
Cl28 -0.00122 -0.00152 0.00123
Cl29 0.00193 -0.00040 -0.00094
Cl30 -0.00162 0.00213 0.00105
Cl31 -0.00756 -0.00373 -0.00261
Cl32 -0.00033 0.00234 -0.00172
Cl33 0.00047 -0.00007 0.00147
Cl34 -0.00115 0.00113 -0.00024
Cl35 0.00021 -0.00126 -0.00192
Cl36 -0.00199 0.00109 -0.00093
K1 0.00203 -0.00100 -0.00091
K2 0.00129 -0.00005 0.00004
K3 0.00094 -0.00081 0.00018
K4 -0.00028 -0.00022 0.00020
V1 0.00114 0.00174 -0.00210
V2 -0.02630 -0.00774 0.00773
V3 0.00117 -0.00093 0.00200
V4 -0.00011 -0.00072 0.00036
V5 0.00032 -0.00114 -0.00050
V6 -0.01272 0.00763 0.00511
V7 0.00073 0.00034 -0.00272
V8 -0.00184 -0.00027 -0.00127
V9 -0.00930 0.00083 -0.01218
V10 0.00136 0.00060 0.00109
V11 0.00117 -0.00143 0.00029
V12 -0.00080 0.00005 -0.00160
Rb1 -0.00104 0.00034 0.00035
Rb2 0.00196 -0.00029 -0.00091
Rb3 -0.00084 0.00059 -0.00034
Rb4 0.00166 -0.00102 -0.00138
Tl1 0.00365 -0.00170 -0.00133
Tl2 0.00331 0.00009 0.00143
Tl3 -0.00315 0.00079 0.00101
Tl4 0.00316 -0.00229 0.00046

Cl4 moved by 0.00596 0.01376 0.00000; energy -139169.388316
Cl1 -0.00081 0.00065 0.00041
Cl2 -0.00066 0.00089 -0.00068
Cl3 0.00148 0.00215 0.00380
Cl4 -0.02822 -0.06096 0.00202
Cl5 0.00095 -0.00110 -0.00104
Cl6 -0.00039 0.00043 0.00160
Cl7 0.00140 0.00001 0.00201
Cl8 0.00138 0.00118 -0.00351
Cl9 0.00221 0.00035 -0.00156
Cl10 -0.00167 -0.00039 -0.00166
Cl11 0.00426 0.00073 0.00119
Cl12 -0.00016 0.00205 0.00243
Cl13 0.00037 -0.00039 0.00078
Cl14 0.00051 -0.00001 0.00020
Cl15 -0.00099 0.00191 -0.00039
Cl16 0.00135 0.00399 0.00207
Cl17 0.00029 0.00040 -0.00024
Cl18 -0.00104 0.00001 0.00103
Cl19 -0.00212 0.00445 -0.00187
Cl20 -0.00337 -0.00308 -0.00085
Cl21 0.00001 0.00010 0.00025
Cl22 -0.00198 0.00119 -0.00011
Cl23 -0.00178 0.00086 -0.00393
Cl24 -0.00239 0.00004 0.00079
Cl25 0.00070 -0.00005 0.00147
Cl26 -0.00147 0.00038 -0.00067
Cl27 -0.00137 0.00185 -0.00636
Cl28 0.00044 0.00429 0.00059
Cl29 0.00197 -0.00034 -0.00090
Cl30 -0.00162 0.00217 0.00117
Cl31 0.00425 -0.00108 0.00456
Cl32 -0.00237 0.00498 -0.00100
Cl33 -0.00022 0.00032 0.00260
Cl34 -0.00099 0.00109 -0.00033
Cl35 0.00051 -0.00063 -0.00187
Cl36 -0.00231 -0.00093 0.00169
K1 0.00018 0.00036 -0.00032
K2 0.00142 -0.00070 -0.00086
K3 0.00106 -0.00124 0.00075
K4 -0.00025 -0.00025 -0.00054
V1 -0.00048 -0.00098 -0.00345
V2 0.02048 0.01493 -0.00642
V3 0.00107 -0.00097 0.00176
V4 -0.00053 -0.00008 0.00124
V5 0.00176 -0.00317 0.00061
V6 -0.00343 0.02345 0.00921
V7 0.00066 0.00044 -0.00297
V8 -0.00192 -0.00030 -0.00127
V9 0.00522 0.00744 -0.00215
V10 0.00029 -0.00319 0.00112
V11 0.00106 -0.00133 0.00033
V12 -0.00080 -0.00002 -0.00197
Rb1 -0.00064 0.00047 0.00046
Rb2 0.00060 0.00025 -0.00073
Rb3 -0.00050 0.00069 0.00001
Rb4 0.00213 -0.00143 -0.00127
Tl1 0.00364 -0.00202 -0.00140
Tl2 0.00279 -0.00004 0.00179
Tl3 -0.00124 0.00174 0.00172
Tl4 0.00133 -0.00157 0.00069

Cl4 moved by -0.00596 -0.01376 0.00000; energy -139169.388309
Cl1 -0.00086 0.00074 0.00048
Cl2 -0.00073 0.00107 -0.00095
Cl3 -0.00083 -0.00149 -0.00687
Cl4 0.02381 0.06341 0.00194
Cl5 0.00111 -0.00087 -0.00106
Cl6 -0.00033 0.00067 0.00154
Cl7 0.00099 -0.00136 0.00192
Cl8 -0.00443 -0.00122 -0.00152
Cl9 0.00008 0.00031 0.00248
Cl10 -0.00158 -0.00012 -0.00178
Cl11 -0.00135 0.00160 -0.00386
Cl12 -0.00081 0.00208 0.00169
Cl13 0.00035 -0.00042 0.00088
Cl14 0.00045 0.00011 0.00032
Cl15 -0.00156 0.00043 -0.00039
Cl16 -0.00169 -0.00384 0.00114
Cl17 0.00028 0.00054 -0.00027
Cl18 -0.00111 -0.00019 0.00125
Cl19 0.00319 -0.00253 0.00405
Cl20 -0.00066 0.00364 -0.00082
Cl21 -0.00004 -0.00038 0.00033
Cl22 -0.00183 0.00071 -0.00037
Cl23 0.00274 -0.00307 0.00155
Cl24 -0.00221 -0.00062 0.00150
Cl25 0.00080 -0.00004 0.00133
Cl26 -0.00137 -0.00001 -0.00052
Cl27 -0.00256 -0.00246 0.00466
Cl28 -0.00330 -0.00364 0.00159
Cl29 0.00193 -0.00043 -0.00087
Cl30 -0.00165 0.00201 0.00104
Cl31 -0.00421 -0.00128 -0.00120
Cl32 -0.00028 -0.00170 -0.00293
Cl33 0.00097 -0.00137 -0.00151
Cl34 -0.00122 0.00121 -0.00007
Cl35 0.00021 -0.00170 -0.00188
Cl36 -0.00121 0.00182 0.00156
K1 0.00054 -0.00092 -0.00013
K2 0.00157 -0.00008 0.00020
K3 0.00137 -0.00065 -0.00032
K4 -0.00014 -0.00051 0.00029
V1 0.00223 0.00119 -0.00167
V2 -0.01690 -0.01411 0.00665
V3 0.00099 -0.00101 0.00201
V4 -0.00027 -0.00073 0.00044
V5 0.00145 0.00073 -0.00113
V6 0.00175 -0.02545 -0.00438
V7 0.00063 0.00040 -0.00291
V8 -0.00192 -0.00010 -0.00150
V9 -0.00148 -0.00826 -0.00227
V10 0.00246 0.00213 0.00105
V11 0.00113 -0.00130 0.00005
V12 -0.00122 0.00005 -0.00095
Rb1 -0.00132 0.00070 0.00104
Rb2 0.00111 -0.00050 -0.00109
Rb3 -0.00070 0.00064 -0.00074
Rb4 0.00105 0.00025 -0.00116
Tl1 0.00381 -0.00158 -0.00145
Tl2 0.00247 0.00087 0.00104
Tl3 -0.00206 -0.00054 0.00173
Tl4 0.00240 -0.00285 0.00080

Cl4 moved by 0.00156 0.00347 0.01451; energy -139169.388253
Cl1 -0.00086 0.00072 0.00091
Cl2 -0.00079 0.00112 -0.00049
Cl3 0.00151 0.00605 0.00488
Cl4 -0.00890 -0.01422 -0.07465
Cl5 0.00192 -0.00042 0.00013
Cl6 -0.00081 0.00068 0.00248
Cl7 0.00135 -0.00046 0.00164
Cl8 -0.00147 -0.00023 -0.00416
Cl9 -0.00035 -0.00018 0.00208
Cl10 -0.00176 -0.00008 -0.00081
Cl11 0.00590 0.00212 -0.00116
Cl12 -0.00024 0.00233 0.00259
Cl13 0.00041 -0.00054 0.00130
Cl14 0.00055 -0.00016 0.00055
Cl15 -0.00129 0.00139 -0.00050
Cl16 0.00019 0.00075 0.00094
Cl17 0.00045 -0.00061 0.00098
Cl18 -0.00100 -0.00030 0.00154
Cl19 0.00079 -0.00084 -0.00016
Cl20 -0.00719 0.00158 0.00012
Cl21 -0.00001 -0.00009 0.00017
Cl22 -0.00201 0.00107 0.00061
Cl23 0.00185 -0.00444 -0.00218
Cl24 -0.00233 -0.00049 0.00145
Cl25 0.00071 0.00007 0.00201
Cl26 -0.00149 0.00031 -0.00036
Cl27 -0.00512 -0.00422 0.00307
Cl28 -0.00072 0.00163 0.00016
Cl29 0.00198 -0.00037 -0.00061
Cl30 -0.00148 0.00226 0.00154
Cl31 0.00356 -0.00006 0.00187
Cl32 -0.00170 0.00332 -0.00309
Cl33 -0.00067 0.00137 0.00325
Cl34 -0.00115 0.00097 0.00055
Cl35 0.00030 -0.00094 -0.00243
Cl36 0.00051 -0.00095 0.00465
K1 0.00094 -0.00056 0.00074
K2 0.00124 -0.00101 -0.00047
K3 0.00138 -0.00046 0.00034
K4 -0.00019 -0.00062 -0.00135
V1 -0.00024 -0.00115 -0.00218
V2 -0.00291 -0.00058 0.01100
V3 0.00083 -0.00139 0.00095
V4 -0.00013 -0.00044 -0.00004
V5 0.00178 -0.00047 0.00057
V6 -0.00443 0.01521 0.01666
V7 0.00042 0.00067 -0.00409
V8 -0.00195 -0.00004 -0.00173
V9 0.01364 -0.00303 0.03139
V10 0.00087 -0.00110 0.00201
V11 0.00104 -0.00095 -0.00060
V12 -0.00061 -0.00032 -0.00259
Rb1 -0.00072 0.00035 0.00028
Rb2 0.00067 0.00016 0.00011
Rb3 -0.00045 0.00083 -0.00126
Rb4 0.00171 -0.00076 -0.00042
Tl1 0.00384 -0.00183 -0.00242
Tl2 0.00219 0.00086 0.00112
Tl3 -0.00094 0.00061 0.00299
Tl4 0.00137 -0.00206 0.00013

Cl4 moved by -0.00156 -0.00347 -0.01451; energy -139169.388197
Cl1 -0.00080 0.00067 -0.00001
Cl2 -0.00060 0.00085 -0.00114
Cl3 -0.00090 -0.00554 -0.00809
Cl4 0.00765 0.01578 0.07982
Cl5 0.00016 -0.00153 -0.00220
Cl6 0.00008 0.00042 0.00067
Cl7 0.00104 -0.00088 0.00229
Cl8 -0.00165 0.00017 -0.00084
Cl9 0.00262 0.00081 -0.00117
Cl10 -0.00149 -0.00043 -0.00262
Cl11 -0.00291 0.00022 -0.00154
Cl12 -0.00074 0.00180 0.00155
Cl13 0.00031 -0.00027 0.00037
Cl14 0.00041 0.00026 -0.00004
Cl15 -0.00126 0.00095 -0.00027
Cl16 -0.00048 -0.00048 0.00229
Cl17 0.00012 0.00153 -0.00145
Cl18 -0.00115 0.00012 0.00075
Cl19 0.00037 0.00266 0.00243
Cl20 0.00330 -0.00109 -0.00182
Cl21 -0.00002 -0.00018 0.00040
Cl22 -0.00180 0.00083 -0.00109
Cl23 -0.00090 0.00223 -0.00025
Cl24 -0.00227 -0.00009 0.00086
Cl25 0.00078 -0.00015 0.00080
Cl26 -0.00136 0.00006 -0.00083
Cl27 0.00121 0.00367 -0.00476
Cl28 -0.00219 -0.00109 0.00202
Cl29 0.00191 -0.00040 -0.00115
Cl30 -0.00179 0.00192 0.00067
Cl31 -0.00346 -0.00231 0.00154
Cl32 -0.00097 -0.00001 -0.00081
Cl33 0.00139 -0.00236 -0.00210
Cl34 -0.00106 0.00133 -0.00093
Cl35 0.00041 -0.00138 -0.00134
Cl36 -0.00407 0.00188 -0.00145
K1 -0.00020 0.00000 -0.00119
K2 0.00175 0.00023 -0.00018
K3 0.00105 -0.00141 0.00009
K4 -0.00019 -0.00015 0.00109
V1 0.00198 0.00137 -0.00296
V2 0.00480 0.00071 -0.01014
V3 0.00122 -0.00059 0.00281
V4 -0.00067 -0.00037 0.00172
V5 0.00142 -0.00196 -0.00111
V6 0.00232 -0.01607 -0.01133
V7 0.00086 0.00018 -0.00181
V8 -0.00189 -0.00035 -0.00104
V9 -0.01125 0.00284 -0.03840
V10 0.00188 0.00003 0.00017
V11 0.00114 -0.00167 0.00096
V12 -0.00141 0.00034 -0.00034
Rb1 -0.00124 0.00082 0.00121
Rb2 0.00106 -0.00040 -0.00192
Rb3 -0.00076 0.00050 0.00053
Rb4 0.00148 -0.00042 -0.00200
Tl1 0.00362 -0.00177 -0.00046
Tl2 0.00307 -0.00003 0.00169
Tl3 -0.00230 0.00056 0.00070
Tl4 0.00237 -0.00235 0.00133

Cl5 moved by 0.01500 0.00006 0.00000; energy -139169.388284
Cl1 0.00889 -0.00510 0.00550
Cl2 0.00647 0.00211 -0.00313
Cl3 0.00032 0.00032 -0.00135
Cl4 -0.00099 0.00059 0.00243
Cl5 -0.07245 -0.00473 -0.02069
Cl6 0.00679 0.00203 0.00225
Cl7 0.00119 -0.00065 0.00208
Cl8 -0.00161 0.00003 -0.00235
Cl9 0.00319 0.00029 0.00008
Cl10 -0.00266 0.00073 0.00113
Cl11 0.00089 0.00099 -0.00131
Cl12 -0.00009 0.00206 0.00221
Cl13 -0.00059 -0.00115 0.00093
Cl14 0.00150 -0.00286 -0.00051
Cl15 -0.00124 0.00119 -0.00032
Cl16 -0.00007 0.00021 0.00172
Cl17 0.00000 0.00269 -0.00105
Cl18 -0.00095 -0.00021 0.00094
Cl19 0.00054 0.00089 0.00122
Cl20 -0.00211 0.00021 -0.00061
Cl21 0.00005 -0.00027 0.00017
Cl22 -0.00279 0.00233 -0.00168
Cl23 -0.00025 0.00023 -0.00017
Cl24 -0.00213 -0.00039 0.00140
Cl25 0.00300 0.00218 0.00217
Cl26 -0.00112 0.00029 -0.00077
Cl27 -0.00201 -0.00031 -0.00058
Cl28 -0.00146 0.00023 0.00120
Cl29 0.00185 0.00182 -0.00156
Cl30 0.00041 -0.00178 0.00142
Cl31 0.00014 -0.00119 0.00186
Cl32 -0.00135 0.00179 -0.00178
Cl33 0.00119 -0.00096 0.00024
Cl34 -0.00108 0.00142 -0.00005
Cl35 0.00027 -0.00106 -0.00202
Cl36 -0.00157 0.00034 0.00172
K1 0.00018 -0.00013 0.00007
K2 0.00220 -0.00004 -0.00027
K3 0.00097 -0.00161 0.00052
K4 0.00137 -0.00054 -0.00146
V1 0.00079 0.00014 -0.00279
V2 0.00121 0.00023 0.00000
V3 0.03738 0.01199 0.01312
V4 -0.00289 0.00036 0.00197
V5 0.00154 -0.00124 -0.00053
V6 -0.00122 -0.00029 0.00204
V7 0.01237 -0.00826 0.00100
V8 -0.00210 0.00089 -0.00170
V9 0.00167 -0.00027 -0.00275
V10 0.00141 -0.00063 0.00106
V11 0.00089 -0.00272 0.00045
V12 -0.00372 0.00024 -0.00155
Rb1 -0.00082 0.00078 0.00008
Rb2 0.00094 -0.00013 -0.00087
Rb3 -0.00022 0.00058 -0.00037
Rb4 0.00160 -0.00067 -0.00121
Tl1 0.00283 -0.00209 -0.00105
Tl2 0.00271 0.00024 0.00125
Tl3 -0.00072 0.00122 0.00227
Tl4 0.00145 -0.00235 0.00003

Cl5 moved by -0.01500 -0.00006 0.00000; energy -139169.388264
Cl1 -0.01033 0.00636 -0.00443
Cl2 -0.00770 -0.00010 0.00144
Cl3 0.00033 0.00033 -0.00167
Cl4 -0.00131 0.00090 0.00056
Cl5 0.07242 0.00156 0.01743
Cl6 -0.00779 -0.00100 0.00088
Cl7 0.00120 -0.00070 0.00185
Cl8 -0.00149 -0.00007 -0.00264
Cl9 -0.00089 0.00036 0.00081
Cl10 -0.00063 -0.00126 -0.00461
Cl11 0.00202 0.00134 -0.00137
Cl12 -0.00089 0.00207 0.00191
Cl13 0.00130 0.00036 0.00073
Cl14 -0.00055 0.00295 0.00102
Cl15 -0.00131 0.00115 -0.00046
Cl16 -0.00023 0.00005 0.00151
Cl17 0.00057 -0.00175 0.00055
Cl18 -0.00121 0.00003 0.00134
Cl19 0.00058 0.00100 0.00101
Cl20 -0.00180 0.00029 -0.00113
Cl21 -0.00009 -0.00001 0.00041
Cl22 -0.00100 -0.00042 0.00115
Cl23 0.00121 -0.00246 -0.00223
Cl24 -0.00248 -0.00019 0.00090
Cl25 -0.00148 -0.00222 0.00065
Cl26 -0.00173 0.00008 -0.00041
Cl27 -0.00192 -0.00029 -0.00105
Cl28 -0.00145 0.00032 0.00099
Cl29 0.00202 -0.00261 -0.00021
Cl30 -0.00371 0.00604 0.00079
Cl31 -0.00004 -0.00119 0.00154
Cl32 -0.00133 0.00152 -0.00212
Cl33 -0.00043 -0.00011 0.00082
Cl34 -0.00113 0.00088 -0.00035
Cl35 0.00044 -0.00127 -0.00173
Cl36 -0.00197 0.00057 0.00151
K1 0.00056 -0.00043 -0.00053
K2 0.00078 -0.00076 -0.00036
K3 0.00146 -0.00027 -0.00010
K4 -0.00183 -0.00018 0.00133
V1 0.00096 0.00009 -0.00234
V2 0.00077 -0.00010 0.00072
V3 -0.03311 -0.01268 -0.00836
V4 0.00212 -0.00114 -0.00028
V5 0.00166 -0.00120 0.00001
V6 -0.00106 -0.00002 0.00329
V7 -0.01117 0.00909 -0.00683
V8 -0.00174 -0.00131 -0.00107
V9 0.00197 -0.00051 -0.00183
V10 0.00134 -0.00044 0.00111
V11 0.00130 0.00008 -0.00007
V12 0.00170 -0.00023 -0.00136
Rb1 -0.00113 0.00039 0.00143
Rb2 0.00078 -0.00012 -0.00095
Rb3 -0.00098 0.00075 -0.00036
Rb4 0.00158 -0.00051 -0.00123
Tl1 0.00462 -0.00150 -0.00182
Tl2 0.00257 0.00058 0.00158
Tl3 -0.00261 -0.00003 0.00119
Tl4 0.00230 -0.00207 0.00146

Cl5 moved by 0.00596 0.01376 0.00000; energy -139169.388232
Cl1 -0.00217 -0.00272 0.00032
Cl2 0.00431 0.00045 -0.00275
Cl3 0.00031 0.00019 -0.00134
Cl4 -0.00101 0.00053 0.00241
Cl5 -0.03154 -0.07094 -0.00266
Cl6 0.00365 0.00035 0.00209
Cl7 0.00119 -0.00064 0.00200
Cl8 -0.00151 0.00013 -0.00249
Cl9 0.00280 0.00021 0.00037
Cl10 -0.00056 0.00111 0.00391
Cl11 0.00103 0.00065 -0.00146
Cl12 -0.00033 0.00175 0.00211
Cl13 -0.00059 0.00272 0.00016
Cl14 -0.00236 0.00325 0.00194
Cl15 -0.00120 0.00124 -0.00057
Cl16 -0.00009 0.00024 0.00167
Cl17 0.00195 0.00461 -0.00022
Cl18 -0.00113 0.00042 0.00101
Cl19 0.00050 0.00097 0.00107
Cl20 -0.00210 0.00012 -0.00064
Cl21 -0.00040 0.00056 0.00023
Cl22 -0.00124 0.00261 -0.00524
Cl23 -0.00003 -0.00001 -0.00028
Cl24 -0.00222 -0.00016 0.00101
Cl25 0.00358 0.00125 0.00228
Cl26 -0.00134 0.00090 -0.00079
Cl27 -0.00204 -0.00022 -0.00058
Cl28 -0.00150 0.00028 0.00092
Cl29 0.00453 0.00472 -0.00081
Cl30 -0.00460 0.00636 0.00068
Cl31 0.00015 -0.00127 0.00189
Cl32 -0.00130 0.00178 -0.00196
Cl33 0.00083 -0.00133 -0.00002
Cl34 -0.00090 0.00186 -0.00003
Cl35 0.00053 -0.00093 -0.00242
Cl36 -0.00172 0.00072 0.00189
K1 0.00019 0.00002 0.00013
K2 0.00203 0.00225 -0.00196
K3 0.00089 -0.00212 0.00041
K4 0.00029 0.00100 -0.00042
V1 0.00081 0.00025 -0.00264
V2 0.00120 0.00028 0.00014
V3 0.02660 0.01787 0.00999
V4 -0.00040 0.00125 0.00102
V5 0.00165 -0.00145 -0.00014
V6 -0.00122 -0.00020 0.00207
V7 -0.00283 0.02904 -0.01037
V8 -0.00150 -0.00289 -0.00120
V9 0.00169 -0.00024 -0.00281
V10 0.00144 -0.00079 0.00148
V11 -0.00030 -0.00461 -0.00001
V12 -0.00191 0.00059 -0.00098
Rb1 -0.00079 0.00123 0.00063
Rb2 0.00097 -0.00015 -0.00131
Rb3 -0.00008 -0.00042 -0.00087
Rb4 0.00163 -0.00083 -0.00108
Tl1 0.00261 -0.00209 -0.00086
Tl2 0.00282 -0.00035 0.00194
Tl3 -0.00028 0.00308 0.00334
Tl4 0.00110 -0.00248 -0.00018

Cl5 moved by -0.00596 -0.01376 0.00000; energy -139169.388247
Cl1 0.00037 0.00417 0.00052
Cl2 -0.00567 0.00149 0.00110
Cl3 0.00033 0.00046 -0.00168
Cl4 -0.00129 0.00095 0.00057
Cl5 0.03126 0.06992 -0.00067
Cl6 -0.00443 0.00076 0.00106
Cl7 0.00120 -0.00071 0.00193
Cl8 -0.00159 -0.00017 -0.00251
Cl9 -0.00050 0.00044 0.00052
Cl10 -0.00270 -0.00164 -0.00733
Cl11 0.00188 0.00168 -0.00121
Cl12 -0.00064 0.00238 0.00201
Cl13 0.00134 -0.00356 0.00151
Cl14 0.00335 -0.00316 -0.00145
Cl15 -0.00136 0.00110 -0.00021
Cl16 -0.00021 0.00002 0.00156
Cl17 -0.00140 -0.00375 -0.00028
Cl18 -0.00103 -0.00059 0.00128
Cl19 0.00063 0.00092 0.00117
Cl20 -0.00181 0.00039 -0.00110
Cl21 0.00037 -0.00084 0.00035
Cl22 -0.00256 -0.00070 0.00477
Cl23 0.00098 -0.00220 -0.00211
Cl24 -0.00238 -0.00042 0.00128
Cl25 -0.00205 -0.00134 0.00054
Cl26 -0.00150 -0.00053 -0.00040
Cl27 -0.00189 -0.00039 -0.00106
Cl28 -0.00141 0.00026 0.00127
Cl29 -0.00056 -0.00540 -0.00095
Cl30 0.00127 -0.00215 0.00153
Cl31 -0.00005 -0.00110 0.00151
Cl32 -0.00137 0.00153 -0.00195
Cl33 -0.00006 0.00027 0.00109
Cl34 -0.00131 0.00045 -0.00036
Cl35 0.00019 -0.00140 -0.00133
Cl36 -0.00181 0.00018 0.00134
K1 0.00055 -0.00058 -0.00059
K2 0.00095 -0.00292 0.00114
K3 0.00155 0.00023 0.00002
K4 -0.00068 -0.00176 0.00017
V1 0.00094 -0.00002 -0.00248
V2 0.00078 -0.00014 0.00058
V3 -0.02262 -0.01893 -0.00545
V4 -0.00040 -0.00207 0.00065
V5 0.00155 -0.00100 -0.00038
V6 -0.00105 -0.00011 0.00326
V7 0.00473 -0.03019 0.00523
V8 -0.00235 0.00250 -0.00156
V9 0.00196 -0.00054 -0.00177
V10 0.00132 -0.00028 0.00069
V11 0.00248 0.00198 0.00037
V12 -0.00012 -0.00055 -0.00193
Rb1 -0.00117 -0.00006 0.00088
Rb2 0.00075 -0.00010 -0.00051
Rb3 -0.00112 0.00175 0.00014
Rb4 0.00156 -0.00034 -0.00135
Tl1 0.00486 -0.00152 -0.00199
Tl2 0.00245 0.00118 0.00088
Tl3 -0.00308 -0.00193 0.00004
Tl4 0.00264 -0.00194 0.00167

Cl5 moved by 0.00156 0.00347 0.01451; energy -139169.388438
Cl1 0.00514 -0.00291 0.00145
Cl2 -0.00304 -0.00035 -0.00211
Cl3 0.00036 0.00034 -0.00091
Cl4 -0.00087 0.00059 0.00288
Cl5 -0.02587 -0.01206 -0.04559
Cl6 0.00094 0.00070 0.00071
Cl7 0.00113 -0.00066 0.00231
Cl8 -0.00179 0.00000 -0.00192
Cl9 0.00379 0.00053 0.00013
Cl10 0.00218 0.00354 0.00502
Cl11 0.00134 0.00106 -0.00029
Cl12 -0.00046 0.00187 0.00253
Cl13 0.00031 -0.00076 -0.00066
Cl14 -0.00149 0.00397 -0.00013
Cl15 -0.00130 0.00111 -0.00004
Cl16 -0.00004 0.00018 0.00199
Cl17 -0.00005 0.00179 -0.00140
Cl18 -0.00127 -0.00001 0.00051
Cl19 0.00059 0.00090 0.00152
Cl20 -0.00214 0.00032 -0.00026
Cl21 0.00005 -0.00012 0.00008
Cl22 -0.00216 -0.00327 0.00344
Cl23 -0.00032 0.00051 0.00034
Cl24 -0.00216 -0.00039 0.00151
Cl25 0.00243 0.00089 0.00022
Cl26 -0.00127 0.00026 -0.00105
Cl27 -0.00194 -0.00028 -0.00029
Cl28 -0.00141 0.00014 0.00150
Cl29 0.00189 0.00107 -0.00184
Cl30 -0.00210 0.00271 0.00006
Cl31 0.00011 -0.00118 0.00220
Cl32 -0.00140 0.00183 -0.00148
Cl33 0.00085 -0.00118 0.00015
Cl34 -0.00100 0.00129 -0.00032
Cl35 0.00027 -0.00123 -0.00160
Cl36 -0.00154 0.00058 0.00201
K1 0.00036 -0.00008 -0.00061
K2 0.00170 -0.00231 0.00311
K3 0.00102 -0.00167 0.00062
K4 -0.00158 0.00061 0.00338
V1 0.00084 0.00021 -0.00333
V2 0.00097 0.00040 -0.00089
V3 0.01722 0.00746 0.01669
V4 -0.00058 -0.00011 0.00310
V5 0.00152 -0.00121 -0.00089
V6 -0.00136 -0.00034 0.00136
V7 0.00326 -0.00062 0.00719
V8 -0.00197 -0.00109 -0.00023
V9 0.00153 -0.00033 -0.00339
V10 0.00139 -0.00055 0.00048
V11 0.00089 -0.00224 0.00088
V12 -0.00143 0.00075 0.00018
Rb1 -0.00126 0.00091 -0.00017
Rb2 0.00102 -0.00031 -0.00143
Rb3 -0.00029 0.00003 -0.00026
Rb4 0.00162 -0.00066 -0.00146
Tl1 0.00393 -0.00155 -0.00099
Tl2 0.00237 0.00073 0.00078
Tl3 0.00005 0.00265 0.00553
Tl4 0.00105 -0.00245 -0.00030

Cl5 moved by -0.00156 -0.00347 -0.01451; energy -139169.388473
Cl1 -0.00679 0.00428 -0.00057
Cl2 0.00163 0.00230 0.00050
Cl3 0.00028 0.00031 -0.00211
Cl4 -0.00144 0.00090 0.00009
Cl5 0.02740 0.00960 0.04334
Cl6 -0.00164 0.00041 0.00245
Cl7 0.00126 -0.00069 0.00162
Cl8 -0.00130 -0.00004 -0.00308
Cl9 -0.00155 0.00012 0.00077
Cl10 -0.00531 -0.00393 -0.00829
Cl11 0.00156 0.00127 -0.00241
Cl12 -0.00052 0.00225 0.00158
Cl13 0.00041 -0.00003 0.00231
Cl14 0.00248 -0.00392 0.00066
Cl15 -0.00126 0.00123 -0.00074
Cl16 -0.00027 0.00007 0.00124
Cl17 0.00063 -0.00084 0.00091
Cl18 -0.00089 -0.00017 0.00178
Cl19 0.00054 0.00099 0.00071
Cl20 -0.00177 0.00018 -0.00149
Cl21 -0.00009 -0.00016 0.00051
Cl22 -0.00166 0.00509 -0.00387
Cl23 0.00129 -0.00275 -0.00275
Cl24 -0.00244 -0.00019 0.00078
Cl25 -0.00094 -0.00098 0.00256
Cl26 -0.00158 0.00011 -0.00014
Cl27 -0.00199 -0.00033 -0.00136
Cl28 -0.00151 0.00041 0.00069
Cl29 0.00200 -0.00186 0.00008
Cl30 -0.00116 0.00146 0.00216
Cl31 -0.00001 -0.00120 0.00120
Cl32 -0.00127 0.00148 -0.00244
Cl33 -0.00010 0.00012 0.00092
Cl34 -0.00121 0.00101 -0.00008
Cl35 0.00045 -0.00110 -0.00215
Cl36 -0.00200 0.00033 0.00121
K1 0.00038 -0.00049 0.00014
K2 0.00128 0.00166 -0.00387
K3 0.00141 -0.00020 -0.00021
K4 0.00102 -0.00130 -0.00343
V1 0.00090 0.00002 -0.00179
V2 0.00101 -0.00026 0.00163
V3 -0.01438 -0.00902 -0.01274
V4 -0.00020 -0.00072 -0.00145
V5 0.00168 -0.00124 0.00037
V6 -0.00092 0.00004 0.00398
V7 -0.00203 0.00155 -0.01314
V8 -0.00186 0.00070 -0.00256
V9 0.00212 -0.00045 -0.00118
V10 0.00137 -0.00052 0.00169
V11 0.00130 -0.00040 -0.00050
V12 -0.00058 -0.00072 -0.00310
Rb1 -0.00069 0.00026 0.00169
Rb2 0.00069 0.00007 -0.00039
Rb3 -0.00091 0.00130 -0.00046
Rb4 0.00156 -0.00051 -0.00097
Tl1 0.00352 -0.00205 -0.00186
Tl2 0.00290 0.00009 0.00206
Tl3 -0.00350 -0.00159 -0.00226
Tl4 0.00268 -0.00197 0.00180

Cl6 moved by 0.01500 0.00006 0.00000; energy -139169.388295
Cl1 0.00612 0.00199 -0.00171
Cl2 0.00843 -0.00429 0.00403
Cl3 0.00031 0.00030 -0.00140
Cl4 -0.00136 0.00080 0.00104
Cl5 0.00846 0.00029 -0.00080
Cl6 -0.06904 -0.00148 -0.01549
Cl7 0.00118 -0.00065 0.00202
Cl8 -0.00151 0.00002 -0.00249
Cl9 -0.00017 0.00116 0.00320
Cl10 -0.00106 -0.00038 -0.00199
Cl11 0.00271 0.00157 -0.00171
Cl12 -0.00079 0.00207 0.00212
Cl13 0.00058 -0.00028 0.00068
Cl14 0.00264 0.00217 0.00107
Cl15 -0.00124 0.00116 -0.00022
Cl16 -0.00023 0.00014 0.00177
Cl17 0.00181 -0.00236 0.00004
Cl18 -0.00128 0.00196 0.00039
Cl19 0.00053 0.00097 0.00116
Cl20 -0.00188 0.00025 -0.00091
Cl21 -0.00002 0.00013 0.00041
Cl22 -0.00131 0.00060 -0.00034
Cl23 0.00097 -0.00234 -0.00190
Cl24 -0.00277 -0.00033 0.00129
Cl25 0.00185 -0.00335 0.00052
Cl26 -0.00243 -0.00054 -0.00043
Cl27 -0.00195 -0.00027 -0.00084
Cl28 -0.00142 0.00033 0.00113
Cl29 0.00207 -0.00059 -0.00104
Cl30 -0.00178 0.00494 0.00034
Cl31 -0.00003 -0.00119 0.00182
Cl32 -0.00137 0.00158 -0.00197
Cl33 -0.00065 0.00045 -0.00038
Cl34 -0.00086 0.00083 -0.00037
Cl35 0.00046 -0.00132 -0.00151
Cl36 -0.00192 0.00065 0.00172
K1 0.00044 -0.00011 -0.00090
K2 0.00086 -0.00067 -0.00020
K3 0.00169 -0.00094 0.00007
K4 0.00123 0.00074 0.00144
V1 0.00091 0.00010 -0.00273
V2 0.00095 -0.00001 0.00049
V3 -0.00136 -0.00036 0.00258
V4 0.03139 0.01022 0.01064
V5 0.00162 -0.00123 -0.00031
V6 -0.00101 -0.00005 0.00282
V7 -0.00187 0.00072 -0.00314
V8 -0.00201 -0.00158 -0.00116
V9 0.00193 -0.00045 -0.00227
V10 0.00131 -0.00056 0.00082
V11 0.00093 -0.00033 -0.00011
V12 0.01087 -0.00902 0.00295
Rb1 -0.00109 0.00061 0.00114
Rb2 0.00048 -0.00019 -0.00137
Rb3 -0.00069 0.00046 -0.00016
Rb4 0.00158 -0.00057 -0.00137
Tl1 0.00455 -0.00086 -0.00208
Tl2 0.00263 0.00044 0.00148
Tl3 -0.00032 0.00089 0.00121
Tl4 0.00192 -0.00220 0.00095

Cl6 moved by -0.01500 -0.00006 0.00000; energy -139169.388296
Cl1 -0.00796 -0.00066 0.00268
Cl2 -0.01003 0.00637 -0.00582
Cl3 0.00033 0.00036 -0.00161
Cl4 -0.00094 0.00069 0.00194
Cl5 -0.00612 -0.00220 -0.00130
Cl6 0.07025 0.00367 0.01972
Cl7 0.00121 -0.00070 0.00191
Cl8 -0.00158 -0.00006 -0.00251
Cl9 0.00250 -0.00048 -0.00228
Cl10 -0.00219 -0.00013 -0.00145
Cl11 0.00020 0.00077 -0.00098
Cl12 -0.00019 0.00206 0.00200
Cl13 0.00014 -0.00053 0.00098
Cl14 -0.00171 -0.00211 -0.00057
Cl15 -0.00132 0.00118 -0.00056
Cl16 -0.00008 0.00012 0.00146
Cl17 -0.00122 0.00324 -0.00054
Cl18 -0.00086 -0.00213 0.00190
Cl19 0.00059 0.00091 0.00107
Cl20 -0.00203 0.00025 -0.00083
Cl21 -0.00002 -0.00042 0.00017
Cl22 -0.00250 0.00130 -0.00014
Cl23 -0.00001 0.00012 -0.00050
Cl24 -0.00183 -0.00026 0.00101
Cl25 -0.00033 0.00329 0.00229
Cl26 -0.00041 0.00090 -0.00076
Cl27 -0.00198 -0.00033 -0.00080
Cl28 -0.00149 0.00022 0.00106
Cl29 0.00183 -0.00018 -0.00072
Cl30 -0.00150 -0.00075 0.00187
Cl31 0.00012 -0.00118 0.00158
Cl32 -0.00131 0.00174 -0.00194
Cl33 0.00139 -0.00152 0.00147
Cl34 -0.00135 0.00148 -0.00003
Cl35 0.00026 -0.00100 -0.00224
Cl36 -0.00162 0.00026 0.00150
K1 0.00029 -0.00046 0.00044
K2 0.00214 -0.00012 -0.00045
K3 0.00075 -0.00094 0.00036
K4 -0.00156 -0.00145 -0.00160
V1 0.00084 0.00012 -0.00239
V2 0.00104 0.00015 0.00024
V3 0.00338 -0.00164 0.00118
V4 -0.03424 -0.01225 -0.00992
V5 0.00158 -0.00121 -0.00021
V6 -0.00127 -0.00025 0.00252
V7 0.00317 0.00014 -0.00274
V8 -0.00183 0.00121 -0.00161
V9 0.00171 -0.00033 -0.00231
V10 0.00145 -0.00051 0.00135
V11 0.00125 -0.00228 0.00048
V12 -0.01281 0.00906 -0.00591
Rb1 -0.00088 0.00057 0.00037
Rb2 0.00123 -0.00005 -0.00045
Rb3 -0.00051 0.00086 -0.00057
Rb4 0.00160 -0.00060 -0.00107
Tl1 0.00293 -0.00272 -0.00082
Tl2 0.00263 0.00039 0.00135
Tl3 -0.00293 0.00028 0.00222
Tl4 0.00181 -0.00222 0.00055

Cl6 moved by 0.00596 0.01376 0.00000; energy -139169.388251
Cl1 0.00389 0.00037 -0.00123
Cl2 -0.00190 -0.00239 -0.00085
Cl3 0.00030 0.00022 -0.00137
Cl4 -0.00118 0.00062 0.00147
Cl5 0.00535 -0.00131 -0.00077
Cl6 -0.02900 -0.07023 0.00264
Cl7 0.00125 -0.00068 0.00186
Cl8 -0.00153 0.00009 -0.00255
Cl9 0.00124 0.00120 0.00487
Cl10 -0.00138 -0.00040 -0.00142
Cl11 0.00136 0.00093 -0.00125
Cl12 -0.00052 0.00143 0.00226
Cl13 0.00040 0.00031 0.00090
Cl14 0.00312 0.00135 0.00105
Cl15 -0.00149 0.00121 -0.00135
Cl16 -0.00023 0.00019 0.00166
Cl17 -0.00169 0.00364 -0.00040
Cl18 0.00100 0.00419 0.00112
Cl19 0.00062 0.00104 0.00089
Cl20 -0.00194 0.00019 -0.00085
Cl21 0.00024 0.00054 0.00019
Cl22 -0.00207 0.00048 -0.00021
Cl23 0.00057 -0.00124 -0.00146
Cl24 -0.00119 0.00007 0.00027
Cl25 -0.00292 0.00397 0.00363
Cl26 -0.00247 0.00352 -0.00136
Cl27 -0.00195 -0.00017 -0.00086
Cl28 -0.00136 0.00037 0.00080
Cl29 0.00185 0.00007 -0.00095
Cl30 0.00035 0.00772 0.00095
Cl31 0.00002 -0.00130 0.00183
Cl32 -0.00139 0.00165 -0.00206
Cl33 0.00110 0.00006 -0.00427
Cl34 -0.00230 0.00284 0.00013
Cl35 0.00021 -0.00107 -0.00213
Cl36 -0.00184 0.00078 0.00205
K1 0.00065 0.00032 -0.00009
K2 0.00077 -0.00048 0.00024
K3 0.00173 -0.00171 -0.00009
K4 0.00134 0.00200 0.00155
V1 0.00084 0.00043 -0.00257
V2 0.00093 0.00013 0.00044
V3 0.00131 0.00043 0.00149
V4 0.02264 0.01689 0.00845
V5 0.00156 -0.00152 0.00040
V6 -0.00104 -0.00004 0.00264
V7 -0.00031 0.00099 -0.00299
V8 -0.00311 -0.00365 -0.00143
V9 0.00176 -0.00035 -0.00248
V10 0.00156 -0.00081 0.00159
V11 0.00170 -0.00392 -0.00023
V12 -0.00484 0.03109 -0.00966
Rb1 -0.00111 0.00087 0.00103
Rb2 0.00052 -0.00032 -0.00129
Rb3 -0.00102 -0.00050 -0.00060
Rb4 0.00168 -0.00101 -0.00062
Tl1 0.00460 0.00072 -0.00265
Tl2 0.00264 0.00010 0.00155
Tl3 -0.00130 0.00251 0.00195
Tl4 0.00201 -0.00238 0.00014

Cl6 moved by -0.00596 -0.01376 0.00000; energy -139169.388240
Cl1 -0.00559 0.00103 0.00215
Cl2 0.00064 0.00430 -0.00072
Cl3 0.00034 0.00043 -0.00165
Cl4 -0.00112 0.00086 0.00153
Cl5 -0.00323 -0.00068 -0.00134
Cl6 0.03054 0.07028 0.00175
Cl7 0.00113 -0.00066 0.00207
Cl8 -0.00157 -0.00013 -0.00245
Cl9 0.00107 -0.00054 -0.00401
Cl10 -0.00187 -0.00011 -0.00202
Cl11 0.00154 0.00139 -0.00142
Cl12 -0.00046 0.00270 0.00186
Cl13 0.00031 -0.00112 0.00077
Cl14 -0.00221 -0.00125 -0.00055
Cl15 -0.00107 0.00114 0.00059
Cl16 -0.00007 0.00007 0.00157
Cl17 0.00230 -0.00273 -0.00010
Cl18 -0.00322 -0.00445 0.00116
Cl19 0.00050 0.00084 0.00135
Cl20 -0.00197 0.00031 -0.00089
Cl21 -0.00027 -0.00082 0.00038
Cl22 -0.00174 0.00143 -0.00028
Cl23 0.00038 -0.00095 -0.00093
Cl24 -0.00342 -0.00065 0.00203
Cl25 0.00437 -0.00404 -0.00080
Cl26 -0.00040 -0.00312 0.00015
Cl27 -0.00199 -0.00043 -0.00078
Cl28 -0.00156 0.00017 0.00140
Cl29 0.00205 -0.00084 -0.00081
Cl30 -0.00359 -0.00341 0.00126
Cl31 0.00008 -0.00107 0.00157
Cl32 -0.00129 0.00167 -0.00185
Cl33 -0.00034 -0.00113 0.00531
Cl34 0.00009 -0.00054 -0.00053
Cl35 0.00051 -0.00125 -0.00162
Cl36 -0.00169 0.00012 0.00118
K1 0.00009 -0.00089 -0.00038
K2 0.00222 -0.00029 -0.00090
K3 0.00070 -0.00018 0.00052
K4 -0.00163 -0.00269 -0.00164
V1 0.00090 -0.00021 -0.00256
V2 0.00106 0.00001 0.00027
V3 0.00074 -0.00240 0.00230
V4 -0.02526 -0.01860 -0.00753
V5 0.00164 -0.00092 -0.00093
V6 -0.00123 -0.00027 0.00268
V7 0.00162 -0.00016 -0.00290
V8 -0.00072 0.00325 -0.00134
V9 0.00188 -0.00043 -0.00211
V10 0.00120 -0.00025 0.00058
V11 0.00050 0.00129 0.00060
V12 0.00220 -0.02908 0.00594
Rb1 -0.00085 0.00030 0.00048
Rb2 0.00120 0.00007 -0.00053
Rb3 -0.00018 0.00183 -0.00013
Rb4 0.00150 -0.00016 -0.00181
Tl1 0.00286 -0.00441 -0.00010
Tl2 0.00262 0.00072 0.00128
Tl3 -0.00199 -0.00131 0.00154
Tl4 0.00172 -0.00204 0.00135

Cl6 moved by 0.00156 0.00347 0.01451; energy -139169.388487
Cl1 -0.00299 -0.00056 -0.00081
Cl2 0.00504 -0.00246 0.00026
Cl3 0.00050 0.00038 -0.00094
Cl4 -0.00101 0.00068 0.00239
Cl5 0.00279 -0.00081 -0.00199
Cl6 -0.02492 -0.00912 -0.04234
Cl7 0.00104 -0.00065 0.00244
Cl8 -0.00173 -0.00009 -0.00194
Cl9 0.00348 0.00317 0.00569
Cl10 -0.00121 -0.00028 -0.00189
Cl11 0.00053 0.00057 -0.00003
Cl12 -0.00058 0.00197 0.00335
Cl13 0.00056 -0.00030 0.00039
Cl14 0.00200 0.00109 -0.00104
Cl15 -0.00108 0.00109 0.00062
Cl16 -0.00003 0.00028 0.00217
Cl17 0.00010 0.00093 -0.00121
Cl18 -0.00129 0.00142 -0.00003
Cl19 0.00050 0.00086 0.00161
Cl20 -0.00212 0.00028 -0.00036
Cl21 0.00003 0.00003 0.00003
Cl22 -0.00131 0.00062 -0.00042
Cl23 0.00023 0.00007 -0.00005
Cl24 -0.00340 -0.00059 0.00213
Cl25 -0.00196 0.00462 0.00118
Cl26 -0.00145 -0.00015 -0.00219
Cl27 -0.00192 -0.00042 -0.00041
Cl28 -0.00146 0.00009 0.00154
Cl29 0.00173 -0.00042 -0.00148
Cl30 -0.00178 0.00389 0.00002
Cl31 0.00005 -0.00104 0.00231
Cl32 -0.00137 0.00184 -0.00151
Cl33 0.00030 -0.00393 0.00350
Cl34 -0.00004 -0.00003 -0.00023
Cl35 0.00051 -0.00131 -0.00150
Cl36 -0.00178 0.00067 0.00217
K1 0.00019 0.00007 -0.00108
K2 0.00147 -0.00003 0.00013
K3 0.00140 -0.00157 0.00049
K4 0.00213 0.00195 0.00398
V1 0.00052 0.00004 -0.00385
V2 0.00097 0.00033 -0.00076
V3 0.00106 -0.00070 0.00358
V4 0.01491 0.00749 0.01539
V5 0.00159 -0.00097 -0.00120
V6 -0.00131 -0.00029 0.00155
V7 0.00002 0.00115 -0.00129
V8 -0.00203 -0.00123 -0.00057
V9 0.00158 -0.00034 -0.00329
V10 0.00122 -0.00050 0.00023
V11 0.00091 -0.00220 0.00168
V12 0.00236 -0.00251 0.00969
Rb1 -0.00084 0.00054 0.00041
Rb2 0.00068 -0.00042 -0.00158
Rb3 -0.00045 0.00078 -0.00008
Rb4 0.00157 -0.00047 -0.00159
Tl1 0.00365 -0.00285 0.00112
Tl2 0.00254 0.00048 0.00087
Tl3 -0.00212 0.00116 0.00485
Tl4 0.00202 -0.00229 -0.00010

Cl6 moved by -0.00156 -0.00347 -0.01451; energy -139169.388437
Cl1 0.00135 0.00196 0.00169
Cl2 -0.00645 0.00444 -0.00186
Cl3 0.00014 0.00027 -0.00207
Cl4 -0.00130 0.00081 0.00061
Cl5 -0.00075 -0.00117 -0.00013
Cl6 0.02471 0.01061 0.04564
Cl7 0.00134 -0.00070 0.00150
Cl8 -0.00137 0.00005 -0.00305
Cl9 -0.00128 -0.00262 -0.00495
Cl10 -0.00202 -0.00023 -0.00156
Cl11 0.00239 0.00177 -0.00265
Cl12 -0.00040 0.00216 0.00080
Cl13 0.00016 -0.00051 0.00126
Cl14 -0.00104 -0.00098 0.00158
Cl15 -0.00147 0.00125 -0.00139
Cl16 -0.00027 -0.00002 0.00107
Cl17 0.00046 0.00003 0.00070
Cl18 -0.00085 -0.00158 0.00231
Cl19 0.00062 0.00103 0.00062
Cl20 -0.00179 0.00022 -0.00138
Cl21 -0.00006 -0.00032 0.00055
Cl22 -0.00249 0.00127 -0.00007
Cl23 0.00072 -0.00229 -0.00234
Cl24 -0.00121 0.00000 0.00017
Cl25 0.00341 -0.00464 0.00161
Cl26 -0.00139 0.00050 0.00102
Cl27 -0.00202 -0.00018 -0.00123
Cl28 -0.00146 0.00045 0.00066
Cl29 0.00217 -0.00036 -0.00029
Cl30 -0.00151 0.00028 0.00217
Cl31 0.00005 -0.00134 0.00109
Cl32 -0.00130 0.00147 -0.00239
Cl33 0.00046 0.00295 -0.00250
Cl34 -0.00216 0.00232 -0.00018
Cl35 0.00020 -0.00102 -0.00225
Cl36 -0.00176 0.00023 0.00106
K1 0.00054 -0.00064 0.00061
K2 0.00153 -0.00074 -0.00080
K3 0.00103 -0.00032 -0.00007
K4 -0.00229 -0.00253 -0.00394
V1 0.00122 0.00019 -0.00129
V2 0.00101 -0.00019 0.00148
V3 0.00098 -0.00127 0.00022
V4 -0.01650 -0.00872 -0.01393
V5 0.00161 -0.00147 0.00067
V6 -0.00097 -0.00002 0.00377
V7 0.00127 -0.00031 -0.00458
V8 -0.00181 0.00084 -0.00221
V9 0.00206 -0.00045 -0.00130
V10 0.00154 -0.00057 0.00193
V11 0.00127 -0.00043 -0.00129
V12 -0.00433 0.00246 -0.01253
Rb1 -0.00112 0.00063 0.00109
Rb2 0.00103 0.00018 -0.00025
Rb3 -0.00074 0.00055 -0.00064
Rb4 0.00162 -0.00070 -0.00086
Tl1 0.00381 -0.00082 -0.00391
Tl2 0.00273 0.00035 0.00196
Tl3 -0.00102 -0.00002 -0.00153
Tl4 0.00172 -0.00213 0.00159

Cl7 moved by 0.01500 0.00006 0.00000; energy -139169.388277
Cl1 -0.00091 0.00067 0.00050
Cl2 -0.00069 0.00100 -0.00085
Cl3 0.00249 0.00248 -0.00223
Cl4 -0.00088 0.00085 0.00160
Cl5 0.00102 -0.00099 -0.00111
Cl6 -0.00038 0.00062 0.00140
Cl7 -0.07357 -0.00375 0.02019
Cl8 -0.00143 -0.00014 -0.00235
Cl9 0.00100 0.00037 0.00050
Cl10 -0.00151 -0.00053 -0.00170
Cl11 0.00154 0.00099 -0.00130
Cl12 -0.00150 0.00285 -0.00050
Cl13 0.00040 -0.00041 0.00079
Cl14 0.00048 0.00002 0.00016
Cl15 0.00866 -0.00468 -0.00563
Cl16 0.00723 0.00148 0.00401
Cl17 0.00035 0.00047 -0.00036
Cl18 -0.00120 -0.00016 0.00103
Cl19 0.00048 0.00352 0.00187
Cl20 -0.00021 -0.00310 -0.00117
Cl21 -0.00039 -0.00015 0.00012
Cl22 -0.00149 0.00097 -0.00032
Cl23 0.00131 -0.00141 -0.00117
Cl24 -0.00316 0.00104 0.00276
Cl25 0.00074 0.00001 0.00125
Cl26 -0.00137 0.00017 -0.00091
Cl27 -0.00300 -0.00095 -0.00089
Cl28 -0.00058 -0.00266 0.00180
Cl29 0.00193 -0.00040 -0.00092
Cl30 -0.00166 0.00213 0.00102
Cl31 -0.00014 0.00084 0.00229
Cl32 0.00560 0.00297 -0.00254
Cl33 0.00021 -0.00022 0.00026
Cl34 -0.00088 0.00107 -0.00038
Cl35 0.00097 -0.00129 -0.00169
Cl36 -0.00185 0.00073 0.00155
K1 0.00023 -0.00062 -0.00036
K2 0.00154 -0.00040 -0.00038
K3 0.00110 -0.00088 -0.00007
K4 -0.00041 -0.00049 0.00026
V1 0.03672 0.01287 -0.01323
V2 0.00084 0.00108 0.00074
V3 0.00109 -0.00095 0.00195
V4 -0.00028 -0.00040 0.00086
V5 0.01356 -0.01085 -0.00455
V6 -0.00380 0.00017 0.00291
V7 0.00057 0.00045 -0.00283
V8 -0.00184 -0.00015 -0.00121
V9 0.00171 -0.00180 -0.00258
V10 -0.00088 0.00006 0.00042
V11 0.00096 -0.00133 0.00047
V12 -0.00107 -0.00010 -0.00116
Rb1 0.00161 -0.00006 0.00361
Rb2 0.00142 0.00040 -0.00074
Rb3 -0.00053 0.00062 -0.00030
Rb4 0.00359 0.00109 -0.00371
Tl1 0.00391 -0.00146 -0.00064
Tl2 0.00165 0.00009 0.00097
Tl3 -0.00172 0.00062 0.00181
Tl4 0.00244 -0.00237 0.00073

Cl7 moved by -0.01500 -0.00006 0.00000; energy -139169.388252
Cl1 -0.00075 0.00071 0.00040
Cl2 -0.00070 0.00096 -0.00077
Cl3 -0.00183 -0.00178 -0.00080
Cl4 -0.00142 0.00064 0.00139
Cl5 0.00103 -0.00098 -0.00099
Cl6 -0.00034 0.00047 0.00174
Cl7 0.07393 0.00124 -0.01512
Cl8 -0.00167 0.00010 -0.00265
Cl9 0.00130 0.00028 0.00039
Cl10 -0.00174 0.00003 -0.00175
Cl11 0.00136 0.00134 -0.00138
Cl12 0.00049 0.00126 0.00466
Cl13 0.00032 -0.00040 0.00087
Cl14 0.00048 0.00009 0.00035
Cl15 -0.01097 0.00689 0.00467
Cl16 -0.00736 -0.00116 -0.00071
Cl17 0.00022 0.00047 -0.00015
Cl18 -0.00096 -0.00002 0.00125
Cl19 0.00064 -0.00164 0.00037
Cl20 -0.00372 0.00367 -0.00056
Cl21 0.00036 -0.00013 0.00045
Cl22 -0.00232 0.00093 -0.00017
Cl23 -0.00036 -0.00080 -0.00121
Cl24 -0.00141 -0.00161 -0.00042
Cl25 0.00076 -0.00010 0.00156
Cl26 -0.00148 0.00020 -0.00028
Cl27 -0.00094 0.00036 -0.00075
Cl28 -0.00236 0.00318 0.00039
Cl29 0.00197 -0.00038 -0.00084
Cl30 -0.00161 0.00205 0.00119
Cl31 0.00021 -0.00323 0.00112
Cl32 -0.00854 0.00028 -0.00135
Cl33 0.00056 -0.00085 0.00081
Cl34 -0.00134 0.00124 -0.00002
Cl35 -0.00026 -0.00104 -0.00205
Cl36 -0.00168 0.00017 0.00167
K1 0.00050 0.00006 -0.00011
K2 0.00145 -0.00038 -0.00028
K3 0.00134 -0.00100 0.00050
K4 0.00003 -0.00028 -0.00051
V1 -0.03283 -0.01138 0.00715
V2 0.00115 -0.00096 -0.00002
V3 0.00097 -0.00103 0.00183
V4 -0.00052 -0.00041 0.00082
V5 -0.01046 0.00839 0.00398
V6 0.00153 -0.00049 0.00242
V7 0.00072 0.00039 -0.00304
V8 -0.00200 -0.00024 -0.00156
V9 0.00193 0.00100 -0.00201
V10 0.00367 -0.00110 0.00174
V11 0.00123 -0.00130 -0.00010
V12 -0.00096 0.00013 -0.00176
Rb1 -0.00366 0.00129 -0.00226
Rb2 0.00029 -0.00067 -0.00112
Rb3 -0.00067 0.00071 -0.00043
Rb4 -0.00045 -0.00233 0.00138
Tl1 0.00356 -0.00214 -0.00222
Tl2 0.00361 0.00074 0.00187
Tl3 -0.00158 0.00058 0.00168
Tl4 0.00129 -0.00205 0.00077

Cl7 moved by 0.00596 0.01376 0.00000; energy -139169.388222
Cl1 -0.00090 0.00058 0.00049
Cl2 -0.00067 0.00107 -0.00085
Cl3 0.00311 0.00161 -0.00231
Cl4 -0.00107 0.00148 0.00158
Cl5 0.00105 -0.00096 -0.00107
Cl6 -0.00034 0.00056 0.00152
Cl7 -0.03128 -0.07282 0.00156
Cl8 -0.00165 0.00050 -0.00234
Cl9 0.00141 0.00050 0.00087
Cl10 -0.00168 -0.00017 -0.00184
Cl11 0.00102 0.00187 -0.00149
Cl12 0.00010 0.00317 -0.00282
Cl13 0.00045 -0.00041 0.00103
Cl14 0.00042 0.00000 0.00054
Cl15 -0.00266 -0.00220 -0.00024
Cl16 0.00503 -0.00027 0.00360
Cl17 0.00031 0.00043 -0.00022
Cl18 -0.00114 -0.00023 0.00122
Cl19 0.00242 0.00568 0.00130
Cl20 -0.00429 0.00391 -0.00050
Cl21 -0.00016 -0.00055 0.00028
Cl22 -0.00194 0.00066 -0.00024
Cl23 0.00071 -0.00139 -0.00088
Cl24 -0.00174 0.00116 0.00651
Cl25 0.00074 0.00010 0.00118
Cl26 -0.00139 0.00014 -0.00084
Cl27 -0.00298 0.00299 -0.00011
Cl28 -0.00476 0.00392 -0.00082
Cl29 0.00192 -0.00034 -0.00090
Cl30 -0.00162 0.00214 0.00107
Cl31 0.00238 0.00370 0.00154
Cl32 0.00263 0.00139 -0.00244
Cl33 0.00031 -0.00016 0.00009
Cl34 -0.00100 0.00137 -0.00013
Cl35 0.00063 -0.00139 -0.00201
Cl36 -0.00154 0.00116 0.00159
K1 0.00009 -0.00123 -0.00021
K2 0.00160 -0.00046 0.00008
K3 0.00112 -0.00071 -0.00015
K4 -0.00051 -0.00054 0.00036
V1 0.02609 0.01861 -0.01021
V2 0.00150 -0.00262 0.00034
V3 0.00108 -0.00098 0.00204
V4 -0.00035 -0.00045 0.00057
V5 -0.00170 0.02791 0.00662
V6 -0.00213 0.00037 0.00242
V7 0.00069 0.00054 -0.00312
V8 -0.00184 -0.00005 -0.00151
V9 0.00051 -0.00374 -0.00221
V10 0.00162 0.00103 0.00130
V11 0.00098 -0.00144 0.00023
V12 -0.00114 -0.00009 -0.00107
Rb1 -0.00075 0.00176 0.00085
Rb2 0.00131 0.00404 0.00275
Rb3 -0.00046 0.00030 -0.00080
Rb4 0.00403 0.00258 -0.00449
Tl1 0.00410 -0.00079 -0.00147
Tl2 0.00140 0.00005 0.00070
Tl3 -0.00167 0.00031 0.00166
Tl4 0.00262 -0.00361 0.00140

Cl7 moved by -0.00596 -0.01376 0.00000; energy -139169.388226
Cl1 -0.00077 0.00081 0.00041
Cl2 -0.00072 0.00089 -0.00078
Cl3 -0.00243 -0.00096 -0.00072
Cl4 -0.00122 0.00000 0.00142
Cl5 0.00101 -0.00101 -0.00104
Cl6 -0.00038 0.00054 0.00162
Cl7 0.03135 0.07251 0.00345
Cl8 -0.00145 -0.00053 -0.00265
Cl9 0.00090 0.00015 0.00001
Cl10 -0.00157 -0.00035 -0.00160
Cl11 0.00188 0.00046 -0.00119
Cl12 -0.00109 0.00095 0.00692
Cl13 0.00027 -0.00040 0.00063
Cl14 0.00054 0.00010 -0.00003
Cl15 -0.00003 0.00461 -0.00048
Cl16 -0.00530 0.00051 -0.00034
Cl17 0.00026 0.00051 -0.00029
Cl18 -0.00102 0.00005 0.00106
Cl19 -0.00132 -0.00390 0.00093
Cl20 0.00034 -0.00338 -0.00123
Cl21 0.00013 0.00026 0.00029
Cl22 -0.00187 0.00124 -0.00025
Cl23 0.00024 -0.00082 -0.00151
Cl24 -0.00286 -0.00173 -0.00425
Cl25 0.00075 -0.00019 0.00162
Cl26 -0.00145 0.00023 -0.00035
Cl27 -0.00093 -0.00363 -0.00154
Cl28 0.00188 -0.00339 0.00304
Cl29 0.00198 -0.00044 -0.00087
Cl30 -0.00165 0.00204 0.00114
Cl31 -0.00221 -0.00599 0.00186
Cl32 -0.00536 0.00194 -0.00146
Cl33 0.00046 -0.00090 0.00098
Cl34 -0.00121 0.00094 -0.00027
Cl35 0.00008 -0.00093 -0.00174
Cl36 -0.00200 -0.00025 0.00163
K1 0.00065 0.00066 -0.00026
K2 0.00139 -0.00031 -0.00074
K3 0.00131 -0.00118 0.00057
K4 0.00013 -0.00022 -0.00061
V1 -0.02247 -0.01749 0.00433
V2 0.00048 0.00276 0.00037
V3 0.00097 -0.00100 0.00173
V4 -0.00045 -0.00036 0.00111
V5 0.00552 -0.03239 -0.00789
V6 -0.00016 -0.00067 0.00290
V7 0.00060 0.00031 -0.00276
V8 -0.00200 -0.00034 -0.00126
V9 0.00312 0.00297 -0.00237
V10 0.00115 -0.00210 0.00088
V11 0.00121 -0.00119 0.00014
V12 -0.00088 0.00011 -0.00185
Rb1 -0.00120 -0.00059 0.00067
Rb2 0.00038 -0.00416 -0.00438
Rb3 -0.00074 0.00103 0.00008
Rb4 -0.00095 -0.00383 0.00224
Tl1 0.00336 -0.00281 -0.00139
Tl2 0.00387 0.00076 0.00214
Tl3 -0.00162 0.00089 0.00183
Tl4 0.00111 -0.00081 0.00010

Cl7 moved by 0.00156 0.00347 0.01451; energy -139169.388451
Cl1 -0.00085 0.00067 0.00092
Cl2 -0.00075 0.00100 -0.00054
Cl3 0.00009 0.00006 -0.00312
Cl4 -0.00128 0.00104 0.00118
Cl5 0.00114 -0.00099 -0.00072
Cl6 -0.00030 0.00041 0.00206
Cl7 0.01019 -0.02715 -0.04703
Cl8 -0.00133 0.00012 -0.00307
Cl9 0.00151 0.00054 0.00104
Cl10 -0.00166 -0.00044 -0.00138
Cl11 0.00108 0.00160 -0.00147
Cl12 -0.00302 -0.00033 0.00507
Cl13 0.00037 -0.00031 0.00132
Cl14 0.00038 0.00018 0.00090
Cl15 -0.00771 0.00300 0.00068
Cl16 0.00513 0.00133 0.00147
Cl17 0.00026 0.00047 0.00019
Cl18 -0.00087 0.00001 0.00168
Cl19 0.00157 0.00178 0.00022
Cl20 -0.00285 0.00180 -0.00158
Cl21 0.00011 -0.00031 0.00156
Cl22 -0.00196 0.00103 0.00021
Cl23 0.00002 -0.00078 -0.00108
Cl24 -0.00179 0.00442 0.00737
Cl25 0.00072 -0.00009 0.00168
Cl26 -0.00156 0.00016 -0.00012
Cl27 -0.00241 0.00163 -0.00200
Cl28 -0.00060 -0.00244 -0.00004
Cl29 0.00200 -0.00043 -0.00058
Cl30 -0.00158 0.00197 0.00148
Cl31 0.00128 -0.00015 0.00071
Cl32 -0.00096 0.00125 -0.00292
Cl33 0.00043 -0.00076 0.00087
Cl34 -0.00124 0.00137 0.00019
Cl35 0.00002 -0.00131 -0.00210
Cl36 -0.00170 0.00065 0.00143
K1 0.00026 -0.00050 0.00002
K2 0.00139 -0.00023 -0.00059
K3 0.00107 -0.00091 -0.00031
K4 -0.00002 -0.00025 -0.00045
V1 -0.00265 0.00095 0.00811
V2 0.00124 -0.00035 0.00148
V3 0.00105 -0.00090 0.00133
V4 -0.00039 -0.00056 -0.00002
V5 -0.00299 0.01546 0.01396
V6 -0.00118 -0.00071 0.00402
V7 0.00075 0.00033 -0.00380
V8 -0.00165 -0.00035 -0.00256
V9 0.00135 -0.00115 -0.00155
V10 0.00134 0.00018 0.00282
V11 0.00120 -0.00141 -0.00047
V12 -0.00093 0.00016 -0.00204
Rb1 0.00217 -0.00039 0.00607
Rb2 0.00089 0.00531 0.00575
Rb3 -0.00048 0.00030 -0.00092
Rb4 -0.00081 -0.00250 0.00323
Tl1 0.00442 -0.00187 -0.00265
Tl2 0.00194 0.00003 0.00157
Tl3 -0.00159 0.00040 0.00126
Tl4 0.00176 -0.00205 0.00126

Cl7 moved by -0.00156 -0.00347 -0.01451; energy -139169.388394
Cl1 -0.00082 0.00072 -0.00002
Cl2 -0.00064 0.00096 -0.00109
Cl3 0.00053 0.00058 0.00011
Cl4 -0.00102 0.00045 0.00181
Cl5 0.00091 -0.00098 -0.00139
Cl6 -0.00041 0.00068 0.00109
Cl7 -0.00769 0.02633 0.05093
Cl8 -0.00177 -0.00016 -0.00193
Cl9 0.00081 0.00011 -0.00015
Cl10 -0.00159 -0.00007 -0.00206
Cl11 0.00182 0.00074 -0.00121
Cl12 0.00209 0.00451 -0.00100
Cl13 0.00035 -0.00050 0.00035
Cl14 0.00057 -0.00007 -0.00038
Cl15 0.00519 -0.00066 -0.00143
Cl16 -0.00536 -0.00105 0.00175
Cl17 0.00031 0.00047 -0.00069
Cl18 -0.00128 -0.00019 0.00061
Cl19 -0.00044 0.00012 0.00202
Cl20 -0.00105 -0.00131 -0.00017
Cl21 -0.00014 0.00003 -0.00097
Cl22 -0.00186 0.00087 -0.00069
Cl23 0.00092 -0.00142 -0.00131
Cl24 -0.00283 -0.00517 -0.00526
Cl25 0.00078 0.00001 0.00113
Cl26 -0.00129 0.00021 -0.00107
Cl27 -0.00151 -0.00223 0.00038
Cl28 -0.00232 0.00300 0.00222
Cl29 0.00190 -0.00035 -0.00119
Cl30 -0.00169 0.00221 0.00073
Cl31 -0.00117 -0.00223 0.00268
Cl32 -0.00170 0.00206 -0.00099
Cl33 0.00033 -0.00031 0.00019
Cl34 -0.00097 0.00094 -0.00058
Cl35 0.00069 -0.00102 -0.00165
Cl36 -0.00183 0.00026 0.00180
K1 0.00047 -0.00007 -0.00048
K2 0.00160 -0.00054 -0.00007
K3 0.00136 -0.00098 0.00073
K4 -0.00036 -0.00051 0.00019
V1 0.00427 -0.00076 -0.01314
V2 0.00075 0.00048 -0.00075
V3 0.00101 -0.00108 0.00244
V4 -0.00042 -0.00025 0.00169
V5 0.00639 -0.01867 -0.01463
V6 -0.00109 0.00039 0.00133
V7 0.00055 0.00051 -0.00209
V8 -0.00219 -0.00005 -0.00023
V9 0.00230 0.00037 -0.00304
V10 0.00143 -0.00124 -0.00063
V11 0.00100 -0.00122 0.00084
V12 -0.00109 -0.00013 -0.00089
Rb1 -0.00435 0.00167 -0.00479
Rb2 0.00081 -0.00519 -0.00718
Rb3 -0.00072 0.00103 0.00019
Rb4 0.00388 0.00123 -0.00555
Tl1 0.00304 -0.00173 -0.00022
Tl2 0.00333 0.00079 0.00126
Tl3 -0.00170 0.00080 0.00223
Tl4 0.00197 -0.00236 0.00023

Cl8 moved by 0.01500 0.00006 0.00000; energy -139169.388262
Cl1 -0.00078 0.00074 0.00033
Cl2 -0.00075 0.00095 -0.00088
Cl3 0.00059 0.00044 -0.00132
Cl4 0.00109 0.00292 0.00083
Cl5 0.00097 -0.00091 -0.00132
Cl6 -0.00032 0.00056 0.00138
Cl7 0.00132 -0.00083 0.00221
Cl8 -0.07223 -0.00202 0.01473
Cl9 0.00139 0.00016 0.00038
Cl10 -0.00200 -0.00026 -0.00185
Cl11 0.00058 0.00225 -0.00438
Cl12 -0.00027 0.00182 0.00221
Cl13 0.00053 -0.00053 -0.00008
Cl14 0.00050 0.00013 -0.00001
Cl15 -0.00016 -0.00186 0.00056
Cl16 -0.00112 -0.00066 0.00154
Cl17 0.00020 0.00057 -0.00050
Cl18 -0.00109 -0.00009 0.00102
Cl19 0.00848 0.00247 0.00020
Cl20 -0.00219 0.00236 -0.00005
Cl21 0.00012 -0.00030 -0.00012
Cl22 -0.00255 0.00195 -0.00105
Cl23 0.00047 -0.00085 -0.00130
Cl24 -0.00041 -0.00028 0.00151
Cl25 0.00078 -0.00010 0.00123
Cl26 -0.00139 0.00014 -0.00073
Cl27 0.00453 0.00074 0.00143
Cl28 0.00812 -0.00524 -0.00346
Cl29 0.00188 -0.00042 -0.00096
Cl30 -0.00162 0.00206 0.00099
Cl31 0.00186 -0.00466 0.00122
Cl32 -0.00165 0.00412 -0.00121
Cl33 0.00083 -0.00053 0.00034
Cl34 -0.00159 0.00100 -0.00023
Cl35 -0.00085 0.00005 -0.00067
Cl36 -0.00136 0.00004 0.00193
K1 0.00222 -0.00054 0.00149
K2 0.00164 -0.00017 0.00032
K3 0.00127 -0.00104 0.00036
K4 -0.00017 -0.00046 -0.00011
V1 0.00067 0.00121 -0.00236
V2 0.03479 0.01138 -0.00966
V3 0.00108 -0.00098 0.00204
V4 -0.00041 -0.00039 0.00108
V5 -0.00099 -0.00059 -0.00142
V6 -0.00125 -0.00154 0.00235
V7 0.00055 0.00025 -0.00232
V8 -0.00219 -0.00016 -0.00084
V9 -0.00074 -0.00007 -0.00217
V10 0.01352 -0.00967 -0.00291
V11 0.00128 -0.00121 0.00045
V12 -0.00108 0.00011 -0.00121
Rb1 -0.00116 0.00006 0.00046
Rb2 0.00122 -0.00018 -0.00091
Rb3 -0.00075 0.00079 -0.00063
Rb4 0.00082 -0.00083 -0.00148
Tl1 0.00381 -0.00182 -0.00145
Tl2 0.00337 0.00116 0.00130
Tl3 -0.00209 0.00043 0.00249
Tl4 0.00272 -0.00167 0.00122

Cl8 moved by -0.01500 -0.00006 0.00000; energy -139169.388298
Cl1 -0.00088 0.00064 0.00056
Cl2 -0.00064 0.00102 -0.00074
Cl3 0.00006 0.00021 -0.00169
Cl4 -0.00341 -0.00148 0.00218
Cl5 0.00108 -0.00106 -0.00079
Cl6 -0.00040 0.00054 0.00176
Cl7 0.00107 -0.00052 0.00172
Cl8 0.07121 0.00316 -0.02087
Cl9 0.00092 0.00049 0.00051
Cl10 -0.00125 -0.00025 -0.00159
Cl11 0.00236 0.00010 0.00166
Cl12 -0.00071 0.00232 0.00191
Cl13 0.00019 -0.00028 0.00174
Cl14 0.00045 -0.00003 0.00052
Cl15 -0.00238 0.00422 -0.00134
Cl16 0.00083 0.00090 0.00169
Cl17 0.00037 0.00038 -0.00001
Cl18 -0.00106 -0.00009 0.00126
Cl19 -0.00706 -0.00052 0.00201
Cl20 -0.00169 -0.00185 -0.00170
Cl21 -0.00016 0.00002 0.00070
Cl22 -0.00127 -0.00004 0.00056
Cl23 0.00048 -0.00136 -0.00108
Cl24 -0.00418 -0.00030 0.00079
Cl25 0.00071 0.00001 0.00158
Cl26 -0.00146 0.00023 -0.00046
Cl27 -0.00861 -0.00140 -0.00312
Cl28 -0.01126 0.00590 0.00582
Cl29 0.00202 -0.00035 -0.00080
Cl30 -0.00166 0.00212 0.00122
Cl31 -0.00173 0.00221 0.00218
Cl32 -0.00103 -0.00080 -0.00269
Cl33 -0.00007 -0.00053 0.00072
Cl34 -0.00062 0.00131 -0.00017
Cl35 0.00154 -0.00239 -0.00312
Cl36 -0.00218 0.00086 0.00129
K1 -0.00141 -0.00007 -0.00184
K2 0.00135 -0.00061 -0.00098
K3 0.00116 -0.00084 0.00007
K4 -0.00021 -0.00030 -0.00014
V1 0.00107 -0.00096 -0.00277
V2 -0.03501 -0.01253 0.01133
V3 0.00098 -0.00100 0.00174
V4 -0.00040 -0.00042 0.00060
V5 0.00416 -0.00188 0.00091
V6 -0.00103 0.00124 0.00298
V7 0.00074 0.00059 -0.00355
V8 -0.00165 -0.00024 -0.00193
V9 0.00439 -0.00070 -0.00241
V10 -0.01068 0.00864 0.00513
V11 0.00091 -0.00141 -0.00008
V12 -0.00094 -0.00008 -0.00171
Rb1 -0.00080 0.00111 0.00105
Rb2 0.00050 -0.00007 -0.00091
Rb3 -0.00045 0.00054 -0.00009
Rb4 0.00237 -0.00035 -0.00096
Tl1 0.00365 -0.00178 -0.00141
Tl2 0.00193 -0.00032 0.00150
Tl3 -0.00121 0.00078 0.00100
Tl4 0.00104 -0.00273 0.00031

Cl8 moved by 0.00596 0.01376 0.00000; energy -139169.388239
Cl1 -0.00079 0.00089 0.00040
Cl2 -0.00076 0.00088 -0.00074
Cl3 0.00036 0.00102 -0.00147
Cl4 0.00159 0.00201 0.00076
Cl5 0.00105 -0.00083 -0.00118
Cl6 -0.00031 0.00064 0.00141
Cl7 0.00113 -0.00018 0.00208
Cl8 -0.03096 -0.06989 -0.00223
Cl9 0.00129 0.00050 0.00036
Cl10 -0.00065 0.00006 -0.00086
Cl11 0.00265 0.00246 -0.00688
Cl12 -0.00159 0.00371 0.00194
Cl13 0.00048 -0.00055 -0.00005
Cl14 0.00049 0.00026 0.00002
Cl15 -0.00430 0.00457 -0.00248
Cl16 -0.00122 0.00341 0.00221
Cl17 0.00025 0.00059 -0.00044
Cl18 -0.00109 -0.00002 0.00109
Cl19 0.00494 0.00071 0.00042
Cl20 0.00013 0.00459 -0.00075
Cl21 -0.00011 -0.00006 0.00037
Cl22 -0.00237 0.00188 -0.00108
Cl23 0.00069 -0.00039 -0.00118
Cl24 -0.00071 -0.00027 0.00108
Cl25 0.00054 -0.00012 0.00232
Cl26 -0.00136 0.00009 -0.00042
Cl27 0.00246 -0.00076 0.00100
Cl28 -0.00257 -0.00315 0.00112
Cl29 0.00196 -0.00058 -0.00064
Cl30 -0.00164 0.00193 0.00118
Cl31 -0.00229 0.00249 0.00229
Cl32 0.00040 0.00642 -0.00210
Cl33 0.00049 -0.00078 0.00060
Cl34 -0.00146 0.00039 -0.00021
Cl35 0.00058 0.00016 0.00321
Cl36 -0.00177 -0.00049 0.00183
K1 0.00070 0.00115 -0.00020
K2 0.00176 0.00034 -0.00040
K3 0.00130 -0.00149 -0.00025
K4 -0.00016 -0.00061 -0.00020
V1 0.00140 -0.00249 -0.00225
V2 0.02499 0.01783 -0.00729
V3 0.00104 -0.00111 0.00139
V4 -0.00039 -0.00047 0.00105
V5 0.00163 0.00023 -0.00031
V6 -0.00238 -0.00346 0.00275
V7 0.00050 0.00014 -0.00233
V8 -0.00211 -0.00025 -0.00124
V9 0.00095 0.00024 -0.00254
V10 -0.00280 0.03030 0.00934
V11 0.00128 -0.00093 0.00006
V12 -0.00085 0.00012 -0.00179
Rb1 -0.00142 -0.00078 0.00080
Rb2 0.00137 -0.00111 -0.00051
Rb3 -0.00080 0.00105 -0.00065
Rb4 0.00078 -0.00082 -0.00170
Tl1 0.00389 -0.00203 -0.00084
Tl2 0.00347 0.00266 0.00072
Tl3 -0.00236 0.00027 0.00249
Tl4 0.00272 -0.00036 0.00095

Cl8 moved by -0.00596 -0.01376 0.00000; energy -139169.388258
Cl1 -0.00088 0.00050 0.00049
Cl2 -0.00063 0.00108 -0.00090
Cl3 0.00028 -0.00037 -0.00155
Cl4 -0.00393 -0.00052 0.00224
Cl5 0.00100 -0.00114 -0.00093
Cl6 -0.00041 0.00045 0.00173
Cl7 0.00126 -0.00118 0.00186
Cl8 0.03025 0.06885 -0.00402
Cl9 0.00101 0.00016 0.00053
Cl10 -0.00260 -0.00057 -0.00259
Cl11 0.00026 -0.00012 0.00423
Cl12 0.00062 0.00042 0.00219
Cl13 0.00024 -0.00026 0.00170
Cl14 0.00047 -0.00015 0.00049
Cl15 0.00171 -0.00222 0.00169
Cl16 0.00089 -0.00313 0.00103
Cl17 0.00032 0.00036 -0.00006
Cl18 -0.00106 -0.00015 0.00120
Cl19 -0.00375 0.00116 0.00182
Cl20 -0.00409 -0.00417 -0.00099
Cl21 0.00008 -0.00023 0.00021
Cl22 -0.00145 0.00002 0.00059
Cl23 0.00026 -0.00182 -0.00120
Cl24 -0.00389 -0.00031 0.00122
Cl25 0.00095 0.00003 0.00047
Cl26 -0.00148 0.00028 -0.00077
Cl27 -0.00642 0.00017 -0.00265
Cl28 -0.00021 0.00364 0.00101
Cl29 0.00194 -0.00020 -0.00113
Cl30 -0.00163 0.00225 0.00104
Cl31 0.00245 -0.00490 0.00111
Cl32 -0.00305 -0.00300 -0.00180
Cl33 0.00027 -0.00028 0.00046
Cl34 -0.00076 0.00192 -0.00019
Cl35 0.00013 -0.00250 -0.00694
Cl36 -0.00176 0.00139 0.00140
K1 0.00004 -0.00172 -0.00026
K2 0.00123 -0.00111 -0.00026
K3 0.00113 -0.00040 0.00067
K4 -0.00022 -0.00015 -0.00005
V1 0.00035 0.00272 -0.00287
V2 -0.02492 -0.01863 0.00875
V3 0.00102 -0.00087 0.00239
V4 -0.00041 -0.00034 0.00063
V5 0.00157 -0.00266 -0.00024
V6 0.00011 0.00315 0.00257
V7 0.00079 0.00070 -0.00355
V8 -0.00173 -0.00014 -0.00153
V9 0.00270 -0.00104 -0.00204
V10 0.00493 -0.02937 -0.00644
V11 0.00091 -0.00170 0.00032
V12 -0.00117 -0.00009 -0.00112
Rb1 -0.00055 0.00195 0.00071
Rb2 0.00035 0.00087 -0.00131
Rb3 -0.00040 0.00027 -0.00008
Rb4 0.00240 -0.00035 -0.00073
Tl1 0.00357 -0.00157 -0.00201
Tl2 0.00185 -0.00179 0.00201
Tl3 -0.00094 0.00093 0.00100
Tl4 0.00101 -0.00413 0.00045

Cl8 moved by 0.00156 0.00347 0.01451; energy -139169.388431
Cl1 -0.00090 0.00074 0.00083
Cl2 -0.00070 0.00098 -0.00017
Cl3 0.00017 0.00057 -0.00200
Cl4 -0.00140 0.00045 -0.00010
Cl5 0.00117 -0.00099 -0.00051
Cl6 -0.00034 0.00052 0.00209
Cl7 0.00132 -0.00045 0.00139
Cl8 0.00771 -0.02438 -0.04563
Cl9 0.00103 0.00018 0.00083
Cl10 -0.00034 0.00009 -0.00047
Cl11 -0.00204 -0.00213 0.00299
Cl12 -0.00188 0.00381 0.00181
Cl13 0.00019 -0.00034 0.00170
Cl14 0.00043 -0.00001 0.00067
Cl15 -0.00067 -0.00121 -0.00168
Cl16 -0.00067 0.00212 0.00033
Cl17 0.00038 0.00031 0.00030
Cl18 -0.00099 -0.00010 0.00155
Cl19 0.00136 0.00073 -0.00009
Cl20 -0.00076 0.00090 -0.00193
Cl21 -0.00027 0.00006 0.00081
Cl22 -0.00148 0.00027 0.00053
Cl23 0.00054 -0.00086 -0.00135
Cl24 -0.00398 -0.00046 0.00075
Cl25 0.00049 0.00004 0.00274
Cl26 -0.00138 0.00026 -0.00002
Cl27 0.00237 0.00075 -0.00111
Cl28 -0.00781 0.00195 0.00189
Cl29 0.00212 -0.00043 -0.00026
Cl30 -0.00160 0.00208 0.00151
Cl31 -0.00078 -0.00002 0.00092
Cl32 -0.00010 0.00273 -0.00312
Cl33 0.00042 -0.00050 0.00117
Cl34 -0.00124 0.00098 0.00011
Cl35 0.00040 0.00379 0.00452
Cl36 -0.00207 0.00040 0.00118
K1 0.00210 -0.00059 0.00351
K2 0.00199 -0.00037 -0.00134
K3 0.00138 -0.00143 -0.00050
K4 -0.00017 -0.00041 -0.00045
V1 0.00133 -0.00033 -0.00089
V2 -0.00088 0.00170 0.01033
V3 0.00106 -0.00119 0.00064
V4 -0.00034 -0.00030 0.00006
V5 0.00179 -0.00094 0.00193
V6 -0.00158 -0.00095 0.00343
V7 0.00073 0.00052 -0.00380
V8 -0.00177 -0.00030 -0.00227
V9 0.00178 -0.00066 -0.00080
V10 -0.00312 0.01543 0.01528
V11 0.00109 -0.00125 -0.00093
V12 -0.00085 -0.00016 -0.00260
Rb1 -0.00120 0.00029 0.00124
Rb2 0.00081 0.00007 -0.00063
Rb3 -0.00067 0.00073 -0.00081
Rb4 0.00110 -0.00096 -0.00122
Tl1 0.00374 -0.00185 -0.00191
Tl2 0.00154 -0.00095 0.00479
Tl3 -0.00109 0.00078 0.00099
Tl4 0.00251 0.00031 0.00377

Cl8 moved by -0.00156 -0.00347 -0.01451; energy -139169.388511
Cl1 -0.00076 0.00064 0.00006
Cl2 -0.00069 0.00098 -0.00146
Cl3 0.00047 0.00009 -0.00101
Cl4 -0.00088 0.00106 0.00309
Cl5 0.00088 -0.00098 -0.00160
Cl6 -0.00038 0.00058 0.00104
Cl7 0.00107 -0.00090 0.00255
Cl8 -0.01081 0.02367 0.04042
Cl9 0.00128 0.00047 0.00005
Cl10 -0.00294 -0.00061 -0.00299
Cl11 0.00488 0.00439 -0.00560
Cl12 0.00094 0.00027 0.00232
Cl13 0.00053 -0.00047 -0.00005
Cl14 0.00053 0.00011 -0.00017
Cl15 -0.00188 0.00353 0.00092
Cl16 0.00036 -0.00187 0.00287
Cl17 0.00019 0.00064 -0.00081
Cl18 -0.00117 -0.00007 0.00072
Cl19 -0.00025 0.00115 0.00233
Cl20 -0.00316 -0.00038 0.00021
Cl21 0.00024 -0.00034 -0.00025
Cl22 -0.00234 0.00164 -0.00102
Cl23 0.00041 -0.00135 -0.00105
Cl24 -0.00060 -0.00012 0.00156
Cl25 0.00101 -0.00013 0.00004
Cl26 -0.00147 0.00012 -0.00118
Cl27 -0.00637 -0.00137 -0.00051
Cl28 0.00488 -0.00141 0.00027
Cl29 0.00177 -0.00034 -0.00150
Cl30 -0.00167 0.00210 0.00070
Cl31 0.00087 -0.00234 0.00250
Cl32 -0.00258 0.00057 -0.00078
Cl33 0.00035 -0.00056 -0.00012
Cl34 -0.00096 0.00133 -0.00052
Cl35 0.00031 -0.00595 -0.00811
Cl36 -0.00146 0.00050 0.00206
K1 -0.00118 -0.00007 -0.00377
K2 0.00100 -0.00040 0.00070
K3 0.00105 -0.00046 0.00093
K4 -0.00021 -0.00035 0.00020
V1 0.00041 0.00056 -0.00426
V2 0.00298 -0.00154 -0.00968
V3 0.00101 -0.00078 0.00315
V4 -0.00046 -0.00051 0.00163
V5 0.00139 -0.00149 -0.00249
V6 -0.00070 0.00064 0.00190
V7 0.00056 0.00032 -0.00207
V8 -0.00207 -0.00010 -0.00050
V9 0.00185 -0.00012 -0.00380
V10 0.00566 -0.01568 -0.01293
V11 0.00109 -0.00138 0.00131
V12 -0.00118 0.00019 -0.00030
Rb1 -0.00076 0.00089 0.00025
Rb2 0.00091 -0.00032 -0.00119
Rb3 -0.00053 0.00060 0.00009
Rb4 0.00208 -0.00022 -0.00121
Tl1 0.00371 -0.00175 -0.00094
Tl2 0.00379 0.00184 -0.00205
Tl3 -0.00221 0.00042 0.00252
Tl4 0.00122 -0.00492 -0.00248

Cl9 moved by 0.01500 0.00006 0.00000; energy -139169.388475
Cl1 -0.00062 0.00003 -0.00194
Cl2 0.00046 -0.00255 -0.00348
Cl3 0.00021 0.00030 -0.00168
Cl4 0.00006 0.00139 -0.00035
Cl5 0.00308 -0.00006 0.00130
Cl6 -0.00170 0.00121 0.00402
Cl7 0.00104 -0.00033 0.00226
Cl8 -0.00131 0.00003 -0.00267
Cl9 -0.04683 0.00052 0.01550
Cl10 -0.00139 -0.00026 -0.00174
Cl11 0.00531 0.00170 -0.00396
Cl12 -0.00058 0.00205 0.00201
Cl13 0.00062 -0.00026 0.00059
Cl14 0.00625 0.00124 -0.00394
Cl15 -0.00137 0.00118 -0.00051
Cl16 -0.00031 -0.00048 0.00083
Cl17 0.00081 0.00005 0.00031
Cl18 -0.00201 0.00101 0.00075
Cl19 0.00043 0.00100 0.00113
Cl20 -0.00148 0.00000 -0.00087
Cl21 -0.00004 0.00163 0.00021
Cl22 -0.00179 0.00084 -0.00033
Cl23 0.00150 -0.00174 -0.00203
Cl24 -0.00236 -0.00022 0.00106
Cl25 0.00066 -0.00015 0.00128
Cl26 -0.00127 0.00030 -0.00053
Cl27 -0.00199 -0.00018 -0.00102
Cl28 -0.00149 0.00042 0.00101
Cl29 0.00207 -0.00071 -0.00081
Cl30 -0.00170 0.00246 0.00108
Cl31 -0.00032 -0.00122 0.00203
Cl32 -0.00126 0.00152 -0.00212
Cl33 -0.00032 0.00193 0.00072
Cl34 -0.00111 0.00111 -0.00016
Cl35 0.00063 -0.00151 -0.00197
Cl36 -0.00184 0.00047 0.00151
K1 0.00164 -0.00177 0.00057
K2 0.00101 -0.00151 -0.00040
K3 0.00381 -0.00434 0.00080
K4 -0.00011 -0.00044 -0.00026
V1 0.00130 -0.00008 -0.00244
V2 0.00074 -0.00018 0.00090
V3 -0.00042 -0.00078 0.00273
V4 0.01687 -0.00405 -0.01668
V5 0.00177 -0.00150 -0.00011
V6 -0.00144 0.00019 0.00355
V7 -0.00094 0.00127 -0.00228
V8 -0.00212 -0.00157 -0.00075
V9 0.00243 -0.00044 -0.00180
V10 0.00130 -0.00037 0.00117
V11 0.00080 -0.00091 0.00009
V12 0.00027 0.00002 -0.00186
Rb1 -0.00109 0.00062 0.00096
Rb2 0.00913 0.00395 0.00435
Rb3 -0.00056 0.00055 -0.00022
Rb4 0.00135 -0.00086 -0.00119
Tl1 0.00408 -0.00175 -0.00141
Tl2 0.00257 0.00040 0.00158
Tl3 0.00576 0.00296 0.00442
Tl4 0.00180 -0.00213 0.00079

Cl9 moved by -0.01500 -0.00006 0.00000; energy -139169.388441
Cl1 -0.00101 0.00135 0.00284
Cl2 -0.00184 0.00451 0.00187
Cl3 0.00043 0.00035 -0.00134
Cl4 -0.00234 0.00011 0.00329
Cl5 -0.00099 -0.00189 -0.00335
Cl6 0.00096 -0.00012 -0.00089
Cl7 0.00135 -0.00102 0.00167
Cl8 -0.00178 -0.00007 -0.00233
Cl9 0.04898 0.00008 -0.01507
Cl10 -0.00186 -0.00025 -0.00170
Cl11 -0.00235 0.00064 0.00122
Cl12 -0.00040 0.00208 0.00211
Cl13 0.00010 -0.00055 0.00107
Cl14 -0.00540 -0.00117 0.00458
Cl15 -0.00119 0.00116 -0.00027
Cl16 0.00000 0.00074 0.00240
Cl17 -0.00024 0.00089 -0.00080
Cl18 -0.00014 -0.00115 0.00147
Cl19 0.00069 0.00089 0.00110
Cl20 -0.00243 0.00050 -0.00088
Cl21 0.00001 -0.00190 0.00036
Cl22 -0.00202 0.00106 -0.00015
Cl23 -0.00054 -0.00048 -0.00037
Cl24 -0.00225 -0.00036 0.00124
Cl25 0.00083 0.00007 0.00152
Cl26 -0.00157 0.00007 -0.00066
Cl27 -0.00194 -0.00042 -0.00062
Cl28 -0.00143 0.00013 0.00119
Cl29 0.00183 -0.00007 -0.00095
Cl30 -0.00158 0.00172 0.00113
Cl31 0.00042 -0.00115 0.00139
Cl32 -0.00141 0.00179 -0.00179
Cl33 0.00105 -0.00298 0.00034
Cl34 -0.00110 0.00119 -0.00024
Cl35 0.00009 -0.00081 -0.00178
Cl36 -0.00169 0.00043 0.00171
K1 -0.00091 0.00125 -0.00108
K2 0.00198 0.00070 -0.00026
K3 -0.00133 0.00231 -0.00036
K4 -0.00027 -0.00032 0.00002
V1 0.00044 0.00031 -0.00269
V2 0.00125 0.00031 -0.00016
V3 0.00245 -0.00120 0.00105
V4 -0.01775 0.00336 0.01900
V5 0.00143 -0.00094 -0.00042
V6 -0.00083 -0.00050 0.00179
V7 0.00221 -0.00042 -0.00362
V8 -0.00174 0.00118 -0.00202
V9 0.00122 -0.00034 -0.00279
V10 0.00146 -0.00070 0.00099
V11 0.00138 -0.00171 0.00028
V12 -0.00229 0.00003 -0.00106
Rb1 -0.00087 0.00055 0.00055
Rb2 -0.00785 -0.00441 -0.00653
Rb3 -0.00064 0.00078 -0.00050
Rb4 0.00183 -0.00031 -0.00125
Tl1 0.00338 -0.00185 -0.00144
Tl2 0.00270 0.00042 0.00125
Tl3 -0.00842 -0.00158 -0.00079
Tl4 0.00193 -0.00229 0.00070

Cl9 moved by 0.00596 0.01376 0.00000; energy -139169.388535
Cl1 -0.00122 -0.00080 0.00035
Cl2 -0.00277 0.00293 0.00226
Cl3 0.00027 0.00016 -0.00145
Cl4 -0.00025 0.00084 0.00029
Cl5 0.00181 -0.00072 0.00010
Cl6 -0.00013 0.00136 0.00509
Cl7 0.00117 -0.00038 0.00225
Cl8 -0.00161 0.00023 -0.00274
Cl9 -0.01763 -0.03423 -0.00148
Cl10 -0.00162 -0.00020 -0.00147
Cl11 0.00271 0.00137 -0.00284
Cl12 -0.00044 0.00193 0.00220
Cl13 0.00064 -0.00035 0.00059
Cl14 0.00376 -0.00021 -0.00249
Cl15 -0.00127 0.00132 -0.00030
Cl16 -0.00063 0.00102 0.00302
Cl17 0.00022 -0.00006 -0.00013
Cl18 -0.00024 0.00128 -0.00320
Cl19 0.00070 0.00111 0.00088
Cl20 -0.00172 -0.00012 -0.00074
Cl21 0.00169 0.00353 -0.00009
Cl22 -0.00198 0.00082 -0.00027
Cl23 0.00067 -0.00178 -0.00159
Cl24 -0.00231 -0.00026 0.00111
Cl25 0.00069 0.00024 0.00161
Cl26 -0.00126 0.00071 -0.00064
Cl27 -0.00198 -0.00022 -0.00096
Cl28 -0.00142 0.00056 0.00104
Cl29 0.00181 0.00022 -0.00103
Cl30 -0.00140 0.00282 0.00109
Cl31 -0.00010 -0.00158 0.00175
Cl32 -0.00144 0.00173 -0.00191
Cl33 0.00247 0.00417 0.00098
Cl34 -0.00111 0.00115 -0.00021
Cl35 0.00001 -0.00050 -0.00173
Cl36 -0.00178 0.00049 0.00156
K1 -0.00095 0.00459 -0.00274
K2 0.00129 -0.00159 -0.00029
K3 -0.00019 0.00355 -0.00076
K4 -0.00022 -0.00047 -0.00040
V1 0.00078 0.00037 -0.00313
V2 0.00100 -0.00007 0.00091
V3 0.00102 -0.00116 0.00100
V4 0.00277 0.00784 0.00097
V5 0.00153 -0.00162 -0.00019
V6 -0.00085 0.00047 0.00252
V7 0.00023 0.00140 -0.00246
V8 -0.00317 -0.00123 -0.00025
V9 0.00204 -0.00024 -0.00192
V10 0.00151 -0.00130 0.00107
V11 0.00103 -0.00154 0.00030
V12 -0.00102 -0.00145 -0.00266
Rb1 -0.00103 0.00062 0.00067
Rb2 0.00734 0.00369 0.00335
Rb3 -0.00054 0.00043 -0.00014
Rb4 0.00132 -0.00141 -0.00119
Tl1 0.00397 -0.00137 -0.00138
Tl2 0.00263 0.00033 0.00155
Tl3 0.00339 0.00374 0.00361
Tl4 0.00183 -0.00216 0.00067

Cl9 moved by -0.00596 -0.01376 0.00000; energy -139169.388512
Cl1 -0.00043 0.00218 0.00053
Cl2 0.00134 -0.00096 -0.00386
Cl3 0.00037 0.00049 -0.00157
Cl4 -0.00204 0.00065 0.00268
Cl5 0.00025 -0.00125 -0.00219
Cl6 -0.00059 -0.00026 -0.00190
Cl7 0.00121 -0.00097 0.00169
Cl8 -0.00149 -0.00027 -0.00226
Cl9 0.01978 0.03494 0.00278
Cl10 -0.00163 -0.00031 -0.00197
Cl11 0.00020 0.00096 0.00016
Cl12 -0.00054 0.00220 0.00192
Cl13 0.00008 -0.00046 0.00107
Cl14 -0.00284 0.00033 0.00304
Cl15 -0.00129 0.00102 -0.00048
Cl16 0.00033 -0.00078 0.00019
Cl17 0.00034 0.00100 -0.00037
Cl18 -0.00191 -0.00145 0.00555
Cl19 0.00042 0.00077 0.00135
Cl20 -0.00219 0.00063 -0.00100
Cl21 -0.00177 -0.00393 0.00068
Cl22 -0.00184 0.00108 -0.00022
Cl23 0.00028 -0.00043 -0.00080
Cl24 -0.00230 -0.00032 0.00118
Cl25 0.00080 -0.00033 0.00119
Cl26 -0.00159 -0.00034 -0.00055
Cl27 -0.00195 -0.00038 -0.00068
Cl28 -0.00150 -0.00001 0.00116
Cl29 0.00209 -0.00100 -0.00073
Cl30 -0.00188 0.00136 0.00113
Cl31 0.00020 -0.00080 0.00165
Cl32 -0.00123 0.00158 -0.00200
Cl33 -0.00163 -0.00507 0.00009
Cl34 -0.00110 0.00116 -0.00019
Cl35 0.00071 -0.00183 -0.00202
Cl36 -0.00175 0.00042 0.00166
K1 0.00159 -0.00501 0.00213
K2 0.00169 0.00082 -0.00037
K3 0.00276 -0.00561 0.00122
K4 -0.00016 -0.00029 0.00016
V1 0.00096 -0.00014 -0.00200
V2 0.00099 0.00021 -0.00019
V3 0.00103 -0.00081 0.00278
V4 -0.00344 -0.00871 0.00042
V5 0.00167 -0.00082 -0.00033
V6 -0.00142 -0.00078 0.00281
V7 0.00105 -0.00056 -0.00343
V8 -0.00066 0.00083 -0.00254
V9 0.00160 -0.00054 -0.00266
V10 0.00125 0.00023 0.00110
V11 0.00116 -0.00109 0.00007
V12 -0.00099 0.00149 -0.00027
Rb1 -0.00093 0.00055 0.00084
Rb2 -0.00588 -0.00399 -0.00536
Rb3 -0.00066 0.00090 -0.00058
Rb4 0.00187 0.00023 -0.00124
Tl1 0.00349 -0.00223 -0.00147
Tl2 0.00264 0.00049 0.00128
Tl3 -0.00645 -0.00253 -0.00008
Tl4 0.00190 -0.00226 0.00083

Cl9 moved by 0.00156 0.00347 0.01451; energy -139169.388234
Cl1 -0.00333 0.00137 0.00334
Cl2 -0.00224 0.00458 -0.00005
Cl3 0.00023 0.00036 -0.00091
Cl4 -0.00335 -0.00029 0.00331
Cl5 0.00088 -0.00085 -0.00107
Cl6 0.00237 0.00434 0.00669
Cl7 0.00124 -0.00017 0.00253
Cl8 -0.00163 -0.00002 -0.00214
Cl9 0.01204 -0.01734 -0.07878
Cl10 -0.00166 0.00000 -0.00086
Cl11 0.00302 0.00112 -0.00287
Cl12 -0.00039 0.00227 0.00325
Cl13 0.00016 -0.00065 0.00109
Cl14 -0.00144 -0.00140 -0.00057
Cl15 -0.00120 0.00141 0.00036
Cl16 -0.00095 0.00261 0.00423
Cl17 0.00014 0.00043 -0.00042
Cl18 -0.00213 -0.00433 0.00479
Cl19 0.00047 0.00061 0.00155
Cl20 -0.00204 0.00010 -0.00029
Cl21 0.00065 0.00100 -0.00134
Cl22 -0.00196 0.00083 0.00050
Cl23 0.00059 -0.00137 -0.00217
Cl24 -0.00240 -0.00043 0.00206
Cl25 0.00070 0.00036 0.00179
Cl26 -0.00146 0.00033 -0.00101
Cl27 -0.00207 -0.00051 -0.00032
Cl28 -0.00137 0.00027 0.00110
Cl29 0.00191 -0.00010 -0.00098
Cl30 -0.00155 0.00227 0.00092
Cl31 -0.00002 -0.00120 0.00337
Cl32 -0.00165 0.00198 -0.00159
Cl33 0.00073 0.00026 -0.00090
Cl34 -0.00086 0.00089 0.00045
Cl35 0.00039 -0.00115 -0.00254
Cl36 -0.00171 0.00033 0.00243
K1 0.00069 -0.00106 0.00193
K2 0.00158 -0.00079 0.00050
K3 0.00167 -0.00174 0.00225
K4 -0.00035 -0.00067 -0.00108
V1 0.00056 -0.00029 -0.00442
V2 0.00183 0.00072 0.00043
V3 0.00163 -0.00215 0.00100
V4 -0.01971 0.00962 0.05522
V5 0.00157 -0.00131 -0.00101
V6 -0.00003 -0.00061 0.00184
V7 0.00164 0.00094 -0.00332
V8 -0.00133 0.00100 0.00015
V9 0.00202 0.00017 -0.00373
V10 0.00165 -0.00168 0.00096
V11 0.00113 -0.00130 0.00001
V12 -0.00149 -0.00188 -0.00058
Rb1 -0.00097 0.00050 -0.00033
Rb2 0.00710 0.00315 0.00446
Rb3 -0.00057 0.00091 -0.00114
Rb4 0.00153 -0.00093 -0.00074
Tl1 0.00336 -0.00151 -0.00319
Tl2 0.00253 0.00060 0.00039
Tl3 0.00238 0.00245 0.00606
Tl4 0.00152 -0.00208 -0.00058

Cl9 moved by -0.00156 -0.00347 -0.01451; energy -139169.388230
Cl1 0.00162 0.00004 -0.00241
Cl2 0.00085 -0.00260 -0.00162
Cl3 0.00042 0.00029 -0.00213
Cl4 0.00111 0.00178 -0.00036
Cl5 0.00117 -0.00114 -0.00106
Cl6 -0.00308 -0.00315 -0.00339
Cl7 0.00115 -0.00118 0.00141
Cl8 -0.00148 -0.00001 -0.00285
Cl9 -0.00773 0.01746 0.07648
Cl10 -0.00160 -0.00051 -0.00259
Cl11 -0.00012 0.00120 0.00022
Cl12 -0.00059 0.00186 0.00087
Cl13 0.00055 -0.00016 0.00058
Cl14 0.00243 0.00149 0.00102
Cl15 -0.00138 0.00094 -0.00115
Cl16 0.00069 -0.00244 -0.00107
Cl17 0.00044 0.00052 -0.00010
Cl18 -0.00006 0.00412 -0.00246
Cl19 0.00066 0.00127 0.00070
Cl20 -0.00185 0.00040 -0.00147
Cl21 -0.00066 -0.00128 0.00194
Cl22 -0.00186 0.00107 -0.00100
Cl23 0.00035 -0.00084 -0.00020
Cl24 -0.00221 -0.00016 0.00024
Cl25 0.00077 -0.00044 0.00100
Cl26 -0.00136 0.00003 -0.00019
Cl27 -0.00187 -0.00008 -0.00133
Cl28 -0.00155 0.00027 0.00111
Cl29 0.00198 -0.00066 -0.00081
Cl30 -0.00173 0.00191 0.00132
Cl31 0.00014 -0.00118 0.00001
Cl32 -0.00103 0.00132 -0.00233
Cl33 0.00004 -0.00135 0.00197
Cl34 -0.00136 0.00142 -0.00085
Cl35 0.00033 -0.00118 -0.00119
Cl36 -0.00183 0.00058 0.00080
K1 0.00003 0.00055 -0.00243
K2 0.00142 0.00002 -0.00116
K3 0.00074 -0.00012 -0.00184
K4 -0.00004 -0.00009 0.00083
V1 0.00118 0.00052 -0.00069
V2 0.00016 -0.00059 0.00028
V3 0.00043 0.00016 0.00279
V4 0.01719 -0.00987 -0.05016
V5 0.00163 -0.00113 0.00048
V6 -0.00225 0.00030 0.00349
V7 -0.00034 -0.00008 -0.00254
V8 -0.00250 -0.00141 -0.00292
V9 0.00161 -0.00095 -0.00084
V10 0.00112 0.00063 0.00120
V11 0.00105 -0.00134 0.00037
V12 -0.00052 0.00191 -0.00232
Rb1 -0.00099 0.00067 0.00184
Rb2 -0.00572 -0.00353 -0.00645
Rb3 -0.00063 0.00042 0.00042
Rb4 0.00165 -0.00024 -0.00170
Tl1 0.00409 -0.00209 0.00033
Tl2 0.00274 0.00022 0.00245
Tl3 -0.00560 -0.00125 -0.00260
Tl4 0.00221 -0.00235 0.00209

Cl10 moved by 0.01500 0.00006 0.00000; energy -139169.388462
Cl1 -0.00012 -0.00217 -0.00157
Cl2 -0.00087 0.00041 -0.00294
Cl3 0.00165 0.00097 -0.00354
Cl4 -0.00116 0.00070 0.00137
Cl5 0.00003 0.00063 0.00255
Cl6 0.00020 0.00057 0.00192
Cl7 0.00131 -0.00078 0.00194
Cl8 -0.00193 0.00121 -0.00139
Cl9 0.00139 0.00023 0.00041
Cl10 -0.04579 0.00737 0.01679
Cl11 0.00128 0.00114 -0.00130
Cl12 0.00044 0.00176 0.00179
Cl13 0.00055 -0.00030 0.00086
Cl14 0.00032 -0.00004 0.00024
Cl15 -0.00131 0.00122 -0.00049
Cl16 -0.00007 0.00024 0.00146
Cl17 0.00032 0.00075 -0.00024
Cl18 -0.00100 -0.00060 0.00144
Cl19 0.00074 0.00090 0.00096
Cl20 -0.00246 0.00007 -0.00085
Cl21 -0.00002 -0.00018 0.00042
Cl22 -0.00179 0.00336 -0.00014
Cl23 0.00036 -0.00102 -0.00123
Cl24 -0.00186 -0.00074 0.00075
Cl25 0.00572 0.00118 -0.00274
Cl26 -0.00118 0.00035 -0.00074
Cl27 -0.00195 -0.00103 -0.00180
Cl28 -0.00163 0.00025 0.00099
Cl29 0.00094 0.00036 -0.00101
Cl30 -0.00067 0.00188 0.00180
Cl31 0.00124 -0.00181 0.00251
Cl32 -0.00143 0.00181 -0.00192
Cl33 0.00060 -0.00059 0.00045
Cl34 -0.00126 0.00293 -0.00044
Cl35 0.00030 -0.00103 -0.00182
Cl36 0.00172 0.00016 0.00042
K1 0.00023 -0.00029 -0.00020
K2 0.00172 -0.00033 -0.00053
K3 0.00125 -0.00101 0.00021
K4 0.00638 0.00151 0.00125
V1 -0.00002 0.00017 -0.00249
V2 0.00174 0.00006 0.00053
V3 0.02058 -0.00564 -0.02018
V4 -0.00099 0.00012 0.00136
V5 0.00150 -0.00082 -0.00004
V6 -0.00060 -0.00028 0.00327
V7 0.00174 -0.00002 -0.00328
V8 -0.00222 0.00023 -0.00162
V9 0.00073 0.00004 -0.00151
V10 0.00160 -0.00110 0.00119
V11 0.00114 -0.00257 0.00074
V12 -0.00230 0.00016 -0.00051
Rb1 0.00090 -0.00366 0.00355
Rb2 0.00091 -0.00002 -0.00100
Rb3 0.00237 -0.00431 0.00070
Rb4 0.00154 -0.00062 -0.00119
Tl1 0.00332 -0.00191 -0.00141
Tl2 0.00218 -0.00040 0.00177
Tl3 -0.00184 0.00051 0.00150
Tl4 0.00556 0.00000 0.00301

Cl10 moved by -0.01500 -0.00006 0.00000; energy -139169.388509
Cl1 -0.00155 0.00356 0.00245
Cl2 -0.00055 0.00154 0.00131
Cl3 -0.00103 -0.00033 0.00056
Cl4 -0.00114 0.00079 0.00162
Cl5 0.00205 -0.00259 -0.00464
Cl6 -0.00093 0.00052 0.00121
Cl7 0.00108 -0.00057 0.00199
Cl8 -0.00118 -0.00124 -0.00358
Cl9 0.00091 0.00042 0.00048
Cl10 0.04282 -0.00781 -0.01962
Cl11 0.00162 0.00119 -0.00138
Cl12 -0.00142 0.00237 0.00234
Cl13 0.00016 -0.00051 0.00080
Cl14 0.00064 0.00014 0.00027
Cl15 -0.00125 0.00112 -0.00029
Cl16 -0.00023 0.00001 0.00177
Cl17 0.00025 0.00019 -0.00026
Cl18 -0.00116 0.00042 0.00084
Cl19 0.00038 0.00099 0.00127
Cl20 -0.00145 0.00043 -0.00090
Cl21 -0.00001 -0.00010 0.00016
Cl22 -0.00202 -0.00147 -0.00035
Cl23 0.00059 -0.00119 -0.00115
Cl24 -0.00274 0.00016 0.00155
Cl25 -0.00409 -0.00125 0.00541
Cl26 -0.00167 0.00002 -0.00045
Cl27 -0.00198 0.00043 0.00017
Cl28 -0.00129 0.00029 0.00120
Cl29 0.00295 -0.00117 -0.00070
Cl30 -0.00261 0.00230 0.00041
Cl31 -0.00113 -0.00058 0.00091
Cl32 -0.00124 0.00150 -0.00199
Cl33 0.00016 -0.00047 0.00061
Cl34 -0.00096 -0.00063 0.00003
Cl35 0.00041 -0.00129 -0.00192
Cl36 -0.00525 0.00075 0.00281
K1 0.00051 -0.00028 -0.00027
K2 0.00127 -0.00045 -0.00013
K3 0.00118 -0.00087 0.00021
K4 -0.00741 -0.00247 -0.00161
V1 0.00177 0.00007 -0.00264
V2 0.00025 0.00008 0.00018
V3 -0.01845 0.00354 0.02330
V4 0.00020 -0.00094 0.00031
V5 0.00170 -0.00163 -0.00048
V6 -0.00169 -0.00003 0.00205
V7 -0.00045 0.00085 -0.00260
V8 -0.00162 -0.00063 -0.00115
V9 0.00290 -0.00083 -0.00309
V10 0.00116 0.00003 0.00098
V11 0.00107 -0.00006 -0.00037
V12 0.00029 -0.00012 -0.00239
Rb1 -0.00289 0.00480 -0.00201
Rb2 0.00081 -0.00023 -0.00082
Rb3 -0.00361 0.00581 -0.00145
Rb4 0.00165 -0.00056 -0.00125
Tl1 0.00413 -0.00168 -0.00144
Tl2 0.00309 0.00121 0.00107
Tl3 -0.00146 0.00069 0.00199
Tl4 -0.00156 -0.00429 -0.00131

Cl10 moved by 0.00596 0.01376 0.00000; energy -139169.388512
Cl1 -0.00282 0.00276 0.00328
Cl2 -0.00135 -0.00040 -0.00070
Cl3 0.00123 0.00041 -0.00281
Cl4 -0.00111 0.00057 0.00164
Cl5 0.00154 0.00063 0.00355
Cl6 -0.00025 0.00046 0.00172
Cl7 0.00098 -0.00051 0.00176
Cl8 -0.00171 0.00079 -0.00180
Cl9 0.00124 0.00035 0.00066
Cl10 -0.01199 -0.03817 0.00083
Cl11 0.00142 0.00108 -0.00108
Cl12 -0.00025 0.00157 0.00170
Cl13 0.00041 0.00013 0.00071
Cl14 0.00038 0.00038 0.00049
Cl15 -0.00125 0.00137 -0.00045
Cl16 -0.00010 0.00018 0.00152
Cl17 0.00053 0.00111 -0.00024
Cl18 -0.00117 0.00049 0.00103
Cl19 0.00055 0.00106 0.00118
Cl20 -0.00228 -0.00024 -0.00085
Cl21 -0.00006 -0.00009 0.00028
Cl22 -0.00024 0.00512 -0.00019
Cl23 0.00041 -0.00098 -0.00114
Cl24 -0.00241 0.00044 0.00125
Cl25 0.00341 -0.00032 -0.00126
Cl26 -0.00121 0.00024 -0.00077
Cl27 -0.00224 0.00034 0.00017
Cl28 -0.00150 0.00038 0.00119
Cl29 0.00262 0.00050 -0.00458
Cl30 -0.00154 0.00179 0.00105
Cl31 0.00085 -0.00181 0.00247
Cl32 -0.00112 0.00197 -0.00213
Cl33 0.00041 -0.00067 0.00051
Cl34 0.00072 0.00498 -0.00023
Cl35 0.00038 -0.00111 -0.00187
Cl36 -0.00014 0.00047 0.00129
K1 0.00031 -0.00028 -0.00047
K2 0.00161 -0.00002 -0.00044
K3 0.00123 -0.00121 0.00036
K4 0.00442 0.00201 0.00098
V1 0.00050 0.00025 -0.00233
V2 0.00110 0.00037 -0.00016
V3 0.00483 0.00697 0.00152
V4 0.00001 -0.00052 -0.00009
V5 0.00168 -0.00179 -0.00025
V6 -0.00094 -0.00003 0.00306
V7 0.00059 -0.00139 -0.00396
V8 -0.00191 -0.00046 -0.00126
V9 0.00148 0.00024 -0.00255
V10 0.00134 -0.00108 0.00112
V11 0.00016 -0.00223 0.00119
V12 -0.00115 0.00068 -0.00080
Rb1 -0.00303 0.00750 -0.00362
Rb2 0.00091 -0.00006 -0.00105
Rb3 -0.00482 0.00918 -0.00204
Rb4 0.00159 -0.00066 -0.00118
Tl1 0.00334 -0.00285 -0.00130
Tl2 0.00224 -0.00100 0.00152
Tl3 -0.00188 0.00043 0.00126
Tl4 0.00408 0.00068 0.00233

Cl10 moved by -0.00596 -0.01376 0.00000; energy -139169.388539
Cl1 0.00119 -0.00138 -0.00242
Cl2 -0.00005 0.00237 -0.00091
Cl3 -0.00060 0.00025 -0.00019
Cl4 -0.00119 0.00091 0.00135
Cl5 0.00052 -0.00260 -0.00572
Cl6 -0.00047 0.00064 0.00142
Cl7 0.00141 -0.00083 0.00218
Cl8 -0.00140 -0.00082 -0.00319
Cl9 0.00106 0.00030 0.00023
Cl10 0.00901 0.03756 -0.00467
Cl11 0.00149 0.00125 -0.00160
Cl12 -0.00072 0.00256 0.00242
Cl13 0.00030 -0.00094 0.00094
Cl14 0.00058 -0.00027 0.00002
Cl15 -0.00131 0.00098 -0.00033
Cl16 -0.00021 0.00007 0.00171
Cl17 0.00004 -0.00016 -0.00027
Cl18 -0.00099 -0.00067 0.00125
Cl19 0.00058 0.00082 0.00106
Cl20 -0.00163 0.00074 -0.00089
Cl21 0.00003 -0.00019 0.00030
Cl22 -0.00362 -0.00334 -0.00031
Cl23 0.00055 -0.00123 -0.00124
Cl24 -0.00219 -0.00103 0.00105
Cl25 -0.00188 0.00022 0.00403
Cl26 -0.00164 0.00012 -0.00041
Cl27 -0.00170 -0.00094 -0.00179
Cl28 -0.00142 0.00016 0.00101
Cl29 0.00128 -0.00128 0.00277
Cl30 -0.00173 0.00239 0.00116
Cl31 -0.00074 -0.00057 0.00094
Cl32 -0.00155 0.00134 -0.00178
Cl33 0.00035 -0.00039 0.00056
Cl34 -0.00287 -0.00255 -0.00017
Cl35 0.00033 -0.00121 -0.00188
Cl36 -0.00338 0.00043 0.00193
K1 0.00042 -0.00029 0.00000
K2 0.00138 -0.00076 -0.00022
K3 0.00120 -0.00068 0.00006
K4 -0.00505 -0.00280 -0.00127
V1 0.00125 -0.00003 -0.00279
V2 0.00089 -0.00023 0.00088
V3 -0.00291 -0.00889 0.00256
V4 -0.00081 -0.00030 0.00177
V5 0.00152 -0.00065 -0.00027
V6 -0.00134 -0.00028 0.00227
V7 0.00070 0.00223 -0.00190
V8 -0.00192 0.00008 -0.00151
V9 0.00216 -0.00103 -0.00203
V10 0.00142 0.00002 0.00104
V11 0.00203 -0.00038 -0.00080
V12 -0.00086 -0.00065 -0.00211
Rb1 0.00120 -0.00652 0.00532
Rb2 0.00080 -0.00018 -0.00077
Rb3 0.00341 -0.00761 0.00126
Rb4 0.00160 -0.00052 -0.00126
Tl1 0.00413 -0.00075 -0.00155
Tl2 0.00302 0.00183 0.00131
Tl3 -0.00141 0.00077 0.00222
Tl4 -0.00022 -0.00507 -0.00073

Cl10 moved by 0.00156 0.00347 0.01451; energy -139169.388226
Cl1 -0.00233 0.00439 0.00106
Cl2 -0.00339 0.00175 0.00220
Cl3 -0.00128 -0.00068 0.00034
Cl4 -0.00106 0.00072 0.00242
Cl5 0.00390 0.00410 0.00525
Cl6 -0.00060 0.00096 0.00137
Cl7 0.00117 -0.00077 0.00228
Cl8 -0.00173 0.00116 -0.00127
Cl9 0.00116 0.00060 0.00130
Cl10 0.01222 -0.01414 -0.07689
Cl11 0.00153 0.00115 0.00001
Cl12 0.00003 0.00129 0.00102
Cl13 0.00032 -0.00022 0.00018
Cl14 0.00047 0.00051 0.00057
Cl15 -0.00122 0.00114 -0.00054
Cl16 -0.00017 -0.00009 0.00221
Cl17 0.00049 0.00050 -0.00053
Cl18 -0.00125 0.00014 0.00088
Cl19 0.00033 0.00130 0.00147
Cl20 -0.00210 0.00025 -0.00003
Cl21 0.00001 -0.00022 0.00095
Cl22 -0.00151 0.00199 -0.00192
Cl23 0.00042 -0.00092 -0.00002
Cl24 -0.00188 -0.00039 0.00030
Cl25 -0.00145 -0.00155 0.00029
Cl26 -0.00158 -0.00010 -0.00041
Cl27 -0.00250 0.00187 0.00145
Cl28 -0.00145 0.00047 0.00172
Cl29 0.00074 -0.00483 0.00259
Cl30 -0.00153 0.00165 0.00114
Cl31 0.00062 -0.00170 0.00300
Cl32 -0.00149 0.00147 -0.00152
Cl33 0.00015 -0.00056 0.00133
Cl34 -0.00086 0.00250 -0.00214
Cl35 0.00047 -0.00125 -0.00073
Cl36 0.00070 0.00106 0.00050
K1 0.00033 -0.00037 -0.00161
K2 0.00114 -0.00014 -0.00177
K3 0.00124 -0.00067 -0.00068
K4 0.00266 0.00088 0.00276
V1 0.00139 0.00104 -0.00264
V2 0.00088 -0.00006 -0.00153
V3 -0.01673 0.00945 0.05312
V4 0.00040 -0.00167 -0.00002
V5 0.00176 -0.00217 -0.00035
V6 -0.00114 0.00027 0.00105
V7 0.00010 -0.00197 -0.00193
V8 -0.00187 0.00003 -0.00148
V9 0.00218 -0.00080 -0.00361
V10 0.00141 -0.00085 0.00024
V11 0.00186 0.00015 0.00192
V12 -0.00004 0.00037 -0.00188
Rb1 0.00033 -0.00363 0.00473
Rb2 0.00079 -0.00006 -0.00199
Rb3 -0.00061 0.00033 0.00146
Rb4 0.00158 -0.00050 -0.00210
Tl1 0.00369 -0.00208 0.00004
Tl2 0.00267 -0.00072 0.00228
Tl3 -0.00186 0.00004 0.00009
Tl4 0.00250 -0.00040 0.00409

Cl10 moved by -0.00156 -0.00347 -0.01451; energy -139169.388267
Cl1 0.00067 -0.00300 -0.00014
Cl2 0.00202 0.00020 -0.00389
Cl3 0.00189 0.00131 -0.00334
Cl4 -0.00123 0.00075 0.00057
Cl5 -0.00191 -0.00618 -0.00751
Cl6 -0.00013 0.00014 0.00178
Cl7 0.00122 -0.00058 0.00166
Cl8 -0.00139 -0.00119 -0.00371
Cl9 0.00115 0.00004 -0.00041
Cl10 -0.01738 0.01441 0.07681
Cl11 0.00138 0.00118 -0.00269
Cl12 -0.00100 0.00283 0.00309
Cl13 0.00040 -0.00059 0.00149
Cl14 0.00049 -0.00041 -0.00006
Cl15 -0.00135 0.00120 -0.00025
Cl16 -0.00013 0.00035 0.00103
Cl17 0.00009 0.00044 0.00003
Cl18 -0.00092 -0.00032 0.00142
Cl19 0.00079 0.00059 0.00077
Cl20 -0.00180 0.00025 -0.00171
Cl21 -0.00003 -0.00007 -0.00036
Cl22 -0.00230 -0.00006 0.00143
Cl23 0.00053 -0.00128 -0.00236
Cl24 -0.00272 -0.00019 0.00199
Cl25 0.00289 0.00146 0.00253
Cl26 -0.00125 0.00047 -0.00078
Cl27 -0.00146 -0.00239 -0.00302
Cl28 -0.00147 0.00008 0.00049
Cl29 0.00317 0.00410 -0.00439
Cl30 -0.00174 0.00253 0.00110
Cl31 -0.00050 -0.00068 0.00042
Cl32 -0.00118 0.00184 -0.00239
Cl33 0.00062 -0.00050 -0.00026
Cl34 -0.00137 -0.00020 0.00172
Cl35 0.00025 -0.00108 -0.00302
Cl36 -0.00419 -0.00015 0.00271
K1 0.00040 -0.00020 0.00114
K2 0.00185 -0.00063 0.00111
K3 0.00119 -0.00121 0.00110
K4 -0.00311 -0.00165 -0.00299
V1 0.00036 -0.00080 -0.00248
V2 0.00111 0.00019 0.00224
V3 0.02060 -0.01209 -0.05278
V4 -0.00120 0.00087 0.00168
V5 0.00143 -0.00028 -0.00017
V6 -0.00113 -0.00058 0.00427
V7 0.00119 0.00281 -0.00397
V8 -0.00197 -0.00043 -0.00130
V9 0.00146 0.00003 -0.00098
V10 0.00136 -0.00022 0.00193
V11 0.00033 -0.00277 -0.00156
V12 -0.00199 -0.00035 -0.00105
Rb1 -0.00226 0.00470 -0.00319
Rb2 0.00093 -0.00018 0.00017
Rb3 -0.00057 0.00095 -0.00216
Rb4 0.00160 -0.00068 -0.00034
Tl1 0.00376 -0.00152 -0.00290
Tl2 0.00260 0.00152 0.00056
Tl3 -0.00143 0.00117 0.00340
Tl4 0.00138 -0.00395 -0.00248

Cl11 moved by 0.01500 0.00006 0.00000; energy -139169.388501
Cl1 -0.00086 0.00065 0.00060
Cl2 0.00093 0.00167 0.00144
Cl3 0.00052 0.00048 -0.00138
Cl4 0.00318 0.00189 0.00523
Cl5 0.00046 -0.00121 -0.00105
Cl6 0.00090 -0.00010 0.00063
Cl7 0.00128 -0.00118 0.00170
Cl8 -0.00245 0.00167 -0.00639
Cl9 0.00499 0.00003 0.00172
Cl10 -0.00180 -0.00022 -0.00163
Cl11 -0.04378 0.00508 -0.01808
Cl12 -0.00045 0.00198 0.00188
Cl13 0.00018 -0.00043 0.00090
Cl14 0.00052 -0.00072 0.00126
Cl15 -0.00146 0.00110 -0.00042
Cl16 0.00002 0.00027 0.00154
Cl17 -0.00023 0.00188 -0.00166
Cl18 -0.00087 -0.00012 0.00127
Cl19 0.00112 0.00096 0.00075
Cl20 -0.00302 0.00095 -0.00079
Cl21 0.00026 -0.00062 0.00063
Cl22 -0.00202 0.00100 -0.00033
Cl23 0.00012 0.00048 -0.00073
Cl24 -0.00204 -0.00035 0.00119
Cl25 0.00085 0.00008 0.00153
Cl26 -0.00145 0.00023 -0.00050
Cl27 -0.00216 -0.00080 0.00125
Cl28 -0.00064 -0.00265 0.00333
Cl29 0.00191 -0.00022 -0.00082
Cl30 -0.00153 0.00197 0.00114
Cl31 0.00091 -0.00138 0.00101
Cl32 -0.00130 0.00196 -0.00198
Cl33 0.00147 -0.00090 0.00073
Cl34 -0.00119 0.00126 -0.00034
Cl35 0.00039 0.00158 -0.00211
Cl36 -0.00160 0.00039 0.00170
K1 0.00765 0.00183 -0.00180
K2 0.00357 -0.00369 -0.00253
K3 0.00086 -0.00179 -0.00005
K4 -0.00016 -0.00032 -0.00004
V1 0.00062 0.00050 -0.00231
V2 0.02006 -0.00412 0.02123
V3 0.00162 -0.00109 0.00120
V4 -0.00159 0.00009 0.00013
V5 0.00101 -0.00075 -0.00083
V6 -0.00111 -0.00134 0.00208
V7 0.00148 0.00045 -0.00307
V8 -0.00204 0.00023 -0.00163
V9 0.00061 -0.00026 -0.00319
V10 0.00256 -0.00099 0.00157
V11 0.00128 -0.00199 0.00014
V12 -0.00202 0.00009 -0.00146
Rb1 -0.00095 0.00056 0.00075
Rb2 0.00326 -0.00400 -0.00176
Rb3 -0.00065 0.00066 -0.00052
Rb4 0.00126 -0.00064 -0.00119
Tl1 0.00358 -0.00180 -0.00116
Tl2 0.00245 0.00031 0.00174
Tl3 0.00338 0.00355 -0.00157
Tl4 0.00210 -0.00215 0.00105

Cl11 moved by -0.01500 -0.00006 0.00000; energy -139169.388458
Cl1 -0.00081 0.00074 0.00030
Cl2 -0.00229 0.00031 -0.00302
Cl3 0.00012 0.00017 -0.00164
Cl4 -0.00559 -0.00042 -0.00237
Cl5 0.00160 -0.00076 -0.00105
Cl6 -0.00163 0.00120 0.00252
Cl7 0.00110 -0.00017 0.00223
Cl8 -0.00067 -0.00171 0.00140
Cl9 -0.00269 0.00061 -0.00084
Cl10 -0.00145 -0.00029 -0.00181
Cl11 0.04644 -0.00281 0.01593
Cl12 -0.00053 0.00215 0.00224
Cl13 0.00054 -0.00038 0.00077
Cl14 0.00043 0.00082 -0.00075
Cl15 -0.00110 0.00124 -0.00035
Cl16 -0.00032 -0.00002 0.00168
Cl17 0.00080 -0.00096 0.00118
Cl18 -0.00128 -0.00006 0.00102
Cl19 0.00001 0.00093 0.00148
Cl20 -0.00088 -0.00041 -0.00091
Cl21 -0.00029 0.00033 -0.00005
Cl22 -0.00179 0.00090 -0.00015
Cl23 0.00084 -0.00269 -0.00167
Cl24 -0.00256 -0.00024 0.00111
Cl25 0.00064 -0.00016 0.00128
Cl26 -0.00140 0.00015 -0.00069
Cl27 -0.00175 0.00020 -0.00289
Cl28 -0.00227 0.00320 -0.00115
Cl29 0.00199 -0.00056 -0.00094
Cl30 -0.00174 0.00221 0.00107
Cl31 -0.00081 -0.00101 0.00238
Cl32 -0.00138 0.00136 -0.00192
Cl33 -0.00070 -0.00016 0.00034
Cl34 -0.00102 0.00104 -0.00005
Cl35 0.00030 -0.00389 -0.00165
Cl36 -0.00193 0.00051 0.00153
K1 -0.00625 -0.00222 0.00121
K2 -0.00056 0.00296 0.00192
K3 0.00157 -0.00009 0.00048
K4 -0.00023 -0.00044 -0.00021
V1 0.00112 -0.00027 -0.00281
V2 -0.01814 0.00436 -0.02115
V3 0.00044 -0.00089 0.00256
V4 0.00080 -0.00089 0.00154
V5 0.00218 -0.00169 0.00029
V6 -0.00118 0.00102 0.00325
V7 -0.00019 0.00039 -0.00281
V8 -0.00180 -0.00062 -0.00114
V9 0.00301 -0.00053 -0.00138
V10 0.00021 -0.00006 0.00059
V11 0.00090 -0.00063 0.00023
V12 -0.00001 -0.00007 -0.00147
Rb1 -0.00101 0.00061 0.00075
Rb2 -0.00150 0.00361 -0.00008
Rb3 -0.00055 0.00067 -0.00021
Rb4 0.00192 -0.00054 -0.00124
Tl1 0.00388 -0.00180 -0.00171
Tl2 0.00282 0.00052 0.00109
Tl3 -0.00700 -0.00252 0.00532
Tl4 0.00164 -0.00227 0.00043

Cl11 moved by 0.00596 0.01376 0.00000; energy -139169.388550
Cl1 -0.00081 0.00054 0.00039
Cl2 0.00040 0.00104 0.00060
Cl3 0.00053 0.00038 -0.00134
Cl4 0.00120 0.00051 0.00399
Cl5 0.00064 -0.00152 -0.00103
Cl6 0.00050 -0.00010 0.00068
Cl7 0.00107 -0.00010 0.00210
Cl8 -0.00092 0.00151 -0.00747
Cl9 0.00316 0.00020 0.00086
Cl10 -0.00171 -0.00031 -0.00168
Cl11 -0.01283 -0.03509 -0.00238
Cl12 -0.00045 0.00201 0.00199
Cl13 0.00032 -0.00028 0.00065
Cl14 0.00020 0.00072 -0.00069
Cl15 -0.00140 0.00151 -0.00071
Cl16 -0.00011 0.00072 0.00168
Cl17 0.00004 0.00142 -0.00119
Cl18 -0.00109 0.00007 0.00104
Cl19 0.00067 0.00077 0.00086
Cl20 -0.00128 0.00126 0.00303
Cl21 -0.00041 0.00058 0.00017
Cl22 -0.00193 0.00102 -0.00046
Cl23 0.00204 0.00198 -0.00096
Cl24 -0.00218 -0.00021 0.00089
Cl25 0.00081 -0.00001 0.00149
Cl26 -0.00136 0.00038 -0.00053
Cl27 -0.00258 -0.00170 -0.00090
Cl28 -0.00357 0.00234 -0.00195
Cl29 0.00216 -0.00017 -0.00060
Cl30 -0.00177 0.00220 0.00127
Cl31 0.00013 -0.00146 0.00176
Cl32 -0.00106 0.00235 -0.00201
Cl33 0.00067 -0.00124 0.00102
Cl34 -0.00112 0.00119 -0.00035
Cl35 0.00228 0.00408 -0.00222
Cl36 -0.00180 0.00032 0.00166
K1 0.00515 0.00215 -0.00139
K2 0.00006 0.00512 0.00282
K3 0.00095 -0.00215 0.00005
K4 -0.00014 -0.00028 -0.00007
V1 0.00089 -0.00017 -0.00263
V2 0.00522 0.00795 0.00198
V3 0.00126 -0.00081 0.00140
V4 -0.00081 0.00025 0.00115
V5 0.00198 -0.00135 0.00075
V6 -0.00209 -0.00109 0.00165
V7 0.00081 0.00069 -0.00243
V8 -0.00187 -0.00077 -0.00142
V9 0.00167 0.00029 -0.00292
V10 0.00143 -0.00237 0.00246
V11 0.00102 -0.00192 0.00022
V12 -0.00145 0.00018 -0.00173
Rb1 -0.00095 0.00041 0.00065
Rb2 -0.00223 0.00680 0.00042
Rb3 -0.00059 0.00061 -0.00032
Rb4 0.00135 -0.00138 -0.00130
Tl1 0.00364 -0.00189 -0.00101
Tl2 0.00242 0.00024 0.00196
Tl3 0.00188 0.00432 -0.00080
Tl4 0.00199 -0.00175 0.00084

Cl11 moved by -0.00596 -0.01376 0.00000; energy -139169.388501
Cl1 -0.00085 0.00085 0.00051
Cl2 -0.00177 0.00093 -0.00221
Cl3 0.00011 0.00028 -0.00168
Cl4 -0.00354 0.00100 -0.00103
Cl5 0.00141 -0.00045 -0.00107
Cl6 -0.00123 0.00120 0.00247
Cl7 0.00132 -0.00125 0.00183
Cl8 -0.00218 -0.00155 0.00241
Cl9 -0.00087 0.00045 0.00002
Cl10 -0.00154 -0.00019 -0.00176
Cl11 0.01551 0.03746 -0.00070
Cl12 -0.00053 0.00212 0.00213
Cl13 0.00039 -0.00053 0.00101
Cl14 0.00076 -0.00063 0.00121
Cl15 -0.00116 0.00083 -0.00007
Cl16 -0.00020 -0.00046 0.00154
Cl17 0.00053 -0.00048 0.00069
Cl18 -0.00107 -0.00025 0.00125
Cl19 0.00046 0.00111 0.00137
Cl20 -0.00262 -0.00075 -0.00482
Cl21 0.00037 -0.00086 0.00041
Cl22 -0.00188 0.00088 -0.00002
Cl23 -0.00114 -0.00430 -0.00143
Cl24 -0.00242 -0.00037 0.00141
Cl25 0.00068 -0.00007 0.00132
Cl26 -0.00148 -0.00001 -0.00066
Cl27 -0.00134 0.00108 -0.00072
Cl28 0.00062 -0.00179 0.00411
Cl29 0.00174 -0.00060 -0.00116
Cl30 -0.00150 0.00198 0.00095
Cl31 -0.00003 -0.00092 0.00164
Cl32 -0.00161 0.00097 -0.00190
Cl33 0.00009 0.00018 0.00003
Cl34 -0.00110 0.00111 -0.00004
Cl35 -0.00151 -0.00624 -0.00153
Cl36 -0.00173 0.00058 0.00157
K1 -0.00418 -0.00270 0.00089
K2 0.00282 -0.00574 -0.00331
K3 0.00149 0.00026 0.00037
K4 -0.00024 -0.00048 -0.00018
V1 0.00086 0.00039 -0.00249
V2 -0.00309 -0.00786 -0.00096
V3 0.00080 -0.00117 0.00237
V4 0.00001 -0.00106 0.00053
V5 0.00121 -0.00108 -0.00127
V6 -0.00018 0.00076 0.00370
V7 0.00048 0.00015 -0.00345
V8 -0.00197 0.00038 -0.00136
V9 0.00197 -0.00107 -0.00167
V10 0.00134 0.00132 -0.00027
V11 0.00117 -0.00071 0.00015
V12 -0.00057 -0.00016 -0.00119
Rb1 -0.00101 0.00076 0.00085
Rb2 0.00413 -0.00726 -0.00228
Rb3 -0.00061 0.00072 -0.00041
Rb4 0.00183 0.00021 -0.00113
Tl1 0.00382 -0.00171 -0.00186
Tl2 0.00285 0.00059 0.00086
Tl3 -0.00535 -0.00316 0.00443
Tl4 0.00175 -0.00267 0.00064

Cl11 moved by 0.00156 0.00347 0.01451; energy -139169.388230
Cl1 -0.00084 0.00063 0.00115
Cl2 0.00171 0.00209 0.00185
Cl3 0.00059 0.00064 -0.00125
Cl4 0.00221 0.00214 0.00170
Cl5 0.00096 -0.00128 0.00005
Cl6 -0.00050 0.00063 0.00264
Cl7 0.00119 -0.00070 0.00192
Cl8 -0.00430 -0.00420 0.00192
Cl9 -0.00083 -0.00020 -0.00061
Cl10 -0.00161 -0.00001 -0.00042
Cl11 -0.01784 -0.00226 -0.07702
Cl12 -0.00063 0.00234 0.00276
Cl13 0.00031 -0.00058 0.00156
Cl14 0.00090 -0.00182 0.00184
Cl15 -0.00131 0.00087 -0.00009
Cl16 -0.00005 0.00021 0.00113
Cl17 0.00040 -0.00035 0.00081
Cl18 -0.00085 -0.00036 0.00159
Cl19 0.00081 0.00063 0.00097
Cl20 -0.00057 0.00518 0.00463
Cl21 -0.00028 0.00026 -0.00054
Cl22 -0.00192 0.00077 0.00082
Cl23 0.00112 -0.00076 -0.00320
Cl24 -0.00243 -0.00057 0.00194
Cl25 0.00074 0.00025 0.00227
Cl26 -0.00148 0.00034 -0.00059
Cl27 0.00030 -0.00162 0.00214
Cl28 -0.00089 -0.00243 0.00045
Cl29 0.00219 -0.00006 -0.00038
Cl30 -0.00164 0.00231 0.00152
Cl31 0.00013 -0.00095 0.00183
Cl32 -0.00133 0.00186 -0.00218
Cl33 0.00002 -0.00011 -0.00019
Cl34 -0.00103 0.00095 0.00088
Cl35 0.00081 0.00046 -0.00374
Cl36 -0.00167 0.00043 0.00238
K1 -0.00012 -0.00034 0.00211
K2 -0.00030 0.00513 0.00460
K3 0.00121 -0.00058 0.00072
K4 -0.00011 -0.00054 -0.00115
V1 0.00084 -0.00016 -0.00276
V2 0.02020 -0.00539 0.05140
V3 0.00108 -0.00152 -0.00009
V4 -0.00092 0.00039 -0.00032
V5 0.00107 -0.00005 -0.00073
V6 -0.00232 -0.00198 0.00389
V7 0.00075 0.00088 -0.00447
V8 -0.00207 0.00046 -0.00151
V9 0.00077 -0.00051 -0.00302
V10 0.00189 0.00087 0.00270
V11 0.00102 -0.00122 -0.00073
V12 -0.00172 -0.00091 -0.00181
Rb1 -0.00100 0.00029 -0.00022
Rb2 -0.00067 0.00366 0.00179
Rb3 -0.00061 0.00066 -0.00151
Rb4 0.00140 -0.00074 -0.00021
Tl1 0.00392 -0.00168 -0.00276
Tl2 0.00276 0.00085 0.00007
Tl3 -0.00174 0.00005 0.00471
Tl4 0.00228 -0.00232 -0.00122

Cl11 moved by -0.00156 -0.00347 -0.01451; energy -139169.388241
Cl1 -0.00083 0.00077 -0.00025
Cl2 -0.00302 -0.00009 -0.00343
Cl3 0.00006 0.00001 -0.00178
Cl4 -0.00450 -0.00068 0.00130
Cl5 0.00109 -0.00071 -0.00214
Cl6 -0.00023 0.00047 0.00051
Cl7 0.00119 -0.00064 0.00204
Cl8 0.00121 0.00421 -0.00695
Cl9 0.00313 0.00084 0.00149
Cl10 -0.00164 -0.00050 -0.00302
Cl11 0.02257 0.00356 0.07766
Cl12 -0.00035 0.00179 0.00136
Cl13 0.00040 -0.00023 0.00012
Cl14 0.00008 0.00187 -0.00132
Cl15 -0.00126 0.00148 -0.00068
Cl16 -0.00025 0.00005 0.00211
Cl17 0.00019 0.00130 -0.00132
Cl18 -0.00132 0.00019 0.00071
Cl19 0.00031 0.00125 0.00129
Cl20 -0.00337 -0.00476 -0.00653
Cl21 0.00026 -0.00054 0.00112
Cl22 -0.00190 0.00114 -0.00131
Cl23 -0.00016 -0.00144 0.00081
Cl24 -0.00218 -0.00001 0.00036
Cl25 0.00073 -0.00032 0.00054
Cl26 -0.00135 0.00003 -0.00062
Cl27 -0.00428 0.00105 -0.00381
Cl28 -0.00201 0.00295 0.00181
Cl29 0.00171 -0.00070 -0.00141
Cl30 -0.00164 0.00188 0.00072
Cl31 -0.00002 -0.00143 0.00158
Cl32 -0.00135 0.00145 -0.00173
Cl33 0.00075 -0.00096 0.00124
Cl34 -0.00119 0.00135 -0.00128
Cl35 -0.00009 -0.00280 -0.00002
Cl36 -0.00187 0.00048 0.00085
K1 0.00083 -0.00023 -0.00256
K2 0.00316 -0.00559 -0.00508
K3 0.00122 -0.00131 -0.00028
K4 -0.00027 -0.00022 0.00089
V1 0.00090 0.00039 -0.00237
V2 -0.01991 0.00634 -0.05416
V3 0.00097 -0.00046 0.00385
V4 0.00011 -0.00119 0.00201
V5 0.00212 -0.00241 0.00019
V6 0.00005 0.00167 0.00142
V7 0.00054 -0.00002 -0.00142
V8 -0.00176 -0.00086 -0.00126
V9 0.00288 -0.00026 -0.00158
V10 0.00088 -0.00193 -0.00054
V11 0.00116 -0.00142 0.00110
V12 -0.00030 0.00093 -0.00110
Rb1 -0.00096 0.00089 0.00173
Rb2 0.00242 -0.00395 -0.00358
Rb3 -0.00059 0.00067 0.00078
Rb4 0.00179 -0.00043 -0.00223
Tl1 0.00354 -0.00192 -0.00010
Tl2 0.00251 -0.00002 0.00276
Tl3 -0.00157 0.00115 -0.00120
Tl4 0.00145 -0.00210 0.00271

Cl12 moved by 0.01500 0.00006 0.00000; energy -139169.388480
Cl1 0.00021 0.00138 0.00197
Cl2 -0.00079 0.00102 -0.00065
Cl3 0.00596 0.00175 0.00347
Cl4 -0.00093 0.00101 0.00167
Cl5 0.00143 -0.00099 -0.00106
Cl6 -0.00066 0.00064 0.00149
Cl7 0.00021 0.00041 -0.00083
Cl8 -0.00133 -0.00131 -0.00366
Cl9 0.00106 0.00042 0.00053
Cl10 -0.00069 -0.00040 -0.00126
Cl11 0.00150 0.00119 -0.00150
Cl12 -0.04447 0.00359 -0.01427
Cl13 0.00031 -0.00044 0.00092
Cl14 0.00049 0.00020 0.00036
Cl15 -0.00057 -0.00167 0.00159
Cl16 -0.00037 -0.00046 0.00377
Cl17 0.00075 0.00026 -0.00048
Cl18 -0.00177 -0.00035 0.00047
Cl19 0.00054 0.00115 0.00111
Cl20 -0.00122 0.00035 -0.00121
Cl21 -0.00012 -0.00018 0.00026
Cl22 -0.00091 0.00054 -0.00024
Cl23 0.00066 -0.00115 -0.00103
Cl24 -0.00259 0.00137 0.00133
Cl25 0.00076 -0.00073 0.00230
Cl26 -0.00153 0.00011 -0.00047
Cl27 -0.00152 -0.00029 -0.00101
Cl28 -0.00153 0.00013 0.00112
Cl29 0.00207 -0.00053 -0.00071
Cl30 -0.00176 0.00224 0.00094
Cl31 -0.00092 -0.00025 0.00176
Cl32 -0.00083 0.00154 -0.00232
Cl33 0.00031 -0.00048 0.00056
Cl34 0.00031 -0.00133 0.00165
Cl35 0.00049 -0.00133 -0.00185
Cl36 -0.00239 0.00270 0.00179
K1 0.00047 -0.00038 -0.00021
K2 0.00144 -0.00035 -0.00033
K3 0.00113 -0.00086 0.00006
K4 0.00696 0.00245 -0.00458
V1 0.01822 -0.00401 0.01616
V2 0.00049 0.00016 0.00078
V3 0.00056 -0.00072 0.00108
V4 0.00017 -0.00076 0.00043
V5 0.00254 -0.00123 -0.00008
V6 -0.00234 0.00013 0.00151
V7 -0.00012 0.00014 -0.00283
V8 -0.00157 -0.00019 -0.00147
V9 0.00184 -0.00197 -0.00273
V10 0.00069 0.00039 0.00047
V11 0.00111 -0.00087 -0.00021
V12 -0.00058 -0.00017 -0.00170
Rb1 0.00768 0.00309 -0.00094
Rb2 0.00106 -0.00013 -0.00083
Rb3 -0.00073 0.00084 -0.00055
Rb4 0.00154 -0.00059 -0.00113
Tl1 0.00491 -0.00321 -0.00225
Tl2 0.00270 0.00076 0.00134
Tl3 -0.00172 0.00052 0.00175
Tl4 0.00344 -0.00312 -0.00025

Cl12 moved by -0.01500 -0.00006 0.00000; energy -139169.388493
Cl1 -0.00189 0.00000 -0.00111
Cl2 -0.00060 0.00094 -0.00098
Cl3 -0.00517 -0.00107 -0.00633
Cl4 -0.00137 0.00048 0.00132
Cl5 0.00063 -0.00098 -0.00105
Cl6 -0.00006 0.00045 0.00166
Cl7 0.00219 -0.00175 0.00476
Cl8 -0.00177 0.00128 -0.00133
Cl9 0.00124 0.00023 0.00035
Cl10 -0.00255 -0.00010 -0.00219
Cl11 0.00141 0.00114 -0.00118
Cl12 0.04374 0.00060 0.01797
Cl13 0.00041 -0.00038 0.00074
Cl14 0.00047 -0.00010 0.00015
Cl15 -0.00199 0.00401 -0.00235
Cl16 0.00004 0.00071 -0.00054
Cl17 -0.00019 0.00069 -0.00002
Cl18 -0.00039 0.00018 0.00182
Cl19 0.00058 0.00074 0.00112
Cl20 -0.00269 0.00015 -0.00053
Cl21 0.00009 -0.00010 0.00032
Cl22 -0.00291 0.00135 -0.00026
Cl23 0.00029 -0.00106 -0.00136
Cl24 -0.00201 -0.00196 0.00097
Cl25 0.00074 0.00065 0.00050
Cl26 -0.00131 0.00027 -0.00072
Cl27 -0.00242 -0.00031 -0.00063
Cl28 -0.00139 0.00042 0.00107
Cl29 0.00183 -0.00024 -0.00106
Cl30 -0.00152 0.00194 0.00127
Cl31 0.00102 -0.00216 0.00160
Cl32 -0.00185 0.00176 -0.00158
Cl33 0.00045 -0.00058 0.00050
Cl34 -0.00254 0.00366 -0.00207
Cl35 0.00022 -0.00099 -0.00190
Cl36 -0.00114 -0.00180 0.00144
K1 0.00027 -0.00019 -0.00025
K2 0.00155 -0.00043 -0.00032
K3 0.00130 -0.00103 0.00036
K4 -0.00700 -0.00304 0.00403
V1 -0.01646 0.00413 -0.02077
V2 0.00150 -0.00003 -0.00007
V3 0.00150 -0.00126 0.00271
V4 -0.00098 -0.00005 0.00125
V5 0.00066 -0.00123 -0.00045
V6 0.00007 -0.00043 0.00380
V7 0.00141 0.00071 -0.00304
V8 -0.00227 -0.00021 -0.00130
V9 0.00182 0.00119 -0.00186
V10 0.00208 -0.00146 0.00171
V11 0.00108 -0.00176 0.00058
V12 -0.00144 0.00020 -0.00122
Rb1 -0.01031 -0.00210 0.00257
Rb2 0.00065 -0.00011 -0.00099
Rb3 -0.00046 0.00048 -0.00018
Rb4 0.00164 -0.00059 -0.00130
Tl1 0.00255 -0.00041 -0.00063
Tl2 0.00257 0.00006 0.00149
Tl3 -0.00157 0.00069 0.00174
Tl4 0.00025 -0.00122 0.00175

Cl12 moved by 0.00596 0.01376 0.00000; energy -139169.388565
Cl1 -0.00017 0.00071 0.00133
Cl2 -0.00069 0.00081 -0.00081
Cl3 0.00341 0.00003 0.00159
Cl4 -0.00095 0.00078 0.00182
Cl5 0.00118 -0.00130 -0.00116
Cl6 -0.00047 -0.00005 0.00160
Cl7 0.00153 0.00055 -0.00167
Cl8 -0.00170 0.00121 -0.00167
Cl9 0.00110 0.00024 0.00071
Cl10 -0.00154 -0.00069 -0.00215
Cl11 0.00139 0.00115 -0.00112
Cl12 -0.01647 -0.03135 0.00308
Cl13 0.00040 -0.00018 0.00073
Cl14 0.00051 0.00004 0.00040
Cl15 -0.00310 0.00313 -0.00312
Cl16 -0.00077 -0.00124 0.00158
Cl17 -0.00059 0.00083 0.00065
Cl18 -0.00020 0.00039 0.00209
Cl19 0.00077 0.00162 0.00116
Cl20 -0.00198 -0.00019 -0.00061
Cl21 0.00000 -0.00006 0.00037
Cl22 -0.00223 0.00063 -0.00043
Cl23 0.00050 -0.00123 -0.00094
Cl24 -0.00066 0.00303 0.00074
Cl25 0.00028 0.00082 0.00027
Cl26 -0.00140 0.00037 -0.00066
Cl27 -0.00215 0.00033 -0.00065
Cl28 -0.00160 0.00062 0.00096
Cl29 0.00187 -0.00020 -0.00098
Cl30 -0.00164 0.00239 0.00084
Cl31 0.00056 -0.00027 0.00530
Cl32 -0.00120 0.00159 -0.00206
Cl33 0.00043 -0.00054 0.00054
Cl34 -0.00286 0.00429 -0.00200
Cl35 0.00034 -0.00108 -0.00186
Cl36 -0.00001 0.00563 0.00203
K1 0.00034 -0.00045 -0.00056
K2 0.00151 -0.00044 -0.00031
K3 0.00126 -0.00104 0.00000
K4 0.00492 0.00247 -0.00337
V1 0.00395 0.00844 -0.00335
V2 0.00118 -0.00015 -0.00011
V3 0.00108 -0.00041 0.00219
V4 -0.00032 0.00003 0.00033
V5 0.00158 -0.00299 0.00070
V6 -0.00123 0.00057 0.00177
V7 0.00069 0.00053 -0.00300
V8 -0.00229 -0.00071 -0.00140
V9 0.00091 -0.00125 -0.00349
V10 0.00181 -0.00091 0.00186
V11 0.00124 -0.00216 0.00034
V12 -0.00110 0.00024 -0.00106
Rb1 0.00453 0.00286 -0.00039
Rb2 0.00092 0.00023 -0.00106
Rb3 -0.00099 -0.00049 -0.00008
Rb4 0.00145 -0.00071 -0.00111
Tl1 0.00425 0.00291 0.00074
Tl2 0.00242 -0.00108 0.00164
Tl3 -0.00161 0.00077 0.00143
Tl4 0.00163 0.00093 0.00239

Cl12 moved by -0.00596 -0.01376 0.00000; energy -139169.388515
Cl1 -0.00150 0.00068 -0.00044
Cl2 -0.00070 0.00115 -0.00082
Cl3 -0.00274 0.00061 -0.00457
Cl4 -0.00135 0.00070 0.00117
Cl5 0.00087 -0.00068 -0.00094
Cl6 -0.00025 0.00115 0.00154
Cl7 0.00086 -0.00189 0.00566
Cl8 -0.00140 -0.00125 -0.00332
Cl9 0.00120 0.00041 0.00017
Cl10 -0.00172 0.00017 -0.00129
Cl11 0.00152 0.00118 -0.00156
Cl12 0.01559 0.03538 0.00144
Cl13 0.00032 -0.00063 0.00093
Cl14 0.00045 0.00007 0.00011
Cl15 0.00058 -0.00080 0.00238
Cl16 0.00046 0.00151 0.00163
Cl17 0.00116 0.00011 -0.00117
Cl18 -0.00196 -0.00057 0.00019
Cl19 0.00036 0.00026 0.00108
Cl20 -0.00193 0.00069 -0.00113
Cl21 -0.00003 -0.00022 0.00021
Cl22 -0.00159 0.00128 -0.00005
Cl23 0.00046 -0.00098 -0.00145
Cl24 -0.00400 -0.00373 0.00156
Cl25 0.00121 -0.00089 0.00252
Cl26 -0.00145 0.00000 -0.00053
Cl27 -0.00179 -0.00093 -0.00098
Cl28 -0.00132 -0.00007 0.00123
Cl29 0.00203 -0.00058 -0.00079
Cl30 -0.00164 0.00179 0.00137
Cl31 -0.00046 -0.00212 -0.00184
Cl32 -0.00147 0.00173 -0.00184
Cl33 0.00034 -0.00052 0.00052
Cl34 0.00065 -0.00199 0.00160
Cl35 0.00037 -0.00124 -0.00189
Cl36 -0.00345 -0.00456 0.00121
K1 0.00040 -0.00012 0.00010
K2 0.00149 -0.00034 -0.00034
K3 0.00117 -0.00085 0.00043
K4 -0.00510 -0.00320 0.00295
V1 -0.00233 -0.00816 -0.00205
V2 0.00081 0.00029 0.00083
V3 0.00097 -0.00157 0.00159
V4 -0.00049 -0.00084 0.00136
V5 0.00161 0.00054 -0.00125
V6 -0.00104 -0.00087 0.00356
V7 0.00060 0.00031 -0.00288
V8 -0.00155 0.00032 -0.00137
V9 0.00274 0.00048 -0.00111
V10 0.00095 -0.00017 0.00031
V11 0.00094 -0.00047 0.00003
V12 -0.00092 -0.00021 -0.00186
Rb1 -0.00672 -0.00169 0.00193
Rb2 0.00080 -0.00047 -0.00076
Rb3 -0.00021 0.00182 -0.00064
Rb4 0.00174 -0.00047 -0.00132
Tl1 0.00329 -0.00668 -0.00375
Tl2 0.00286 0.00189 0.00119
Tl3 -0.00168 0.00043 0.00206
Tl4 0.00199 -0.00521 -0.00088

Cl12 moved by 0.00156 0.00347 0.01451; energy -139169.388284
Cl1 0.00093 0.00146 0.00230
Cl2 -0.00062 0.00089 -0.00028
Cl3 0.00434 0.00171 -0.00054
Cl4 -0.00082 0.00102 0.00200
Cl5 0.00121 -0.00108 -0.00063
Cl6 -0.00034 0.00059 0.00279
Cl7 -0.00122 -0.00443 0.00532
Cl8 -0.00144 0.00009 -0.00253
Cl9 0.00110 0.00047 0.00166
Cl10 -0.00187 -0.00063 -0.00276
Cl11 0.00127 0.00116 -0.00057
Cl12 -0.02118 0.00173 -0.07471
Cl13 0.00026 -0.00028 0.00068
Cl14 0.00055 0.00019 0.00088
Cl15 -0.00084 -0.00149 -0.00135
Cl16 0.00214 -0.00134 0.00479
Cl17 -0.00053 0.00063 0.00098
Cl18 -0.00001 0.00055 0.00253
Cl19 0.00046 0.00119 0.00084
Cl20 -0.00167 0.00058 -0.00101
Cl21 -0.00013 -0.00010 0.00137
Cl22 -0.00282 0.00097 -0.00114
Cl23 0.00063 -0.00092 -0.00015
Cl24 -0.00147 0.00065 -0.00080
Cl25 0.00142 -0.00189 0.00290
Cl26 -0.00148 0.00010 -0.00004
Cl27 -0.00191 -0.00015 -0.00118
Cl28 -0.00148 -0.00002 0.00131
Cl29 0.00219 -0.00042 -0.00060
Cl30 -0.00168 0.00186 0.00145
Cl31 0.00108 0.00380 0.00679
Cl32 -0.00112 0.00126 -0.00223
Cl33 0.00030 -0.00058 0.00142
Cl34 -0.00363 0.00471 -0.00239
Cl35 0.00055 -0.00140 -0.00110
Cl36 -0.00144 0.00154 0.00016
K1 0.00033 -0.00062 -0.00127
K2 0.00156 -0.00032 -0.00111
K3 0.00120 -0.00104 -0.00105
K4 -0.00249 -0.00136 0.00289
V1 0.02060 -0.00649 0.05104
V2 0.00090 -0.00013 0.00001
V3 0.00015 -0.00043 0.00142
V4 -0.00052 -0.00047 -0.00083
V5 0.00208 0.00014 0.00127
V6 -0.00236 -0.00027 0.00159
V7 0.00029 0.00008 -0.00314
V8 -0.00220 -0.00052 -0.00218
V9 0.00067 -0.00225 -0.00148
V10 0.00086 0.00064 0.00065
V11 0.00115 -0.00098 -0.00003
V12 -0.00085 0.00043 -0.00281
Rb1 -0.00152 0.00061 0.00269
Rb2 0.00127 -0.00027 -0.00238
Rb3 -0.00102 -0.00010 0.00030
Rb4 0.00170 -0.00034 -0.00214
Tl1 0.00469 0.00085 0.00227
Tl2 0.00265 0.00001 0.00292
Tl3 -0.00136 0.00045 0.00021
Tl4 0.00147 -0.00008 0.00502

Cl12 moved by -0.00156 -0.00347 -0.01451; energy -139169.388228
Cl1 -0.00267 -0.00008 -0.00145
Cl2 -0.00076 0.00107 -0.00138
Cl3 -0.00368 -0.00106 -0.00251
Cl4 -0.00147 0.00045 0.00098
Cl5 0.00084 -0.00090 -0.00149
Cl6 -0.00039 0.00051 0.00033
Cl7 0.00359 0.00306 -0.00135
Cl8 -0.00167 -0.00013 -0.00248
Cl9 0.00121 0.00017 -0.00078
Cl10 -0.00139 0.00011 -0.00066
Cl11 0.00165 0.00117 -0.00212
Cl12 0.01847 0.00335 0.07549
Cl13 0.00045 -0.00053 0.00100
Cl14 0.00041 -0.00009 -0.00039
Cl15 -0.00175 0.00385 0.00053
Cl16 -0.00241 0.00158 -0.00152
Cl17 0.00112 0.00031 -0.00149
Cl18 -0.00217 -0.00072 -0.00024
Cl19 0.00067 0.00068 0.00140
Cl20 -0.00222 -0.00008 -0.00076
Cl21 0.00012 -0.00018 -0.00079
Cl22 -0.00099 0.00094 0.00066
Cl23 0.00033 -0.00129 -0.00225
Cl24 -0.00314 -0.00122 0.00311
Cl25 0.00003 0.00184 -0.00012
Cl26 -0.00134 0.00026 -0.00116
Cl27 -0.00203 -0.00045 -0.00046
Cl28 -0.00144 0.00057 0.00090
Cl29 0.00170 -0.00035 -0.00118
Cl30 -0.00160 0.00233 0.00079
Cl31 -0.00092 -0.00609 -0.00324
Cl32 -0.00156 0.00205 -0.00170
Cl33 0.00047 -0.00049 -0.00036
Cl34 0.00144 -0.00245 0.00202
Cl35 0.00018 -0.00092 -0.00266
Cl36 -0.00211 -0.00065 0.00306
K1 0.00041 0.00005 0.00081
K2 0.00143 -0.00045 0.00045
K3 0.00123 -0.00085 0.00148
K4 0.00219 0.00064 -0.00317
V1 -0.01727 0.00586 -0.05270
V2 0.00108 0.00026 0.00073
V3 0.00191 -0.00156 0.00235
V4 -0.00028 -0.00034 0.00252
V5 0.00111 -0.00259 -0.00179
V6 0.00009 -0.00005 0.00376
V7 0.00100 0.00077 -0.00275
V8 -0.00162 0.00012 -0.00059
V9 0.00297 0.00148 -0.00308
V10 0.00190 -0.00169 0.00153
V11 0.00102 -0.00165 0.00040
V12 -0.00117 -0.00041 -0.00010
Rb1 -0.00041 0.00057 -0.00120
Rb2 0.00045 0.00002 0.00057
Rb3 -0.00017 0.00144 -0.00103
Rb4 0.00148 -0.00084 -0.00029
Tl1 0.00281 -0.00465 -0.00525
Tl2 0.00261 0.00082 -0.00010
Tl3 -0.00194 0.00075 0.00329
Tl4 0.00221 -0.00428 -0.00355

Cl13 moved by 0.01500 0.00006 0.00000; energy -139169.388285
Cl1 -0.00102 0.00291 0.00016
Cl2 -0.00081 0.00134 -0.00073
Cl3 0.00036 0.00026 -0.00156
Cl4 -0.00110 0.00073 0.00155
Cl5 0.00010 -0.00163 -0.00085
Cl6 -0.00014 0.00050 0.00177
Cl7 0.00124 -0.00060 0.00195
Cl8 -0.00138 0.00004 -0.00271
Cl9 0.00141 0.00052 0.00017
Cl10 -0.00143 -0.00028 -0.00178
Cl11 0.00128 0.00120 -0.00137
Cl12 -0.00054 0.00213 0.00195
Cl13 -0.07107 0.00282 0.00334
Cl14 -0.00038 0.00181 -0.00082
Cl15 -0.00111 0.00114 -0.00046
Cl16 -0.00006 0.00013 0.00150
Cl17 0.00967 -0.00482 0.00586
Cl18 0.00583 0.00230 -0.00253
Cl19 0.00034 0.00097 0.00099
Cl20 -0.00192 0.00028 -0.00096
Cl21 -0.00003 -0.00078 -0.00237
Cl22 -0.00083 -0.00133 -0.00116
Cl23 0.00039 -0.00109 -0.00117
Cl24 -0.00117 0.00006 0.00313
Cl25 0.00053 0.00170 0.00144
Cl26 -0.00284 0.00137 0.00271
Cl27 -0.00183 -0.00035 -0.00086
Cl28 -0.00137 0.00017 0.00104
Cl29 0.00407 0.00160 0.00009
Cl30 -0.00074 -0.00192 -0.00057
Cl31 0.00000 -0.00118 0.00163
Cl32 -0.00130 0.00145 -0.00216
Cl33 0.00030 -0.00069 0.00047
Cl34 0.00406 0.00199 -0.00346
Cl35 0.00043 -0.00117 -0.00185
Cl36 -0.00188 0.00008 0.00242
K1 0.00041 -0.00036 -0.00016
K2 0.00107 -0.00013 -0.00035
K3 0.00036 -0.00091 -0.00004
K4 -0.00024 0.00007 -0.00032
V1 0.00080 0.00011 -0.00240
V2 0.00089 0.00012 0.00044
V3 0.00105 -0.00211 0.00199
V4 -0.00070 -0.00203 0.00128
V5 0.00137 -0.00093 -0.00065
V6 -0.00124 -0.00012 0.00272
V7 0.01190 -0.00671 -0.00058
V8 0.00941 -0.00163 -0.01121
V9 0.00166 -0.00040 -0.00250
V10 0.00120 -0.00045 0.00125
V11 0.02723 0.00619 0.00742
V12 0.00025 -0.00005 -0.00163
Rb1 -0.00075 0.00043 0.00069
Rb2 0.00098 -0.00031 -0.00056
Rb3 -0.00131 0.00100 -0.00078
Rb4 0.00191 -0.00051 -0.00116
Tl1 0.00210 -0.00149 -0.00139
Tl2 0.00406 0.00024 0.00076
Tl3 -0.00169 0.00104 0.00115
Tl4 0.00224 -0.00272 0.00128

Cl13 moved by -0.01500 -0.00006 0.00000; energy -139169.388265
Cl1 -0.00065 -0.00151 0.00074
Cl2 -0.00058 0.00062 -0.00089
Cl3 0.00028 0.00040 -0.00145
Cl4 -0.00120 0.00075 0.00145
Cl5 0.00197 -0.00036 -0.00125
Cl6 -0.00058 0.00059 0.00137
Cl7 0.00115 -0.00075 0.00198
Cl8 -0.00172 -0.00008 -0.00229
Cl9 0.00089 0.00014 0.00072
Cl10 -0.00182 -0.00024 -0.00166
Cl11 0.00163 0.00113 -0.00130
Cl12 -0.00044 0.00200 0.00217
Cl13 0.07371 -0.00265 -0.00038
Cl14 0.00131 -0.00173 0.00139
Cl15 -0.00144 0.00120 -0.00031
Cl16 -0.00025 0.00013 0.00173
Cl17 -0.00932 0.00589 -0.00652
Cl18 -0.00779 -0.00242 0.00468
Cl19 0.00078 0.00091 0.00125
Cl20 -0.00199 0.00022 -0.00078
Cl21 -0.00002 0.00050 0.00293
Cl22 -0.00297 0.00326 0.00067
Cl23 0.00056 -0.00112 -0.00121
Cl24 -0.00341 -0.00063 -0.00080
Cl25 0.00099 -0.00178 0.00137
Cl26 0.00001 -0.00097 -0.00385
Cl27 -0.00211 -0.00026 -0.00078
Cl28 -0.00155 0.00038 0.00115
Cl29 -0.00018 -0.00242 -0.00187
Cl30 -0.00253 0.00606 0.00275
Cl31 0.00010 -0.00120 0.00178
Cl32 -0.00138 0.00187 -0.00174
Cl33 0.00046 -0.00037 0.00059
Cl34 -0.00640 0.00027 0.00311
Cl35 0.00029 -0.00115 -0.00190
Cl36 -0.00165 0.00082 0.00082
K1 0.00033 -0.00020 -0.00031
K2 0.00192 -0.00065 -0.00030
K3 0.00207 -0.00097 0.00047
K4 -0.00015 -0.00083 0.00007
V1 0.00094 0.00011 -0.00272
V2 0.00110 0.00002 0.00028
V3 0.00101 0.00015 0.00178
V4 -0.00009 0.00120 0.00041
V5 0.00182 -0.00151 0.00012
V6 -0.00104 -0.00019 0.00261
V7 -0.01062 0.00768 -0.00532
V8 -0.01309 0.00112 0.00799
V9 0.00198 -0.00038 -0.00209
V10 0.00155 -0.00062 0.00092
V11 -0.02707 -0.00986 -0.00774
V12 -0.00227 0.00007 -0.00128
Rb1 -0.00121 0.00074 0.00082
Rb2 0.00074 0.00006 -0.00127
Rb3 0.00020 0.00029 0.00008
Rb4 0.00128 -0.00067 -0.00128
Tl1 0.00534 -0.00212 -0.00146
Tl2 0.00122 0.00058 0.00207
Tl3 -0.00161 0.00016 0.00234
Tl4 0.00149 -0.00170 0.00021

Cl13 moved by 0.00596 0.01376 0.00000; energy -139169.388330
Cl1 0.00076 0.00501 -0.00008
Cl2 -0.00041 0.00172 -0.00082
Cl3 0.00027 0.00051 -0.00145
Cl4 -0.00120 0.00079 0.00138
Cl5 -0.00006 0.00221 -0.00208
Cl6 -0.00016 0.00120 0.00158
Cl7 0.00121 -0.00065 0.00205
Cl8 -0.00160 -0.00010 -0.00248
Cl9 0.00139 0.00040 0.00009
Cl10 -0.00145 0.00023 -0.00170
Cl11 0.00136 0.00132 -0.00155
Cl12 -0.00053 0.00232 0.00208
Cl13 -0.02463 -0.05991 0.00131
Cl14 0.00173 0.00198 -0.00541
Cl15 -0.00123 0.00110 -0.00028
Cl16 -0.00015 0.00009 0.00163
Cl17 -0.00080 -0.00291 -0.00019
Cl18 0.00262 -0.00010 -0.00144
Cl19 0.00052 0.00085 0.00115
Cl20 -0.00189 0.00035 -0.00096
Cl21 -0.00058 -0.00157 0.00036
Cl22 -0.00437 0.00278 0.00221
Cl23 0.00046 -0.00127 -0.00123
Cl24 -0.00143 -0.00035 0.00288
Cl25 0.00258 0.00368 0.00176
Cl26 -0.00089 0.00236 0.00484
Cl27 -0.00194 -0.00038 -0.00094
Cl28 -0.00143 0.00024 0.00116
Cl29 0.00466 0.00082 0.00005
Cl30 -0.00392 0.00527 0.00368
Cl31 0.00005 -0.00106 0.00155
Cl32 -0.00134 0.00153 -0.00195
Cl33 0.00018 -0.00013 0.00085
Cl34 0.00213 0.00067 -0.00296
Cl35 0.00049 -0.00115 -0.00162
Cl36 -0.00221 0.00113 -0.00008
K1 0.00031 -0.00046 -0.00020
K2 0.00155 -0.00078 -0.00054
K3 0.00086 -0.00044 0.00017
K4 0.00030 -0.00118 -0.00006
V1 0.00089 0.00002 -0.00263
V2 0.00106 0.00004 0.00057
V3 0.00003 -0.00369 0.00190
V4 -0.00178 -0.00149 0.00168
V5 0.00147 -0.00088 -0.00068
V6 -0.00116 -0.00018 0.00265
V7 -0.00152 0.02323 -0.00942
V8 0.00130 0.00776 -0.00115
V9 0.00204 -0.00046 -0.00182
V10 0.00130 -0.00043 0.00089
V11 0.01832 0.01276 0.00644
V12 -0.00092 -0.00195 -0.00231
Rb1 -0.00113 0.00026 0.00019
Rb2 0.00082 0.00001 -0.00051
Rb3 -0.00074 0.00144 -0.00025
Rb4 0.00172 -0.00051 -0.00163
Tl1 0.00355 -0.00118 -0.00163
Tl2 0.00307 0.00141 0.00134
Tl3 -0.00126 0.00046 0.00208
Tl4 0.00177 -0.00273 0.00153

Cl13 moved by -0.00596 -0.01376 0.00000; energy -139169.388337
Cl1 -0.00239 -0.00350 0.00097
Cl2 -0.00098 0.00024 -0.00081
Cl3 0.00038 0.00015 -0.00157
Cl4 -0.00111 0.00070 0.00161
Cl5 0.00209 -0.00415 -0.00005
Cl6 -0.00056 -0.00010 0.00156
Cl7 0.00118 -0.00070 0.00188
Cl8 -0.00150 0.00005 -0.00251
Cl9 0.00092 0.00025 0.00080
Cl10 -0.00180 -0.00074 -0.00174
Cl11 0.00154 0.00101 -0.00113
Cl12 -0.00044 0.00180 0.00204
Cl13 0.02742 0.05826 0.00133
Cl14 -0.00077 -0.00188 0.00586
Cl15 -0.00133 0.00124 -0.00050
Cl16 -0.00016 0.00017 0.00160
Cl17 0.00148 0.00380 -0.00025
Cl18 -0.00471 -0.00009 0.00368
Cl19 0.00061 0.00104 0.00109
Cl20 -0.00202 0.00016 -0.00078
Cl21 0.00054 0.00130 0.00024
Cl22 0.00054 -0.00088 -0.00269
Cl23 0.00050 -0.00094 -0.00116
Cl24 -0.00316 -0.00024 -0.00056
Cl25 -0.00115 -0.00387 0.00103
Cl26 -0.00195 -0.00199 -0.00609
Cl27 -0.00200 -0.00022 -0.00069
Cl28 -0.00149 0.00031 0.00103
Cl29 -0.00080 -0.00160 -0.00184
Cl30 0.00070 -0.00111 -0.00151
Cl31 0.00005 -0.00131 0.00186
Cl32 -0.00133 0.00178 -0.00196
Cl33 0.00058 -0.00094 0.00021
Cl34 -0.00435 0.00164 0.00257
Cl35 0.00022 -0.00118 -0.00213
Cl36 -0.00131 -0.00024 0.00333
K1 0.00043 -0.00011 -0.00027
K2 0.00145 0.00000 -0.00012
K3 0.00157 -0.00145 0.00025
K4 -0.00069 0.00042 -0.00019
V1 0.00086 0.00021 -0.00250
V2 0.00093 0.00010 0.00015
V3 0.00204 0.00171 0.00188
V4 0.00097 0.00070 0.00001
V5 0.00173 -0.00156 0.00016
V6 -0.00111 -0.00013 0.00267
V7 0.00225 -0.02085 0.00306
V8 -0.00523 -0.00812 -0.00147
V9 0.00161 -0.00032 -0.00276
V10 0.00146 -0.00063 0.00127
V11 -0.01769 -0.01608 -0.00656
V12 -0.00111 0.00197 -0.00060
Rb1 -0.00083 0.00092 0.00131
Rb2 0.00090 -0.00026 -0.00132
Rb3 -0.00045 -0.00012 -0.00048
Rb4 0.00146 -0.00067 -0.00081
Tl1 0.00391 -0.00242 -0.00122
Tl2 0.00220 -0.00059 0.00146
Tl3 -0.00203 0.00075 0.00141
Tl4 0.00197 -0.00169 -0.00005

Cl13 moved by 0.00156 0.00347 0.01451; energy -139169.388255
Cl1 -0.00041 0.00222 -0.00052
Cl2 -0.00051 0.00112 -0.00102
Cl3 0.00036 0.00028 -0.00123
Cl4 -0.00107 0.00066 0.00195
Cl5 0.00085 -0.00096 -0.00262
Cl6 -0.00045 0.00085 0.00112
Cl7 0.00116 -0.00044 0.00242
Cl8 -0.00245 -0.00059 -0.00138
Cl9 0.00098 0.00019 0.00067
Cl10 -0.00155 -0.00027 -0.00234
Cl11 0.00149 0.00098 -0.00062
Cl12 -0.00041 0.00199 0.00193
Cl13 -0.00495 -0.01569 -0.07359
Cl14 -0.00030 -0.00499 0.00436
Cl15 -0.00138 0.00135 -0.00013
Cl16 -0.00026 0.00014 0.00209
Cl17 0.00493 -0.00260 0.00088
Cl18 -0.00241 -0.00126 -0.00023
Cl19 0.00106 0.00073 0.00194
Cl20 -0.00200 0.00023 -0.00057
Cl21 -0.00242 0.00051 0.00328
Cl22 -0.00461 0.00492 0.00002
Cl23 0.00068 -0.00119 -0.00041
Cl24 -0.00040 0.00010 0.00334
Cl25 0.00096 0.00064 0.00065
Cl26 0.00186 0.00516 0.00605
Cl27 -0.00186 -0.00044 -0.00059
Cl28 -0.00143 0.00033 0.00166
Cl29 0.00340 0.00055 -0.00199
Cl30 -0.00287 0.00521 0.00110
Cl31 -0.00009 -0.00133 0.00201
Cl32 -0.00153 0.00261 -0.00085
Cl33 0.00027 -0.00019 0.00096
Cl34 -0.00447 -0.00007 -0.00105
Cl35 0.00052 -0.00109 -0.00100
Cl36 -0.00125 -0.00075 0.00288
K1 0.00032 -0.00025 -0.00090
K2 0.00178 -0.00085 -0.00068
K3 0.00132 -0.00077 -0.00019
K4 -0.00004 -0.00067 0.00067
V1 0.00089 -0.00001 -0.00298
V2 0.00122 0.00029 -0.00038
V3 0.00097 -0.00181 0.00285
V4 0.00005 0.00029 0.00178
V5 0.00121 -0.00105 -0.00133
V6 -0.00111 -0.00042 0.00185
V7 0.00288 -0.00306 0.00777
V8 -0.01177 0.00668 0.03111
V9 0.00154 -0.00010 -0.00302
V10 0.00168 -0.00071 -0.00013
V11 0.01393 0.00654 0.01408
V12 -0.00112 -0.00177 -0.00104
Rb1 -0.00118 0.00000 0.00059
Rb2 0.00082 0.00012 -0.00186
Rb3 -0.00100 0.00117 0.00081
Rb4 0.00141 -0.00075 -0.00250
Tl1 0.00391 -0.00187 -0.00011
Tl2 0.00230 0.00092 0.00216
Tl3 -0.00162 0.00078 0.00133
Tl4 0.00220 -0.00163 0.00094

Cl13 moved by -0.00156 -0.00347 -0.01451; energy -139169.388222
Cl1 -0.00126 -0.00083 0.00141
Cl2 -0.00088 0.00084 -0.00060
Cl3 0.00028 0.00037 -0.00178
Cl4 -0.00123 0.00083 0.00105
Cl5 0.00120 -0.00103 0.00052
Cl6 -0.00027 0.00025 0.00202
Cl7 0.00123 -0.00090 0.00151
Cl8 -0.00067 0.00053 -0.00359
Cl9 0.00132 0.00046 0.00022
Cl10 -0.00169 -0.00025 -0.00111
Cl11 0.00141 0.00134 -0.00204
Cl12 -0.00056 0.00214 0.00218
Cl13 0.00506 0.01568 0.07737
Cl14 0.00127 0.00516 -0.00390
Cl15 -0.00117 0.00100 -0.00064
Cl16 -0.00005 0.00012 0.00114
Cl17 -0.00439 0.00355 -0.00136
Cl18 0.00019 0.00107 0.00255
Cl19 0.00007 0.00115 0.00031
Cl20 -0.00191 0.00028 -0.00117
Cl21 0.00242 -0.00079 -0.00272
Cl22 0.00075 -0.00296 -0.00052
Cl23 0.00028 -0.00101 -0.00197
Cl24 -0.00414 -0.00066 -0.00098
Cl25 0.00054 -0.00071 0.00215
Cl26 -0.00479 -0.00492 -0.00744
Cl27 -0.00207 -0.00017 -0.00104
Cl28 -0.00148 0.00021 0.00053
Cl29 0.00050 -0.00132 0.00024
Cl30 -0.00041 -0.00102 0.00112
Cl31 0.00018 -0.00105 0.00139
Cl32 -0.00115 0.00074 -0.00304
Cl33 0.00049 -0.00088 0.00011
Cl34 0.00226 0.00237 0.00061
Cl35 0.00019 -0.00123 -0.00273
Cl36 -0.00227 0.00162 0.00037
K1 0.00042 -0.00032 0.00042
K2 0.00121 0.00007 0.00001
K3 0.00111 -0.00112 0.00060
K4 -0.00035 -0.00009 -0.00090
V1 0.00085 0.00023 -0.00215
V2 0.00078 -0.00015 0.00109
V3 0.00109 -0.00017 0.00093
V4 -0.00084 -0.00109 -0.00011
V5 0.00198 -0.00139 0.00079
V6 -0.00116 0.00010 0.00347
V7 -0.00153 0.00384 -0.01351
V8 0.00919 -0.00758 -0.03617
V9 0.00210 -0.00067 -0.00157
V10 0.00108 -0.00036 0.00228
V11 -0.01227 -0.00944 -0.01373
V12 -0.00090 0.00179 -0.00189
Rb1 -0.00078 0.00116 0.00092
Rb2 0.00090 -0.00037 0.00003
Rb3 -0.00021 0.00016 -0.00152
Rb4 0.00177 -0.00043 0.00005
Tl1 0.00354 -0.00173 -0.00272
Tl2 0.00292 -0.00007 0.00084
Tl3 -0.00168 0.00043 0.00214
Tl4 0.00154 -0.00279 0.00057

Cl14 moved by 0.01500 0.00006 0.00000; energy -139169.388274
Cl1 -0.00222 0.00186 0.00374
Cl2 -0.00091 0.00276 -0.00075
Cl3 0.00040 0.00026 -0.00153
Cl4 -0.00098 0.00071 0.00156
Cl5 0.00205 -0.00451 -0.00234
Cl6 0.00182 0.00254 0.00245
Cl7 0.00119 -0.00074 0.00188
Cl8 -0.00152 -0.00002 -0.00256
Cl9 0.00703 0.00141 -0.00246
Cl10 -0.00178 -0.00030 -0.00171
Cl11 0.00150 0.00084 -0.00086
Cl12 -0.00048 0.00210 0.00213
Cl13 -0.00047 0.00135 -0.00035
Cl14 -0.07334 0.00244 0.00243
Cl15 -0.00121 0.00116 -0.00041
Cl16 0.00002 0.00011 0.00151
Cl17 0.00704 0.00251 -0.00365
Cl18 0.00910 -0.00567 0.00777
Cl19 0.00053 0.00096 0.00104
Cl20 -0.00204 0.00022 -0.00087
Cl21 0.00073 -0.00245 -0.00055
Cl22 -0.00167 0.00045 -0.00280
Cl23 0.00166 -0.00092 0.00056
Cl24 -0.00235 -0.00027 0.00115
Cl25 0.00066 0.00030 0.00150
Cl26 -0.00163 0.00232 -0.00094
Cl27 -0.00195 -0.00032 -0.00081
Cl28 -0.00143 0.00019 0.00102
Cl29 0.00223 -0.00042 -0.00072
Cl30 -0.00261 0.00146 0.00129
Cl31 0.00011 -0.00116 0.00155
Cl32 -0.00129 0.00172 -0.00197
Cl33 0.00083 -0.00094 0.00046
Cl34 -0.00089 0.00123 -0.00042
Cl35 0.00038 -0.00111 -0.00199
Cl36 -0.00187 0.00054 0.00159
K1 0.00049 -0.00060 0.00015
K2 0.00147 0.00003 -0.00044
K3 0.00017 -0.00080 0.00029
K4 -0.00057 -0.00021 -0.00022
V1 0.00077 0.00015 -0.00246
V2 0.00087 0.00010 0.00025
V3 0.00218 -0.00110 0.00161
V4 0.02776 0.00805 0.00881
V5 0.00158 -0.00120 -0.00021
V6 -0.00137 0.00006 0.00228
V7 0.01193 -0.00084 -0.01340
V8 0.00946 -0.00744 0.00096
V9 0.00175 -0.00036 -0.00223
V10 0.00127 -0.00049 0.00123
V11 0.00075 -0.00279 0.00063
V12 -0.00106 -0.00108 -0.00127
Rb1 -0.00073 0.00065 0.00074
Rb2 0.00185 -0.00030 -0.00255
Rb3 -0.00054 0.00093 -0.00081
Rb4 0.00183 -0.00073 -0.00124
Tl1 0.00249 -0.00178 -0.00185
Tl2 0.00278 0.00018 0.00179
Tl3 -0.00372 0.00129 0.00128
Tl4 0.00192 -0.00232 0.00077

Cl14 moved by -0.01500 -0.00006 0.00000; energy -139169.388269
Cl1 0.00053 -0.00051 -0.00289
Cl2 -0.00050 -0.00081 -0.00088
Cl3 0.00024 0.00039 -0.00148
Cl4 -0.00132 0.00078 0.00143
Cl5 0.00000 0.00258 0.00026
Cl6 -0.00253 -0.00140 0.00071
Cl7 0.00120 -0.00060 0.00205
Cl8 -0.00157 -0.00002 -0.00244
Cl9 -0.00463 -0.00073 0.00330
Cl10 -0.00147 -0.00022 -0.00174
Cl11 0.00141 0.00149 -0.00183
Cl12 -0.00050 0.00203 0.00200
Cl13 0.00122 -0.00213 0.00196
Cl14 0.07237 -0.00330 -0.00328
Cl15 -0.00135 0.00118 -0.00036
Cl16 -0.00033 0.00015 0.00172
Cl17 -0.00668 -0.00162 0.00329
Cl18 -0.01102 0.00536 -0.00532
Cl19 0.00059 0.00093 0.00119
Cl20 -0.00187 0.00028 -0.00087
Cl21 -0.00078 0.00214 0.00114
Cl22 -0.00212 0.00145 0.00233
Cl23 -0.00073 -0.00130 -0.00299
Cl24 -0.00225 -0.00031 0.00115
Cl25 0.00083 -0.00038 0.00131
Cl26 -0.00121 -0.00195 -0.00025
Cl27 -0.00199 -0.00029 -0.00083
Cl28 -0.00149 0.00035 0.00117
Cl29 0.00167 -0.00035 -0.00104
Cl30 -0.00067 0.00274 0.00092
Cl31 -0.00001 -0.00122 0.00185
Cl32 -0.00139 0.00159 -0.00194
Cl33 -0.00008 -0.00011 0.00060
Cl34 -0.00132 0.00107 0.00002
Cl35 0.00033 -0.00122 -0.00176
Cl36 -0.00167 0.00036 0.00163
K1 0.00024 0.00004 -0.00061
K2 0.00152 -0.00082 -0.00022
K3 0.00227 -0.00108 0.00013
K4 0.00019 -0.00055 -0.00003
V1 0.00097 0.00008 -0.00267
V2 0.00111 0.00004 0.00048
V3 -0.00013 -0.00088 0.00216
V4 -0.02652 -0.00781 -0.00644
V5 0.00162 -0.00124 -0.00032
V6 -0.00090 -0.00036 0.00305
V7 -0.01081 0.00181 0.00801
V8 -0.01329 0.00693 -0.00370
V9 0.00190 -0.00042 -0.00235
V10 0.00148 -0.00058 0.00094
V11 0.00142 0.00017 -0.00026
V12 -0.00096 0.00109 -0.00166
Rb1 -0.00124 0.00052 0.00077
Rb2 -0.00015 0.00006 0.00073
Rb3 -0.00066 0.00040 0.00009
Rb4 0.00135 -0.00044 -0.00120
Tl1 0.00498 -0.00183 -0.00102
Tl2 0.00249 0.00065 0.00105
Tl3 0.00039 -0.00008 0.00220
Tl4 0.00182 -0.00210 0.00072

Cl14 moved by 0.00596 0.01376 0.00000; energy -139169.388335
Cl1 -0.00027 0.00294 0.00611
Cl2 0.00120 0.00495 -0.00031
Cl3 0.00034 0.00028 -0.00144
Cl4 -0.00112 0.00068 0.00134
Cl5 -0.00127 0.00198 0.00143
Cl6 0.00248 0.00178 0.00259
Cl7 0.00116 -0.00074 0.00206
Cl8 -0.00147 0.00015 -0.00263
Cl9 0.00458 -0.00001 -0.00203
Cl10 -0.00177 0.00009 -0.00136
Cl11 0.00075 0.00203 -0.00306
Cl12 -0.00035 0.00200 0.00222
Cl13 0.00164 0.00152 -0.00487
Cl14 -0.02664 -0.05880 0.00005
Cl15 -0.00127 0.00114 -0.00036
Cl16 -0.00012 0.00002 0.00170
Cl17 0.00412 0.00041 -0.00274
Cl18 -0.00241 -0.00354 0.00118
Cl19 0.00054 0.00104 0.00109
Cl20 -0.00200 0.00012 -0.00088
Cl21 -0.00242 0.00183 0.00262
Cl22 -0.00245 -0.00048 -0.00021
Cl23 0.00164 -0.00135 0.00025
Cl24 -0.00235 -0.00041 0.00115
Cl25 0.00104 0.00069 0.00139
Cl26 0.00016 0.00429 -0.00116
Cl27 -0.00201 -0.00024 -0.00090
Cl28 -0.00152 0.00049 0.00116
Cl29 0.00213 0.00030 -0.00095
Cl30 -0.00261 0.00531 0.00014
Cl31 0.00006 -0.00123 0.00161
Cl32 -0.00131 0.00162 -0.00191
Cl33 0.00059 -0.00004 0.00053
Cl34 -0.00082 0.00112 -0.00057
Cl35 0.00035 -0.00090 -0.00183
Cl36 -0.00178 0.00059 0.00139
K1 0.00025 -0.00071 0.00034
K2 0.00202 -0.00128 -0.00027
K3 0.00106 -0.00046 0.00008
K4 -0.00012 -0.00074 -0.00034
V1 0.00084 0.00025 -0.00272
V2 0.00119 -0.00005 0.00091
V3 0.00121 -0.00298 0.00100
V4 0.01832 0.01426 0.00752
V5 0.00161 -0.00128 -0.00030
V6 -0.00123 0.00021 0.00227
V7 0.00405 0.00829 -0.00312
V8 -0.00368 0.02174 -0.00748
V9 0.00189 -0.00047 -0.00210
V10 0.00138 -0.00061 0.00100
V11 -0.00029 -0.00231 0.00111
V12 -0.00214 -0.00273 -0.00146
Rb1 -0.00087 0.00066 0.00033
Rb2 0.00108 0.00059 -0.00089
Rb3 -0.00023 0.00058 -0.00006
Rb4 0.00140 -0.00096 -0.00182
Tl1 0.00325 -0.00115 -0.00145
Tl2 0.00255 0.00055 0.00197
Tl3 -0.00214 0.00136 0.00195
Tl4 0.00177 -0.00243 0.00077

Cl14 moved by -0.00596 -0.01376 0.00000; energy -139169.388328
Cl1 -0.00139 -0.00155 -0.00515
Cl2 -0.00253 -0.00289 -0.00130
Cl3 0.00030 0.00037 -0.00157
Cl4 -0.00118 0.00080 0.00166
Cl5 0.00327 -0.00393 -0.00349
Cl6 -0.00316 -0.00068 0.00057
Cl7 0.00123 -0.00061 0.00187
Cl8 -0.00163 -0.00020 -0.00237
Cl9 -0.00226 0.00065 0.00291
Cl10 -0.00148 -0.00060 -0.00208
Cl11 0.00214 0.00031 0.00036
Cl12 -0.00063 0.00212 0.00190
Cl13 -0.00092 -0.00232 0.00659
Cl14 0.02553 0.05977 -0.00052
Cl15 -0.00128 0.00121 -0.00042
Cl16 -0.00019 0.00024 0.00153
Cl17 -0.00362 0.00055 0.00229
Cl18 0.00012 0.00342 0.00104
Cl19 0.00058 0.00084 0.00115
Cl20 -0.00191 0.00038 -0.00086
Cl21 0.00240 -0.00211 -0.00205
Cl22 -0.00135 0.00237 -0.00030
Cl23 -0.00071 -0.00085 -0.00266
Cl24 -0.00225 -0.00017 0.00114
Cl25 0.00045 -0.00077 0.00142
Cl26 -0.00304 -0.00404 -0.00001
Cl27 -0.00192 -0.00036 -0.00073
Cl28 -0.00140 0.00006 0.00103
Cl29 0.00176 -0.00108 -0.00081
Cl30 -0.00064 -0.00116 0.00210
Cl31 0.00005 -0.00115 0.00179
Cl32 -0.00136 0.00170 -0.00200
Cl33 0.00017 -0.00103 0.00052
Cl34 -0.00139 0.00118 0.00017
Cl35 0.00037 -0.00142 -0.00192
Cl36 -0.00175 0.00032 0.00184
K1 0.00049 0.00014 -0.00080
K2 0.00098 0.00051 -0.00038
K3 0.00137 -0.00143 0.00035
K4 -0.00026 -0.00002 0.00009
V1 0.00091 -0.00002 -0.00241
V2 0.00079 0.00019 -0.00018
V3 0.00086 0.00101 0.00276
V4 -0.01756 -0.01437 -0.00534
V5 0.00159 -0.00116 -0.00022
V6 -0.00105 -0.00052 0.00306
V7 -0.00266 -0.00748 -0.00292
V8 0.00041 -0.02372 0.00520
V9 0.00175 -0.00031 -0.00249
V10 0.00138 -0.00046 0.00117
V11 0.00249 -0.00033 -0.00074
V12 0.00010 0.00276 -0.00147
Rb1 -0.00109 0.00051 0.00118
Rb2 0.00063 -0.00083 -0.00089
Rb3 -0.00097 0.00074 -0.00067
Rb4 0.00179 -0.00022 -0.00062
Tl1 0.00420 -0.00245 -0.00140
Tl2 0.00272 0.00027 0.00087
Tl3 -0.00118 -0.00015 0.00154
Tl4 0.00197 -0.00199 0.00072

Cl14 moved by 0.00156 0.00347 0.01451; energy -139169.388206
Cl1 0.00255 0.00587 0.00737
Cl2 -0.00049 0.00158 -0.00148
Cl3 0.00037 0.00036 -0.00101
Cl4 -0.00106 0.00063 0.00177
Cl5 -0.00029 0.00185 -0.00126
Cl6 0.00116 0.00137 0.00030
Cl7 0.00109 -0.00035 0.00255
Cl8 -0.00178 -0.00011 -0.00205
Cl9 -0.00210 -0.00089 -0.00031
Cl10 -0.00168 0.00008 -0.00138
Cl11 0.00225 -0.00003 0.00004
Cl12 -0.00035 0.00216 0.00270
Cl13 -0.00038 -0.00544 0.00497
Cl14 -0.00327 -0.01619 -0.08079
Cl15 -0.00132 0.00116 0.00006
Cl16 -0.00010 0.00021 0.00201
Cl17 -0.00078 -0.00044 -0.00165
Cl18 0.00353 -0.00316 0.00211
Cl19 0.00061 0.00092 0.00147
Cl20 -0.00195 0.00018 -0.00035
Cl21 -0.00257 0.00394 0.00054
Cl22 -0.00437 0.00140 0.00265
Cl23 0.00243 -0.00101 0.00088
Cl24 -0.00221 -0.00043 0.00178
Cl25 0.00093 0.00010 0.00120
Cl26 -0.00088 0.00175 -0.00154
Cl27 -0.00189 -0.00036 -0.00046
Cl28 -0.00141 0.00023 0.00145
Cl29 0.00191 -0.00025 -0.00124
Cl30 -0.00181 0.00214 -0.00049
Cl31 -0.00020 -0.00134 0.00227
Cl32 -0.00140 0.00192 -0.00148
Cl33 0.00064 -0.00069 0.00016
Cl34 -0.00111 0.00094 -0.00002
Cl35 0.00035 -0.00109 -0.00183
Cl36 -0.00165 0.00029 0.00205
K1 0.00055 0.00008 -0.00034
K2 0.00171 -0.00067 0.00035
K3 0.00136 -0.00101 0.00099
K4 0.00006 -0.00078 -0.00031
V1 0.00095 0.00008 -0.00351
V2 0.00081 0.00019 -0.00052
V3 0.00097 -0.00262 0.00239
V4 0.01329 0.00791 0.01499
V5 0.00151 -0.00128 -0.00100
V6 -0.00134 0.00003 0.00147
V7 -0.01154 0.00802 0.03362
V8 0.00032 -0.00402 0.00949
V9 0.00180 -0.00028 -0.00293
V10 0.00143 -0.00065 0.00055
V11 0.00141 -0.00070 0.00117
V12 -0.00108 -0.00078 -0.00054
Rb1 -0.00108 0.00045 -0.00027
Rb2 -0.00043 0.00065 0.00389
Rb3 -0.00066 0.00085 -0.00052
Rb4 0.00136 -0.00121 -0.00165
Tl1 0.00395 -0.00160 -0.00177
Tl2 0.00254 0.00075 0.00032
Tl3 -0.00243 0.00145 0.00311
Tl4 0.00180 -0.00217 0.00007

Cl14 moved by -0.00156 -0.00347 -0.01451; energy -139169.388206
Cl1 -0.00412 -0.00434 -0.00626
Cl2 -0.00090 0.00036 -0.00014
Cl3 0.00027 0.00030 -0.00201
Cl4 -0.00125 0.00086 0.00123
Cl5 0.00234 -0.00382 -0.00085
Cl6 -0.00187 -0.00028 0.00283
Cl7 0.00130 -0.00101 0.00137
Cl8 -0.00131 0.00007 -0.00295
Cl9 0.00439 0.00154 0.00122
Cl10 -0.00157 -0.00059 -0.00207
Cl11 0.00064 0.00239 -0.00274
Cl12 -0.00063 0.00197 0.00142
Cl13 0.00107 0.00456 -0.00325
Cl14 0.00485 0.01549 0.07939
Cl15 -0.00123 0.00118 -0.00084
Cl16 -0.00021 0.00004 0.00122
Cl17 0.00140 0.00140 0.00112
Cl18 -0.00566 0.00297 0.00013
Cl19 0.00052 0.00097 0.00076
Cl20 -0.00196 0.00033 -0.00139
Cl21 0.00257 -0.00429 0.00005
Cl22 0.00051 0.00050 -0.00311
Cl23 -0.00155 -0.00121 -0.00333
Cl24 -0.00239 -0.00015 0.00051
Cl25 0.00056 -0.00018 0.00160
Cl26 -0.00196 -0.00138 0.00036
Cl27 -0.00204 -0.00025 -0.00118
Cl28 -0.00151 0.00032 0.00074
Cl29 0.00199 -0.00052 -0.00052
Cl30 -0.00146 0.00205 0.00270
Cl31 0.00031 -0.00103 0.00112
Cl32 -0.00128 0.00139 -0.00243
Cl33 0.00011 -0.00037 0.00091
Cl34 -0.00110 0.00136 -0.00038
Cl35 0.00037 -0.00124 -0.00192
Cl36 -0.00188 0.00061 0.00117
K1 0.00019 -0.00065 -0.00013
K2 0.00129 -0.00011 -0.00102
K3 0.00107 -0.00088 -0.00058
K4 -0.00044 0.00002 0.00008
V1 0.00080 0.00015 -0.00161
V2 0.00118 -0.00006 0.00124
V3 0.00110 0.00064 0.00139
V4 -0.01359 -0.00846 -0.01329
V5 0.00169 -0.00116 0.00048
V6 -0.00093 -0.00035 0.00387
V7 0.01154 -0.00667 -0.03721
V8 -0.00423 0.00371 -0.01241
V9 0.00184 -0.00051 -0.00165
V10 0.00133 -0.00041 0.00162
V11 0.00078 -0.00194 -0.00079
V12 -0.00094 0.00081 -0.00238
Rb1 -0.00088 0.00073 0.00179
Rb2 0.00226 -0.00093 -0.00614
Rb3 -0.00054 0.00048 -0.00020
Rb4 0.00183 0.00004 -0.00078
Tl1 0.00351 -0.00200 -0.00107
Tl2 0.00273 0.00008 0.00252
Tl3 -0.00083 -0.00026 0.00036
Tl4 0.00193 -0.00225 0.00144

Cl15 moved by 0.01500 0.00006 0.00000; energy -139169.388260
Cl1 -0.00068 0.00065 0.00054
Cl2 -0.00064 0.00090 -0.00071
Cl3 0.00009 0.00242 -0.00118
Cl4 -0.00124 0.00109 0.00141
Cl5 0.00106 -0.00092 -0.00109
Cl6 -0.00032 0.00030 0.00183
Cl7 0.01089 -0.00631 -0.00430
Cl8 -0.00044 -0.00378 -0.00109
Cl9 0.00106 0.00037 0.00053
Cl10 -0.00166 -0.00021 -0.00166
Cl11 0.00127 0.00112 -0.00133
Cl12 0.00022 -0.00023 0.00299
Cl13 0.00053 -0.00042 0.00070
Cl14 0.00055 0.00003 0.00021
Cl15 -0.07273 0.00424 -0.00128
Cl16 -0.00100 0.00178 0.00260
Cl17 0.00008 0.00053 -0.00011
Cl18 -0.00092 0.00000 0.00136
Cl19 0.00275 0.00292 0.00037
Cl20 -0.00168 0.00022 -0.00100
Cl21 -0.00010 -0.00013 0.00025
Cl22 -0.00097 0.00116 -0.00220
Cl23 0.00067 -0.00092 -0.00093
Cl24 0.00314 0.00059 0.00400
Cl25 0.00079 -0.00012 0.00143
Cl26 -0.00134 0.00018 -0.00055
Cl27 -0.00214 0.00153 -0.00090
Cl28 -0.00275 0.00149 -0.00223
Cl29 0.00193 -0.00041 -0.00079
Cl30 -0.00161 0.00209 0.00114
Cl31 -0.00094 -0.00182 0.00153
Cl32 0.00577 0.00384 0.00179
Cl33 0.00042 -0.00051 0.00047
Cl34 -0.00106 0.00086 -0.00068
Cl35 0.00018 -0.00173 0.00056
Cl36 -0.00133 -0.00002 0.00167
K1 -0.00002 -0.00008 -0.00018
K2 0.00178 -0.00032 -0.00032
K3 0.00132 -0.00113 -0.00011
K4 0.00004 -0.00047 -0.00005
V1 0.01237 -0.00717 -0.00497
V2 0.00216 -0.00007 0.00063
V3 0.00097 -0.00091 0.00177
V4 -0.00049 -0.00032 0.00066
V5 0.02857 0.00636 -0.00777
V6 -0.00144 -0.00170 0.00221
V7 0.00041 0.00063 -0.00251
V8 -0.00211 -0.00024 -0.00140
V9 0.00177 -0.00149 -0.00250
V10 0.01173 -0.00138 0.01003
V11 0.00101 -0.00136 0.00028
V12 -0.00111 0.00014 -0.00151
Rb1 -0.00200 0.00073 0.00070
Rb2 0.00091 0.00016 -0.00048
Rb3 -0.00049 0.00035 -0.00070
Rb4 0.00075 -0.00056 -0.00088
Tl1 0.00508 -0.00194 -0.00067
Tl2 0.00071 0.00109 0.00187
Tl3 -0.00155 0.00049 0.00167
Tl4 0.00179 -0.00163 0.00092

Cl15 moved by -0.01500 -0.00006 0.00000; energy -139169.388288
Cl1 -0.00098 0.00073 0.00036
Cl2 -0.00075 0.00106 -0.00092
Cl3 0.00054 -0.00175 -0.00183
Cl4 -0.00106 0.00039 0.00158
Cl5 0.00099 -0.00105 -0.00101
Cl6 -0.00040 0.00079 0.00131
Cl7 -0.00873 0.00509 0.00840
Cl8 -0.00266 0.00370 -0.00387
Cl9 0.00124 0.00028 0.00035
Cl10 -0.00159 -0.00030 -0.00178
Cl11 0.00163 0.00121 -0.00134
Cl12 -0.00119 0.00438 0.00115
Cl13 0.00019 -0.00039 0.00095
Cl14 0.00041 0.00008 0.00030
Cl15 0.07218 -0.00094 -0.00080
Cl16 0.00067 -0.00155 0.00057
Cl17 0.00048 0.00042 -0.00039
Cl18 -0.00123 -0.00018 0.00092
Cl19 -0.00164 -0.00108 0.00189
Cl20 -0.00223 0.00028 -0.00074
Cl21 0.00007 -0.00015 0.00033
Cl22 -0.00283 0.00075 0.00167
Cl23 0.00028 -0.00129 -0.00145
Cl24 -0.00783 -0.00120 -0.00174
Cl25 0.00070 0.00004 0.00137
Cl26 -0.00150 0.00019 -0.00064
Cl27 -0.00178 -0.00213 -0.00075
Cl28 -0.00013 -0.00092 0.00437
Cl29 0.00197 -0.00037 -0.00097
Cl30 -0.00166 0.00209 0.00107
Cl31 0.00106 -0.00057 0.00187
Cl32 -0.00824 -0.00046 -0.00554
Cl33 0.00034 -0.00055 0.00059
Cl34 -0.00115 0.00144 0.00028
Cl35 0.00050 -0.00059 -0.00429
Cl36 -0.00219 0.00090 0.00156
K1 0.00076 -0.00048 -0.00029
K2 0.00122 -0.00046 -0.00034
K3 0.00112 -0.00076 0.00054
K4 -0.00042 -0.00030 -0.00020
V1 -0.01063 0.00751 -0.00014
V2 -0.00017 0.00021 0.00009
V3 0.00109 -0.00106 0.00200
V4 -0.00032 -0.00049 0.00102
V5 -0.02748 -0.00986 0.00794
V6 -0.00081 0.00138 0.00312
V7 0.00088 0.00021 -0.00336
V8 -0.00173 -0.00015 -0.00137
V9 0.00188 0.00072 -0.00209
V10 -0.00883 0.00021 -0.00746
V11 0.00118 -0.00127 0.00009
V12 -0.00091 -0.00012 -0.00141
Rb1 0.00003 0.00044 0.00080
Rb2 0.00080 -0.00040 -0.00133
Rb3 -0.00071 0.00097 -0.00003
Rb4 0.00243 -0.00062 -0.00157
Tl1 0.00239 -0.00167 -0.00218
Tl2 0.00459 -0.00027 0.00095
Tl3 -0.00174 0.00072 0.00183
Tl4 0.00195 -0.00278 0.00057

Cl15 moved by 0.00596 0.01376 0.00000; energy -139169.388336
Cl1 -0.00081 0.00063 0.00041
Cl2 -0.00068 0.00101 -0.00084
Cl3 0.00187 0.00432 -0.00104
Cl4 -0.00087 0.00148 0.00149
Cl5 0.00106 -0.00089 -0.00114
Cl6 -0.00035 0.00049 0.00159
Cl7 -0.00014 -0.00408 0.00197
Cl8 -0.00388 0.00308 -0.00496
Cl9 0.00112 0.00049 0.00067
Cl10 -0.00160 -0.00006 -0.00177
Cl11 0.00132 0.00151 -0.00171
Cl12 -0.00283 0.00424 -0.00058
Cl13 0.00040 -0.00047 0.00097
Cl14 0.00050 0.00001 0.00024
Cl15 -0.02642 -0.05909 -0.00074
Cl16 0.00101 0.00203 0.00710
Cl17 0.00026 0.00037 -0.00023
Cl18 -0.00116 -0.00020 0.00115
Cl19 0.00333 0.00221 0.00025
Cl20 -0.00174 0.00092 -0.00084
Cl21 -0.00007 -0.00032 0.00032
Cl22 -0.00097 0.00081 -0.00187
Cl23 0.00073 -0.00102 -0.00080
Cl24 0.00074 -0.00071 0.00367
Cl25 0.00070 0.00013 0.00133
Cl26 -0.00146 0.00017 -0.00054
Cl27 -0.00008 0.00372 -0.00130
Cl28 -0.00087 0.00241 -0.00430
Cl29 0.00196 -0.00032 -0.00082
Cl30 -0.00161 0.00213 0.00110
Cl31 -0.00098 0.00207 0.00262
Cl32 0.00267 0.00164 0.00069
Cl33 0.00049 -0.00046 0.00028
Cl34 -0.00166 0.00197 0.00131
Cl35 -0.00020 -0.00256 -0.00193
Cl36 -0.00159 0.00089 0.00162
K1 0.00042 -0.00065 -0.00003
K2 0.00161 -0.00037 0.00007
K3 0.00115 -0.00079 -0.00020
K4 -0.00034 -0.00066 0.00041
V1 -0.00160 0.02395 0.00402
V2 0.00120 -0.00189 0.00122
V3 0.00104 -0.00107 0.00199
V4 -0.00037 -0.00040 0.00077
V5 0.01924 0.01286 -0.00650
V6 -0.00252 -0.00123 0.00178
V7 0.00052 0.00072 -0.00260
V8 -0.00188 -0.00017 -0.00151
V9 0.00073 -0.00310 -0.00231
V10 0.00466 0.00734 0.00104
V11 0.00124 -0.00134 -0.00025
V12 -0.00107 0.00001 -0.00129
Rb1 -0.00125 0.00097 0.00093
Rb2 0.00121 -0.00022 -0.00120
Rb3 -0.00067 0.00035 -0.00092
Rb4 0.00120 -0.00009 -0.00113
Tl1 0.00417 -0.00074 -0.00138
Tl2 0.00219 0.00108 0.00122
Tl3 -0.00173 0.00034 0.00176
Tl4 0.00266 -0.00342 0.00074

Cl15 moved by -0.00596 -0.01376 0.00000; energy -139169.388319
Cl1 -0.00085 0.00075 0.00049
Cl2 -0.00071 0.00095 -0.00079
Cl3 -0.00120 -0.00356 -0.00196
Cl4 -0.00143 0.00000 0.00150
Cl5 0.00099 -0.00108 -0.00096
Cl6 -0.00037 0.00061 0.00155
Cl7 0.00265 0.00268 0.00189
Cl8 0.00084 -0.00315 0.00001
Cl9 0.00118 0.00016 0.00022
Cl10 -0.00165 -0.00045 -0.00167
Cl11 0.00159 0.00082 -0.00097
Cl12 0.00184 -0.00011 0.00469
Cl13 0.00032 -0.00034 0.00070
Cl14 0.00046 0.00009 0.00027
Cl15 0.02594 0.06051 -0.00101
Cl16 -0.00132 -0.00177 -0.00381
Cl17 0.00031 0.00058 -0.00027
Cl18 -0.00100 0.00003 0.00113
Cl19 -0.00225 -0.00032 0.00200
Cl20 -0.00217 -0.00042 -0.00090
Cl21 0.00004 0.00004 0.00025
Cl22 -0.00282 0.00109 0.00136
Cl23 0.00022 -0.00120 -0.00159
Cl24 -0.00536 0.00014 -0.00138
Cl25 0.00079 -0.00022 0.00147
Cl26 -0.00138 0.00020 -0.00065
Cl27 -0.00392 -0.00444 -0.00032
Cl28 -0.00204 -0.00186 0.00655
Cl29 0.00194 -0.00046 -0.00094
Cl30 -0.00166 0.00205 0.00112
Cl31 0.00105 -0.00441 0.00081
Cl32 -0.00528 0.00166 -0.00455
Cl33 0.00027 -0.00060 0.00078
Cl34 -0.00054 0.00032 -0.00174
Cl35 0.00090 0.00025 -0.00184
Cl36 -0.00195 0.00002 0.00161
K1 0.00032 0.00008 -0.00044
K2 0.00138 -0.00041 -0.00073
K3 0.00127 -0.00109 0.00063
K4 -0.00004 -0.00010 -0.00065
V1 0.00277 -0.02209 -0.00867
V2 0.00078 0.00203 -0.00051
V3 0.00102 -0.00091 0.00178
V4 -0.00043 -0.00041 0.00091
V5 -0.01762 -0.01598 0.00647
V6 0.00023 0.00093 0.00354
V7 0.00077 0.00013 -0.00327
V8 -0.00196 -0.00022 -0.00127
V9 0.00292 0.00232 -0.00228
V10 -0.00199 -0.00837 0.00098
V11 0.00095 -0.00129 0.00062
V12 -0.00095 0.00002 -0.00163
Rb1 -0.00071 0.00021 0.00057
Rb2 0.00051 -0.00002 -0.00062
Rb3 -0.00052 0.00098 0.00020
Rb4 0.00199 -0.00109 -0.00131
Tl1 0.00329 -0.00286 -0.00144
Tl2 0.00310 -0.00027 0.00161
Tl3 -0.00157 0.00087 0.00173
Tl4 0.00107 -0.00100 0.00076

Cl15 moved by 0.00156 0.00347 0.01451; energy -139169.388240
Cl1 -0.00073 0.00048 0.00075
Cl2 -0.00063 0.00083 -0.00037
Cl3 0.00067 0.00096 -0.00217
Cl4 -0.00119 0.00098 0.00138
Cl5 0.00110 -0.00118 -0.00068
Cl6 -0.00019 -0.00055 0.00281
Cl7 -0.00412 0.00074 0.00298
Cl8 -0.00123 -0.00182 -0.00392
Cl9 0.00102 0.00052 0.00123
Cl10 -0.00171 -0.00023 -0.00186
Cl11 0.00139 0.00093 -0.00106
Cl12 0.00085 -0.00114 0.00112
Cl13 0.00030 -0.00028 0.00109
Cl14 0.00046 0.00008 0.00069
Cl15 -0.00888 -0.01370 -0.07557
Cl16 0.00110 0.00620 0.00836
Cl17 -0.00016 0.00063 0.00059
Cl18 -0.00024 0.00046 0.00227
Cl19 0.00043 0.00072 -0.00065
Cl20 -0.00172 0.00053 -0.00126
Cl21 -0.00026 0.00002 0.00113
Cl22 -0.00324 0.00072 0.00099
Cl23 0.00072 -0.00080 -0.00067
Cl24 0.00214 0.00063 0.00139
Cl25 0.00072 0.00005 0.00155
Cl26 -0.00143 0.00028 -0.00009
Cl27 -0.00119 0.00104 -0.00174
Cl28 -0.00467 -0.00367 0.00501
Cl29 0.00209 -0.00025 -0.00047
Cl30 -0.00160 0.00209 0.00137
Cl31 -0.00038 0.00054 0.00054
Cl32 0.00207 0.00270 -0.00191
Cl33 0.00026 -0.00066 0.00118
Cl34 -0.00215 0.00265 0.00172
Cl35 0.00240 -0.00252 0.00126
Cl36 -0.00189 0.00081 0.00119
K1 0.00010 -0.00001 -0.00042
K2 0.00169 -0.00021 -0.00120
K3 0.00123 -0.00122 -0.00101
K4 -0.00003 0.00005 -0.00002
V1 -0.00231 0.01487 0.01115
V2 0.00114 0.00082 0.00122
V3 0.00101 -0.00080 0.00156
V4 -0.00065 -0.00015 -0.00025
V5 -0.00195 -0.00170 0.01033
V6 -0.00229 -0.00145 0.00304
V7 0.00090 0.00038 -0.00374
V8 -0.00212 -0.00058 -0.00225
V9 0.00138 -0.00100 -0.00141
V10 0.01306 -0.00310 0.03469
V11 0.00140 -0.00165 -0.00079
V12 -0.00111 0.00039 -0.00217
Rb1 -0.00117 0.00086 0.00170
Rb2 0.00110 -0.00037 -0.00137
Rb3 -0.00082 0.00002 -0.00055
Rb4 0.00134 -0.00049 -0.00161
Tl1 0.00444 -0.00169 -0.00054
Tl2 0.00312 0.00006 0.00283
Tl3 -0.00149 0.00055 0.00080
Tl4 0.00195 -0.00238 0.00184

Cl15 moved by -0.00156 -0.00347 -0.01451; energy -139169.388257
Cl1 -0.00094 0.00091 0.00015
Cl2 -0.00076 0.00113 -0.00125
Cl3 -0.00004 -0.00032 -0.00084
Cl4 -0.00111 0.00051 0.00161
Cl5 0.00095 -0.00079 -0.00142
Cl6 -0.00053 0.00167 0.00030
Cl7 0.00649 -0.00208 0.00092
Cl8 -0.00190 0.00183 -0.00111
Cl9 0.00128 0.00014 -0.00035
Cl10 -0.00154 -0.00028 -0.00157
Cl11 0.00152 0.00140 -0.00163
Cl12 -0.00183 0.00527 0.00304
Cl13 0.00042 -0.00053 0.00057
Cl14 0.00050 0.00002 -0.00019
Cl15 0.00536 0.01594 0.07269
Cl16 -0.00137 -0.00579 -0.00493
Cl17 0.00074 0.00031 -0.00111
Cl18 -0.00194 -0.00065 -0.00002
Cl19 0.00071 0.00118 0.00288
Cl20 -0.00219 -0.00003 -0.00048
Cl21 0.00022 -0.00030 -0.00057
Cl22 -0.00054 0.00119 -0.00149
Cl23 0.00023 -0.00141 -0.00173
Cl24 -0.00683 -0.00123 0.00092
Cl25 0.00078 -0.00014 0.00126
Cl26 -0.00142 0.00009 -0.00110
Cl27 -0.00275 -0.00164 0.00012
Cl28 0.00172 0.00416 -0.00277
Cl29 0.00181 -0.00053 -0.00130
Cl30 -0.00167 0.00209 0.00084
Cl31 0.00048 -0.00292 0.00285
Cl32 -0.00474 0.00061 -0.00200
Cl33 0.00050 -0.00040 -0.00013
Cl34 -0.00002 -0.00041 -0.00218
Cl35 -0.00167 0.00017 -0.00498
Cl36 -0.00164 0.00008 0.00205
K1 0.00064 -0.00056 -0.00003
K2 0.00130 -0.00056 0.00055
K3 0.00120 -0.00066 0.00144
K4 -0.00036 -0.00082 -0.00024
V1 0.00390 -0.01411 -0.01627
V2 0.00085 -0.00070 -0.00049
V3 0.00106 -0.00118 0.00221
V4 -0.00014 -0.00066 0.00195
V5 0.00524 -0.00074 -0.01100
V6 0.00002 0.00115 0.00230
V7 0.00039 0.00046 -0.00213
V8 -0.00171 0.00020 -0.00051
V9 0.00226 0.00022 -0.00319
V10 -0.00912 0.00147 -0.03021
V11 0.00078 -0.00098 0.00117
V12 -0.00091 -0.00038 -0.00074
Rb1 -0.00079 0.00031 -0.00022
Rb2 0.00061 0.00013 -0.00044
Rb3 -0.00037 0.00131 -0.00018
Rb4 0.00184 -0.00069 -0.00081
Tl1 0.00296 -0.00189 -0.00251
Tl2 0.00213 0.00078 -0.00002
Tl3 -0.00181 0.00066 0.00270
Tl4 0.00177 -0.00203 -0.00037

Cl16 moved by 0.01500 0.00006 0.00000; energy -139169.388248
Cl1 -0.00075 0.00068 0.00050
Cl2 -0.00065 0.00089 -0.00074
Cl3 -0.00103 0.00148 -0.00477
Cl4 -0.00140 0.00251 0.00145
Cl5 0.00110 -0.00095 -0.00095
Cl6 -0.00043 0.00049 0.00171
Cl7 0.00837 0.00176 0.00594
Cl8 -0.00253 -0.00074 -0.00274
Cl9 0.00100 -0.00013 -0.00027
Cl10 -0.00155 -0.00023 -0.00176
Cl11 0.00162 0.00115 -0.00125
Cl12 -0.00069 0.00148 0.00458
Cl13 0.00045 -0.00044 0.00072
Cl14 0.00065 0.00001 0.00030
Cl15 -0.00210 0.00282 0.00064
Cl16 -0.07616 0.00227 0.00139
Cl17 0.00028 0.00046 -0.00006
Cl18 -0.00109 -0.00011 0.00116
Cl19 0.00080 0.00093 0.00094
Cl20 0.00029 0.00240 -0.00184
Cl21 0.00129 0.00033 -0.00197
Cl22 -0.00202 0.00096 -0.00029
Cl23 0.00587 0.00007 0.00211
Cl24 -0.00207 -0.00013 0.00142
Cl25 0.00079 -0.00010 0.00148
Cl26 -0.00126 0.00016 -0.00049
Cl27 -0.00206 0.00006 -0.00093
Cl28 -0.00173 0.00237 0.00137
Cl29 0.00195 -0.00041 -0.00081
Cl30 -0.00158 0.00220 0.00104
Cl31 0.00105 -0.00533 0.00355
Cl32 0.00860 -0.00415 -0.00839
Cl33 0.00031 -0.00038 0.00061
Cl34 -0.00132 0.00119 -0.00018
Cl35 0.00108 -0.00355 -0.00092
Cl36 -0.00178 0.00033 0.00163
K1 0.00031 0.00016 -0.00008
K2 0.00174 -0.00059 -0.00033
K3 0.00218 -0.00101 0.00079
K4 0.00007 -0.00032 -0.00010
V1 0.01192 -0.00102 0.00669
V2 0.00101 -0.00108 0.00029
V3 0.00095 -0.00095 0.00182
V4 -0.00058 -0.00034 0.00093
V5 0.00135 -0.00286 -0.00071
V6 0.02870 0.00893 -0.00559
V7 0.00053 0.00042 -0.00299
V8 -0.00232 0.00008 -0.00092
V9 0.00307 -0.00052 -0.00208
V10 0.01284 -0.00798 -0.00132
V11 0.00108 -0.00125 0.00006
V12 -0.00108 0.00006 -0.00161
Rb1 -0.00179 0.00065 0.00108
Rb2 0.00019 0.00023 -0.00057
Rb3 -0.00058 0.00058 -0.00036
Rb4 0.00045 -0.00044 -0.00123
Tl1 0.00396 -0.00206 -0.00186
Tl2 0.00265 0.00085 0.00208
Tl3 -0.00121 -0.00001 0.00108
Tl4 0.00125 -0.00186 0.00077

Cl16 moved by -0.01500 -0.00006 0.00000; energy -139169.388263
Cl1 -0.00092 0.00071 0.00040
Cl2 -0.00074 0.00107 -0.00089
Cl3 0.00165 -0.00085 0.00180
Cl4 -0.00092 -0.00103 0.00155
Cl5 0.00095 -0.00102 -0.00116
Cl6 -0.00028 0.00060 0.00143
Cl7 -0.00620 -0.00318 -0.00217
Cl8 -0.00059 0.00072 -0.00225
Cl9 0.00131 0.00078 0.00116
Cl10 -0.00171 -0.00028 -0.00169
Cl11 0.00128 0.00119 -0.00143
Cl12 -0.00027 0.00265 -0.00047
Cl13 0.00026 -0.00037 0.00094
Cl14 0.00031 0.00009 0.00021
Cl15 -0.00043 -0.00045 -0.00136
Cl16 0.07383 -0.00301 0.00312
Cl17 0.00029 0.00048 -0.00044
Cl18 -0.00106 -0.00007 0.00112
Cl19 0.00032 0.00096 0.00130
Cl20 -0.00419 -0.00185 0.00008
Cl21 -0.00134 -0.00062 0.00259
Cl22 -0.00180 0.00094 -0.00019
Cl23 -0.00480 -0.00225 -0.00445
Cl24 -0.00253 -0.00046 0.00087
Cl25 0.00071 0.00002 0.00133
Cl26 -0.00159 0.00021 -0.00070
Cl27 -0.00188 -0.00066 -0.00071
Cl28 -0.00118 -0.00183 0.00082
Cl29 0.00195 -0.00036 -0.00095
Cl30 -0.00169 0.00198 0.00117
Cl31 -0.00095 0.00300 -0.00018
Cl32 -0.01104 0.00733 0.00432
Cl33 0.00044 -0.00068 0.00045
Cl34 -0.00089 0.00112 -0.00021
Cl35 -0.00038 0.00120 -0.00284
Cl36 -0.00175 0.00057 0.00160
K1 0.00043 -0.00073 -0.00038
K2 0.00125 -0.00018 -0.00032
K3 0.00024 -0.00087 -0.00036
K4 -0.00045 -0.00044 -0.00015
V1 -0.01030 0.00135 -0.01222
V2 0.00098 0.00120 0.00043
V3 0.00111 -0.00103 0.00195
V4 -0.00022 -0.00047 0.00075
V5 0.00183 0.00043 0.00019
V6 -0.02884 -0.00816 0.01022
V7 0.00077 0.00042 -0.00289
V8 -0.00152 -0.00047 -0.00186
V9 0.00056 -0.00026 -0.00250
V10 -0.01008 0.00680 0.00346
V11 0.00111 -0.00138 0.00032
V12 -0.00094 -0.00003 -0.00130
Rb1 -0.00017 0.00052 0.00044
Rb2 0.00144 -0.00043 -0.00122
Rb3 -0.00062 0.00075 -0.00036
Rb4 0.00274 -0.00073 -0.00121
Tl1 0.00349 -0.00154 -0.00100
Tl2 0.00263 -0.00002 0.00075
Tl3 -0.00208 0.00122 0.00241
Tl4 0.00248 -0.00256 0.00073

Cl16 moved by 0.00596 0.01376 0.00000; energy -139169.388316
Cl1 -0.00086 0.00067 0.00052
Cl2 -0.00075 0.00119 -0.00090
Cl3 0.00085 0.00235 -0.00677
Cl4 0.00072 0.00457 0.00111
Cl5 0.00113 -0.00089 -0.00099
Cl6 -0.00038 0.00058 0.00175
Cl7 0.00526 -0.00059 0.00477
Cl8 -0.00265 0.00325 -0.00150
Cl9 0.00052 0.00129 0.00235
Cl10 -0.00149 -0.00024 -0.00196
Cl11 0.00165 0.00169 -0.00137
Cl12 -0.00110 0.00068 0.00199
Cl13 0.00040 -0.00046 0.00081
Cl14 0.00053 -0.00006 0.00038
Cl15 -0.00009 0.00306 0.00519
Cl16 -0.02836 -0.06062 0.00234
Cl17 0.00025 0.00037 -0.00010
Cl18 -0.00109 -0.00025 0.00120
Cl19 0.00075 0.00164 0.00117
Cl20 0.00095 0.00154 -0.00183
Cl21 0.00127 -0.00012 -0.00169
Cl22 -0.00196 0.00079 -0.00021
Cl23 0.00379 -0.00135 0.00154
Cl24 -0.00211 -0.00025 0.00153
Cl25 0.00076 -0.00002 0.00134
Cl26 -0.00139 0.00012 -0.00066
Cl27 -0.00169 0.00045 -0.00081
Cl28 0.00004 0.00418 0.00159
Cl29 0.00192 -0.00035 -0.00102
Cl30 -0.00160 0.00221 0.00097
Cl31 -0.00254 0.00232 -0.00121
Cl32 -0.00269 -0.00168 -0.00188
Cl33 0.00031 -0.00019 0.00046
Cl34 -0.00120 0.00136 -0.00012
Cl35 -0.00198 0.00096 -0.00436
Cl36 -0.00193 0.00084 0.00129
K1 0.00089 -0.00113 -0.00029
K2 0.00128 -0.00083 0.00021
K3 0.00155 -0.00011 0.00024
K4 -0.00006 -0.00034 0.00026
V1 0.00424 0.00806 -0.00264
V2 -0.00003 -0.00261 0.00035
V3 0.00095 -0.00105 0.00208
V4 -0.00019 -0.00041 0.00031
V5 0.00029 -0.00234 -0.00115
V6 0.01897 0.01509 -0.00429
V7 0.00065 0.00046 -0.00307
V8 -0.00211 0.00017 -0.00094
V9 0.00194 -0.00234 -0.00143
V10 -0.00066 0.02181 0.00711
V11 0.00112 -0.00126 0.00019
V12 -0.00100 -0.00010 -0.00136
Rb1 -0.00139 0.00108 0.00083
Rb2 0.00067 0.00064 -0.00102
Rb3 -0.00064 0.00050 -0.00033
Rb4 0.00134 -0.00020 -0.00104
Tl1 0.00371 -0.00159 -0.00204
Tl2 0.00300 0.00024 0.00109
Tl3 -0.00177 -0.00007 0.00094
Tl4 0.00201 -0.00271 0.00111

Cl16 moved by -0.00596 -0.01376 0.00000; energy -139169.388315
Cl1 -0.00080 0.00072 0.00038
Cl2 -0.00064 0.00077 -0.00073
Cl3 -0.00021 -0.00170 0.00370
Cl4 -0.00296 -0.00298 0.00187
Cl5 0.00093 -0.00108 -0.00112
Cl6 -0.00034 0.00051 0.00139
Cl7 -0.00295 -0.00074 -0.00089
Cl8 -0.00042 -0.00332 -0.00353
Cl9 0.00177 -0.00063 -0.00144
Cl10 -0.00176 -0.00028 -0.00148
Cl11 0.00126 0.00064 -0.00130
Cl12 0.00013 0.00345 0.00216
Cl13 0.00032 -0.00035 0.00085
Cl14 0.00043 0.00017 0.00013
Cl15 -0.00246 -0.00072 -0.00603
Cl16 0.02592 0.06177 0.00182
Cl17 0.00032 0.00057 -0.00040
Cl18 -0.00106 0.00007 0.00108
Cl19 0.00037 0.00025 0.00106
Cl20 -0.00482 -0.00103 0.00007
Cl21 -0.00132 -0.00016 0.00229
Cl22 -0.00186 0.00111 -0.00028
Cl23 -0.00282 -0.00087 -0.00392
Cl24 -0.00249 -0.00033 0.00077
Cl25 0.00073 -0.00007 0.00147
Cl26 -0.00145 0.00025 -0.00053
Cl27 -0.00224 -0.00105 -0.00083
Cl28 -0.00299 -0.00375 0.00059
Cl29 0.00198 -0.00043 -0.00075
Cl30 -0.00167 0.00197 0.00124
Cl31 0.00259 -0.00467 0.00457
Cl32 -0.00010 0.00505 -0.00196
Cl33 0.00045 -0.00088 0.00060
Cl34 -0.00101 0.00095 -0.00028
Cl35 0.00271 -0.00329 0.00063
Cl36 -0.00160 0.00006 0.00193
K1 -0.00015 0.00057 -0.00018
K2 0.00171 0.00005 -0.00087
K3 0.00087 -0.00177 0.00016
K4 -0.00032 -0.00042 -0.00051
V1 -0.00241 -0.00788 -0.00232
V2 0.00201 0.00276 0.00038
V3 0.00111 -0.00093 0.00170
V4 -0.00062 -0.00040 0.00137
V5 0.00292 -0.00012 0.00064
V6 -0.01963 -0.01470 0.00912
V7 0.00065 0.00038 -0.00281
V8 -0.00173 -0.00057 -0.00183
V9 0.00171 0.00157 -0.00315
V10 0.00400 -0.02449 -0.00542
V11 0.00107 -0.00138 0.00019
V12 -0.00102 0.00013 -0.00156
Rb1 -0.00057 0.00010 0.00068
Rb2 0.00104 -0.00088 -0.00080
Rb3 -0.00056 0.00083 -0.00040
Rb4 0.00184 -0.00098 -0.00139
Tl1 0.00375 -0.00202 -0.00081
Tl2 0.00227 0.00058 0.00174
Tl3 -0.00153 0.00128 0.00255
Tl4 0.00172 -0.00170 0.00039

Cl16 moved by 0.00156 0.00347 0.01451; energy -139169.388261
Cl1 -0.00087 0.00076 0.00097
Cl2 -0.00078 0.00113 -0.00047
Cl3 -0.00271 -0.00328 0.00203
Cl4 -0.00042 0.00208 0.00060
Cl5 0.00116 -0.00095 -0.00068
Cl6 -0.00022 0.00054 0.00216
Cl7 0.00453 0.00044 0.00205
Cl8 -0.00191 0.00147 -0.00366
Cl9 0.00021 0.00243 0.00326
Cl10 -0.00174 -0.00028 -0.00116
Cl11 0.00143 0.00140 -0.00186
Cl12 0.00144 0.00079 0.00515
Cl13 0.00026 -0.00035 0.00130
Cl14 0.00039 0.00016 0.00066
Cl15 -0.00003 0.00692 0.00620
Cl16 -0.00760 -0.01463 -0.07360
Cl17 0.00038 0.00056 0.00032
Cl18 -0.00094 -0.00002 0.00174
Cl19 0.00070 0.00112 0.00077
Cl20 -0.00189 0.00005 -0.00256
Cl21 -0.00178 -0.00074 0.00234
Cl22 -0.00209 0.00104 0.00036
Cl23 0.00593 0.00022 -0.00040
Cl24 -0.00213 -0.00017 0.00149
Cl25 0.00074 -0.00011 0.00181
Cl26 -0.00154 0.00008 -0.00026
Cl27 -0.00200 -0.00007 -0.00108
Cl28 -0.00119 0.00080 0.00043
Cl29 0.00206 -0.00059 -0.00044
Cl30 -0.00161 0.00190 0.00147
Cl31 0.00022 -0.00279 0.00039
Cl32 -0.00631 0.00296 -0.00105
Cl33 0.00030 -0.00039 0.00052
Cl34 -0.00122 0.00129 0.00043
Cl35 0.00193 -0.00469 -0.00260
Cl36 -0.00171 0.00032 0.00174
K1 0.00044 -0.00042 0.00047
K2 0.00155 -0.00005 -0.00042
K3 0.00157 -0.00090 0.00091
K4 -0.00003 -0.00024 -0.00090
V1 0.01285 -0.00281 0.03187
V2 0.00051 -0.00048 0.00131
V3 0.00103 -0.00095 0.00117
V4 -0.00006 -0.00051 -0.00048
V5 0.00063 -0.00239 0.00026
V6 -0.00564 -0.00111 0.01348
V7 0.00074 0.00027 -0.00378
V8 -0.00170 -0.00038 -0.00248
V9 0.00200 0.00024 -0.00133
V10 -0.00203 0.01478 0.01488
V11 0.00114 -0.00127 -0.00064
V12 -0.00098 0.00010 -0.00194
Rb1 -0.00119 0.00067 0.00048
Rb2 0.00132 -0.00031 0.00010
Rb3 -0.00062 0.00062 -0.00085
Rb4 0.00140 -0.00027 -0.00032
Tl1 0.00380 -0.00211 -0.00295
Tl2 0.00284 0.00020 0.00102
Tl3 -0.00201 -0.00022 0.00115
Tl4 0.00148 -0.00185 0.00064

Cl16 moved by -0.00156 -0.00347 -0.01451; energy -139169.388203
Cl1 -0.00080 0.00063 -0.00006
Cl2 -0.00061 0.00084 -0.00115
Cl3 0.00338 0.00399 -0.00509
Cl4 -0.00187 -0.00059 0.00238
Cl5 0.00090 -0.00102 -0.00143
Cl6 -0.00050 0.00056 0.00099
Cl7 -0.00215 -0.00179 0.00189
Cl8 -0.00118 -0.00152 -0.00132
Cl9 0.00206 -0.00170 -0.00229
Cl10 -0.00151 -0.00023 -0.00227
Cl11 0.00147 0.00093 -0.00083
Cl12 -0.00244 0.00336 -0.00107
Cl13 0.00046 -0.00046 0.00037
Cl14 0.00057 -0.00005 -0.00015
Cl15 -0.00255 -0.00473 -0.00717
Cl16 0.00835 0.01491 0.07900
Cl17 0.00019 0.00039 -0.00082
Cl18 -0.00122 -0.00016 0.00055
Cl19 0.00042 0.00077 0.00146
Cl20 -0.00203 0.00044 0.00082
Cl21 0.00171 0.00045 -0.00173
Cl22 -0.00173 0.00086 -0.00084
Cl23 -0.00488 -0.00241 -0.00200
Cl24 -0.00247 -0.00041 0.00081
Cl25 0.00075 0.00003 0.00100
Cl26 -0.00131 0.00029 -0.00093
Cl27 -0.00193 -0.00053 -0.00055
Cl28 -0.00171 -0.00024 0.00176
Cl29 0.00184 -0.00019 -0.00132
Cl30 -0.00166 0.00228 0.00075
Cl31 -0.00009 0.00035 0.00304
Cl32 0.00366 0.00035 -0.00283
Cl33 0.00046 -0.00067 0.00054
Cl34 -0.00099 0.00101 -0.00082
Cl35 -0.00122 0.00236 -0.00118
Cl36 -0.00182 0.00058 0.00149
K1 0.00030 -0.00015 -0.00093
K2 0.00144 -0.00072 -0.00024
K3 0.00092 -0.00101 -0.00028
K4 -0.00035 -0.00052 0.00065
V1 -0.01232 0.00363 -0.03939
V2 0.00147 0.00062 -0.00058
V3 0.00103 -0.00103 0.00260
V4 -0.00073 -0.00030 0.00214
V5 0.00257 -0.00006 -0.00080
V6 0.00324 0.00078 -0.00799
V7 0.00055 0.00057 -0.00211
V8 -0.00214 -0.00001 -0.00031
V9 0.00165 -0.00101 -0.00326
V10 0.00494 -0.01633 -0.01271
V11 0.00105 -0.00136 0.00100
V12 -0.00104 -0.00007 -0.00098
Rb1 -0.00076 0.00051 0.00102
Rb2 0.00042 0.00006 -0.00190
Rb3 -0.00058 0.00071 0.00012
Rb4 0.00179 -0.00090 -0.00211
Tl1 0.00365 -0.00149 0.00009
Tl2 0.00243 0.00062 0.00179
Tl3 -0.00130 0.00141 0.00234
Tl4 0.00226 -0.00258 0.00084

Cl17 moved by 0.01500 0.00006 0.00000; energy -139169.388288
Cl1 0.00139 0.00289 0.00124
Cl2 -0.00049 0.00111 -0.00094
Cl3 0.00025 0.00033 -0.00137
Cl4 -0.00111 0.00073 0.00166
Cl5 0.00073 0.00097 -0.00184
Cl6 0.00115 -0.00223 0.00190
Cl7 0.00126 -0.00068 0.00193
Cl8 -0.00163 -0.00003 -0.00239
Cl9 0.00168 0.00003 0.00030
Cl10 -0.00159 0.00001 -0.00158
Cl11 0.00094 0.00112 -0.00117
Cl12 -0.00002 0.00092 0.00144
Cl13 0.00997 -0.00584 0.00599
Cl14 0.00742 0.00132 -0.00194
Cl15 -0.00147 0.00123 -0.00085
Cl16 -0.00016 0.00009 0.00172
Cl17 -0.07119 -0.00267 -0.01929
Cl18 0.00655 0.00120 0.00148
Cl19 0.00065 0.00097 0.00117
Cl20 -0.00197 0.00027 -0.00082
Cl21 0.00057 -0.00026 0.00005
Cl22 -0.00324 0.00174 0.00254
Cl23 0.00018 -0.00110 -0.00114
Cl24 -0.00117 0.00006 0.00081
Cl25 -0.00030 -0.00079 0.00158
Cl26 -0.00035 -0.00303 -0.00138
Cl27 -0.00193 -0.00026 -0.00079
Cl28 -0.00144 0.00030 0.00108
Cl29 0.00182 0.00245 -0.00161
Cl30 -0.00152 0.00191 0.00096
Cl31 0.00002 -0.00126 0.00169
Cl32 -0.00141 0.00169 -0.00182
Cl33 0.00067 -0.00090 0.00039
Cl34 -0.00209 0.00220 -0.00121
Cl35 0.00021 -0.00095 -0.00175
Cl36 -0.00168 0.00029 0.00190
K1 0.00036 -0.00028 -0.00018
K2 0.00140 -0.00057 -0.00013
K3 0.00257 0.00008 0.00165
K4 0.00024 -0.00038 -0.00025
V1 0.00098 0.00022 -0.00243
V2 0.00102 0.00007 0.00030
V3 0.00097 -0.00237 0.00212
V4 -0.00287 -0.00010 0.00063
V5 0.00153 -0.00130 -0.00015
V6 -0.00110 -0.00017 0.00250
V7 0.03509 0.01268 0.00787
V8 -0.00429 0.00037 -0.00071
V9 0.00174 -0.00040 -0.00252
V10 0.00149 -0.00061 0.00108
V11 0.01319 -0.01092 0.00471
V12 -0.00116 0.00099 -0.00177
Rb1 -0.00130 0.00052 0.00033
Rb2 0.00076 -0.00010 -0.00051
Rb3 -0.00130 0.00039 -0.00021
Rb4 0.00163 -0.00057 -0.00107
Tl1 0.00476 -0.00134 -0.00150
Tl2 0.00267 0.00067 0.00053
Tl3 -0.00092 0.00146 0.00121
Tl4 0.00185 -0.00215 0.00059

Cl17 moved by -0.01500 -0.00006 0.00000; energy -139169.388289
Cl1 -0.00303 -0.00146 -0.00033
Cl2 -0.00090 0.00086 -0.00069
Cl3 0.00039 0.00032 -0.00165
Cl4 -0.00120 0.00076 0.00133
Cl5 0.00130 -0.00295 -0.00027
Cl6 -0.00189 0.00340 0.00124
Cl7 0.00113 -0.00067 0.00200
Cl8 -0.00146 -0.00002 -0.00261
Cl9 0.00063 0.00062 0.00058
Cl10 -0.00166 -0.00051 -0.00186
Cl11 0.00196 0.00121 -0.00151
Cl12 -0.00096 0.00323 0.00269
Cl13 -0.00903 0.00491 -0.00416
Cl14 -0.00630 -0.00116 0.00239
Cl15 -0.00108 0.00111 0.00008
Cl16 -0.00015 0.00016 0.00151
Cl17 0.06982 0.00252 0.01772
Cl18 -0.00902 -0.00144 0.00079
Cl19 0.00048 0.00092 0.00106
Cl20 -0.00194 0.00023 -0.00092
Cl21 -0.00061 -0.00003 0.00053
Cl22 -0.00060 0.00014 -0.00306
Cl23 0.00078 -0.00111 -0.00124
Cl24 -0.00344 -0.00065 0.00150
Cl25 0.00179 0.00072 0.00122
Cl26 -0.00252 0.00337 0.00019
Cl27 -0.00200 -0.00035 -0.00085
Cl28 -0.00148 0.00024 0.00111
Cl29 0.00209 -0.00324 -0.00015
Cl30 -0.00175 0.00227 0.00125
Cl31 0.00008 -0.00111 0.00171
Cl32 -0.00126 0.00163 -0.00209
Cl33 0.00009 -0.00017 0.00067
Cl34 -0.00010 0.00012 0.00077
Cl35 0.00050 -0.00138 -0.00200
Cl36 -0.00185 0.00062 0.00133
K1 0.00037 -0.00029 -0.00028
K2 0.00159 -0.00020 -0.00053
K3 -0.00019 -0.00201 -0.00132
K4 -0.00063 -0.00038 0.00000
V1 0.00076 0.00001 -0.00270
V2 0.00096 0.00007 0.00042
V3 0.00110 0.00037 0.00165
V4 0.00206 -0.00072 0.00105
V5 0.00167 -0.00114 -0.00038
V6 -0.00118 -0.00014 0.00283
V7 -0.03173 -0.01058 -0.01280
V8 0.00049 -0.00073 -0.00205
V9 0.00190 -0.00038 -0.00206
V10 0.00126 -0.00045 0.00109
V11 -0.01108 0.00826 -0.00428
V12 -0.00086 -0.00098 -0.00114
Rb1 -0.00065 0.00065 0.00118
Rb2 0.00096 -0.00014 -0.00130
Rb3 0.00009 0.00094 -0.00052
Rb4 0.00156 -0.00060 -0.00137
Tl1 0.00266 -0.00223 -0.00130
Tl2 0.00261 0.00016 0.00231
Tl3 -0.00239 -0.00029 0.00232
Tl4 0.00189 -0.00227 0.00091

Cl17 moved by 0.00596 0.01376 0.00000; energy -139169.388244
Cl1 0.00190 0.00201 0.00123
Cl2 -0.00066 0.00169 -0.00075
Cl3 0.00024 0.00038 -0.00145
Cl4 -0.00136 0.00077 0.00056
Cl5 0.00295 0.00313 -0.00113
Cl6 -0.00237 0.00375 0.00137
Cl7 0.00122 -0.00072 0.00197
Cl8 -0.00150 0.00006 -0.00264
Cl9 0.00098 -0.00016 0.00048
Cl10 -0.00136 0.00037 -0.00178
Cl11 0.00255 0.00153 -0.00229
Cl12 -0.00049 0.00204 0.00188
Cl13 -0.00083 -0.00373 0.00073
Cl14 0.00511 -0.00036 -0.00148
Cl15 -0.00131 0.00107 -0.00040
Cl16 -0.00016 0.00002 0.00176
Cl17 -0.03100 -0.07045 -0.00046
Cl18 0.00343 -0.00040 0.00147
Cl19 0.00055 0.00103 0.00105
Cl20 -0.00183 0.00026 -0.00106
Cl21 0.00021 -0.00030 0.00056
Cl22 -0.00164 0.00193 0.00465
Cl23 0.00046 -0.00181 -0.00103
Cl24 -0.00253 -0.00051 0.00126
Cl25 -0.00031 0.00326 0.00059
Cl26 -0.00488 0.00393 0.00144
Cl27 -0.00188 -0.00021 -0.00109
Cl28 -0.00143 0.00041 0.00105
Cl29 0.00392 0.00511 -0.00099
Cl30 -0.00174 0.00258 0.00104
Cl31 -0.00006 -0.00119 0.00152
Cl32 -0.00136 0.00149 -0.00193
Cl33 -0.00092 0.00128 0.00086
Cl34 -0.00083 0.00215 -0.00547
Cl35 0.00035 -0.00086 -0.00141
Cl36 -0.00181 0.00043 0.00136
K1 0.00040 -0.00049 -0.00013
K2 0.00106 -0.00156 -0.00056
K3 0.00260 0.00129 0.00168
K4 0.00032 -0.00115 -0.00042
V1 0.00097 0.00020 -0.00258
V2 0.00096 -0.00020 0.00107
V3 -0.00012 -0.00440 0.00189
V4 -0.00133 0.00018 0.00082
V5 0.00156 -0.00118 -0.00016
V6 -0.00119 0.00018 0.00267
V7 0.02610 0.01902 0.00561
V8 -0.00164 0.00119 -0.00173
V9 0.00201 -0.00065 -0.00184
V10 0.00128 -0.00051 0.00085
V11 -0.00251 0.02861 -0.00719
V12 -0.00041 -0.00260 -0.00190
Rb1 -0.00131 0.00041 0.00036
Rb2 0.00073 0.00019 -0.00060
Rb3 -0.00132 0.00055 0.00023
Rb4 0.00172 -0.00068 -0.00165
Tl1 0.00422 -0.00002 -0.00130
Tl2 0.00307 0.00125 0.00163
Tl3 -0.00089 0.00323 0.00023
Tl4 0.00214 -0.00284 0.00158

Cl17 moved by -0.00596 -0.01376 0.00000; energy -139169.388228
Cl1 -0.00352 -0.00063 -0.00032
Cl2 -0.00072 0.00027 -0.00088
Cl3 0.00040 0.00028 -0.00157
Cl4 -0.00094 0.00072 0.00242
Cl5 -0.00084 -0.00503 -0.00097
Cl6 0.00160 -0.00261 0.00177
Cl7 0.00117 -0.00063 0.00197
Cl8 -0.00160 -0.00009 -0.00235
Cl9 0.00133 0.00080 0.00041
Cl10 -0.00190 -0.00088 -0.00165
Cl11 0.00036 0.00080 -0.00039
Cl12 -0.00048 0.00207 0.00224
Cl13 0.00141 0.00298 0.00088
Cl14 -0.00412 0.00044 0.00197
Cl15 -0.00125 0.00127 -0.00039
Cl16 -0.00014 0.00024 0.00147
Cl17 0.02924 0.07244 -0.00130
Cl18 -0.00565 0.00023 0.00082
Cl19 0.00057 0.00086 0.00118
Cl20 -0.00208 0.00024 -0.00068
Cl21 -0.00025 0.00002 0.00002
Cl22 -0.00218 -0.00004 -0.00511
Cl23 0.00049 -0.00040 -0.00135
Cl24 -0.00206 -0.00007 0.00103
Cl25 0.00183 -0.00337 0.00223
Cl26 0.00208 -0.00356 -0.00265
Cl27 -0.00205 -0.00039 -0.00054
Cl28 -0.00149 0.00013 0.00114
Cl29 -0.00005 -0.00601 -0.00077
Cl30 -0.00153 0.00161 0.00118
Cl31 0.00017 -0.00118 0.00189
Cl32 -0.00131 0.00183 -0.00198
Cl33 0.00168 -0.00234 0.00020
Cl34 -0.00137 0.00017 0.00509
Cl35 0.00036 -0.00147 -0.00235
Cl36 -0.00173 0.00048 0.00187
K1 0.00033 -0.00007 -0.00033
K2 0.00193 0.00078 -0.00010
K3 -0.00026 -0.00324 -0.00140
K4 -0.00070 0.00039 0.00017
V1 0.00077 0.00003 -0.00254
V2 0.00102 0.00033 -0.00034
V3 0.00217 0.00243 0.00188
V4 0.00052 -0.00098 0.00087
V5 0.00164 -0.00127 -0.00036
V6 -0.00108 -0.00049 0.00266
V7 -0.02293 -0.01723 -0.01073
V8 -0.00219 -0.00159 -0.00105
V9 0.00163 -0.00013 -0.00274
V10 0.00148 -0.00055 0.00132
V11 0.00535 -0.03327 0.00834
V12 -0.00162 0.00263 -0.00101
Rb1 -0.00065 0.00076 0.00114
Rb2 0.00098 -0.00043 -0.00122
Rb3 0.00013 0.00077 -0.00096
Rb4 0.00146 -0.00050 -0.00079
Tl1 0.00322 -0.00357 -0.00155
Tl2 0.00220 -0.00043 0.00121
Tl3 -0.00241 -0.00194 0.00315
Tl4 0.00159 -0.00158 -0.00009

Cl17 moved by 0.00156 0.00347 0.01451; energy -139169.388460
Cl1 0.00069 0.00173 -0.00091
Cl2 -0.00049 0.00109 -0.00125
Cl3 0.00043 0.00046 -0.00098
Cl4 -0.00094 0.00065 0.00247
Cl5 0.00073 0.00041 -0.00223
Cl6 -0.00057 0.00106 0.00061
Cl7 0.00110 -0.00060 0.00239
Cl8 -0.00177 -0.00010 -0.00193
Cl9 0.00164 0.00010 0.00026
Cl10 -0.00155 -0.00008 -0.00202
Cl11 0.00036 0.00086 -0.00027
Cl12 -0.00072 0.00312 0.00302
Cl13 0.00612 -0.00384 0.00190
Cl14 -0.00170 -0.00125 -0.00091
Cl15 -0.00115 0.00111 0.00045
Cl16 0.00002 0.00018 0.00218
Cl17 -0.02574 -0.00956 -0.04418
Cl18 0.00080 0.00009 0.00025
Cl19 0.00056 0.00083 0.00161
Cl20 -0.00217 0.00023 -0.00034
Cl21 0.00033 -0.00017 0.00015
Cl22 0.00079 0.00412 0.00564
Cl23 0.00045 -0.00128 0.00014
Cl24 -0.00318 -0.00083 0.00227
Cl25 0.00071 -0.00035 -0.00024
Cl26 -0.00399 0.00463 -0.00084
Cl27 -0.00196 -0.00047 -0.00043
Cl28 -0.00140 0.00016 0.00152
Cl29 0.00188 0.00150 -0.00190
Cl30 -0.00187 0.00209 0.00051
Cl31 0.00008 -0.00110 0.00214
Cl32 -0.00140 0.00190 -0.00138
Cl33 0.00140 -0.00175 0.00049
Cl34 -0.00099 -0.00258 0.00301
Cl35 0.00039 -0.00093 -0.00123
Cl36 -0.00157 0.00026 0.00186
K1 0.00030 -0.00026 -0.00064
K2 0.00165 -0.00028 -0.00010
K3 0.00328 0.00112 0.00398
K4 0.00000 -0.00098 0.00021
V1 0.00068 0.00002 -0.00360
V2 0.00104 0.00033 -0.00062
V3 0.00093 -0.00202 0.00276
V4 -0.00096 0.00033 0.00242
V5 0.00150 -0.00100 -0.00125
V6 -0.00146 -0.00025 0.00136
V7 0.01684 0.00898 0.01181
V8 -0.00183 0.00006 0.00018
V9 0.00159 -0.00030 -0.00308
V10 0.00120 -0.00053 0.00005
V11 0.00438 -0.00376 0.01119
V12 -0.00119 -0.00089 0.00002
Rb1 -0.00114 0.00033 0.00017
Rb2 0.00101 -0.00016 -0.00132
Rb3 -0.00067 0.00099 0.00014
Rb4 0.00172 -0.00068 -0.00187
Tl1 0.00338 -0.00125 0.00144
Tl2 0.00233 0.00096 0.00029
Tl3 -0.00169 -0.00048 0.00436
Tl4 0.00179 -0.00197 0.00028

Cl17 moved by -0.00156 -0.00347 -0.01451; energy -139169.388464
Cl1 -0.00235 -0.00035 0.00178
Cl2 -0.00090 0.00087 -0.00037
Cl3 0.00020 0.00019 -0.00204
Cl4 -0.00136 0.00084 0.00052
Cl5 0.00132 -0.00240 0.00013
Cl6 -0.00014 0.00003 0.00254
Cl7 0.00129 -0.00075 0.00154
Cl8 -0.00133 0.00006 -0.00307
Cl9 0.00065 0.00056 0.00063
Cl10 -0.00170 -0.00043 -0.00142
Cl11 0.00256 0.00147 -0.00241
Cl12 -0.00026 0.00102 0.00111
Cl13 -0.00538 0.00302 -0.00027
Cl14 0.00263 0.00134 0.00144
Cl15 -0.00141 0.00123 -0.00123
Cl16 -0.00033 0.00008 0.00104
Cl17 0.02581 0.01008 0.04354
Cl18 -0.00295 -0.00026 0.00204
Cl19 0.00056 0.00106 0.00062
Cl20 -0.00174 0.00028 -0.00140
Cl21 -0.00038 -0.00011 0.00043
Cl22 -0.00449 -0.00210 -0.00596
Cl23 0.00050 -0.00092 -0.00255
Cl24 -0.00144 0.00024 0.00003
Cl25 0.00078 0.00028 0.00304
Cl26 0.00119 -0.00432 -0.00034
Cl27 -0.00198 -0.00014 -0.00121
Cl28 -0.00152 0.00039 0.00067
Cl29 0.00203 -0.00227 0.00016
Cl30 -0.00140 0.00210 0.00170
Cl31 0.00002 -0.00127 0.00126
Cl32 -0.00127 0.00141 -0.00253
Cl33 -0.00065 0.00070 0.00058
Cl34 -0.00123 0.00480 -0.00335
Cl35 0.00033 -0.00140 -0.00252
Cl36 -0.00196 0.00064 0.00136
K1 0.00043 -0.00031 0.00018
K2 0.00134 -0.00050 -0.00057
K3 -0.00107 -0.00318 -0.00384
K4 -0.00038 0.00022 -0.00045
V1 0.00106 0.00020 -0.00153
V2 0.00095 -0.00019 0.00135
V3 0.00113 0.00004 0.00102
V4 0.00017 -0.00114 -0.00074
V5 0.00170 -0.00144 0.00072
V6 -0.00081 -0.00006 0.00398
V7 -0.01479 -0.00772 -0.01750
V8 -0.00200 -0.00046 -0.00298
V9 0.00205 -0.00048 -0.00150
V10 0.00156 -0.00053 0.00213
V11 -0.00225 0.00122 -0.01090
V12 -0.00082 0.00092 -0.00295
Rb1 -0.00081 0.00084 0.00134
Rb2 0.00071 -0.00008 -0.00051
Rb3 -0.00053 0.00034 -0.00086
Rb4 0.00146 -0.00050 -0.00057
Tl1 0.00393 -0.00229 -0.00413
Tl2 0.00295 -0.00013 0.00256
Tl3 -0.00160 0.00175 -0.00092
Tl4 0.00194 -0.00245 0.00122

Cl18 moved by 0.01500 0.00006 0.00000; energy -139169.388263
Cl1 0.00024 -0.00223 -0.00033
Cl2 -0.00170 0.00022 -0.00073
Cl3 0.00039 0.00039 -0.00140
Cl4 -0.00111 0.00076 0.00156
Cl5 0.00116 -0.00109 -0.00124
Cl6 -0.00057 0.00297 0.00079
Cl7 0.00107 -0.00069 0.00220
Cl8 -0.00156 -0.00003 -0.00240
Cl9 0.00020 0.00165 -0.00085
Cl10 -0.00155 -0.00039 -0.00187
Cl11 0.00166 0.00107 -0.00110
Cl12 -0.00119 0.00334 0.00296
Cl13 0.00710 0.00061 -0.00147
Cl14 0.01042 -0.00564 0.00521
Cl15 -0.00112 0.00102 0.00052
Cl16 -0.00017 0.00012 0.00177
Cl17 0.00822 0.00208 0.00048
Cl18 -0.07249 -0.00145 -0.01657
Cl19 0.00051 0.00096 0.00122
Cl20 -0.00196 0.00027 -0.00075
Cl21 -0.00119 0.00091 0.00307
Cl22 0.00004 0.00093 -0.00059
Cl23 0.00091 -0.00111 -0.00104
Cl24 -0.00283 -0.00044 0.00121
Cl25 0.00103 0.00006 0.00121
Cl26 0.00079 0.00238 0.00005
Cl27 -0.00196 -0.00034 -0.00071
Cl28 -0.00150 0.00028 0.00135
Cl29 0.00376 -0.00385 -0.00054
Cl30 -0.00177 0.00418 0.00043
Cl31 0.00004 -0.00110 0.00184
Cl32 -0.00129 0.00165 -0.00187
Cl33 0.00036 -0.00022 0.00065
Cl34 -0.00042 0.00081 -0.00050
Cl35 0.00052 -0.00135 -0.00176
Cl36 -0.00183 0.00050 0.00151
K1 0.00041 -0.00037 -0.00038
K2 0.00188 -0.00051 -0.00034
K3 0.00322 -0.00131 -0.00181
K4 -0.00041 -0.00097 0.00017
V1 0.00081 0.00000 -0.00312
V2 0.00094 0.00003 0.00008
V3 0.00085 0.00007 0.00158
V4 0.01182 -0.01021 0.00499
V5 0.00178 -0.00108 -0.00060
V6 -0.00121 -0.00013 0.00245
V7 -0.00189 0.00105 -0.00184
V8 0.03179 0.01151 0.00857
V9 0.00184 -0.00046 -0.00235
V10 0.00126 -0.00042 0.00065
V11 -0.00151 -0.00100 0.00010
V12 -0.00119 -0.00138 -0.00115
Rb1 -0.00092 0.00058 0.00080
Rb2 0.00102 0.00009 -0.00162
Rb3 -0.00016 0.00092 -0.00022
Rb4 0.00135 -0.00070 -0.00175
Tl1 0.00436 -0.00145 -0.00120
Tl2 0.00240 0.00060 0.00180
Tl3 -0.00254 0.00027 0.00215
Tl4 0.00194 -0.00236 0.00076

Cl18 moved by -0.01500 -0.00006 0.00000; energy -139169.388285
Cl1 -0.00189 0.00364 0.00123
Cl2 0.00032 0.00173 -0.00090
Cl3 0.00025 0.00026 -0.00161
Cl4 -0.00120 0.00072 0.00143
Cl5 0.00090 -0.00088 -0.00087
Cl6 -0.00015 -0.00187 0.00235
Cl7 0.00131 -0.00066 0.00173
Cl8 -0.00154 -0.00001 -0.00260
Cl9 0.00208 -0.00101 0.00177
Cl10 -0.00170 -0.00012 -0.00158
Cl11 0.00125 0.00126 -0.00158
Cl12 0.00021 0.00081 0.00117
Cl13 -0.00653 -0.00147 0.00320
Cl14 -0.00970 0.00587 -0.00487
Cl15 -0.00143 0.00132 -0.00129
Cl16 -0.00014 0.00014 0.00146
Cl17 -0.00735 -0.00107 -0.00097
Cl18 0.07237 0.00244 0.02003
Cl19 0.00061 0.00093 0.00101
Cl20 -0.00195 0.00024 -0.00099
Cl21 0.00120 -0.00117 -0.00245
Cl22 -0.00385 0.00097 0.00010
Cl23 0.00004 -0.00110 -0.00135
Cl24 -0.00178 -0.00015 0.00108
Cl25 0.00047 -0.00015 0.00160
Cl26 -0.00366 -0.00205 -0.00125
Cl27 -0.00197 -0.00027 -0.00092
Cl28 -0.00141 0.00027 0.00085
Cl29 0.00017 0.00300 -0.00122
Cl30 -0.00148 0.00001 0.00179
Cl31 0.00006 -0.00127 0.00157
Cl32 -0.00139 0.00167 -0.00203
Cl33 0.00040 -0.00084 0.00041
Cl34 -0.00179 0.00150 0.00010
Cl35 0.00020 -0.00098 -0.00199
Cl36 -0.00170 0.00040 0.00172
K1 0.00032 -0.00020 -0.00009
K2 0.00112 -0.00026 -0.00032
K3 -0.00071 -0.00063 0.00210
K4 0.00003 0.00021 -0.00042
V1 0.00094 0.00023 -0.00201
V2 0.00105 0.00011 0.00064
V3 0.00121 -0.00203 0.00219
V4 -0.01253 0.00943 -0.00335
V5 0.00142 -0.00136 0.00008
V6 -0.00107 -0.00018 0.00288
V7 0.00315 -0.00023 -0.00405
V8 -0.03780 -0.01320 -0.01230
V9 0.00181 -0.00032 -0.00224
V10 0.00150 -0.00065 0.00152
V11 0.00370 -0.00161 0.00027
V12 -0.00084 0.00143 -0.00177
Rb1 -0.00104 0.00059 0.00071
Rb2 0.00069 -0.00034 -0.00020
Rb3 -0.00102 0.00044 -0.00055
Rb4 0.00183 -0.00048 -0.00069
Tl1 0.00312 -0.00214 -0.00163
Tl2 0.00287 0.00022 0.00103
Tl3 -0.00075 0.00093 0.00135
Tl4 0.00180 -0.00206 0.00073

Cl18 moved by 0.00596 0.01376 0.00000; energy -139169.388210
Cl1 -0.00372 0.00381 0.00220
Cl2 -0.00171 0.00424 -0.00147
Cl3 0.00038 0.00043 -0.00146
Cl4 -0.00105 0.00082 0.00130
Cl5 0.00096 -0.00048 -0.00117
Cl6 0.00143 0.00506 0.00164
Cl7 0.00108 -0.00079 0.00219
Cl8 -0.00156 0.00004 -0.00249
Cl9 0.00176 0.00179 -0.00442
Cl10 -0.00206 0.00048 -0.00170
Cl11 0.00150 0.00130 -0.00154
Cl12 -0.00101 0.00315 0.00290
Cl13 0.00522 -0.00093 -0.00119
Cl14 -0.00049 -0.00354 0.00024
Cl15 -0.00114 0.00096 0.00053
Cl16 -0.00018 -0.00003 0.00178
Cl17 0.00462 0.00025 0.00027
Cl18 -0.03015 -0.07466 0.00405
Cl19 0.00056 0.00100 0.00112
Cl20 -0.00194 0.00029 -0.00086
Cl21 0.00089 0.00136 0.00593
Cl22 -0.00032 0.00084 -0.00027
Cl23 0.00063 -0.00143 -0.00116
Cl24 -0.00272 -0.00078 0.00111
Cl25 0.00083 0.00066 0.00122
Cl26 0.00140 0.00153 0.00013
Cl27 -0.00202 -0.00028 -0.00107
Cl28 -0.00154 0.00038 0.00135
Cl29 -0.00059 0.00345 -0.00138
Cl30 0.00057 0.00671 0.00108
Cl31 0.00007 -0.00109 0.00162
Cl32 -0.00129 0.00155 -0.00190
Cl33 0.00059 0.00023 0.00064
Cl34 -0.00081 0.00050 -0.00078
Cl35 0.00033 -0.00101 -0.00161
Cl36 -0.00142 0.00059 0.00111
K1 0.00046 -0.00076 0.00016
K2 0.00200 -0.00149 -0.00077
K3 0.00174 0.00043 -0.00006
K4 -0.00053 -0.00153 0.00002
V1 0.00080 0.00009 -0.00311
V2 0.00105 -0.00020 0.00054
V3 0.00150 -0.00361 0.00197
V4 -0.00530 0.03259 -0.00797
V5 0.00177 -0.00099 -0.00048
V6 -0.00120 -0.00001 0.00261
V7 0.00066 0.00200 -0.00276
V8 0.02150 0.01783 0.00596
V9 0.00184 -0.00064 -0.00193
V10 0.00127 -0.00037 0.00057
V11 0.00020 -0.00076 0.00070
V12 -0.00239 -0.00331 -0.00154
Rb1 -0.00088 0.00056 0.00035
Rb2 0.00107 0.00060 -0.00102
Rb3 -0.00011 0.00505 -0.00426
Rb4 0.00120 -0.00075 -0.00184
Tl1 0.00470 0.00033 -0.00022
Tl2 0.00241 0.00082 0.00188
Tl3 -0.00281 0.00030 0.00235
Tl4 0.00196 -0.00257 0.00091

Cl18 moved by -0.00596 -0.01376 0.00000; energy -139169.388225
Cl1 0.00203 -0.00241 -0.00129
Cl2 0.00029 -0.00225 -0.00017
Cl3 0.00026 0.00023 -0.00156
Cl4 -0.00125 0.00067 0.00169
Cl5 0.00109 -0.00150 -0.00093
Cl6 -0.00213 -0.00386 0.00149
Cl7 0.00131 -0.00055 0.00175
Cl8 -0.00154 -0.00008 -0.00251
Cl9 0.00054 -0.00115 0.00528
Cl10 -0.00119 -0.00099 -0.00174
Cl11 0.00140 0.00103 -0.00114
Cl12 0.00003 0.00098 0.00122
Cl13 -0.00453 0.00014 0.00288
Cl14 0.00159 0.00358 0.00034
Cl15 -0.00142 0.00138 -0.00130
Cl16 -0.00013 0.00028 0.00145
Cl17 -0.00398 0.00068 -0.00078
Cl18 0.03040 0.07351 -0.00059
Cl19 0.00057 0.00088 0.00111
Cl20 -0.00197 0.00021 -0.00088
Cl21 -0.00091 -0.00163 -0.00538
Cl22 -0.00349 0.00106 -0.00023
Cl23 0.00032 -0.00078 -0.00123
Cl24 -0.00189 0.00020 0.00118
Cl25 0.00066 -0.00075 0.00159
Cl26 -0.00429 -0.00115 -0.00133
Cl27 -0.00191 -0.00033 -0.00056
Cl28 -0.00138 0.00016 0.00085
Cl29 0.00453 -0.00425 -0.00039
Cl30 -0.00390 -0.00261 0.00113
Cl31 0.00003 -0.00129 0.00178
Cl32 -0.00138 0.00177 -0.00200
Cl33 0.00017 -0.00129 0.00042
Cl34 -0.00140 0.00180 0.00038
Cl35 0.00038 -0.00131 -0.00214
Cl36 -0.00212 0.00031 0.00212
K1 0.00028 0.00019 -0.00062
K2 0.00099 0.00071 0.00011
K3 0.00069 -0.00232 0.00048
K4 0.00015 0.00077 -0.00027
V1 0.00095 0.00013 -0.00202
V2 0.00094 0.00034 0.00018
V3 0.00056 0.00164 0.00180
V4 0.00384 -0.03133 0.00889
V5 0.00143 -0.00145 -0.00005
V6 -0.00108 -0.00030 0.00272
V7 0.00063 -0.00115 -0.00310
V8 -0.02727 -0.01918 -0.00949
V9 0.00180 -0.00014 -0.00266
V10 0.00149 -0.00070 0.00160
V11 0.00200 -0.00188 -0.00033
V12 0.00037 0.00334 -0.00137
Rb1 -0.00108 0.00061 0.00115
Rb2 0.00065 -0.00084 -0.00080
Rb3 -0.00107 -0.00385 0.00375
Rb4 0.00199 -0.00043 -0.00059
Tl1 0.00281 -0.00388 -0.00254
Tl2 0.00285 0.00001 0.00095
Tl3 -0.00049 0.00091 0.00114
Tl4 0.00178 -0.00185 0.00058

Cl18 moved by 0.00156 0.00347 0.01451; energy -139169.388459
Cl1 -0.00290 0.00471 0.00006
Cl2 -0.00073 0.00060 -0.00235
Cl3 0.00043 0.00036 -0.00114
Cl4 -0.00117 0.00067 0.00187
Cl5 0.00082 -0.00092 -0.00169
Cl6 -0.00065 0.00198 0.00041
Cl7 0.00106 -0.00058 0.00254
Cl8 -0.00167 -0.00001 -0.00206
Cl9 0.00098 -0.00373 0.00392
Cl10 -0.00144 -0.00031 -0.00196
Cl11 0.00159 0.00104 -0.00092
Cl12 -0.00129 0.00365 0.00343
Cl13 -0.00185 -0.00173 -0.00043
Cl14 0.00657 -0.00353 0.00122
Cl15 -0.00102 0.00103 0.00100
Cl16 -0.00014 0.00015 0.00224
Cl17 0.00172 0.00062 -0.00110
Cl18 -0.02647 -0.00835 -0.04546
Cl19 0.00047 0.00091 0.00155
Cl20 -0.00205 0.00023 -0.00049
Cl21 0.00348 0.00383 0.00695
Cl22 0.00078 0.00109 -0.00059
Cl23 0.00052 -0.00131 -0.00065
Cl24 -0.00250 -0.00043 0.00186
Cl25 0.00090 0.00004 0.00093
Cl26 0.00027 0.00114 -0.00183
Cl27 -0.00191 -0.00042 -0.00039
Cl28 -0.00146 0.00034 0.00168
Cl29 0.00150 0.00026 -0.00186
Cl30 -0.00170 0.00355 0.00016
Cl31 0.00001 -0.00111 0.00219
Cl32 -0.00137 0.00177 -0.00154
Cl33 0.00045 -0.00037 0.00040
Cl34 -0.00063 0.00059 -0.00061
Cl35 0.00036 -0.00095 -0.00132
Cl36 -0.00190 0.00037 0.00186
K1 0.00024 -0.00006 -0.00069
K2 0.00184 -0.00106 -0.00024
K3 -0.00044 0.00020 0.00413
K4 -0.00034 -0.00102 0.00032
V1 0.00067 -0.00004 -0.00381
V2 0.00098 0.00010 -0.00033
V3 0.00095 -0.00190 0.00314
V4 0.00232 -0.00182 0.01101
V5 0.00156 -0.00099 -0.00140
V6 -0.00113 -0.00009 0.00186
V7 0.00048 0.00076 -0.00069
V8 0.01285 0.00775 0.01308
V9 0.00180 -0.00032 -0.00290
V10 0.00120 -0.00055 -0.00004
V11 0.00069 -0.00061 0.00182
V12 -0.00123 -0.00093 -0.00074
Rb1 -0.00085 0.00044 0.00028
Rb2 0.00052 0.00023 -0.00192
Rb3 -0.00049 -0.00369 0.00542
Rb4 0.00118 -0.00078 -0.00196
Tl1 0.00503 0.00000 0.00224
Tl2 0.00260 0.00068 0.00096
Tl3 -0.00140 0.00087 0.00215
Tl4 0.00195 -0.00234 0.00044

Cl18 moved by -0.00156 -0.00347 -0.01451; energy -139169.388429
Cl1 0.00120 -0.00327 0.00082
Cl2 -0.00066 0.00135 0.00074
Cl3 0.00022 0.00029 -0.00187
Cl4 -0.00113 0.00082 0.00113
Cl5 0.00123 -0.00106 -0.00042
Cl6 -0.00009 -0.00089 0.00271
Cl7 0.00132 -0.00077 0.00140
Cl8 -0.00143 -0.00003 -0.00293
Cl9 0.00133 0.00447 -0.00309
Cl10 -0.00180 -0.00020 -0.00149
Cl11 0.00132 0.00129 -0.00175
Cl12 0.00030 0.00051 0.00071
Cl13 0.00260 0.00092 0.00207
Cl14 -0.00564 0.00365 -0.00068
Cl15 -0.00152 0.00131 -0.00175
Cl16 -0.00017 0.00011 0.00100
Cl17 -0.00117 0.00032 0.00058
Cl18 0.02480 0.00877 0.04787
Cl19 0.00064 0.00098 0.00069
Cl20 -0.00186 0.00027 -0.00125
Cl21 -0.00363 -0.00425 -0.00655
Cl22 -0.00453 0.00081 0.00009
Cl23 0.00044 -0.00089 -0.00173
Cl24 -0.00211 -0.00015 0.00045
Cl25 0.00060 -0.00012 0.00187
Cl26 -0.00311 -0.00077 0.00066
Cl27 -0.00202 -0.00019 -0.00124
Cl28 -0.00146 0.00020 0.00052
Cl29 0.00239 -0.00102 0.00009
Cl30 -0.00156 0.00065 0.00205
Cl31 0.00009 -0.00126 0.00122
Cl32 -0.00130 0.00155 -0.00236
Cl33 0.00031 -0.00069 0.00066
Cl34 -0.00157 0.00171 0.00020
Cl35 0.00035 -0.00137 -0.00242
Cl36 -0.00163 0.00053 0.00137
K1 0.00049 -0.00050 0.00021
K2 0.00116 0.00028 -0.00042
K3 0.00307 -0.00217 -0.00392
K4 -0.00005 0.00024 -0.00056
V1 0.00108 0.00026 -0.00134
V2 0.00101 0.00005 0.00104
V3 0.00110 -0.00008 0.00065
V4 -0.00305 0.00090 -0.00923
V5 0.00165 -0.00145 0.00086
V6 -0.00115 -0.00022 0.00346
V7 0.00080 0.00010 -0.00516
V8 -0.01744 -0.00855 -0.01603
V9 0.00185 -0.00046 -0.00169
V10 0.00156 -0.00052 0.00219
V11 0.00149 -0.00203 -0.00144
V12 -0.00079 0.00096 -0.00218
Rb1 -0.00111 0.00073 0.00122
Rb2 0.00119 -0.00048 0.00008
Rb3 -0.00071 0.00483 -0.00600
Rb4 0.00200 -0.00040 -0.00048
Tl1 0.00257 -0.00347 -0.00489
Tl2 0.00267 0.00015 0.00187
Tl3 -0.00189 0.00034 0.00134
Tl4 0.00178 -0.00209 0.00105

Cl19 moved by 0.01500 0.00006 0.00000; energy -139169.388300
Cl1 -0.00089 0.00072 0.00033
Cl2 -0.00066 0.00099 -0.00099
Cl3 -0.00069 -0.00041 -0.00167
Cl4 -0.00004 -0.00263 0.00239
Cl5 0.00101 -0.00105 -0.00101
Cl6 -0.00039 0.00063 0.00149
Cl7 0.00110 0.00141 0.00253
Cl8 0.00607 0.00132 -0.00283
Cl9 0.00102 0.00054 0.00030
Cl10 -0.00144 -0.00035 -0.00196
Cl11 0.00200 0.00104 -0.00111
Cl12 -0.00051 0.00230 0.00190
Cl13 0.00014 -0.00036 0.00135
Cl14 0.00045 0.00005 0.00031
Cl15 0.00093 0.00329 -0.00128
Cl16 0.00009 0.00024 0.00171
Cl17 0.00037 0.00043 -0.00025
Cl18 -0.00112 -0.00008 0.00105
Cl19 -0.06984 -0.00043 0.01823
Cl20 -0.00181 0.00010 -0.00078
Cl21 -0.00020 -0.00008 0.00045
Cl22 -0.00128 -0.00008 0.00043
Cl23 0.00057 -0.00127 -0.00108
Cl24 -0.00347 0.00067 -0.00172
Cl25 0.00077 0.00001 0.00138
Cl26 -0.00144 0.00019 -0.00060
Cl27 0.00767 -0.00579 -0.00581
Cl28 0.00582 0.00161 0.00338
Cl29 0.00201 -0.00034 -0.00088
Cl30 -0.00169 0.00208 0.00109
Cl31 -0.00007 0.00165 0.00249
Cl32 0.00027 -0.00128 -0.00224
Cl33 0.00001 -0.00051 0.00044
Cl34 0.00014 0.00156 0.00031
Cl35 0.00120 -0.00145 -0.00182
Cl36 -0.00256 0.00154 0.00256
K1 0.00138 0.00031 -0.00103
K2 0.00138 -0.00034 -0.00070
K3 0.00117 -0.00092 0.00017
K4 -0.00020 -0.00038 -0.00003
V1 0.00075 -0.00126 -0.00273
V2 -0.00138 0.00067 -0.00030
V3 0.00093 -0.00103 0.00210
V4 -0.00041 -0.00047 0.00100
V5 0.03433 0.01004 -0.00993
V6 -0.00130 0.00086 0.00306
V7 0.00078 0.00052 -0.00315
V8 -0.00170 -0.00022 -0.00159
V9 0.01381 -0.00979 -0.00671
V10 -0.00119 -0.00026 0.00134
V11 0.00106 -0.00137 0.00003
V12 -0.00096 -0.00002 -0.00139
Rb1 -0.00054 0.00061 0.00089
Rb2 0.00075 -0.00041 -0.00107
Rb3 -0.00052 0.00082 0.00025
Rb4 0.00215 -0.00013 -0.00121
Tl1 0.00309 -0.00185 -0.00084
Tl2 0.00368 0.00043 0.00170
Tl3 -0.00160 0.00058 0.00154
Tl4 0.00102 -0.00260 0.00052

Cl19 moved by -0.01500 -0.00006 0.00000; energy -139169.388293
Cl1 -0.00078 0.00067 0.00057
Cl2 -0.00073 0.00097 -0.00063
Cl3 0.00132 0.00108 -0.00134
Cl4 -0.00228 0.00409 0.00061
Cl5 0.00105 -0.00092 -0.00109
Cl6 -0.00033 0.00047 0.00165
Cl7 0.00126 -0.00277 0.00142
Cl8 -0.00947 -0.00142 -0.00216
Cl9 0.00128 0.00011 0.00058
Cl10 -0.00181 -0.00016 -0.00149
Cl11 0.00090 0.00129 -0.00157
Cl12 -0.00046 0.00183 0.00222
Cl13 0.00058 -0.00045 0.00030
Cl14 0.00051 0.00006 0.00020
Cl15 -0.00346 -0.00090 0.00049
Cl16 -0.00039 0.00002 0.00152
Cl17 0.00020 0.00052 -0.00025
Cl18 -0.00103 -0.00010 0.00123
Cl19 0.06907 0.00126 -0.01495
Cl20 -0.00211 0.00041 -0.00096
Cl21 0.00016 -0.00020 0.00013
Cl22 -0.00254 0.00199 -0.00093
Cl23 0.00038 -0.00093 -0.00131
Cl24 -0.00116 -0.00127 0.00406
Cl25 0.00072 -0.00010 0.00143
Cl26 -0.00141 0.00018 -0.00059
Cl27 -0.01138 0.00506 0.00401
Cl28 -0.00857 -0.00101 -0.00112
Cl29 0.00189 -0.00043 -0.00088
Cl30 -0.00158 0.00210 0.00112
Cl31 0.00018 -0.00403 0.00091
Cl32 -0.00296 0.00466 -0.00166
Cl33 0.00075 -0.00055 0.00061
Cl34 -0.00236 0.00074 -0.00071
Cl35 -0.00049 -0.00087 -0.00193
Cl36 -0.00095 -0.00063 0.00070
K1 -0.00069 -0.00092 0.00064
K2 0.00162 -0.00043 0.00004
K3 0.00126 -0.00096 0.00026
K4 -0.00018 -0.00038 -0.00022
V1 0.00099 0.00147 -0.00240
V2 0.00341 -0.00051 0.00100
V3 0.00113 -0.00095 0.00167
V4 -0.00039 -0.00034 0.00068
V5 -0.02911 -0.01129 0.00849
V6 -0.00097 -0.00119 0.00227
V7 0.00051 0.00032 -0.00272
V8 -0.00214 -0.00017 -0.00118
V9 -0.01025 0.00898 0.00207
V10 0.00395 -0.00082 0.00083
V11 0.00113 -0.00125 0.00034
V12 -0.00107 0.00005 -0.00153
Rb1 -0.00142 0.00056 0.00062
Rb2 0.00097 0.00017 -0.00075
Rb3 -0.00068 0.00051 -0.00097
Rb4 0.00102 -0.00107 -0.00127
Tl1 0.00438 -0.00175 -0.00201
Tl2 0.00154 0.00043 0.00106
Tl3 -0.00170 0.00062 0.00196
Tl4 0.00270 -0.00181 0.00097

Cl19 moved by 0.00596 0.01376 0.00000; energy -139169.388261
Cl1 -0.00086 0.00085 0.00029
Cl2 -0.00069 0.00095 -0.00095
Cl3 -0.00070 0.00353 -0.00077
Cl4 -0.00472 0.00463 -0.00062
Cl5 0.00097 -0.00097 -0.00108
Cl6 -0.00035 0.00067 0.00143
Cl7 0.00353 0.00397 0.00182
Cl8 0.00288 -0.00029 -0.00278
Cl9 0.00115 0.00056 0.00004
Cl10 -0.00159 -0.00015 -0.00151
Cl11 0.00169 0.00094 -0.00151
Cl12 -0.00031 0.00276 0.00207
Cl13 0.00030 -0.00050 0.00086
Cl14 0.00048 0.00014 0.00023
Cl15 0.00144 0.00248 -0.00126
Cl16 -0.00007 0.00087 0.00165
Cl17 0.00034 0.00053 -0.00038
Cl18 -0.00108 -0.00003 0.00106
Cl19 -0.02866 -0.06965 -0.00140
Cl20 -0.00208 0.00067 -0.00078
Cl21 0.00016 0.00002 0.00070
Cl22 -0.00164 0.00091 -0.00008
Cl23 0.00005 -0.00041 -0.00135
Cl24 -0.00185 0.00095 -0.00387
Cl25 0.00082 -0.00006 0.00162
Cl26 -0.00148 0.00013 -0.00031
Cl27 -0.00312 -0.00374 -0.00081
Cl28 0.00366 -0.00010 0.00296
Cl29 0.00196 -0.00048 -0.00082
Cl30 -0.00165 0.00196 0.00127
Cl31 0.00200 0.00415 0.00201
Cl32 -0.00358 0.00507 -0.00174
Cl33 0.00025 -0.00091 0.00051
Cl34 -0.00122 0.00082 -0.00031
Cl35 0.00059 -0.00146 -0.00164
Cl36 -0.00077 0.00120 0.00602
K1 0.00151 0.00179 -0.00139
K2 0.00142 -0.00014 -0.00070
K3 0.00119 -0.00113 0.00017
K4 -0.00013 -0.00080 -0.00056
V1 -0.00042 -0.00328 -0.00247
V2 0.00119 0.00163 0.00065
V3 0.00100 -0.00110 0.00180
V4 -0.00051 -0.00049 0.00118
V5 0.02466 0.01625 -0.00725
V6 -0.00069 -0.00278 0.00269
V7 0.00072 0.00038 -0.00284
V8 -0.00185 -0.00022 -0.00167
V9 -0.00175 0.02905 0.00504
V10 0.00041 -0.00006 0.00095
V11 0.00111 -0.00120 0.00005
V12 -0.00097 0.00011 -0.00161
Rb1 -0.00042 -0.00028 0.00114
Rb2 0.00059 -0.00104 -0.00085
Rb3 -0.00040 0.00129 -0.00040
Rb4 0.00212 0.00371 0.00246
Tl1 0.00307 -0.00211 -0.00075
Tl2 0.00311 0.00219 0.00146
Tl3 -0.00152 0.00054 0.00234
Tl4 0.00074 -0.00230 0.00001

Cl19 moved by -0.00596 -0.01376 0.00000; energy -139169.388228
Cl1 -0.00081 0.00054 0.00061
Cl2 -0.00070 0.00101 -0.00068
Cl3 0.00137 -0.00291 -0.00226
Cl4 0.00246 -0.00316 0.00363
Cl5 0.00108 -0.00101 -0.00103
Cl6 -0.00038 0.00043 0.00171
Cl7 -0.00108 -0.00523 0.00211
Cl8 -0.00604 0.00026 -0.00221
Cl9 0.00115 0.00009 0.00085
Cl10 -0.00166 -0.00035 -0.00194
Cl11 0.00122 0.00139 -0.00117
Cl12 -0.00067 0.00137 0.00204
Cl13 0.00042 -0.00031 0.00080
Cl14 0.00048 -0.00004 0.00028
Cl15 -0.00396 -0.00014 0.00047
Cl16 -0.00023 -0.00062 0.00158
Cl17 0.00023 0.00041 -0.00012
Cl18 -0.00108 -0.00015 0.00123
Cl19 0.02754 0.07254 0.00477
Cl20 -0.00183 -0.00016 -0.00096
Cl21 -0.00019 -0.00030 -0.00012
Cl22 -0.00217 0.00098 -0.00041
Cl23 0.00090 -0.00179 -0.00103
Cl24 -0.00275 -0.00154 0.00614
Cl25 0.00067 -0.00002 0.00119
Cl26 -0.00137 0.00024 -0.00088
Cl27 -0.00094 0.00319 -0.00076
Cl28 -0.00654 0.00063 -0.00074
Cl29 0.00194 -0.00030 -0.00095
Cl30 -0.00162 0.00222 0.00095
Cl31 -0.00193 -0.00665 0.00138
Cl32 0.00086 -0.00172 -0.00216
Cl33 0.00051 -0.00015 0.00055
Cl34 -0.00098 0.00149 -0.00008
Cl35 0.00013 -0.00086 -0.00211
Cl36 -0.00276 -0.00029 -0.00282
K1 -0.00085 -0.00241 0.00106
K2 0.00157 -0.00063 0.00004
K3 0.00124 -0.00075 0.00025
K4 -0.00025 0.00004 0.00031
V1 0.00215 0.00352 -0.00264
V2 0.00081 -0.00150 0.00008
V3 0.00106 -0.00087 0.00197
V4 -0.00030 -0.00032 0.00050
V5 -0.01969 -0.01782 0.00601
V6 -0.00159 0.00247 0.00263
V7 0.00058 0.00046 -0.00305
V8 -0.00198 -0.00017 -0.00111
V9 0.00602 -0.03179 -0.01040
V10 0.00234 -0.00099 0.00121
V11 0.00108 -0.00143 0.00032
V12 -0.00106 -0.00008 -0.00131
Rb1 -0.00154 0.00146 0.00037
Rb2 0.00113 0.00080 -0.00098
Rb3 -0.00080 0.00004 -0.00032
Rb4 0.00105 -0.00475 -0.00470
Tl1 0.00438 -0.00149 -0.00210
Tl2 0.00216 -0.00137 0.00137
Tl3 -0.00177 0.00066 0.00115
Tl4 0.00300 -0.00213 0.00149

Cl19 moved by 0.00156 0.00347 0.01451; energy -139169.388465
Cl1 -0.00091 0.00061 0.00078
Cl2 -0.00084 0.00093 -0.00033
Cl3 -0.00015 0.00222 -0.00272
Cl4 -0.00010 -0.00225 0.00040
Cl5 0.00111 -0.00108 -0.00064
Cl6 -0.00031 0.00032 0.00209
Cl7 0.00250 0.00037 0.00098
Cl8 -0.00126 -0.00044 -0.00360
Cl9 0.00117 0.00013 0.00082
Cl10 -0.00177 -0.00010 -0.00133
Cl11 0.00116 0.00099 -0.00148
Cl12 -0.00045 0.00229 0.00178
Cl13 0.00022 -0.00034 0.00165
Cl14 0.00040 0.00008 0.00061
Cl15 -0.00133 0.00089 -0.00214
Cl16 -0.00031 0.00045 0.00126
Cl17 0.00035 0.00040 0.00023
Cl18 -0.00098 -0.00011 0.00155
Cl19 0.00928 -0.02694 -0.04458
Cl20 -0.00172 0.00043 -0.00144
Cl21 0.00025 0.00011 0.00100
Cl22 -0.00162 -0.00003 0.00073
Cl23 0.00012 -0.00062 -0.00129
Cl24 -0.00491 -0.00286 0.00420
Cl25 0.00073 0.00009 0.00190
Cl26 -0.00154 0.00035 0.00013
Cl27 -0.00814 0.00126 0.00007
Cl28 0.00374 0.00142 0.00092
Cl29 0.00204 -0.00034 -0.00047
Cl30 -0.00148 0.00218 0.00165
Cl31 0.00106 -0.00032 0.00073
Cl32 -0.00232 0.00317 -0.00275
Cl33 0.00066 -0.00083 0.00223
Cl34 -0.00024 0.00165 0.00092
Cl35 -0.00017 -0.00089 -0.00172
Cl36 -0.00112 0.00405 0.00647
K1 -0.00035 -0.00056 0.00201
K2 0.00134 -0.00031 -0.00093
K3 0.00125 -0.00108 -0.00018
K4 -0.00013 -0.00065 -0.00064
V1 0.00035 -0.00061 -0.00168
V2 0.00092 0.00083 0.00204
V3 0.00113 -0.00106 0.00119
V4 -0.00030 -0.00026 0.00019
V5 -0.00208 -0.00046 0.01080
V6 -0.00089 -0.00055 0.00379
V7 0.00080 0.00055 -0.00380
V8 -0.00181 -0.00046 -0.00243
V9 -0.00338 0.01769 0.01257
V10 0.00143 -0.00117 0.00257
V11 0.00123 -0.00154 -0.00091
V12 -0.00066 -0.00012 -0.00278
Rb1 -0.00089 0.00071 0.00127
Rb2 0.00072 -0.00043 -0.00073
Rb3 -0.00032 0.00065 -0.00110
Rb4 0.00169 0.00463 0.00493
Tl1 0.00383 -0.00156 -0.00191
Tl2 0.00354 0.00030 0.00482
Tl3 -0.00183 0.00092 0.00122
Tl4 0.00128 -0.00267 0.00111

Cl19 moved by -0.00156 -0.00347 -0.01451; energy -139169.388423
Cl1 -0.00075 0.00078 0.00012
Cl2 -0.00055 0.00103 -0.00130
Cl3 0.00080 -0.00157 -0.00027
Cl4 -0.00221 0.00375 0.00258
Cl5 0.00094 -0.00090 -0.00147
Cl6 -0.00041 0.00078 0.00105
Cl7 -0.00011 -0.00173 0.00294
Cl8 -0.00182 0.00040 -0.00140
Cl9 0.00114 0.00052 0.00006
Cl10 -0.00148 -0.00041 -0.00211
Cl11 0.00174 0.00134 -0.00121
Cl12 -0.00053 0.00184 0.00235
Cl13 0.00050 -0.00047 0.00001
Cl14 0.00055 0.00003 -0.00010
Cl15 -0.00124 0.00144 0.00138
Cl16 0.00000 -0.00019 0.00196
Cl17 0.00022 0.00055 -0.00073
Cl18 -0.00118 -0.00006 0.00074
Cl19 -0.00820 0.02936 0.04684
Cl20 -0.00219 0.00008 -0.00030
Cl21 -0.00028 -0.00039 -0.00042
Cl22 -0.00220 0.00195 -0.00122
Cl23 0.00082 -0.00157 -0.00111
Cl24 0.00036 0.00234 -0.00196
Cl25 0.00076 -0.00018 0.00091
Cl26 -0.00131 0.00002 -0.00132
Cl27 0.00423 -0.00187 -0.00168
Cl28 -0.00658 -0.00087 0.00127
Cl29 0.00186 -0.00044 -0.00129
Cl30 -0.00179 0.00200 0.00056
Cl31 -0.00095 -0.00203 0.00267
Cl32 -0.00035 0.00013 -0.00117
Cl33 0.00011 -0.00023 -0.00114
Cl34 -0.00198 0.00064 -0.00132
Cl35 0.00087 -0.00143 -0.00203
Cl36 -0.00241 -0.00329 -0.00339
K1 0.00102 -0.00006 -0.00239
K2 0.00165 -0.00046 0.00027
K3 0.00118 -0.00080 0.00061
K4 -0.00025 -0.00011 0.00039
V1 0.00140 0.00084 -0.00345
V2 0.00108 -0.00069 -0.00130
V3 0.00093 -0.00092 0.00258
V4 -0.00051 -0.00055 0.00149
V5 0.00518 -0.00200 -0.01126
V6 -0.00139 0.00023 0.00154
V7 0.00050 0.00029 -0.00207
V8 -0.00203 0.00006 -0.00035
V9 0.00725 -0.01931 -0.01734
V10 0.00133 0.00010 -0.00039
V11 0.00096 -0.00109 0.00128
V12 -0.00136 0.00015 -0.00015
Rb1 -0.00108 0.00047 0.00023
Rb2 0.00099 0.00018 -0.00108
Rb3 -0.00088 0.00067 0.00036
Rb4 0.00147 -0.00544 -0.00699
Tl1 0.00363 -0.00204 -0.00096
Tl2 0.00158 0.00060 -0.00217
Tl3 -0.00147 0.00029 0.00227
Tl4 0.00245 -0.00175 0.00037

Cl20 moved by 0.01500 0.00006 0.00000; energy -139169.388254
Cl1 -0.00084 0.00065 0.00036
Cl2 -0.00066 0.00094 -0.00093
Cl3 0.00738 0.00152 0.00089
Cl4 0.00870 -0.00500 -0.00351
Cl5 0.00087 -0.00108 -0.00120
Cl6 -0.00029 0.00053 0.00139
Cl7 0.00296 -0.00398 0.00163
Cl8 -0.00181 0.00243 -0.00181
Cl9 0.00162 0.00038 0.00028
Cl10 -0.00214 -0.00039 -0.00179
Cl11 0.00037 0.00236 -0.00004
Cl12 0.00025 0.00172 0.00234
Cl13 0.00039 -0.00035 0.00077
Cl14 0.00039 0.00004 0.00027
Cl15 -0.00100 0.00129 -0.00021
Cl16 0.00208 0.00229 0.00094
Cl17 0.00027 0.00062 -0.00051
Cl18 -0.00108 -0.00007 0.00104
Cl19 0.00071 0.00075 0.00140
Cl20 -0.07280 -0.00021 0.01426
Cl21 0.00018 -0.00040 0.00026
Cl22 -0.00203 0.00106 -0.00020
Cl23 -0.00041 -0.00034 -0.00411
Cl24 -0.00213 -0.00043 0.00126
Cl25 0.00091 -0.00017 0.00051
Cl26 -0.00141 0.00025 -0.00084
Cl27 -0.00092 -0.00333 0.00001
Cl28 -0.00243 -0.00049 0.00101
Cl29 0.00188 -0.00037 -0.00103
Cl30 -0.00165 0.00208 0.00101
Cl31 0.00697 0.00014 0.00095
Cl32 -0.00147 0.00395 -0.00124
Cl33 0.00054 -0.00072 0.00014
Cl34 -0.00166 0.00239 -0.00100
Cl35 0.00035 -0.00086 -0.00198
Cl36 0.00000 0.00052 0.00196
K1 -0.00034 -0.00051 -0.00045
K2 0.00157 -0.00043 -0.00020
K3 0.00097 -0.00107 0.00070
K4 -0.00035 -0.00025 -0.00041
V1 -0.00178 0.00036 -0.00245
V2 0.01295 -0.00916 -0.00369
V3 0.00124 -0.00084 0.00213
V4 -0.00047 -0.00036 0.00102
V5 0.00141 -0.00016 0.00001
V6 0.03185 0.01079 -0.00683
V7 0.00075 0.00039 -0.00287
V8 -0.00188 -0.00016 -0.00124
V9 -0.00064 0.00035 -0.00337
V10 0.00125 -0.00193 0.00079
V11 0.00099 -0.00150 0.00075
V12 -0.00128 0.00006 -0.00092
Rb1 -0.00048 0.00087 0.00072
Rb2 0.00373 -0.00097 0.00242
Rb3 -0.00054 0.00065 -0.00041
Rb4 0.00199 -0.00061 -0.00121
Tl1 0.00375 -0.00193 -0.00141
Tl2 0.00232 -0.00032 0.00101
Tl3 -0.00150 0.00100 0.00270
Tl4 0.00241 -0.00200 0.00094

Cl20 moved by -0.01500 -0.00006 0.00000; energy -139169.388303
Cl1 -0.00083 0.00074 0.00054
Cl2 -0.00073 0.00102 -0.00069
Cl3 -0.00690 -0.00092 -0.00397
Cl4 -0.01124 0.00662 0.00668
Cl5 0.00118 -0.00089 -0.00090
Cl6 -0.00043 0.00057 0.00174
Cl7 -0.00055 0.00256 0.00230
Cl8 -0.00130 -0.00246 -0.00318
Cl9 0.00068 0.00027 0.00061
Cl10 -0.00112 -0.00012 -0.00165
Cl11 0.00252 -0.00005 -0.00268
Cl12 -0.00122 0.00241 0.00177
Cl13 0.00032 -0.00046 0.00089
Cl14 0.00056 0.00006 0.00024
Cl15 -0.00155 0.00105 -0.00057
Cl16 -0.00240 -0.00207 0.00231
Cl17 0.00030 0.00033 0.00000
Cl18 -0.00107 -0.00011 0.00124
Cl19 0.00041 0.00114 0.00084
Cl20 0.07095 0.00189 -0.01719
Cl21 -0.00021 0.00012 0.00031
Cl22 -0.00178 0.00085 -0.00029
Cl23 0.00140 -0.00185 0.00168
Cl24 -0.00247 -0.00015 0.00104
Cl25 0.00058 0.00008 0.00228
Cl26 -0.00144 0.00012 -0.00035
Cl27 -0.00299 0.00274 -0.00165
Cl28 -0.00047 0.00102 0.00118
Cl29 0.00202 -0.00041 -0.00073
Cl30 -0.00163 0.00210 0.00120
Cl31 -0.00661 -0.00246 0.00243
Cl32 -0.00117 -0.00063 -0.00268
Cl33 0.00022 -0.00034 0.00092
Cl34 -0.00056 -0.00007 0.00060
Cl35 0.00036 -0.00147 -0.00177
Cl36 -0.00352 0.00039 0.00126
K1 0.00108 -0.00006 -0.00002
K2 0.00142 -0.00035 -0.00045
K3 0.00146 -0.00082 -0.00027
K4 -0.00003 -0.00051 0.00016
V1 0.00352 -0.00012 -0.00267
V2 -0.01087 0.00931 0.00445
V3 0.00082 -0.00114 0.00164
V4 -0.00033 -0.00045 0.00066
V5 0.00179 -0.00226 -0.00054
V6 -0.03629 -0.01236 0.01311
V7 0.00055 0.00045 -0.00300
V8 -0.00196 -0.00023 -0.00153
V9 0.00424 -0.00115 -0.00120
V10 0.00151 0.00088 0.00138
V11 0.00120 -0.00113 -0.00037
V12 -0.00075 -0.00004 -0.00200
Rb1 -0.00147 0.00033 0.00083
Rb2 -0.00192 0.00067 -0.00408
Rb3 -0.00066 0.00067 -0.00032
Rb4 0.00120 -0.00057 -0.00123
Tl1 0.00371 -0.00167 -0.00145
Tl2 0.00295 0.00114 0.00182
Tl3 -0.00180 0.00020 0.00080
Tl4 0.00135 -0.00241 0.00053

Cl20 moved by 0.00596 0.01376 0.00000; energy -139169.388228
Cl1 -0.00089 0.00063 0.00069
Cl2 -0.00061 0.00093 -0.00072
Cl3 0.00538 -0.00009 0.00052
Cl4 -0.00228 -0.00270 0.00152
Cl5 0.00093 -0.00114 -0.00102
Cl6 -0.00033 0.00048 0.00154
Cl7 -0.00121 0.00300 0.00245
Cl8 0.00028 0.00453 -0.00267
Cl9 0.00111 0.00007 0.00033
Cl10 -0.00199 -0.00073 -0.00163
Cl11 0.00165 0.00237 0.00364
Cl12 -0.00010 0.00145 0.00259
Cl13 0.00040 -0.00030 0.00076
Cl14 0.00042 -0.00007 0.00022
Cl15 -0.00120 0.00190 -0.00021
Cl16 0.00266 0.00144 0.00087
Cl17 0.00030 0.00053 -0.00038
Cl18 -0.00107 -0.00005 0.00107
Cl19 0.00048 0.00134 0.00130
Cl20 -0.03002 -0.07201 -0.00448
Cl21 -0.00002 0.00000 0.00012
Cl22 -0.00172 0.00125 0.00006
Cl23 0.00137 -0.00023 -0.00648
Cl24 -0.00251 0.00040 0.00108
Cl25 0.00088 -0.00017 0.00056
Cl26 -0.00141 0.00036 -0.00088
Cl27 -0.00502 0.00311 -0.00266
Cl28 -0.00246 0.00350 0.00177
Cl29 0.00191 -0.00034 -0.00098
Cl30 -0.00165 0.00215 0.00104
Cl31 0.00386 -0.00147 0.00114
Cl32 0.00103 0.00672 -0.00186
Cl33 0.00043 -0.00060 0.00053
Cl34 -0.00144 0.00222 -0.00091
Cl35 0.00060 -0.00045 -0.00196
Cl36 -0.00044 0.00053 0.00169
K1 -0.00034 -0.00047 -0.00061
K2 0.00163 -0.00077 -0.00070
K3 0.00086 -0.00113 0.00080
K4 -0.00034 -0.00011 -0.00048
V1 -0.00008 0.00060 -0.00302
V2 -0.00358 0.03231 0.00890
V3 0.00125 -0.00077 0.00185
V4 -0.00036 -0.00027 0.00077
V5 0.00206 -0.00384 -0.00037
V6 0.02152 0.01705 -0.00405
V7 0.00068 0.00037 -0.00311
V8 -0.00189 -0.00021 -0.00113
V9 0.00188 0.00129 -0.00243
V10 0.00004 -0.00383 0.00120
V11 0.00096 -0.00152 0.00077
V12 -0.00123 -0.00006 -0.00119
Rb1 -0.00052 0.00437 0.00400
Rb2 0.00120 0.00105 -0.00068
Rb3 -0.00050 0.00060 0.00002
Rb4 0.00214 -0.00159 -0.00074
Tl1 0.00375 -0.00213 -0.00152
Tl2 0.00221 -0.00101 0.00125
Tl3 -0.00129 0.00175 0.00188
Tl4 0.00266 -0.00026 -0.00002

Cl20 moved by -0.00596 -0.01376 0.00000; energy -139169.388245
Cl1 -0.00077 0.00076 0.00020
Cl2 -0.00078 0.00102 -0.00091
Cl3 -0.00477 0.00076 -0.00356
Cl4 0.00012 0.00413 0.00140
Cl5 0.00113 -0.00083 -0.00109
Cl6 -0.00039 0.00062 0.00160
Cl7 0.00364 -0.00438 0.00148
Cl8 -0.00336 -0.00447 -0.00232
Cl9 0.00119 0.00058 0.00056
Cl10 -0.00126 0.00021 -0.00181
Cl11 0.00126 -0.00006 -0.00630
Cl12 -0.00088 0.00268 0.00153
Cl13 0.00032 -0.00051 0.00090
Cl14 0.00054 0.00017 0.00029
Cl15 -0.00136 0.00044 -0.00057
Cl16 -0.00301 -0.00118 0.00238
Cl17 0.00027 0.00042 -0.00013
Cl18 -0.00109 -0.00013 0.00121
Cl19 0.00065 0.00054 0.00094
Cl20 0.02847 0.07147 0.00157
Cl21 -0.00002 -0.00028 0.00046
Cl22 -0.00209 0.00065 -0.00055
Cl23 -0.00041 -0.00197 0.00411
Cl24 -0.00209 -0.00098 0.00122
Cl25 0.00061 0.00008 0.00223
Cl26 -0.00143 0.00001 -0.00031
Cl27 0.00105 -0.00371 0.00100
Cl28 -0.00048 -0.00293 0.00044
Cl29 0.00198 -0.00043 -0.00078
Cl30 -0.00163 0.00203 0.00118
Cl31 -0.00369 -0.00091 0.00227
Cl32 -0.00377 -0.00350 -0.00204
Cl33 0.00033 -0.00047 0.00053
Cl34 -0.00077 0.00008 0.00051
Cl35 0.00012 -0.00188 -0.00178
Cl36 -0.00309 0.00037 0.00154
K1 0.00107 -0.00009 0.00014
K2 0.00137 0.00000 0.00004
K3 0.00157 -0.00076 -0.00038
K4 -0.00004 -0.00065 0.00023
V1 0.00184 -0.00039 -0.00210
V2 0.00494 -0.03012 -0.00742
V3 0.00081 -0.00121 0.00193
V4 -0.00044 -0.00054 0.00091
V5 0.00115 0.00140 -0.00015
V6 -0.02567 -0.01826 0.01011
V7 0.00062 0.00047 -0.00276
V8 -0.00195 -0.00018 -0.00164
V9 0.00176 -0.00206 -0.00217
V10 0.00272 0.00276 0.00097
V11 0.00122 -0.00112 -0.00039
V12 -0.00079 0.00009 -0.00172
Rb1 -0.00142 -0.00332 -0.00268
Rb2 0.00051 -0.00129 -0.00115
Rb3 -0.00070 0.00073 -0.00075
Rb4 0.00104 0.00041 -0.00170
Tl1 0.00370 -0.00147 -0.00133
Tl2 0.00306 0.00184 0.00158
Tl3 -0.00200 -0.00054 0.00162
Tl4 0.00113 -0.00411 0.00142

Cl20 moved by 0.00156 0.00347 0.01451; energy -139169.388418
Cl1 -0.00091 0.00081 0.00104
Cl2 -0.00065 0.00111 -0.00030
Cl3 0.00533 0.00148 -0.00167
Cl4 -0.00771 0.00257 0.00247
Cl5 0.00125 -0.00089 -0.00049
Cl6 -0.00039 0.00057 0.00206
Cl7 0.00029 0.00077 0.00130
Cl8 -0.00030 0.00089 -0.00364
Cl9 0.00115 0.00040 0.00096
Cl10 -0.00169 -0.00036 -0.00088
Cl11 0.00154 0.00568 0.00463
Cl12 -0.00072 0.00232 0.00201
Cl13 0.00029 -0.00044 0.00113
Cl14 0.00046 0.00002 0.00077
Cl15 -0.00139 0.00144 -0.00074
Cl16 -0.00035 -0.00013 -0.00003
Cl17 0.00033 0.00027 0.00029
Cl18 -0.00096 -0.00012 0.00150
Cl19 0.00063 0.00110 0.00057
Cl20 0.00563 -0.02787 -0.04803
Cl21 -0.00001 -0.00035 0.00068
Cl22 -0.00166 0.00115 0.00029
Cl23 -0.00239 -0.00363 0.00214
Cl24 -0.00262 0.00007 0.00098
Cl25 0.00057 0.00004 0.00229
Cl26 -0.00148 0.00012 -0.00024
Cl27 -0.00128 -0.00288 -0.00199
Cl28 -0.00193 0.00223 -0.00012
Cl29 0.00205 -0.00047 -0.00049
Cl30 -0.00160 0.00204 0.00143
Cl31 0.00057 -0.00147 0.00066
Cl32 -0.00009 0.00257 -0.00292
Cl33 0.00016 -0.00032 0.00091
Cl34 -0.00066 0.00019 0.00069
Cl35 0.00043 -0.00097 -0.00210
Cl36 -0.00335 0.00017 0.00136
K1 -0.00002 -0.00061 -0.00011
K2 0.00163 -0.00083 -0.00092
K3 0.00141 -0.00078 -0.00015
K4 -0.00025 -0.00043 -0.00066
V1 0.00080 -0.00036 -0.00119
V2 -0.00396 0.01768 0.01477
V3 0.00111 -0.00123 0.00077
V4 -0.00034 -0.00050 -0.00006
V5 0.00193 -0.00163 0.00088
V6 -0.00390 0.00114 0.01322
V7 0.00069 0.00033 -0.00381
V8 -0.00188 -0.00007 -0.00201
V9 0.00195 0.00014 -0.00025
V10 0.00088 -0.00125 0.00186
V11 0.00123 -0.00113 -0.00062
V12 -0.00086 -0.00013 -0.00225
Rb1 -0.00084 0.00598 0.00723
Rb2 0.00424 -0.00127 0.00477
Rb3 -0.00069 0.00080 -0.00066
Rb4 0.00158 -0.00043 -0.00086
Tl1 0.00370 -0.00184 -0.00189
Tl2 0.00259 0.00049 0.00188
Tl3 -0.00086 0.00050 0.00042
Tl4 0.00132 -0.00268 0.00309

Cl20 moved by -0.00156 -0.00347 -0.01451; energy -139169.388448
Cl1 -0.00075 0.00058 -0.00015
Cl2 -0.00073 0.00085 -0.00133
Cl3 -0.00476 -0.00084 -0.00133
Cl4 0.00538 -0.00108 0.00049
Cl5 0.00080 -0.00108 -0.00162
Cl6 -0.00033 0.00053 0.00107
Cl7 0.00209 -0.00210 0.00265
Cl8 -0.00281 -0.00095 -0.00135
Cl9 0.00116 0.00026 -0.00008
Cl10 -0.00155 -0.00015 -0.00258
Cl11 0.00137 -0.00320 -0.00715
Cl12 -0.00025 0.00180 0.00211
Cl13 0.00043 -0.00037 0.00053
Cl14 0.00050 0.00009 -0.00026
Cl15 -0.00117 0.00090 -0.00004
Cl16 0.00006 0.00040 0.00325
Cl17 0.00023 0.00068 -0.00080
Cl18 -0.00119 -0.00006 0.00078
Cl19 0.00050 0.00079 0.00167
Cl20 -0.00958 0.02790 0.04625
Cl21 -0.00003 0.00006 -0.00011
Cl22 -0.00216 0.00075 -0.00078
Cl23 0.00329 0.00136 -0.00448
Cl24 -0.00198 -0.00066 0.00132
Cl25 0.00093 -0.00013 0.00051
Cl26 -0.00137 0.00025 -0.00095
Cl27 -0.00264 0.00226 0.00037
Cl28 -0.00099 -0.00169 0.00229
Cl29 0.00185 -0.00030 -0.00128
Cl30 -0.00168 0.00214 0.00077
Cl31 -0.00048 -0.00091 0.00275
Cl32 -0.00259 0.00076 -0.00098
Cl33 0.00060 -0.00074 0.00015
Cl34 -0.00155 0.00212 -0.00110
Cl35 0.00028 -0.00135 -0.00166
Cl36 -0.00016 0.00073 0.00187
K1 0.00076 0.00004 -0.00035
K2 0.00136 0.00005 0.00027
K3 0.00102 -0.00110 0.00058
K4 -0.00013 -0.00033 0.00042
V1 0.00094 0.00059 -0.00396
V2 0.00573 -0.01673 -0.01390
V3 0.00094 -0.00075 0.00302
V4 -0.00047 -0.00031 0.00174
V5 0.00127 -0.00081 -0.00142
V6 0.00174 -0.00142 -0.00797
V7 0.00061 0.00051 -0.00206
V8 -0.00196 -0.00032 -0.00076
V9 0.00167 -0.00092 -0.00436
V10 0.00188 0.00019 0.00031
V11 0.00096 -0.00151 0.00100
V12 -0.00117 0.00016 -0.00066
Rb1 -0.00110 -0.00518 -0.00611
Rb2 -0.00230 0.00091 -0.00636
Rb3 -0.00051 0.00053 -0.00007
Rb4 0.00161 -0.00075 -0.00157
Tl1 0.00375 -0.00176 -0.00097
Tl2 0.00268 0.00033 0.00094
Tl3 -0.00243 0.00071 0.00308
Tl4 0.00246 -0.00169 -0.00166

Cl21 moved by 0.01500 0.00006 0.00000; energy -139169.388444
Cl1 -0.00100 0.00056 0.00037
Cl2 -0.00052 0.00106 -0.00072
Cl3 0.00038 0.00047 -0.00169
Cl4 -0.00116 0.00078 0.00149
Cl5 0.00110 -0.00143 -0.00088
Cl6 -0.00036 0.00083 0.00155
Cl7 0.00082 -0.00067 0.00214
Cl8 -0.00141 -0.00019 -0.00273
Cl9 0.00112 0.00224 0.00067
Cl10 -0.00163 -0.00030 -0.00169
Cl11 0.00173 0.00062 -0.00152
Cl12 -0.00059 0.00213 0.00193
Cl13 0.00037 -0.00102 -0.00151
Cl14 0.00124 -0.00289 -0.00175
Cl15 -0.00136 0.00115 -0.00062
Cl16 0.00117 0.00098 -0.00056
Cl17 0.00087 0.00047 0.00006
Cl18 -0.00227 0.00141 0.00458
Cl19 0.00038 0.00121 0.00135
Cl20 -0.00176 0.00017 -0.00086
Cl21 -0.04979 0.00365 0.01725
Cl22 -0.00167 0.00087 -0.00043
Cl23 0.00169 -0.00129 -0.00123
Cl24 -0.00241 -0.00027 0.00103
Cl25 0.00102 0.00014 0.00118
Cl26 0.00359 0.00150 -0.00478
Cl27 -0.00206 -0.00036 -0.00096
Cl28 -0.00157 -0.00053 0.00004
Cl29 0.00303 -0.00059 -0.00010
Cl30 -0.00269 0.00313 0.00073
Cl31 -0.00012 -0.00112 0.00175
Cl32 -0.00080 0.00152 -0.00195
Cl33 0.00035 0.00126 0.00057
Cl34 -0.00091 0.00110 -0.00042
Cl35 0.00217 -0.00178 -0.00277
Cl36 -0.00181 0.00051 0.00150
K1 0.00013 -0.00039 -0.00020
K2 0.00414 -0.00363 0.00026
K3 0.01085 0.00175 0.00195
K4 -0.00017 -0.00046 0.00001
V1 0.00148 -0.00004 -0.00193
V2 0.00088 0.00054 0.00047
V3 0.00077 -0.00051 0.00173
V4 0.00074 -0.00060 0.00057
V5 0.00210 -0.00141 0.00006
V6 -0.00199 -0.00042 0.00255
V7 -0.00004 0.00100 -0.00220
V8 0.01779 -0.00496 -0.02261
V9 0.00198 -0.00059 -0.00218
V10 0.00081 -0.00012 0.00226
V11 -0.00035 -0.00120 0.00132
V12 -0.00108 -0.00147 -0.00090
Rb1 -0.00098 0.00063 0.00080
Rb2 0.00280 -0.00342 0.00105
Rb3 -0.00034 0.00069 -0.00039
Rb4 0.00950 0.00249 0.00349
Tl1 0.00354 -0.00187 -0.00147
Tl2 0.00252 0.00043 0.00180
Tl3 -0.00200 0.00042 0.00161
Tl4 0.00183 -0.00224 0.00091

Cl21 moved by -0.01500 -0.00006 0.00000; energy -139169.388446
Cl1 -0.00067 0.00082 0.00053
Cl2 -0.00087 0.00090 -0.00091
Cl3 0.00026 0.00019 -0.00133
Cl4 -0.00115 0.00071 0.00150
Cl5 0.00096 -0.00054 -0.00123
Cl6 -0.00036 0.00026 0.00159
Cl7 0.00157 -0.00067 0.00180
Cl8 -0.00169 0.00015 -0.00226
Cl9 0.00117 -0.00158 0.00022
Cl10 -0.00162 -0.00021 -0.00176
Cl11 0.00118 0.00170 -0.00116
Cl12 -0.00038 0.00200 0.00219
Cl13 0.00037 0.00021 0.00318
Cl14 -0.00027 0.00300 0.00227
Cl15 -0.00119 0.00119 -0.00016
Cl16 -0.00145 -0.00071 0.00374
Cl17 -0.00030 0.00048 -0.00056
Cl18 0.00010 -0.00159 -0.00232
Cl19 0.00074 0.00067 0.00088
Cl20 -0.00214 0.00034 -0.00088
Cl21 0.04950 -0.00407 -0.01722
Cl22 -0.00214 0.00103 -0.00006
Cl23 -0.00073 -0.00091 -0.00116
Cl24 -0.00219 -0.00031 0.00127
Cl25 0.00048 -0.00023 0.00163
Cl26 -0.00656 -0.00116 0.00372
Cl27 -0.00188 -0.00025 -0.00068
Cl28 -0.00136 0.00107 0.00216
Cl29 0.00087 -0.00019 -0.00166
Cl30 -0.00057 0.00108 0.00143
Cl31 0.00022 -0.00126 0.00165
Cl32 -0.00187 0.00179 -0.00197
Cl33 0.00042 -0.00233 0.00049
Cl34 -0.00130 0.00120 0.00002
Cl35 -0.00144 -0.00055 -0.00099
Cl36 -0.00172 0.00039 0.00172
K1 0.00060 -0.00017 -0.00027
K2 -0.00111 0.00273 -0.00090
K3 -0.00767 -0.00340 -0.00140
K4 -0.00021 -0.00031 -0.00025
V1 0.00027 0.00027 -0.00319
V2 0.00110 -0.00041 0.00025
V3 0.00128 -0.00146 0.00204
V4 -0.00154 -0.00019 0.00111
V5 0.00110 -0.00104 -0.00059
V6 -0.00029 0.00011 0.00278
V7 0.00132 -0.00016 -0.00367
V8 -0.02171 0.00471 0.02052
V9 0.00167 -0.00019 -0.00240
V10 0.00195 -0.00094 -0.00008
V11 0.00252 -0.00144 -0.00096
V12 -0.00096 0.00149 -0.00202
Rb1 -0.00098 0.00054 0.00071
Rb2 -0.00106 0.00321 -0.00290
Rb3 -0.00085 0.00063 -0.00033
Rb4 -0.00671 -0.00385 -0.00625
Tl1 0.00392 -0.00173 -0.00138
Tl2 0.00275 0.00040 0.00103
Tl3 -0.00130 0.00077 0.00187
Tl4 0.00191 -0.00218 0.00058

Cl21 moved by 0.00596 0.01376 0.00000; energy -139169.388515
Cl1 -0.00094 0.00100 0.00064
Cl2 -0.00055 0.00152 -0.00086
Cl3 0.00036 0.00041 -0.00163
Cl4 -0.00110 0.00097 0.00148
Cl5 0.00093 -0.00041 -0.00113
Cl6 -0.00011 0.00124 0.00157
Cl7 0.00103 -0.00107 0.00197
Cl8 -0.00164 0.00006 -0.00243
Cl9 0.00277 0.00417 0.00072
Cl10 -0.00167 -0.00021 -0.00179
Cl11 0.00113 0.00185 -0.00120
Cl12 -0.00056 0.00219 0.00203
Cl13 -0.00021 -0.00183 0.00085
Cl14 -0.00135 0.00177 0.00289
Cl15 -0.00130 0.00098 -0.00029
Cl16 0.00081 0.00030 0.00018
Cl17 0.00041 0.00036 -0.00012
Cl18 -0.00060 0.00159 0.00601
Cl19 0.00054 0.00119 0.00141
Cl20 -0.00212 0.00046 -0.00109
Cl21 -0.01620 -0.03678 -0.00003
Cl22 -0.00181 0.00096 -0.00011
Cl23 0.00061 -0.00121 -0.00131
Cl24 -0.00231 -0.00037 0.00130
Cl25 0.00101 0.00004 0.00115
Cl26 0.00124 -0.00008 -0.00328
Cl27 -0.00195 -0.00018 -0.00073
Cl28 -0.00192 0.00118 0.00257
Cl29 0.00200 -0.00064 -0.00098
Cl30 -0.00075 0.00338 -0.00329
Cl31 0.00024 -0.00098 0.00142
Cl32 -0.00108 0.00135 -0.00179
Cl33 0.00211 0.00354 0.00028
Cl34 -0.00107 0.00104 -0.00032
Cl35 0.00065 -0.00145 -0.00183
Cl36 -0.00173 0.00047 0.00151
K1 0.00010 -0.00108 -0.00026
K2 -0.00093 0.00597 -0.00165
K3 0.00796 0.00202 0.00157
K4 -0.00017 -0.00067 0.00014
V1 0.00108 0.00023 -0.00214
V2 0.00113 -0.00063 0.00035
V3 0.00103 -0.00131 0.00202
V4 -0.00040 -0.00212 -0.00022
V5 0.00151 -0.00093 -0.00079
V6 -0.00144 -0.00026 0.00284
V7 0.00101 0.00035 -0.00375
V8 0.00158 0.00810 -0.00127
V9 0.00172 -0.00078 -0.00223
V10 0.00148 0.00019 0.00087
V11 0.00088 -0.00062 0.00096
V12 -0.00220 -0.00109 -0.00037
Rb1 -0.00096 0.00061 0.00072
Rb2 -0.00097 0.00617 -0.00455
Rb3 -0.00047 0.00103 -0.00035
Rb4 0.00714 0.00243 0.00221
Tl1 0.00348 -0.00196 -0.00179
Tl2 0.00258 0.00047 0.00129
Tl3 -0.00188 -0.00062 0.00174
Tl4 0.00189 -0.00231 0.00091

Cl21 moved by -0.00596 -0.01376 0.00000; energy -139169.388519
Cl1 -0.00073 0.00039 0.00025
Cl2 -0.00084 0.00044 -0.00077
Cl3 0.00028 0.00024 -0.00139
Cl4 -0.00120 0.00052 0.00151
Cl5 0.00112 -0.00156 -0.00097
Cl6 -0.00061 -0.00014 0.00158
Cl7 0.00135 -0.00027 0.00196
Cl8 -0.00146 -0.00010 -0.00257
Cl9 -0.00042 -0.00341 0.00017
Cl10 -0.00158 -0.00030 -0.00165
Cl11 0.00178 0.00047 -0.00148
Cl12 -0.00041 0.00194 0.00209
Cl13 0.00094 0.00101 0.00080
Cl14 0.00227 -0.00166 -0.00235
Cl15 -0.00126 0.00136 -0.00049
Cl16 -0.00110 -0.00004 0.00303
Cl17 0.00016 0.00059 -0.00038
Cl18 -0.00156 -0.00177 -0.00365
Cl19 0.00058 0.00070 0.00083
Cl20 -0.00179 0.00004 -0.00065
Cl21 0.01589 0.03662 0.00102
Cl22 -0.00200 0.00094 -0.00038
Cl23 0.00034 -0.00100 -0.00108
Cl24 -0.00229 -0.00021 0.00099
Cl25 0.00048 -0.00012 0.00165
Cl26 -0.00412 0.00047 0.00212
Cl27 -0.00198 -0.00043 -0.00091
Cl28 -0.00099 -0.00065 -0.00039
Cl29 0.00190 -0.00013 -0.00079
Cl30 -0.00252 0.00080 0.00558
Cl31 -0.00014 -0.00140 0.00198
Cl32 -0.00159 0.00196 -0.00212
Cl33 -0.00140 -0.00473 0.00079
Cl34 -0.00114 0.00127 -0.00008
Cl35 0.00006 -0.00087 -0.00192
Cl36 -0.00180 0.00043 0.00172
K1 0.00064 0.00051 -0.00020
K2 0.00410 -0.00698 0.00104
K3 -0.00523 -0.00388 -0.00110
K4 -0.00021 -0.00009 -0.00038
V1 0.00066 -0.00001 -0.00299
V2 0.00085 0.00076 0.00038
V3 0.00103 -0.00067 0.00175
V4 -0.00039 0.00132 0.00189
V5 0.00169 -0.00151 0.00026
V6 -0.00084 -0.00004 0.00249
V7 0.00028 0.00050 -0.00213
V8 -0.00526 -0.00856 -0.00183
V9 0.00193 0.00000 -0.00235
V10 0.00128 -0.00126 0.00130
V11 0.00130 -0.00201 -0.00059
V12 0.00018 0.00110 -0.00256
Rb1 -0.00100 0.00056 0.00078
Rb2 0.00257 -0.00625 0.00257
Rb3 -0.00072 0.00029 -0.00037
Rb4 -0.00415 -0.00363 -0.00480
Tl1 0.00397 -0.00164 -0.00106
Tl2 0.00269 0.00036 0.00154
Tl3 -0.00143 0.00183 0.00175
Tl4 0.00184 -0.00211 0.00058

Cl21 moved by 0.00156 0.00347 0.01451; energy -139169.388211
Cl1 -0.00086 0.00111 0.00072
Cl2 -0.00074 0.00114 -0.00130
Cl3 0.00025 0.00011 -0.00097
Cl4 -0.00105 0.00071 0.00138
Cl5 0.00089 -0.00085 -0.00128
Cl6 -0.00019 0.00058 0.00133
Cl7 0.00100 -0.00071 0.00323
Cl8 -0.00198 0.00026 -0.00197
Cl9 0.00148 0.00090 -0.00103
Cl10 -0.00151 -0.00030 -0.00108
Cl11 0.00170 0.00107 -0.00210
Cl12 -0.00054 0.00220 0.00311
Cl13 -0.00233 0.00042 0.00388
Cl14 -0.00081 0.00329 0.00057
Cl15 -0.00133 0.00118 0.00047
Cl16 -0.00208 -0.00096 0.00378
Cl17 0.00009 0.00083 -0.00043
Cl18 0.00174 0.00521 0.00774
Cl19 0.00071 0.00136 0.00180
Cl20 -0.00201 0.00013 -0.00049
Cl21 0.01347 -0.01754 -0.08167
Cl22 -0.00185 0.00109 0.00052
Cl23 0.00104 -0.00156 -0.00202
Cl24 -0.00221 -0.00028 0.00232
Cl25 0.00055 -0.00028 0.00168
Cl26 -0.00339 -0.00118 -0.00157
Cl27 -0.00190 -0.00006 -0.00020
Cl28 -0.00229 0.00295 0.00404
Cl29 0.00209 -0.00075 -0.00081
Cl30 -0.00304 -0.00242 0.00493
Cl31 -0.00006 -0.00150 0.00218
Cl32 -0.00139 0.00172 -0.00128
Cl33 0.00105 0.00082 -0.00110
Cl34 -0.00109 0.00105 0.00066
Cl35 0.00025 -0.00087 -0.00251
Cl36 -0.00175 0.00039 0.00247
K1 0.00037 -0.00059 0.00022
K2 0.00182 -0.00100 0.00168
K3 0.00536 0.00060 0.00297
K4 -0.00017 -0.00012 -0.00095
V1 0.00096 0.00063 -0.00418
V2 0.00129 -0.00104 0.00023
V3 0.00109 -0.00081 0.00173
V4 -0.00081 -0.00256 0.00187
V5 0.00122 -0.00153 -0.00217
V6 -0.00042 0.00051 0.00253
V7 0.00136 -0.00072 -0.00366
V8 -0.02260 0.01136 0.05456
V9 0.00176 -0.00044 -0.00302
V10 0.00245 -0.00102 -0.00004
V11 0.00202 -0.00099 -0.00025
V12 -0.00031 0.00129 0.00017
Rb1 -0.00111 0.00062 -0.00016
Rb2 0.00178 -0.00260 0.00214
Rb3 -0.00098 0.00089 -0.00175
Rb4 0.00692 0.00191 0.00355
Tl1 0.00347 -0.00229 -0.00295
Tl2 0.00253 0.00037 -0.00022
Tl3 -0.00166 0.00033 0.00307
Tl4 0.00178 -0.00204 -0.00035

Cl21 moved by -0.00156 -0.00347 -0.01451; energy -139169.388219
Cl1 -0.00081 0.00029 0.00017
Cl2 -0.00065 0.00082 -0.00035
Cl3 0.00039 0.00054 -0.00206
Cl4 -0.00124 0.00076 0.00161
Cl5 0.00117 -0.00112 -0.00084
Cl6 -0.00054 0.00052 0.00181
Cl7 0.00139 -0.00064 0.00069
Cl8 -0.00113 -0.00030 -0.00303
Cl9 0.00082 -0.00027 0.00192
Cl10 -0.00174 -0.00021 -0.00236
Cl11 0.00121 0.00126 -0.00057
Cl12 -0.00044 0.00194 0.00101
Cl13 0.00304 -0.00121 -0.00216
Cl14 0.00177 -0.00319 -0.00008
Cl15 -0.00124 0.00117 -0.00125
Cl16 0.00183 0.00124 -0.00058
Cl17 0.00048 0.00011 -0.00009
Cl18 -0.00384 -0.00527 -0.00530
Cl19 0.00041 0.00051 0.00044
Cl20 -0.00189 0.00037 -0.00125
Cl21 -0.01145 0.01654 0.07901
Cl22 -0.00197 0.00082 -0.00102
Cl23 -0.00009 -0.00065 -0.00035
Cl24 -0.00240 -0.00030 -0.00002
Cl25 0.00093 0.00020 0.00112
Cl26 0.00059 0.00156 0.00036
Cl27 -0.00204 -0.00054 -0.00144
Cl28 -0.00060 -0.00249 -0.00192
Cl29 0.00180 -0.00002 -0.00098
Cl30 -0.00025 0.00655 -0.00267
Cl31 0.00017 -0.00087 0.00122
Cl32 -0.00129 0.00159 -0.00263
Cl33 -0.00028 -0.00188 0.00217
Cl34 -0.00112 0.00125 -0.00106
Cl35 0.00046 -0.00146 -0.00122
Cl36 -0.00178 0.00052 0.00076
K1 0.00036 0.00003 -0.00069
K2 0.00115 0.00026 -0.00237
K3 -0.00287 -0.00248 -0.00258
K4 -0.00021 -0.00065 0.00070
V1 0.00078 -0.00041 -0.00094
V2 0.00069 0.00119 0.00049
V3 0.00097 -0.00117 0.00205
V4 0.00002 0.00175 -0.00017
V5 0.00198 -0.00091 0.00165
V6 -0.00185 -0.00083 0.00280
V7 -0.00007 0.00155 -0.00220
V8 0.01691 -0.01107 -0.05397
V9 0.00187 -0.00033 -0.00157
V10 0.00031 -0.00005 0.00221
V11 0.00018 -0.00163 0.00064
V12 -0.00171 -0.00127 -0.00308
Rb1 -0.00084 0.00055 0.00167
Rb2 -0.00008 0.00242 -0.00399
Rb3 -0.00022 0.00044 0.00103
Rb4 -0.00404 -0.00320 -0.00615
Tl1 0.00398 -0.00132 0.00010
Tl2 0.00274 0.00046 0.00305
Tl3 -0.00163 0.00087 0.00042
Tl4 0.00195 -0.00238 0.00185

Cl22 moved by 0.01500 0.00006 0.00000; energy -139169.388438
Cl1 0.00505 0.00177 -0.00367
Cl2 -0.00043 0.00110 -0.00099
Cl3 0.00022 -0.00033 -0.00229
Cl4 -0.00123 0.00069 0.00141
Cl5 0.00013 0.00011 -0.00147
Cl6 0.00023 0.00011 0.00222
Cl7 0.00161 -0.00089 0.00193
Cl8 -0.00218 -0.00024 -0.00193
Cl9 0.00127 0.00020 0.00041
Cl10 -0.00152 0.00155 -0.00175
Cl11 0.00134 0.00119 -0.00134
Cl12 0.00051 0.00129 0.00120
Cl13 0.00143 -0.00354 -0.00130
Cl14 0.00070 -0.00065 -0.00211
Cl15 -0.00036 0.00177 -0.00201
Cl16 -0.00026 0.00012 0.00144
Cl17 -0.00102 0.00134 0.00243
Cl18 0.00084 0.00079 0.00344
Cl19 0.00118 0.00096 0.00134
Cl20 -0.00208 0.00051 -0.00066
Cl21 0.00021 -0.00014 0.00033
Cl22 -0.04869 0.00154 0.01565
Cl23 0.00037 -0.00110 -0.00122
Cl24 0.00112 0.00042 -0.00154
Cl25 0.00090 0.00004 0.00144
Cl26 -0.00149 0.00010 -0.00067
Cl27 -0.00198 -0.00014 -0.00094
Cl28 -0.00150 0.00044 0.00091
Cl29 0.00189 -0.00004 -0.00092
Cl30 -0.00153 0.00181 0.00122
Cl31 0.00011 -0.00139 0.00154
Cl32 -0.00164 0.00170 -0.00183
Cl33 0.00038 -0.00056 0.00062
Cl34 -0.00204 0.00352 -0.00032
Cl35 0.00028 -0.00109 -0.00193
Cl36 -0.00089 -0.00061 0.00123
K1 0.00030 -0.00026 -0.00022
K2 0.00154 -0.00051 -0.00023
K3 0.00130 -0.00102 0.00003
K4 0.00249 -0.00418 0.00057
V1 0.00058 0.00047 -0.00164
V2 0.00134 -0.00004 0.00050
V3 0.00084 -0.00225 0.00249
V4 -0.00195 0.00039 0.00141
V5 0.00130 -0.00164 0.00044
V6 -0.00073 -0.00030 0.00282
V7 0.01826 -0.00354 -0.02167
V8 -0.00328 0.00000 -0.00068
V9 0.00161 -0.00001 -0.00232
V10 0.00198 -0.00083 0.00152
V11 0.00220 -0.00137 -0.00010
V12 -0.00132 0.00045 -0.00160
Rb1 0.00687 0.00448 0.00605
Rb2 0.00074 -0.00007 -0.00072
Rb3 -0.00114 -0.00056 -0.00038
Rb4 0.00155 -0.00057 -0.00123
Tl1 0.01110 0.00076 0.00097
Tl2 0.00308 -0.00026 0.00153
Tl3 -0.00127 0.00066 0.00167
Tl4 0.00169 -0.00213 0.00097

Cl22 moved by -0.01500 -0.00006 0.00000; energy -139169.388494
Cl1 -0.00661 -0.00035 0.00444
Cl2 -0.00096 0.00086 -0.00064
Cl3 0.00043 0.00099 -0.00073
Cl4 -0.00107 0.00079 0.00158
Cl5 0.00191 -0.00212 -0.00057
Cl6 -0.00095 0.00100 0.00091
Cl7 0.00078 -0.00045 0.00201
Cl8 -0.00092 0.00020 -0.00306
Cl9 0.00104 0.00045 0.00047
Cl10 -0.00175 -0.00207 -0.00169
Cl11 0.00157 0.00114 -0.00134
Cl12 -0.00149 0.00285 0.00294
Cl13 -0.00072 0.00272 0.00294
Cl14 0.00023 0.00076 0.00262
Cl15 -0.00222 0.00056 0.00128
Cl16 -0.00004 0.00014 0.00179
Cl17 0.00161 -0.00038 -0.00292
Cl18 -0.00304 -0.00099 -0.00121
Cl19 -0.00007 0.00092 0.00089
Cl20 -0.00183 -0.00001 -0.00108
Cl21 -0.00025 -0.00014 0.00025
Cl22 0.04507 0.00044 -0.01561
Cl23 0.00058 -0.00111 -0.00117
Cl24 -0.00579 -0.00102 0.00390
Cl25 0.00059 -0.00012 0.00137
Cl26 -0.00135 0.00028 -0.00051
Cl27 -0.00195 -0.00047 -0.00069
Cl28 -0.00141 0.00010 0.00129
Cl29 0.00201 -0.00074 -0.00085
Cl30 -0.00175 0.00237 0.00100
Cl31 -0.00001 -0.00098 0.00186
Cl32 -0.00103 0.00161 -0.00208
Cl33 0.00038 -0.00051 0.00044
Cl34 -0.00015 -0.00124 -0.00009
Cl35 0.00044 -0.00123 -0.00182
Cl36 -0.00265 0.00153 0.00200
K1 0.00044 -0.00030 -0.00024
K2 0.00145 -0.00026 -0.00043
K3 0.00112 -0.00087 0.00039
K4 -0.00292 0.00357 -0.00084
V1 0.00115 -0.00025 -0.00350
V2 0.00065 0.00018 0.00022
V3 0.00125 0.00027 0.00128
V4 0.00117 -0.00121 0.00029
V5 0.00190 -0.00079 -0.00099
V6 -0.00154 -0.00001 0.00252
V7 -0.01685 0.00425 0.01510
V8 -0.00054 -0.00039 -0.00210
V9 0.00203 -0.00076 -0.00226
V10 0.00077 -0.00023 0.00065
V11 -0.00001 -0.00128 0.00047
V12 -0.00070 -0.00043 -0.00131
Rb1 -0.00845 -0.00312 -0.00421
Rb2 0.00097 -0.00018 -0.00110
Rb3 -0.00005 0.00192 -0.00034
Rb4 0.00164 -0.00061 -0.00121
Tl1 -0.00431 -0.00457 -0.00396
Tl2 0.00222 0.00104 0.00133
Tl3 -0.00204 0.00054 0.00182
Tl4 0.00204 -0.00230 0.00053

Cl22 moved by 0.00596 0.01376 0.00000; energy -139169.388532
Cl1 0.00252 0.00042 -0.00221
Cl2 -0.00041 0.00105 -0.00107
Cl3 -0.00015 0.00125 -0.00014
Cl4 -0.00117 0.00095 0.00152
Cl5 0.00192 0.00056 -0.00562
Cl6 -0.00044 0.00004 0.00164
Cl7 0.00138 -0.00106 0.00210
Cl8 -0.00090 0.00043 -0.00314
Cl9 0.00109 0.00019 0.00035
Cl10 0.00065 0.00379 -0.00178
Cl11 0.00145 0.00122 -0.00153
Cl12 -0.00046 0.00159 0.00181
Cl13 -0.00131 0.00109 0.00326
Cl14 0.00012 -0.00144 0.00009
Cl15 -0.00072 0.00119 -0.00123
Cl16 -0.00018 -0.00004 0.00167
Cl17 0.00050 0.00148 0.00348
Cl18 -0.00033 0.00016 0.00222
Cl19 -0.00014 0.00132 0.00029
Cl20 -0.00191 0.00061 -0.00067
Cl21 0.00000 -0.00010 0.00043
Cl22 -0.01978 -0.03301 -0.00293
Cl23 0.00052 -0.00124 -0.00113
Cl24 -0.00125 -0.00027 -0.00005
Cl25 0.00091 0.00044 0.00140
Cl26 -0.00148 0.00043 -0.00047
Cl27 -0.00199 -0.00004 -0.00083
Cl28 -0.00149 0.00029 0.00095
Cl29 0.00216 0.00030 -0.00093
Cl30 -0.00176 0.00267 0.00095
Cl31 -0.00003 -0.00103 0.00174
Cl32 -0.00144 0.00109 -0.00191
Cl33 0.00038 -0.00052 0.00042
Cl34 0.00017 0.00518 -0.00001
Cl35 0.00035 -0.00116 -0.00200
Cl36 -0.00258 0.00206 0.00211
K1 0.00035 -0.00039 0.00000
K2 0.00155 -0.00066 0.00001
K3 0.00118 -0.00101 0.00001
K4 -0.00213 0.00484 -0.00133
V1 0.00121 0.00060 -0.00278
V2 0.00080 -0.00043 0.00049
V3 -0.00026 -0.00204 0.00298
V4 -0.00082 0.00054 0.00140
V5 0.00192 -0.00113 0.00014
V6 -0.00126 0.00007 0.00213
V7 0.00326 0.00873 -0.00144
V8 -0.00200 -0.00035 -0.00205
V9 0.00213 -0.00145 -0.00221
V10 0.00150 -0.00019 0.00143
V11 0.00110 -0.00261 -0.00076
V12 -0.00107 -0.00021 -0.00128
Rb1 0.00451 0.00379 0.00450
Rb2 0.00082 -0.00010 -0.00092
Rb3 -0.00069 -0.00055 -0.00045
Rb4 0.00158 -0.00049 -0.00115
Tl1 0.00987 0.00156 0.00034
Tl2 0.00249 0.00404 -0.00028
Tl3 -0.00141 0.00103 0.00195
Tl4 0.00119 -0.00350 0.00056

Cl22 moved by -0.00596 -0.01376 0.00000; energy -139169.388529
Cl1 -0.00415 0.00095 0.00308
Cl2 -0.00098 0.00091 -0.00056
Cl3 0.00079 -0.00059 -0.00286
Cl4 -0.00114 0.00053 0.00147
Cl5 0.00013 -0.00254 0.00345
Cl6 -0.00028 0.00106 0.00150
Cl7 0.00101 -0.00029 0.00184
Cl8 -0.00221 -0.00047 -0.00185
Cl9 0.00121 0.00046 0.00054
Cl10 -0.00384 -0.00418 -0.00167
Cl11 0.00146 0.00110 -0.00114
Cl12 -0.00051 0.00254 0.00231
Cl13 0.00206 -0.00191 -0.00163
Cl14 0.00083 0.00155 0.00044
Cl15 -0.00185 0.00115 0.00047
Cl16 -0.00012 0.00029 0.00156
Cl17 0.00007 -0.00053 -0.00405
Cl18 -0.00183 -0.00034 0.00006
Cl19 0.00126 0.00056 0.00196
Cl20 -0.00200 -0.00011 -0.00107
Cl21 -0.00004 -0.00018 0.00015
Cl22 0.01621 0.03477 0.00209
Cl23 0.00043 -0.00097 -0.00125
Cl24 -0.00336 -0.00032 0.00235
Cl25 0.00058 -0.00052 0.00140
Cl26 -0.00137 -0.00006 -0.00072
Cl27 -0.00195 -0.00056 -0.00080
Cl28 -0.00142 0.00025 0.00125
Cl29 0.00174 -0.00108 -0.00084
Cl30 -0.00151 0.00152 0.00126
Cl31 0.00013 -0.00135 0.00166
Cl32 -0.00123 0.00222 -0.00200
Cl33 0.00038 -0.00054 0.00065
Cl34 -0.00243 -0.00302 -0.00039
Cl35 0.00037 -0.00117 -0.00174
Cl36 -0.00095 -0.00116 0.00112
K1 0.00038 -0.00018 -0.00047
K2 0.00145 -0.00011 -0.00067
K3 0.00125 -0.00087 0.00041
K4 0.00158 -0.00540 0.00105
V1 0.00053 -0.00037 -0.00235
V2 0.00119 0.00057 0.00023
V3 0.00231 0.00007 0.00082
V4 0.00003 -0.00135 0.00029
V5 0.00127 -0.00131 -0.00067
V6 -0.00101 -0.00038 0.00319
V7 -0.00210 -0.00782 -0.00416
V8 -0.00183 -0.00006 -0.00072
V9 0.00151 0.00067 -0.00238
V10 0.00126 -0.00088 0.00073
V11 0.00108 -0.00003 0.00115
V12 -0.00095 0.00024 -0.00164
Rb1 -0.00625 -0.00257 -0.00282
Rb2 0.00090 -0.00015 -0.00091
Rb3 -0.00050 0.00187 -0.00027
Rb4 0.00160 -0.00069 -0.00129
Tl1 -0.00269 -0.00517 -0.00324
Tl2 0.00285 -0.00334 0.00322
Tl3 -0.00189 0.00018 0.00153
Tl4 0.00253 -0.00092 0.00093

Cl22 moved by 0.00156 0.00347 0.01451; energy -139169.388252
Cl1 -0.00279 -0.00074 -0.00032
Cl2 -0.00087 0.00071 -0.00066
Cl3 -0.00038 0.00251 0.00103
Cl4 -0.00101 0.00087 0.00232
Cl5 -0.00009 -0.00527 0.00270
Cl6 -0.00048 0.00049 0.00142
Cl7 0.00117 -0.00074 0.00245
Cl8 -0.00217 -0.00045 -0.00167
Cl9 0.00105 0.00030 0.00118
Cl10 -0.00096 0.00077 -0.00343
Cl11 0.00137 0.00099 -0.00027
Cl12 -0.00047 0.00174 0.00114
Cl13 -0.00096 0.00293 0.00111
Cl14 -0.00205 0.00079 0.00308
Cl15 -0.00303 0.00027 0.00106
Cl16 -0.00021 0.00014 0.00222
Cl17 0.00303 0.00466 0.00517
Cl18 -0.00121 0.00011 0.00110
Cl19 0.00104 0.00093 0.00184
Cl20 -0.00190 0.00065 -0.00036
Cl21 -0.00019 0.00009 0.00107
Cl22 0.00754 -0.01654 -0.07402
Cl23 0.00060 -0.00092 0.00005
Cl24 -0.00074 -0.00002 -0.00044
Cl25 0.00069 0.00007 0.00081
Cl26 -0.00143 0.00057 -0.00035
Cl27 -0.00182 -0.00028 -0.00081
Cl28 -0.00152 0.00013 0.00162
Cl29 0.00201 -0.00025 -0.00112
Cl30 -0.00167 0.00232 0.00096
Cl31 -0.00030 -0.00107 0.00204
Cl32 -0.00148 0.00150 -0.00115
Cl33 0.00050 -0.00072 0.00109
Cl34 -0.00123 0.00208 -0.00198
Cl35 0.00042 -0.00123 -0.00096
Cl36 -0.00075 -0.00099 0.00071
K1 0.00035 -0.00013 -0.00108
K2 0.00154 -0.00010 -0.00116
K3 0.00105 -0.00126 -0.00076
K4 0.00007 -0.00084 0.00191
V1 0.00186 -0.00014 -0.00336
V2 0.00108 0.00014 -0.00049
V3 0.00168 0.00034 0.00350
V4 0.00059 0.00005 0.00042
V5 0.00209 -0.00087 -0.00012
V6 -0.00149 -0.00036 0.00082
V7 -0.01674 0.01009 0.04677
V8 -0.00135 -0.00134 -0.00213
V9 0.00181 -0.00116 -0.00278
V10 0.00153 -0.00031 -0.00025
V11 0.00065 -0.00328 0.00130
V12 -0.00099 0.00010 -0.00151
Rb1 0.00532 0.00390 0.00618
Rb2 0.00086 -0.00019 -0.00207
Rb3 -0.00060 0.00019 0.00061
Rb4 0.00146 -0.00062 -0.00217
Tl1 0.00747 0.00004 0.00284
Tl2 0.00179 0.00070 0.00351
Tl3 -0.00198 0.00088 -0.00009
Tl4 0.00224 -0.00223 0.00150

Cl22 moved by -0.00156 -0.00347 -0.01451; energy -139169.388244
Cl1 0.00110 0.00213 0.00124
Cl2 -0.00052 0.00125 -0.00098
Cl3 0.00100 -0.00178 -0.00399
Cl4 -0.00128 0.00061 0.00067
Cl5 0.00216 0.00333 -0.00484
Cl6 -0.00025 0.00060 0.00174
Cl7 0.00121 -0.00061 0.00149
Cl8 -0.00094 0.00041 -0.00332
Cl9 0.00126 0.00035 -0.00029
Cl10 -0.00230 -0.00129 -0.00002
Cl11 0.00154 0.00134 -0.00241
Cl12 -0.00051 0.00239 0.00297
Cl13 0.00168 -0.00374 0.00056
Cl14 0.00303 -0.00071 -0.00262
Cl15 0.00042 0.00205 -0.00181
Cl16 -0.00009 0.00011 0.00101
Cl17 -0.00250 -0.00381 -0.00581
Cl18 -0.00094 -0.00027 0.00122
Cl19 0.00008 0.00095 0.00040
Cl20 -0.00200 -0.00014 -0.00139
Cl21 0.00017 -0.00038 -0.00048
Cl22 -0.01331 0.01901 0.07667
Cl23 0.00036 -0.00129 -0.00243
Cl24 -0.00386 -0.00055 0.00271
Cl25 0.00078 -0.00015 0.00199
Cl26 -0.00140 -0.00021 -0.00084
Cl27 -0.00212 -0.00032 -0.00083
Cl28 -0.00140 0.00041 0.00059
Cl29 0.00188 -0.00052 -0.00066
Cl30 -0.00160 0.00186 0.00128
Cl31 0.00041 -0.00130 0.00137
Cl32 -0.00120 0.00181 -0.00275
Cl33 0.00027 -0.00035 -0.00003
Cl34 -0.00100 0.00024 0.00157
Cl35 0.00030 -0.00110 -0.00279
Cl36 -0.00278 0.00188 0.00251
K1 0.00039 -0.00043 0.00061
K2 0.00145 -0.00067 0.00050
K3 0.00138 -0.00062 0.00118
K4 -0.00044 0.00005 -0.00214
V1 -0.00011 0.00037 -0.00177
V2 0.00091 -0.00001 0.00121
V3 0.00038 -0.00231 0.00027
V4 -0.00140 -0.00087 0.00124
V5 0.00111 -0.00156 -0.00040
V6 -0.00078 0.00005 0.00450
V7 0.01977 -0.00986 -0.05593
V8 -0.00249 0.00095 -0.00065
V9 0.00183 0.00036 -0.00180
V10 0.00124 -0.00075 0.00241
V11 0.00153 0.00065 -0.00094
V12 -0.00103 -0.00006 -0.00141
Rb1 -0.00696 -0.00260 -0.00450
Rb2 0.00085 -0.00006 0.00025
Rb3 -0.00060 0.00113 -0.00133
Rb4 0.00173 -0.00055 -0.00027
Tl1 -0.00007 -0.00364 -0.00566
Tl2 0.00348 0.00011 -0.00066
Tl3 -0.00131 0.00032 0.00358
Tl4 0.00150 -0.00220 0.00001

Cl23 moved by 0.01500 0.00006 0.00000; energy -139169.388465
Cl1 -0.00081 0.00087 0.00058
Cl2 -0.00069 0.00099 -0.00079
Cl3 0.00008 -0.00019 0.00057
Cl4 -0.00046 -0.00200 0.00348
Cl5 0.00030 -0.00122 -0.00175
Cl6 0.00013 0.00044 0.00129
Cl7 0.00202 -0.00078 0.00144
Cl8 -0.00155 0.00022 -0.00248
Cl9 0.00218 0.00009 0.00052
Cl10 -0.00174 -0.00028 -0.00176
Cl11 0.00109 0.00307 -0.00110
Cl12 -0.00031 0.00201 0.00221
Cl13 0.00027 -0.00039 0.00104
Cl14 0.00168 0.00082 0.00202
Cl15 -0.00108 0.00136 -0.00020
Cl16 0.00512 0.00141 0.00625
Cl17 -0.00002 0.00059 -0.00027
Cl18 -0.00065 -0.00011 0.00115
Cl19 0.00066 0.00044 0.00087
Cl20 -0.00286 0.00162 -0.00404
Cl21 0.00119 -0.00052 0.00083
Cl22 -0.00201 0.00105 -0.00013
Cl23 -0.04759 0.00319 -0.01664
Cl24 -0.00228 -0.00032 0.00107
Cl25 0.00067 -0.00016 0.00149
Cl26 -0.00139 -0.00068 0.00040
Cl27 -0.00210 -0.00039 -0.00078
Cl28 -0.00128 0.00035 0.00102
Cl29 0.00181 -0.00027 -0.00105
Cl30 -0.00154 0.00186 0.00125
Cl31 0.00065 -0.00116 0.00125
Cl32 -0.00242 0.00239 -0.00192
Cl33 0.00128 -0.00176 0.00103
Cl34 -0.00119 0.00123 -0.00016
Cl35 0.00026 0.00058 -0.00183
Cl36 -0.00156 0.00037 0.00172
K1 0.00010 -0.00040 -0.00023
K2 0.00148 -0.00021 -0.00046
K3 0.00924 0.00237 -0.00483
K4 -0.00026 -0.00032 -0.00026
V1 -0.00033 0.00037 -0.00360
V2 0.00199 -0.00026 0.00061
V3 0.00136 -0.00098 0.00184
V4 -0.00127 -0.00082 0.00089
V5 0.00133 -0.00088 -0.00008
V6 0.01697 -0.00440 0.02273
V7 0.00125 0.00001 -0.00347
V8 -0.00251 0.00021 -0.00231
V9 0.00121 0.00011 -0.00289
V10 0.00147 -0.00185 0.00055
V11 0.00154 -0.00146 -0.00012
V12 -0.00122 0.00069 -0.00147
Rb1 -0.00079 0.00060 0.00087
Rb2 0.01069 0.00255 -0.00283
Rb3 -0.00064 0.00071 -0.00040
Rb4 0.00452 -0.00508 -0.00219
Tl1 0.00369 -0.00189 -0.00146
Tl2 0.00268 0.00035 0.00134
Tl3 -0.00003 -0.00183 0.00025
Tl4 0.00172 -0.00228 0.00093

Cl23 moved by -0.01500 -0.00006 0.00000; energy -139169.388452
Cl1 -0.00086 0.00052 0.00032
Cl2 -0.00070 0.00097 -0.00084
Cl3 0.00059 0.00084 -0.00359
Cl4 -0.00183 0.00350 -0.00051
Cl5 0.00175 -0.00075 -0.00036
Cl6 -0.00084 0.00066 0.00184
Cl7 0.00036 -0.00057 0.00249
Cl8 -0.00155 -0.00026 -0.00251
Cl9 0.00014 0.00057 0.00038
Cl10 -0.00151 -0.00023 -0.00168
Cl11 0.00181 -0.00073 -0.00159
Cl12 -0.00067 0.00212 0.00191
Cl13 0.00045 -0.00042 0.00062
Cl14 -0.00070 -0.00070 -0.00147
Cl15 -0.00147 0.00098 -0.00058
Cl16 -0.00556 -0.00118 -0.00316
Cl17 0.00058 0.00036 -0.00024
Cl18 -0.00151 -0.00007 0.00114
Cl19 0.00047 0.00145 0.00137
Cl20 -0.00106 -0.00111 0.00230
Cl21 -0.00122 0.00023 -0.00025
Cl22 -0.00180 0.00085 -0.00035
Cl23 0.04824 -0.00537 0.01468
Cl24 -0.00232 -0.00026 0.00123
Cl25 0.00082 0.00008 0.00131
Cl26 -0.00146 0.00105 -0.00158
Cl27 -0.00183 -0.00022 -0.00086
Cl28 -0.00163 0.00020 0.00117
Cl29 0.00209 -0.00051 -0.00072
Cl30 -0.00174 0.00232 0.00096
Cl31 -0.00054 -0.00121 0.00214
Cl32 -0.00025 0.00096 -0.00194
Cl33 -0.00050 0.00067 0.00004
Cl34 -0.00102 0.00107 -0.00024
Cl35 0.00046 -0.00290 -0.00192
Cl36 -0.00197 0.00053 0.00151
K1 0.00064 -0.00017 -0.00024
K2 0.00152 -0.00056 -0.00020
K3 -0.00719 -0.00445 0.00559
K4 -0.00013 -0.00045 0.00001
V1 0.00206 -0.00015 -0.00151
V2 0.00001 0.00041 0.00011
V3 0.00070 -0.00099 0.00193
V4 0.00046 0.00000 0.00078
V5 0.00187 -0.00155 -0.00044
V6 -0.01924 0.00419 -0.01794
V7 0.00005 0.00083 -0.00242
V8 -0.00133 -0.00059 -0.00048
V9 0.00243 -0.00088 -0.00170
V10 0.00127 0.00078 0.00162
V11 0.00065 -0.00118 0.00049
V12 -0.00080 -0.00065 -0.00145
Rb1 -0.00117 0.00057 0.00063
Rb2 -0.00826 -0.00260 0.00088
Rb3 -0.00056 0.00062 -0.00033
Rb4 -0.00128 0.00374 -0.00027
Tl1 0.00377 -0.00171 -0.00140
Tl2 0.00259 0.00047 0.00149
Tl3 -0.00326 0.00306 0.00326
Tl4 0.00202 -0.00214 0.00056

Cl23 moved by 0.00596 0.01376 0.00000; energy -139169.388510
Cl1 -0.00082 0.00066 0.00060
Cl2 -0.00071 0.00119 -0.00086
Cl3 -0.00019 -0.00112 -0.00138
Cl4 -0.00303 0.00254 -0.00134
Cl5 0.00197 -0.00052 -0.00005
Cl6 -0.00130 0.00085 0.00262
Cl7 0.00124 -0.00088 0.00213
Cl8 -0.00132 0.00069 -0.00243
Cl9 0.00098 -0.00019 0.00038
Cl10 -0.00159 -0.00018 -0.00159
Cl11 0.00278 0.00449 -0.00168
Cl12 -0.00046 0.00194 0.00233
Cl13 0.00034 -0.00057 0.00087
Cl14 0.00113 0.00003 0.00111
Cl15 -0.00103 0.00127 -0.00005
Cl16 0.00302 -0.00005 0.00476
Cl17 0.00017 -0.00019 -0.00026
Cl18 -0.00091 -0.00042 0.00102
Cl19 0.00044 0.00150 0.00130
Cl20 -0.00162 0.00136 -0.00473
Cl21 0.00029 -0.00032 0.00010
Cl22 -0.00195 0.00085 0.00001
Cl23 -0.01456 -0.03753 -0.00115
Cl24 -0.00237 -0.00029 0.00129
Cl25 0.00074 0.00018 0.00134
Cl26 -0.00195 0.00114 -0.00179
Cl27 -0.00206 -0.00002 -0.00097
Cl28 -0.00132 0.00082 0.00113
Cl29 0.00194 -0.00002 -0.00119
Cl30 -0.00170 0.00236 0.00105
Cl31 0.00018 -0.00140 0.00148
Cl32 -0.00068 0.00304 0.00230
Cl33 -0.00112 0.00163 -0.00022
Cl34 -0.00100 0.00120 -0.00019
Cl35 0.00222 0.00310 -0.00159
Cl36 -0.00176 0.00058 0.00157
K1 0.00039 -0.00110 -0.00007
K2 0.00095 -0.00156 -0.00010
K3 0.00661 0.00218 -0.00319
K4 -0.00017 -0.00047 -0.00038
V1 0.00062 0.00086 -0.00355
V2 0.00097 -0.00143 0.00143
V3 0.00068 -0.00155 0.00182
V4 -0.00026 -0.00021 0.00076
V5 0.00159 -0.00155 -0.00048
V6 0.00181 0.00817 0.00152
V7 0.00074 0.00092 -0.00343
V8 -0.00174 0.00032 -0.00107
V9 0.00211 -0.00041 -0.00154
V10 0.00021 -0.00171 -0.00019
V11 0.00100 -0.00113 0.00066
V12 -0.00064 -0.00109 -0.00164
Rb1 -0.00088 0.00090 0.00055
Rb2 0.00753 0.00240 -0.00219
Rb3 -0.00060 0.00061 -0.00034
Rb4 -0.00106 0.00532 0.00025
Tl1 0.00373 -0.00161 -0.00175
Tl2 0.00266 0.00006 0.00095
Tl3 -0.00190 0.00675 0.00513
Tl4 0.00164 -0.00241 0.00093

Cl23 moved by -0.00596 -0.01376 0.00000; energy -139169.388534
Cl1 -0.00085 0.00073 0.00030
Cl2 -0.00068 0.00077 -0.00077
Cl3 0.00084 0.00177 -0.00162
Cl4 0.00069 -0.00104 0.00429
Cl5 0.00009 -0.00145 -0.00205
Cl6 0.00057 0.00025 0.00053
Cl7 0.00114 -0.00046 0.00180
Cl8 -0.00178 -0.00073 -0.00257
Cl9 0.00132 0.00084 0.00050
Cl10 -0.00166 -0.00033 -0.00184
Cl11 0.00018 -0.00204 -0.00101
Cl12 -0.00052 0.00219 0.00180
Cl13 0.00038 -0.00024 0.00079
Cl14 -0.00016 0.00007 -0.00059
Cl15 -0.00153 0.00108 -0.00073
Cl16 -0.00336 0.00032 -0.00156
Cl17 0.00040 0.00114 -0.00024
Cl18 -0.00125 0.00024 0.00126
Cl19 0.00068 0.00038 0.00093
Cl20 -0.00229 -0.00086 0.00293
Cl21 -0.00032 0.00004 0.00047
Cl22 -0.00187 0.00105 -0.00049
Cl23 0.01538 0.03542 -0.00170
Cl24 -0.00224 -0.00030 0.00101
Cl25 0.00075 -0.00027 0.00147
Cl26 -0.00089 -0.00078 0.00061
Cl27 -0.00188 -0.00059 -0.00067
Cl28 -0.00160 -0.00028 0.00106
Cl29 0.00196 -0.00075 -0.00057
Cl30 -0.00158 0.00182 0.00117
Cl31 -0.00008 -0.00098 0.00192
Cl32 -0.00199 0.00028 -0.00626
Cl33 0.00188 -0.00269 0.00127
Cl34 -0.00121 0.00110 -0.00021
Cl35 -0.00157 -0.00556 -0.00217
Cl36 -0.00177 0.00032 0.00166
K1 0.00034 0.00054 -0.00039
K2 0.00205 0.00078 -0.00056
K3 -0.00440 -0.00411 0.00381
K4 -0.00021 -0.00030 0.00013
V1 0.00112 -0.00063 -0.00157
V2 0.00103 0.00157 -0.00069
V3 0.00137 -0.00043 0.00195
V4 -0.00054 -0.00060 0.00092
V5 0.00161 -0.00090 -0.00005
V6 -0.00396 -0.00854 0.00412
V7 0.00056 -0.00008 -0.00245
V8 -0.00210 -0.00072 -0.00170
V9 0.00153 -0.00036 -0.00305
V10 0.00255 0.00063 0.00238
V11 0.00118 -0.00150 -0.00029
V12 -0.00138 0.00111 -0.00129
Rb1 -0.00108 0.00027 0.00095
Rb2 -0.00557 -0.00264 0.00033
Rb3 -0.00060 0.00072 -0.00039
Rb4 0.00441 -0.00668 -0.00272
Tl1 0.00373 -0.00199 -0.00111
Tl2 0.00261 0.00076 0.00187
Tl3 -0.00150 -0.00537 -0.00148
Tl4 0.00209 -0.00201 0.00056

Cl23 moved by 0.00156 0.00347 0.01451; energy -139169.388215
Cl1 -0.00078 0.00082 0.00114
Cl2 -0.00088 0.00110 -0.00079
Cl3 0.00260 -0.00111 0.00163
Cl4 -0.00065 -0.00212 0.00058
Cl5 0.00227 -0.00034 0.00050
Cl6 -0.00128 0.00064 0.00306
Cl7 0.00122 -0.00040 0.00205
Cl8 -0.00161 0.00022 -0.00263
Cl9 0.00031 0.00012 -0.00046
Cl10 -0.00166 -0.00017 -0.00053
Cl11 0.00224 0.00204 -0.00349
Cl12 -0.00033 0.00224 0.00312
Cl13 0.00037 -0.00049 0.00164
Cl14 0.00239 0.00085 0.00223
Cl15 -0.00097 0.00150 0.00013
Cl16 0.00384 0.00158 0.00255
Cl17 0.00031 0.00045 0.00106
Cl18 -0.00089 -0.00020 0.00165
Cl19 0.00064 0.00086 0.00113
Cl20 -0.00465 -0.00382 0.00278
Cl21 0.00004 -0.00030 -0.00057
Cl22 -0.00195 0.00100 0.00105
Cl23 -0.01773 -0.00396 -0.07822
Cl24 -0.00253 -0.00030 0.00189
Cl25 0.00060 -0.00005 0.00222
Cl26 -0.00083 -0.00152 0.00109
Cl27 -0.00202 -0.00059 -0.00064
Cl28 -0.00130 0.00042 0.00062
Cl29 0.00193 -0.00058 -0.00053
Cl30 -0.00136 0.00214 0.00151
Cl31 0.00036 -0.00153 0.00154
Cl32 0.00006 0.00711 0.00389
Cl33 -0.00186 0.00249 -0.00092
Cl34 -0.00085 0.00097 0.00102
Cl35 0.00061 -0.00016 -0.00353
Cl36 -0.00180 0.00035 0.00233
K1 0.00041 -0.00042 0.00093
K2 0.00091 -0.00120 0.00031
K3 -0.00183 -0.00222 0.00368
K4 -0.00021 -0.00049 -0.00149
V1 -0.00033 0.00005 -0.00365
V2 0.00155 0.00153 0.00205
V3 0.00072 -0.00139 0.00090
V4 -0.00069 -0.00068 0.00059
V5 0.00155 -0.00152 -0.00051
V6 0.01785 -0.00607 0.05470
V7 0.00053 0.00045 -0.00476
V8 -0.00275 0.00028 -0.00200
V9 0.00129 0.00083 -0.00268
V10 0.00008 -0.00259 0.00202
V11 0.00130 -0.00091 -0.00144
V12 -0.00072 0.00018 -0.00215
Rb1 -0.00057 0.00046 -0.00076
Rb2 0.00045 0.00001 0.00117
Rb3 -0.00055 0.00072 -0.00123
Rb4 0.00003 0.00270 0.00155
Tl1 0.00396 -0.00186 -0.00309
Tl2 0.00252 -0.00003 -0.00016
Tl3 -0.00131 0.00469 0.00660
Tl4 0.00193 -0.00184 -0.00067

Cl23 moved by -0.00156 -0.00347 -0.01451; energy -139169.388239
Cl1 -0.00089 0.00058 -0.00024
Cl2 -0.00051 0.00086 -0.00086
Cl3 -0.00199 0.00178 -0.00470
Cl4 -0.00161 0.00356 0.00245
Cl5 -0.00020 -0.00164 -0.00261
Cl6 0.00054 0.00046 0.00010
Cl7 0.00115 -0.00094 0.00190
Cl8 -0.00151 -0.00025 -0.00236
Cl9 0.00199 0.00051 0.00133
Cl10 -0.00160 -0.00034 -0.00291
Cl11 0.00068 0.00027 0.00080
Cl12 -0.00066 0.00189 0.00101
Cl13 0.00034 -0.00032 0.00004
Cl14 -0.00136 -0.00073 -0.00167
Cl15 -0.00160 0.00084 -0.00090
Cl16 -0.00415 -0.00133 0.00070
Cl17 0.00027 0.00049 -0.00154
Cl18 -0.00128 0.00003 0.00065
Cl19 0.00049 0.00102 0.00113
Cl20 0.00077 0.00436 -0.00456
Cl21 -0.00006 0.00001 0.00113
Cl22 -0.00187 0.00090 -0.00153
Cl23 0.02052 0.00074 0.07929
Cl24 -0.00208 -0.00028 0.00042
Cl25 0.00087 -0.00003 0.00058
Cl26 -0.00199 0.00185 -0.00227
Cl27 -0.00192 0.00000 -0.00099
Cl28 -0.00162 0.00012 0.00160
Cl29 0.00196 -0.00019 -0.00126
Cl30 -0.00191 0.00205 0.00074
Cl31 -0.00025 -0.00085 0.00187
Cl32 -0.00278 -0.00390 -0.00795
Cl33 0.00261 -0.00351 0.00197
Cl34 -0.00136 0.00134 -0.00142
Cl35 0.00012 -0.00215 -0.00021
Cl36 -0.00174 0.00056 0.00090
K1 0.00033 -0.00015 -0.00139
K2 0.00207 0.00041 -0.00096
K3 0.00417 0.00029 -0.00322
K4 -0.00017 -0.00028 0.00124
V1 0.00208 0.00019 -0.00149
V2 0.00045 -0.00139 -0.00134
V3 0.00133 -0.00059 0.00288
V4 -0.00011 -0.00014 0.00110
V5 0.00165 -0.00092 -0.00003
V6 -0.02179 0.00664 -0.05298
V7 0.00076 0.00040 -0.00113
V8 -0.00109 -0.00067 -0.00077
V9 0.00234 -0.00162 -0.00192
V10 0.00268 0.00152 0.00013
V11 0.00088 -0.00172 0.00180
V12 -0.00128 -0.00016 -0.00077
Rb1 -0.00140 0.00072 0.00226
Rb2 0.00123 -0.00026 -0.00297
Rb3 -0.00065 0.00060 0.00050
Rb4 0.00319 -0.00393 -0.00395
Tl1 0.00349 -0.00174 0.00022
Tl2 0.00275 0.00086 0.00299
Tl3 -0.00206 -0.00324 -0.00296
Tl4 0.00179 -0.00258 0.00216

Cl24 moved by 0.01500 0.00006 0.00000; energy -139169.388456
Cl1 -0.00082 0.00010 0.00126
Cl2 -0.00088 0.00102 -0.00074
Cl3 0.00049 0.00046 -0.00155
Cl4 -0.00125 0.00069 0.00149
Cl5 0.00120 -0.00097 -0.00093
Cl6 -0.00084 0.00198 0.00014
Cl7 0.00031 0.00030 0.00235
Cl8 0.00031 0.00088 -0.00464
Cl9 0.00110 0.00034 0.00034
Cl10 -0.00119 -0.00055 -0.00126
Cl11 0.00171 0.00118 -0.00151
Cl12 -0.00078 0.00402 0.00250
Cl13 0.00147 0.00005 0.00252
Cl14 0.00043 0.00001 0.00036
Cl15 0.00426 0.00213 0.00349
Cl16 0.00008 0.00023 0.00174
Cl17 0.00143 -0.00028 -0.00110
Cl18 -0.00161 -0.00032 0.00105
Cl19 -0.00057 0.00194 -0.00173
Cl20 -0.00178 -0.00005 -0.00115
Cl21 -0.00013 -0.00010 0.00039
Cl22 0.00156 0.00060 0.00109
Cl23 0.00049 -0.00118 -0.00141
Cl24 -0.04592 0.00672 -0.01563
Cl25 0.00066 0.00012 0.00161
Cl26 -0.00144 0.00029 -0.00042
Cl27 -0.00101 -0.00341 0.00136
Cl28 -0.00141 -0.00039 0.00331
Cl29 0.00214 -0.00038 -0.00071
Cl30 -0.00175 0.00219 0.00109
Cl31 0.00000 -0.00083 0.00168
Cl32 -0.00079 0.00124 -0.00248
Cl33 0.00030 -0.00046 0.00040
Cl34 0.00207 0.00154 0.00269
Cl35 0.00051 -0.00127 -0.00192
Cl36 -0.00215 0.00264 0.00153
K1 0.00044 -0.00039 0.00008
K2 0.00140 -0.00038 -0.00048
K3 0.00120 -0.00085 0.00030
K4 -0.00054 -0.00117 -0.00037
V1 0.00070 -0.00105 -0.00316
V2 -0.00027 0.00029 -0.00020
V3 0.00095 -0.00085 0.00161
V4 0.00034 -0.00041 0.00085
V5 0.01984 -0.00544 0.02015
V6 -0.00146 0.00022 0.00290
V7 -0.00024 0.00080 -0.00343
V8 -0.00133 -0.00026 -0.00193
V9 0.00299 -0.00063 -0.00188
V10 -0.00004 0.00022 0.00057
V11 0.00079 -0.00124 -0.00058
V12 -0.00074 -0.00068 -0.00155
Rb1 0.00209 -0.00503 -0.00037
Rb2 0.00091 -0.00022 -0.00090
Rb3 0.00088 -0.00338 -0.00317
Rb4 0.00186 -0.00054 -0.00110
Tl1 0.00717 0.00100 -0.00421
Tl2 0.00728 0.00240 -0.00103
Tl3 -0.00185 0.00062 0.00205
Tl4 0.00141 -0.00349 0.00067

Cl24 moved by -0.01500 -0.00006 0.00000; energy -139169.388524
Cl1 -0.00084 0.00128 -0.00036
Cl2 -0.00051 0.00094 -0.00089
Cl3 0.00015 0.00020 -0.00146
Cl4 -0.00106 0.00080 0.00150
Cl5 0.00085 -0.00100 -0.00117
Cl6 0.00011 -0.00086 0.00298
Cl7 0.00205 -0.00169 0.00152
Cl8 -0.00345 -0.00095 -0.00031
Cl9 0.00121 0.00031 0.00054
Cl10 -0.00207 0.00005 -0.00218
Cl11 0.00119 0.00114 -0.00117
Cl12 -0.00020 0.00010 0.00163
Cl13 -0.00077 -0.00087 -0.00089
Cl14 0.00053 0.00009 0.00015
Cl15 -0.00671 0.00024 -0.00414
Cl16 -0.00039 0.00003 0.00149
Cl17 -0.00085 0.00123 0.00058
Cl18 -0.00055 0.00013 0.00123
Cl19 0.00172 -0.00004 0.00395
Cl20 -0.00213 0.00055 -0.00059
Cl21 0.00010 -0.00018 0.00018
Cl22 -0.00536 0.00130 -0.00157
Cl23 0.00046 -0.00103 -0.00098
Cl24 0.04151 -0.00724 0.01732
Cl25 0.00083 -0.00021 0.00119
Cl26 -0.00140 0.00008 -0.00078
Cl27 -0.00294 0.00281 -0.00299
Cl28 -0.00154 0.00094 -0.00112
Cl29 0.00176 -0.00040 -0.00105
Cl30 -0.00152 0.00199 0.00113
Cl31 0.00010 -0.00155 0.00172
Cl32 -0.00188 0.00208 -0.00142
Cl33 0.00046 -0.00060 0.00066
Cl34 -0.00433 0.00075 -0.00314
Cl35 0.00020 -0.00105 -0.00183
Cl36 -0.00135 -0.00175 0.00170
K1 0.00030 -0.00018 -0.00054
K2 0.00160 -0.00040 -0.00018
K3 0.00123 -0.00103 0.00013
K4 0.00016 0.00039 0.00012
V1 0.00107 0.00128 -0.00197
V2 0.00228 -0.00015 0.00094
V3 0.00111 -0.00112 0.00216
V4 -0.00114 -0.00039 0.00084
V5 -0.01653 0.00286 -0.01997
V6 -0.00081 -0.00053 0.00243
V7 0.00152 0.00004 -0.00244
V8 -0.00252 -0.00013 -0.00084
V9 0.00065 -0.00017 -0.00270
V10 0.00282 -0.00128 0.00157
V11 0.00140 -0.00139 0.00097
V12 -0.00128 0.00070 -0.00136
Rb1 -0.00410 0.00640 0.00189
Rb2 0.00080 -0.00001 -0.00091
Rb3 -0.00210 0.00466 0.00240
Rb4 0.00131 -0.00063 -0.00132
Tl1 0.00060 -0.00447 0.00112
Tl2 -0.00258 -0.00174 0.00398
Tl3 -0.00145 0.00058 0.00145
Tl4 0.00232 -0.00090 0.00081

Cl24 moved by 0.00596 0.01376 0.00000; energy -139169.388512
Cl1 -0.00112 0.00140 -0.00053
Cl2 -0.00075 0.00115 -0.00093
Cl3 0.00038 0.00085 -0.00140
Cl4 -0.00122 0.00106 0.00123
Cl5 0.00100 -0.00081 -0.00113
Cl6 -0.00058 0.00149 0.00064
Cl7 0.00205 0.00064 0.00635
Cl8 -0.00080 0.00036 -0.00352
Cl9 0.00119 0.00033 0.00027
Cl10 -0.00187 0.00054 -0.00181
Cl11 0.00151 0.00127 -0.00169
Cl12 0.00094 0.00562 0.00231
Cl13 0.00111 -0.00042 0.00187
Cl14 0.00048 -0.00009 0.00019
Cl15 0.00174 0.00076 0.00212
Cl16 0.00009 0.00014 0.00177
Cl17 0.00107 -0.00019 -0.00105
Cl18 -0.00142 -0.00061 0.00109
Cl19 0.00099 0.00220 -0.00274
Cl20 -0.00202 0.00088 -0.00080
Cl21 -0.00004 -0.00022 0.00035
Cl22 0.00014 0.00055 0.00053
Cl23 0.00046 -0.00112 -0.00129
Cl24 -0.01301 -0.03745 -0.00138
Cl25 0.00076 0.00019 0.00152
Cl26 -0.00142 0.00020 -0.00050
Cl27 -0.00384 0.00158 -0.00356
Cl28 -0.00197 -0.00116 0.00106
Cl29 0.00178 -0.00021 -0.00061
Cl30 -0.00140 0.00229 0.00139
Cl31 0.00026 -0.00052 0.00168
Cl32 -0.00137 0.00110 -0.00207
Cl33 0.00037 -0.00045 0.00033
Cl34 0.00025 0.00102 0.00149
Cl35 0.00036 -0.00130 -0.00192
Cl36 -0.00007 0.00398 0.00141
K1 0.00030 -0.00045 0.00016
K2 0.00148 -0.00044 -0.00029
K3 0.00123 -0.00081 0.00027
K4 -0.00051 -0.00146 -0.00021
V1 -0.00020 -0.00074 -0.00354
V2 0.00102 -0.00019 0.00130
V3 0.00114 -0.00169 0.00183
V4 -0.00027 -0.00018 0.00136
V5 0.00480 0.00681 -0.00071
V6 -0.00119 -0.00035 0.00259
V7 0.00045 0.00093 -0.00264
V8 -0.00169 0.00003 -0.00178
V9 0.00179 -0.00206 -0.00128
V10 0.00107 0.00038 0.00071
V11 0.00105 -0.00113 -0.00038
V12 -0.00108 -0.00060 -0.00143
Rb1 -0.00470 0.00792 0.00219
Rb2 0.00090 -0.00033 -0.00100
Rb3 -0.00313 0.00816 0.00455
Rb4 0.00173 -0.00025 -0.00117
Tl1 0.00594 0.00134 -0.00345
Tl2 0.00604 0.00325 -0.00044
Tl3 -0.00176 0.00051 0.00215
Tl4 0.00155 -0.00372 0.00060

Cl24 moved by -0.00596 -0.01376 0.00000; energy -139169.388547
Cl1 -0.00055 0.00000 0.00142
Cl2 -0.00064 0.00081 -0.00070
Cl3 0.00026 -0.00019 -0.00161
Cl4 -0.00108 0.00042 0.00176
Cl5 0.00105 -0.00116 -0.00097
Cl6 -0.00014 -0.00039 0.00250
Cl7 0.00033 -0.00199 -0.00235
Cl8 -0.00231 -0.00040 -0.00146
Cl9 0.00111 0.00032 0.00062
Cl10 -0.00138 -0.00105 -0.00163
Cl11 0.00140 0.00106 -0.00099
Cl12 -0.00186 -0.00138 0.00182
Cl13 -0.00041 -0.00040 -0.00022
Cl14 0.00048 0.00019 0.00032
Cl15 -0.00427 0.00157 -0.00286
Cl16 -0.00040 0.00011 0.00146
Cl17 -0.00049 0.00113 0.00053
Cl18 -0.00074 0.00043 0.00119
Cl19 0.00013 -0.00031 0.00504
Cl20 -0.00189 -0.00038 -0.00094
Cl21 0.00001 -0.00007 0.00022
Cl22 -0.00394 0.00135 -0.00101
Cl23 0.00050 -0.00109 -0.00110
Cl24 0.00863 0.03679 0.00408
Cl25 0.00073 -0.00027 0.00129
Cl26 -0.00143 0.00017 -0.00069
Cl27 -0.00006 -0.00219 0.00195
Cl28 -0.00096 0.00171 0.00111
Cl29 0.00212 -0.00056 -0.00116
Cl30 -0.00187 0.00190 0.00083
Cl31 -0.00016 -0.00186 0.00173
Cl32 -0.00130 0.00221 -0.00183
Cl33 0.00039 -0.00062 0.00072
Cl34 -0.00246 0.00128 -0.00189
Cl35 0.00035 -0.00102 -0.00184
Cl36 -0.00352 -0.00320 0.00182
K1 0.00043 -0.00011 -0.00062
K2 0.00151 -0.00033 -0.00036
K3 0.00120 -0.00107 0.00016
K4 0.00013 0.00069 -0.00003
V1 0.00194 0.00098 -0.00160
V2 0.00097 0.00032 -0.00057
V3 0.00092 -0.00029 0.00195
V4 -0.00053 -0.00063 0.00032
V5 -0.00173 -0.00919 -0.00011
V6 -0.00109 0.00004 0.00273
V7 0.00084 -0.00009 -0.00323
V8 -0.00214 -0.00043 -0.00099
V9 0.00184 0.00127 -0.00332
V10 0.00170 -0.00145 0.00146
V11 0.00114 -0.00150 0.00076
V12 -0.00095 0.00062 -0.00148
Rb1 0.00254 -0.00653 -0.00064
Rb2 0.00081 0.00008 -0.00081
Rb3 0.00207 -0.00702 -0.00548
Rb4 0.00145 -0.00093 -0.00126
Tl1 0.00166 -0.00491 0.00048
Tl2 -0.00100 -0.00244 0.00331
Tl3 -0.00153 0.00069 0.00135
Tl4 0.00219 -0.00070 0.00088

Cl24 moved by 0.00156 0.00347 0.01451; energy -139169.388228
Cl1 -0.00046 -0.00101 0.00204
Cl2 -0.00071 0.00081 -0.00032
Cl3 0.00046 0.00037 -0.00193
Cl4 -0.00112 0.00042 0.00181
Cl5 0.00126 -0.00119 -0.00068
Cl6 -0.00029 -0.00020 0.00254
Cl7 0.00293 0.00475 0.00807
Cl8 -0.00100 -0.00014 -0.00316
Cl9 0.00108 0.00032 0.00131
Cl10 -0.00207 0.00021 -0.00260
Cl11 0.00151 0.00090 -0.00057
Cl12 0.00003 0.00244 0.00027
Cl13 0.00241 0.00057 0.00279
Cl14 0.00048 0.00002 0.00087
Cl15 0.00227 0.00253 -0.00015
Cl16 0.00018 0.00042 0.00190
Cl17 0.00015 0.00057 0.00063
Cl18 -0.00110 -0.00028 0.00184
Cl19 -0.00213 -0.00283 0.00449
Cl20 -0.00186 0.00029 -0.00102
Cl21 -0.00013 0.00005 0.00144
Cl22 -0.00401 0.00073 -0.00130
Cl23 0.00040 -0.00092 -0.00052
Cl24 -0.02208 -0.00505 -0.07909
Cl25 0.00069 0.00005 0.00127
Cl26 -0.00137 0.00039 -0.00001
Cl27 -0.00143 -0.00295 -0.00150
Cl28 0.00098 -0.00119 0.00417
Cl29 0.00185 -0.00024 -0.00050
Cl30 -0.00136 0.00235 0.00163
Cl31 -0.00004 -0.00101 0.00142
Cl32 -0.00128 0.00155 -0.00222
Cl33 0.00030 -0.00064 0.00148
Cl34 -0.00189 0.00154 -0.00115
Cl35 0.00058 -0.00117 -0.00107
Cl36 -0.00128 0.00153 0.00019
K1 0.00052 -0.00002 -0.00107
K2 0.00148 -0.00037 -0.00142
K3 0.00127 -0.00109 -0.00070
K4 -0.00025 -0.00011 0.00038
V1 -0.00041 -0.00171 -0.00140
V2 0.00027 0.00124 -0.00015
V3 0.00091 -0.00034 0.00183
V4 -0.00029 -0.00012 -0.00050
V5 0.02294 -0.00828 0.05431
V6 -0.00127 -0.00033 0.00242
V7 0.00012 0.00101 -0.00395
V8 -0.00184 -0.00058 -0.00303
V9 0.00230 0.00100 -0.00093
V10 0.00017 -0.00055 0.00043
V11 0.00048 -0.00206 0.00009
V12 -0.00109 0.00011 -0.00219
Rb1 -0.00282 0.00466 0.00313
Rb2 0.00085 -0.00048 -0.00190
Rb3 -0.00321 0.00879 0.00621
Rb4 0.00203 -0.00071 -0.00262
Tl1 0.00385 -0.00231 0.00130
Tl2 0.00177 0.00006 0.00491
Tl3 -0.00144 0.00069 0.00055
Tl4 0.00172 -0.00246 0.00199

Cl24 moved by -0.00156 -0.00347 -0.01451; energy -139169.388219
Cl1 -0.00122 0.00245 -0.00116
Cl2 -0.00067 0.00115 -0.00134
Cl3 0.00019 0.00028 -0.00110
Cl4 -0.00117 0.00105 0.00117
Cl5 0.00079 -0.00079 -0.00144
Cl6 -0.00045 0.00130 0.00062
Cl7 -0.00049 -0.00599 -0.00395
Cl8 -0.00210 0.00012 -0.00185
Cl9 0.00123 0.00032 -0.00043
Cl10 -0.00118 -0.00073 -0.00083
Cl11 0.00140 0.00142 -0.00211
Cl12 -0.00102 0.00168 0.00385
Cl13 -0.00177 -0.00141 -0.00118
Cl14 0.00048 0.00008 -0.00037
Cl15 -0.00482 -0.00018 -0.00065
Cl16 -0.00047 -0.00016 0.00133
Cl17 0.00042 0.00037 -0.00114
Cl18 -0.00106 0.00011 0.00044
Cl19 0.00324 0.00466 -0.00220
Cl20 -0.00204 0.00021 -0.00075
Cl21 0.00012 -0.00034 -0.00086
Cl22 0.00020 0.00118 0.00082
Cl23 0.00056 -0.00128 -0.00187
Cl24 0.01558 0.00562 0.07816
Cl25 0.00078 -0.00013 0.00154
Cl26 -0.00146 -0.00003 -0.00119
Cl27 -0.00253 0.00238 -0.00019
Cl28 -0.00386 0.00171 -0.00193
Cl29 0.00204 -0.00052 -0.00128
Cl30 -0.00192 0.00182 0.00061
Cl31 0.00015 -0.00137 0.00198
Cl32 -0.00140 0.00176 -0.00170
Cl33 0.00048 -0.00043 -0.00041
Cl34 -0.00032 0.00078 0.00078
Cl35 0.00015 -0.00115 -0.00268
Cl36 -0.00226 -0.00061 0.00305
K1 0.00022 -0.00055 0.00061
K2 0.00151 -0.00040 0.00076
K3 0.00115 -0.00080 0.00113
K4 -0.00013 -0.00065 -0.00063
V1 0.00215 0.00194 -0.00371
V2 0.00172 -0.00109 0.00089
V3 0.00114 -0.00164 0.00195
V4 -0.00051 -0.00070 0.00219
V5 -0.01805 0.00497 -0.05143
V6 -0.00101 0.00002 0.00292
V7 0.00118 -0.00017 -0.00193
V8 -0.00200 0.00019 0.00027
V9 0.00134 -0.00178 -0.00365
V10 0.00258 -0.00052 0.00176
V11 0.00172 -0.00057 0.00027
V12 -0.00093 -0.00008 -0.00072
Rb1 0.00083 -0.00347 -0.00167
Rb2 0.00087 0.00024 0.00008
Rb3 0.00217 -0.00785 -0.00715
Rb4 0.00116 -0.00046 0.00018
Tl1 0.00362 -0.00128 -0.00418
Tl2 0.00353 0.00077 -0.00211
Tl3 -0.00185 0.00052 0.00295
Tl4 0.00201 -0.00197 -0.00050

Cl25 moved by 0.01500 0.00006 0.00000; energy -139169.388290
Cl1 -0.00103 0.00250 0.00056
Cl2 -0.00211 0.00214 0.00245
Cl3 0.00047 0.00030 -0.00161
Cl4 -0.00106 0.00065 0.00147
Cl5 0.00326 0.00110 -0.00006
Cl6 0.00073 -0.00390 -0.00026
Cl7 0.00118 -0.00068 0.00194
Cl8 -0.00151 -0.00027 -0.00271
Cl9 0.00106 0.00031 0.00042
Cl10 0.00323 0.00049 -0.00466
Cl11 0.00155 0.00119 -0.00135
Cl12 -0.00048 0.00155 0.00289
Cl13 0.00012 0.00175 0.00056
Cl14 0.00039 0.00042 0.00037
Cl15 -0.00123 0.00110 -0.00041
Cl16 -0.00011 0.00013 0.00160
Cl17 -0.00076 -0.00025 -0.00001
Cl18 -0.00080 -0.00011 0.00127
Cl19 0.00059 0.00102 0.00108
Cl20 -0.00179 0.00033 -0.00109
Cl21 0.00025 0.00003 0.00003
Cl22 -0.00175 0.00106 -0.00034
Cl23 0.00040 -0.00107 -0.00133
Cl24 -0.00239 -0.00024 0.00110
Cl25 -0.07075 0.00360 0.00390
Cl26 -0.00221 0.00193 -0.00170
Cl27 -0.00179 -0.00034 -0.00091
Cl28 -0.00137 0.00026 0.00100
Cl29 0.01080 -0.00565 0.00527
Cl30 0.00570 0.00448 -0.00293
Cl31 -0.00017 -0.00115 0.00157
Cl32 -0.00133 0.00168 -0.00200
Cl33 0.00029 -0.00129 -0.00199
Cl34 -0.00029 -0.00150 -0.00127
Cl35 0.00026 -0.00118 -0.00180
Cl36 -0.00069 0.00092 0.00396
K1 0.00067 -0.00021 -0.00022
K2 0.00063 -0.00037 -0.00059
K3 0.00126 -0.00061 -0.00020
K4 -0.00187 0.00038 -0.00080
V1 0.00068 0.00006 -0.00274
V2 0.00084 0.00015 0.00053
V3 0.02806 0.00675 0.00935
V4 0.00085 -0.00052 0.00060
V5 0.00152 -0.00118 -0.00014
V6 -0.00122 -0.00015 0.00281
V7 0.00067 -0.00074 -0.00289
V8 -0.00222 -0.00185 -0.00093
V9 0.00157 -0.00008 -0.00270
V10 0.00128 -0.00046 0.00112
V11 0.01263 -0.00897 0.00278
V12 0.01027 -0.00125 -0.01139
Rb1 -0.00079 0.00024 0.00114
Rb2 0.00088 -0.00022 -0.00084
Rb3 -0.00167 0.00086 -0.00039
Rb4 0.00170 -0.00075 -0.00089
Tl1 0.00353 -0.00118 -0.00167
Tl2 0.00309 0.00016 0.00137
Tl3 -0.00232 0.00097 0.00173
Tl4 0.00333 -0.00236 0.00000

Cl25 moved by -0.01500 -0.00006 0.00000; energy -139169.388258
Cl1 -0.00062 -0.00110 0.00034
Cl2 0.00075 -0.00015 -0.00403
Cl3 0.00017 0.00036 -0.00140
Cl4 -0.00124 0.00084 0.00152
Cl5 -0.00122 -0.00311 -0.00206
Cl6 -0.00145 0.00496 0.00337
Cl7 0.00120 -0.00067 0.00200
Cl8 -0.00159 0.00022 -0.00228
Cl9 0.00124 0.00034 0.00047
Cl10 -0.00659 -0.00103 0.00126
Cl11 0.00135 0.00114 -0.00133
Cl12 -0.00050 0.00257 0.00123
Cl13 0.00059 -0.00255 0.00110
Cl14 0.00057 -0.00032 0.00014
Cl15 -0.00132 0.00124 -0.00037
Cl16 -0.00019 0.00013 0.00163
Cl17 0.00133 0.00118 -0.00049
Cl18 -0.00136 -0.00006 0.00101
Cl19 0.00054 0.00087 0.00115
Cl20 -0.00212 0.00018 -0.00065
Cl21 -0.00029 -0.00031 0.00055
Cl22 -0.00206 0.00083 -0.00015
Cl23 0.00055 -0.00114 -0.00106
Cl24 -0.00222 -0.00034 0.00120
Cl25 0.07421 -0.00270 0.00026
Cl26 -0.00066 -0.00158 0.00057
Cl27 -0.00214 -0.00026 -0.00073
Cl28 -0.00155 0.00029 0.00120
Cl29 -0.00711 0.00498 -0.00718
Cl30 -0.00875 -0.00024 0.00499
Cl31 0.00027 -0.00123 0.00183
Cl32 -0.00134 0.00164 -0.00190
Cl33 0.00044 0.00022 0.00304
Cl34 -0.00191 0.00383 0.00086
Cl35 0.00045 -0.00115 -0.00195
Cl36 -0.00282 0.00000 -0.00069
K1 0.00007 -0.00036 -0.00025
K2 0.00236 -0.00040 -0.00006
K3 0.00117 -0.00128 0.00062
K4 0.00152 -0.00115 0.00056
V1 0.00106 0.00017 -0.00239
V2 0.00115 -0.00001 0.00019
V3 -0.02808 -0.00978 -0.00628
V4 -0.00165 -0.00030 0.00108
V5 0.00168 -0.00127 -0.00039
V6 -0.00106 -0.00015 0.00252
V7 0.00062 0.00160 -0.00299
V8 -0.00160 0.00144 -0.00184
V9 0.00207 -0.00070 -0.00189
V10 0.00148 -0.00061 0.00105
V11 -0.01042 0.00644 -0.00243
V12 -0.01215 0.00116 0.00804
Rb1 -0.00117 0.00093 0.00037
Rb2 0.00084 -0.00003 -0.00098
Rb3 0.00046 0.00046 -0.00034
Rb4 0.00149 -0.00043 -0.00155
Tl1 0.00392 -0.00241 -0.00119
Tl2 0.00219 0.00066 0.00146
Tl3 -0.00098 0.00023 0.00176
Tl4 0.00042 -0.00207 0.00149

Cl25 moved by 0.00596 0.01376 0.00000; energy -139169.388320
Cl1 0.00094 0.00452 0.00091
Cl2 -0.00022 0.00312 0.00454
Cl3 0.00035 0.00026 -0.00165
Cl4 -0.00111 0.00070 0.00159
Cl5 0.00390 0.00027 -0.00010
Cl6 -0.00295 0.00410 0.00426
Cl7 0.00124 -0.00055 0.00187
Cl8 -0.00159 -0.00017 -0.00248
Cl9 0.00101 0.00065 0.00075
Cl10 0.00143 -0.00070 -0.00427
Cl11 0.00160 0.00116 -0.00108
Cl12 -0.00112 0.00299 0.00043
Cl13 0.00186 0.00359 0.00045
Cl14 0.00075 0.00079 0.00026
Cl15 -0.00133 0.00135 -0.00035
Cl16 -0.00019 0.00018 0.00154
Cl17 -0.00085 0.00382 -0.00125
Cl18 -0.00087 0.00056 0.00110
Cl19 0.00062 0.00093 0.00124
Cl20 -0.00200 0.00020 -0.00085
Cl21 0.00026 -0.00007 -0.00006
Cl22 -0.00177 0.00144 -0.00029
Cl23 0.00034 -0.00082 -0.00131
Cl24 -0.00219 -0.00011 0.00116
Cl25 -0.02387 -0.06219 0.00192
Cl26 -0.00016 0.00202 -0.00599
Cl27 -0.00191 -0.00039 -0.00075
Cl28 -0.00145 0.00022 0.00112
Cl29 0.00072 -0.00374 -0.00081
Cl30 0.00237 0.00208 -0.00158
Cl31 0.00001 -0.00128 0.00173
Cl32 -0.00135 0.00179 -0.00191
Cl33 -0.00026 -0.00189 0.00060
Cl34 -0.00346 0.00359 0.00256
Cl35 0.00032 -0.00132 -0.00188
Cl36 -0.00083 0.00049 0.00342
K1 0.00050 -0.00019 -0.00067
K2 0.00112 0.00009 -0.00038
K3 0.00150 -0.00106 0.00047
K4 -0.00040 0.00021 -0.00002
V1 0.00102 0.00003 -0.00211
V2 0.00093 0.00017 0.00018
V3 0.01878 0.01311 0.00823
V4 -0.00022 -0.00233 0.00005
V5 0.00157 -0.00128 -0.00035
V6 -0.00106 -0.00023 0.00282
V7 -0.00039 -0.00221 -0.00294
V8 -0.00326 -0.00128 -0.00057
V9 0.00168 -0.00004 -0.00269
V10 0.00139 -0.00055 0.00104
V11 -0.00167 0.02381 -0.00701
V12 0.00227 0.00782 -0.00130
Rb1 -0.00106 0.00022 0.00132
Rb2 0.00080 -0.00030 -0.00090
Rb3 -0.00089 0.00104 -0.00054
Rb4 0.00155 -0.00047 -0.00084
Tl1 0.00444 -0.00299 -0.00139
Tl2 0.00236 0.00001 0.00065
Tl3 -0.00152 0.00009 0.00140
Tl4 0.00231 -0.00125 0.00076

Cl25 moved by -0.00596 -0.01376 0.00000; energy -139169.388313
Cl1 -0.00267 -0.00323 -0.00002
Cl2 -0.00117 -0.00116 -0.00623
Cl3 0.00029 0.00039 -0.00137
Cl4 -0.00119 0.00079 0.00140
Cl5 -0.00189 -0.00224 -0.00203
Cl6 0.00229 -0.00303 -0.00117
Cl7 0.00115 -0.00080 0.00206
Cl8 -0.00151 0.00013 -0.00251
Cl9 0.00129 0.00001 0.00014
Cl10 -0.00470 0.00020 0.00084
Cl11 0.00130 0.00117 -0.00160
Cl12 0.00016 0.00113 0.00371
Cl13 -0.00111 -0.00429 0.00120
Cl14 0.00021 -0.00069 0.00025
Cl15 -0.00122 0.00099 -0.00043
Cl16 -0.00011 0.00008 0.00169
Cl17 0.00139 -0.00284 0.00072
Cl18 -0.00128 -0.00074 0.00118
Cl19 0.00050 0.00096 0.00100
Cl20 -0.00191 0.00030 -0.00089
Cl21 -0.00030 -0.00021 0.00064
Cl22 -0.00204 0.00046 -0.00019
Cl23 0.00062 -0.00139 -0.00108
Cl24 -0.00241 -0.00048 0.00114
Cl25 0.02746 0.06114 0.00190
Cl26 -0.00269 -0.00165 0.00474
Cl27 -0.00202 -0.00022 -0.00088
Cl28 -0.00147 0.00032 0.00107
Cl29 0.00330 0.00291 -0.00089
Cl30 -0.00558 0.00207 0.00375
Cl31 0.00009 -0.00109 0.00168
Cl32 -0.00133 0.00152 -0.00200
Cl33 0.00101 0.00083 0.00049
Cl34 0.00124 -0.00128 -0.00295
Cl35 0.00039 -0.00100 -0.00187
Cl36 -0.00269 0.00041 -0.00017
K1 0.00023 -0.00037 0.00021
K2 0.00188 -0.00087 -0.00027
K3 0.00093 -0.00082 -0.00004
K4 0.00003 -0.00098 -0.00022
V1 0.00073 0.00019 -0.00301
V2 0.00105 -0.00004 0.00054
V3 -0.01828 -0.01577 -0.00496
V4 -0.00059 0.00151 0.00164
V5 0.00163 -0.00117 -0.00018
V6 -0.00121 -0.00008 0.00251
V7 0.00169 0.00305 -0.00294
V8 -0.00058 0.00090 -0.00219
V9 0.00196 -0.00074 -0.00190
V10 0.00137 -0.00051 0.00113
V11 0.00327 -0.02478 0.00687
V12 -0.00438 -0.00775 -0.00146
Rb1 -0.00090 0.00095 0.00018
Rb2 0.00091 0.00006 -0.00092
Rb3 -0.00031 0.00029 -0.00018
Rb4 0.00163 -0.00070 -0.00160
Tl1 0.00301 -0.00062 -0.00146
Tl2 0.00291 0.00082 0.00218
Tl3 -0.00177 0.00111 0.00210
Tl4 0.00143 -0.00317 0.00070

Cl25 moved by 0.00156 0.00347 0.01451; energy -139169.388258
Cl1 -0.00067 0.00139 -0.00025
Cl2 0.00254 0.00588 0.00572
Cl3 0.00044 0.00019 -0.00128
Cl4 -0.00111 0.00079 0.00211
Cl5 0.00250 -0.00005 -0.00219
Cl6 -0.00188 0.00414 0.00148
Cl7 0.00105 -0.00081 0.00228
Cl8 -0.00173 0.00101 -0.00136
Cl9 0.00100 0.00068 0.00087
Cl10 -0.00478 -0.00145 -0.00287
Cl11 0.00161 0.00119 -0.00042
Cl12 0.00023 0.00072 0.00345
Cl13 0.00076 0.00097 -0.00012
Cl14 0.00064 0.00018 0.00006
Cl15 -0.00126 0.00113 -0.00022
Cl16 -0.00009 0.00004 0.00202
Cl17 0.00017 0.00035 -0.00194
Cl18 -0.00122 -0.00004 0.00071
Cl19 0.00055 0.00118 0.00159
Cl20 -0.00283 -0.00028 0.00025
Cl21 -0.00016 -0.00029 0.00055
Cl22 -0.00184 0.00106 -0.00086
Cl23 0.00053 -0.00114 -0.00038
Cl24 -0.00207 -0.00021 0.00098
Cl25 -0.00451 -0.01594 -0.07388
Cl26 -0.00220 -0.00467 0.00332
Cl27 -0.00206 -0.00013 -0.00047
Cl28 -0.00156 0.00030 0.00157
Cl29 0.00645 -0.00342 0.00040
Cl30 -0.00288 0.00104 -0.00026
Cl31 0.00056 -0.00144 0.00252
Cl32 -0.00137 0.00170 -0.00161
Cl33 -0.00209 0.00033 0.00361
Cl34 -0.00377 0.00587 0.00031
Cl35 0.00058 -0.00127 -0.00104
Cl36 0.00001 0.00102 0.00401
K1 0.00021 -0.00044 -0.00150
K2 0.00155 -0.00028 -0.00077
K3 0.00117 -0.00078 -0.00009
K4 -0.00089 0.00019 0.00090
V1 0.00060 0.00044 -0.00330
V2 0.00129 -0.00010 -0.00090
V3 0.01424 0.00688 0.01603
V4 -0.00041 -0.00211 0.00129
V5 0.00160 -0.00138 -0.00066
V6 -0.00093 0.00007 0.00188
V7 0.00058 -0.00037 -0.00199
V8 -0.00147 0.00054 -0.00052
V9 0.00143 -0.00022 -0.00337
V10 0.00142 -0.00082 0.00027
V11 0.00342 -0.00482 0.01098
V12 -0.01090 0.00665 0.03137
Rb1 -0.00078 0.00101 0.00090
Rb2 0.00082 -0.00007 -0.00161
Rb3 -0.00056 0.00058 0.00056
Rb4 0.00156 -0.00035 -0.00217
Tl1 0.00395 -0.00224 -0.00023
Tl2 0.00231 -0.00046 0.00121
Tl3 -0.00113 -0.00012 0.00124
Tl4 0.00139 -0.00181 0.00187

Cl25 moved by -0.00156 -0.00347 -0.01451; energy -139169.388205
Cl1 -0.00099 0.00002 0.00115
Cl2 -0.00401 -0.00405 -0.00754
Cl3 0.00021 0.00047 -0.00174
Cl4 -0.00119 0.00069 0.00089
Cl5 -0.00045 -0.00192 0.00010
Cl6 0.00116 -0.00303 0.00167
Cl7 0.00133 -0.00054 0.00166
Cl8 -0.00137 -0.00102 -0.00361
Cl9 0.00131 -0.00003 0.00003
Cl10 0.00154 0.00094 -0.00061
Cl11 0.00129 0.00113 -0.00224
Cl12 -0.00119 0.00338 0.00069
Cl13 -0.00005 -0.00178 0.00176
Cl14 0.00032 -0.00008 0.00045
Cl15 -0.00129 0.00121 -0.00056
Cl16 -0.00021 0.00021 0.00121
Cl17 0.00040 0.00057 0.00143
Cl18 -0.00094 -0.00015 0.00157
Cl19 0.00057 0.00071 0.00065
Cl20 -0.00110 0.00076 -0.00196
Cl21 0.00013 0.00001 0.00004
Cl22 -0.00198 0.00084 0.00036
Cl23 0.00042 -0.00107 -0.00199
Cl24 -0.00253 -0.00037 0.00131
Cl25 0.00539 0.01666 0.07881
Cl26 -0.00063 0.00510 -0.00456
Cl27 -0.00188 -0.00047 -0.00117
Cl28 -0.00136 0.00025 0.00063
Cl29 -0.00258 0.00265 -0.00214
Cl30 -0.00046 0.00313 0.00251
Cl31 -0.00044 -0.00095 0.00090
Cl32 -0.00130 0.00161 -0.00229
Cl33 0.00288 -0.00139 -0.00257
Cl34 0.00151 -0.00348 -0.00073
Cl35 0.00014 -0.00105 -0.00269
Cl36 -0.00348 -0.00009 -0.00071
K1 0.00053 -0.00013 0.00103
K2 0.00144 -0.00050 0.00010
K3 0.00126 -0.00111 0.00050
K4 0.00049 -0.00095 -0.00113
V1 0.00114 -0.00020 -0.00183
V2 0.00071 0.00024 0.00160
V3 -0.01272 -0.00913 -0.01228
V4 -0.00039 0.00129 0.00037
V5 0.00160 -0.00107 0.00014
V6 -0.00134 -0.00037 0.00344
V7 0.00071 0.00121 -0.00388
V8 -0.00236 -0.00091 -0.00226
V9 0.00220 -0.00056 -0.00122
V10 0.00134 -0.00026 0.00189
V11 -0.00117 0.00212 -0.01046
V12 0.01015 -0.00713 -0.03662
Rb1 -0.00118 0.00017 0.00062
Rb2 0.00089 -0.00017 -0.00022
Rb3 -0.00064 0.00075 -0.00126
Rb4 0.00163 -0.00083 -0.00027
Tl1 0.00351 -0.00136 -0.00260
Tl2 0.00296 0.00127 0.00164
Tl3 -0.00216 0.00133 0.00223
Tl4 0.00228 -0.00259 -0.00018

Cl26 moved by 0.01500 0.00006 0.00000; energy -139169.388236
Cl1 -0.00092 0.00106 0.00058
Cl2 -0.00094 0.00307 -0.00111
Cl3 0.00036 0.00032 -0.00152
Cl4 -0.00110 0.00067 0.00144
Cl5 0.00133 -0.00103 -0.00092
Cl6 -0.00138 -0.00012 0.00181
Cl7 0.00125 -0.00066 0.00182
Cl8 -0.00151 0.00003 -0.00247
Cl9 0.00130 0.00044 0.00035
Cl10 -0.00138 -0.00012 -0.00195
Cl11 0.00143 0.00124 -0.00142
Cl12 -0.00060 0.00214 0.00198
Cl13 -0.00108 0.00079 0.00412
Cl14 0.00026 0.00190 0.00039
Cl15 -0.00120 0.00109 -0.00038
Cl16 0.00001 0.00009 0.00148
Cl17 0.00137 -0.00375 -0.00200
Cl18 0.00115 0.00208 0.00215
Cl19 0.00055 0.00089 0.00101
Cl20 -0.00194 0.00025 -0.00093
Cl21 0.00512 0.00059 -0.00251
Cl22 -0.00198 0.00092 -0.00024
Cl23 0.00051 -0.00169 -0.00047
Cl24 -0.00232 -0.00028 0.00119
Cl25 -0.00002 0.00170 0.00022
Cl26 -0.07641 0.00221 0.00179
Cl27 -0.00191 -0.00031 -0.00089
Cl28 -0.00128 0.00023 0.00098
Cl29 0.00930 0.00207 -0.00471
Cl30 0.00780 -0.00362 0.00752
Cl31 0.00003 -0.00116 0.00160
Cl32 -0.00141 0.00161 -0.00196
Cl33 0.00117 -0.00314 -0.00042
Cl34 -0.00130 0.00050 -0.00281
Cl35 0.00173 -0.00079 0.00025
Cl36 -0.00188 0.00046 0.00170
K1 0.00062 -0.00048 -0.00024
K2 0.00044 -0.00014 -0.00029
K3 -0.00056 -0.00018 -0.00040
K4 -0.00013 -0.00006 -0.00058
V1 0.00083 0.00012 -0.00243
V2 0.00089 0.00012 0.00050
V3 0.00072 -0.00260 0.00234
V4 -0.00038 -0.00160 0.00087
V5 0.00153 -0.00116 -0.00013
V6 -0.00135 -0.00015 0.00253
V7 0.00189 0.00032 -0.00323
V8 0.02790 0.00894 0.00688
V9 0.00177 -0.00038 -0.00225
V10 0.00107 -0.00022 0.00066
V11 0.01255 -0.00261 -0.01019
V12 0.01040 -0.00735 0.00101
Rb1 -0.00096 0.00052 0.00078
Rb2 0.00107 -0.00049 -0.00045
Rb3 -0.00143 0.00069 -0.00073
Rb4 0.00265 -0.00075 -0.00289
Tl1 0.00311 -0.00151 -0.00152
Tl2 0.00309 0.00049 0.00138
Tl3 -0.00189 0.00125 0.00157
Tl4 0.00206 -0.00244 0.00116

Cl26 moved by -0.01500 -0.00006 0.00000; energy -139169.388289
Cl1 -0.00074 0.00033 0.00032
Cl2 -0.00045 -0.00112 -0.00051
Cl3 0.00029 0.00033 -0.00150
Cl4 -0.00121 0.00082 0.00155
Cl5 0.00072 -0.00095 -0.00119
Cl6 0.00065 0.00124 0.00133
Cl7 0.00114 -0.00069 0.00212
Cl8 -0.00158 -0.00007 -0.00253
Cl9 0.00100 0.00021 0.00054
Cl10 -0.00187 -0.00039 -0.00149
Cl11 0.00148 0.00109 -0.00125
Cl12 -0.00038 0.00199 0.00214
Cl13 0.00177 -0.00163 -0.00251
Cl14 0.00068 -0.00180 0.00011
Cl15 -0.00136 0.00125 -0.00040
Cl16 -0.00032 0.00016 0.00175
Cl17 -0.00081 0.00474 0.00153
Cl18 -0.00330 -0.00221 0.00015
Cl19 0.00057 0.00100 0.00122
Cl20 -0.00197 0.00025 -0.00081
Cl21 -0.00504 -0.00084 0.00305
Cl22 -0.00183 0.00098 -0.00025
Cl23 0.00044 -0.00052 -0.00193
Cl24 -0.00229 -0.00031 0.00110
Cl25 0.00154 -0.00176 0.00254
Cl26 0.07158 -0.00283 -0.00437
Cl27 -0.00203 -0.00029 -0.00074
Cl28 -0.00164 0.00031 0.00121
Cl29 -0.00563 -0.00291 0.00310
Cl30 -0.01085 0.00768 -0.00515
Cl31 0.00007 -0.00122 0.00180
Cl32 -0.00126 0.00170 -0.00195
Cl33 -0.00043 0.00206 0.00149
Cl34 -0.00088 0.00180 0.00243
Cl35 -0.00104 -0.00155 -0.00404
Cl36 -0.00165 0.00044 0.00153
K1 0.00012 -0.00009 -0.00023
K2 0.00257 -0.00063 -0.00037
K3 0.00297 -0.00170 0.00082
K4 -0.00025 -0.00071 0.00034
V1 0.00091 0.00011 -0.00270
V2 0.00110 0.00002 0.00022
V3 0.00132 0.00063 0.00143
V4 -0.00042 0.00078 0.00081
V5 0.00167 -0.00129 -0.00040
V6 -0.00092 -0.00016 0.00280
V7 -0.00061 0.00052 -0.00265
V8 -0.02962 -0.00826 -0.00893
V9 0.00187 -0.00040 -0.00234
V10 0.00169 -0.00084 0.00151
V11 -0.01052 0.00010 0.01104
V12 -0.01244 0.00729 -0.00391
Rb1 -0.00100 0.00066 0.00073
Rb2 0.00065 0.00024 -0.00137
Rb3 0.00023 0.00063 -0.00001
Rb4 0.00051 -0.00042 0.00046
Tl1 0.00434 -0.00210 -0.00134
Tl2 0.00218 0.00033 0.00145
Tl3 -0.00140 -0.00005 0.00192
Tl4 0.00167 -0.00198 0.00034

Cl26 moved by 0.00596 0.01376 0.00000; energy -139169.388311
Cl1 -0.00056 0.00144 0.00045
Cl2 0.00082 0.00483 -0.00129
Cl3 0.00029 0.00038 -0.00159
Cl4 -0.00121 0.00094 0.00155
Cl5 0.00124 -0.00033 -0.00110
Cl6 -0.00142 0.00386 0.00058
Cl7 0.00120 -0.00071 0.00189
Cl8 -0.00157 -0.00008 -0.00240
Cl9 0.00132 0.00085 0.00042
Cl10 -0.00138 -0.00021 -0.00210
Cl11 0.00148 0.00137 -0.00128
Cl12 -0.00061 0.00231 0.00191
Cl13 0.00086 0.00178 0.00642
Cl14 0.00237 0.00416 0.00080
Cl15 -0.00125 0.00112 -0.00029
Cl16 -0.00011 0.00006 0.00148
Cl17 -0.00226 0.00382 0.00242
Cl18 0.00185 0.00122 0.00213
Cl19 0.00056 0.00087 0.00124
Cl20 -0.00189 0.00040 -0.00100
Cl21 0.00322 -0.00067 -0.00207
Cl22 -0.00202 0.00122 0.00007
Cl23 -0.00031 -0.00003 -0.00274
Cl24 -0.00221 -0.00032 0.00136
Cl25 0.00204 0.00178 -0.00409
Cl26 -0.02932 -0.06052 -0.00126
Cl27 -0.00196 -0.00035 -0.00080
Cl28 -0.00141 0.00017 0.00117
Cl29 0.00610 -0.00028 -0.00353
Cl30 -0.00312 -0.00119 0.00105
Cl31 0.00004 -0.00110 0.00165
Cl32 -0.00139 0.00157 -0.00190
Cl33 -0.00228 0.00203 0.00301
Cl34 -0.00170 -0.00025 -0.00018
Cl35 0.00155 -0.00122 -0.00018
Cl36 -0.00180 0.00031 0.00159
K1 0.00020 -0.00063 -0.00078
K2 0.00127 0.00003 -0.00050
K3 0.00096 -0.00036 0.00031
K4 0.00010 -0.00050 0.00015
V1 0.00092 0.00004 -0.00239
V2 0.00099 0.00002 0.00028
V3 -0.00029 -0.00207 0.00276
V4 -0.00146 -0.00310 0.00083
V5 0.00155 -0.00108 -0.00042
V6 -0.00099 -0.00025 0.00314
V7 0.00089 -0.00148 -0.00377
V8 0.01800 0.01495 0.00557
V9 0.00181 -0.00044 -0.00232
V10 0.00126 -0.00017 0.00062
V11 0.00444 0.00648 0.00005
V12 -0.00299 0.02277 -0.00788
Rb1 -0.00102 0.00042 0.00078
Rb2 0.00076 -0.00055 -0.00030
Rb3 -0.00101 0.00114 -0.00047
Rb4 0.00186 0.00005 -0.00119
Tl1 0.00384 -0.00229 -0.00174
Tl2 0.00281 0.00055 0.00082
Tl3 -0.00087 -0.00071 0.00174
Tl4 0.00183 -0.00205 0.00133

Cl26 moved by -0.00596 -0.01376 0.00000; energy -139169.388322
Cl1 -0.00111 -0.00005 0.00045
Cl2 -0.00224 -0.00298 -0.00032
Cl3 0.00035 0.00027 -0.00142
Cl4 -0.00110 0.00055 0.00145
Cl5 0.00081 -0.00164 -0.00100
Cl6 0.00073 -0.00280 0.00259
Cl7 0.00118 -0.00064 0.00204
Cl8 -0.00153 0.00004 -0.00260
Cl9 0.00099 -0.00020 0.00046
Cl10 -0.00187 -0.00030 -0.00134
Cl11 0.00143 0.00096 -0.00141
Cl12 -0.00037 0.00182 0.00221
Cl13 -0.00014 -0.00260 -0.00470
Cl14 -0.00135 -0.00395 -0.00027
Cl15 -0.00131 0.00122 -0.00049
Cl16 -0.00019 0.00019 0.00175
Cl17 0.00277 -0.00284 -0.00288
Cl18 -0.00397 -0.00140 0.00018
Cl19 0.00056 0.00102 0.00099
Cl20 -0.00202 0.00010 -0.00074
Cl21 -0.00325 0.00038 0.00264
Cl22 -0.00180 0.00068 -0.00056
Cl23 0.00125 -0.00217 0.00033
Cl24 -0.00239 -0.00027 0.00093
Cl25 -0.00055 -0.00186 0.00696
Cl26 0.02438 0.06183 -0.00094
Cl27 -0.00198 -0.00026 -0.00084
Cl28 -0.00151 0.00038 0.00102
Cl29 -0.00227 -0.00047 0.00181
Cl30 -0.00027 0.00543 0.00110
Cl31 0.00006 -0.00128 0.00175
Cl32 -0.00128 0.00175 -0.00200
Cl33 0.00306 -0.00309 -0.00196
Cl34 -0.00050 0.00255 -0.00024
Cl35 -0.00085 -0.00110 -0.00359
Cl36 -0.00173 0.00060 0.00164
K1 0.00054 0.00006 0.00032
K2 0.00172 -0.00081 -0.00016
K3 0.00145 -0.00151 0.00011
K4 -0.00049 -0.00027 -0.00040
V1 0.00083 0.00019 -0.00273
V2 0.00099 0.00012 0.00044
V3 0.00236 0.00008 0.00100
V4 0.00065 0.00229 0.00085
V5 0.00165 -0.00136 -0.00011
V6 -0.00128 -0.00005 0.00219
V7 0.00042 0.00233 -0.00211
V8 -0.02025 -0.01466 -0.00783
V9 0.00183 -0.00034 -0.00227
V10 0.00150 -0.00090 0.00155
V11 -0.00215 -0.00915 0.00016
V12 0.00154 -0.02440 0.00547
Rb1 -0.00094 0.00075 0.00072
Rb2 0.00096 0.00031 -0.00151
Rb3 -0.00019 0.00019 -0.00026
Rb4 0.00132 -0.00123 -0.00121
Tl1 0.00362 -0.00130 -0.00112
Tl2 0.00246 0.00027 0.00201
Tl3 -0.00243 0.00192 0.00176
Tl4 0.00191 -0.00238 0.00016

Cl26 moved by 0.00156 0.00347 0.01451; energy -139169.388181
Cl1 -0.00068 0.00084 0.00020
Cl2 -0.00022 0.00243 -0.00170
Cl3 0.00040 0.00027 -0.00115
Cl4 -0.00111 0.00069 0.00176
Cl5 0.00091 -0.00095 -0.00147
Cl6 -0.00047 0.00052 -0.00010
Cl7 0.00089 -0.00081 0.00248
Cl8 -0.00169 0.00020 -0.00194
Cl9 0.00126 0.00038 0.00004
Cl10 -0.00170 -0.00037 -0.00159
Cl11 0.00155 0.00125 -0.00132
Cl12 -0.00039 0.00201 0.00260
Cl13 0.00368 0.00462 0.00771
Cl14 0.00062 0.00061 -0.00041
Cl15 -0.00123 0.00119 0.00013
Cl16 -0.00004 0.00000 0.00193
Cl17 -0.00112 0.00378 -0.00035
Cl18 0.00029 0.00075 -0.00005
Cl19 0.00056 0.00123 0.00180
Cl20 -0.00218 0.00010 -0.00048
Cl21 -0.00331 -0.00134 -0.00061
Cl22 -0.00201 0.00119 0.00005
Cl23 0.00124 -0.00250 0.00039
Cl24 -0.00210 -0.00027 0.00177
Cl25 -0.00002 -0.00480 0.00533
Cl26 -0.00514 -0.01710 -0.08273
Cl27 -0.00201 -0.00031 -0.00043
Cl28 -0.00139 0.00037 0.00149
Cl29 0.00093 -0.00132 -0.00234
Cl30 0.00285 -0.00098 0.00218
Cl31 0.00009 -0.00123 0.00203
Cl32 -0.00131 0.00174 -0.00137
Cl33 -0.00246 0.00419 0.00108
Cl34 -0.00328 0.00184 0.00297
Cl35 0.00236 -0.00071 0.00054
Cl36 -0.00164 0.00036 0.00214
K1 0.00017 -0.00087 -0.00061
K2 0.00160 -0.00050 0.00043
K3 0.00040 -0.00030 0.00108
K4 -0.00024 -0.00024 -0.00027
V1 0.00085 0.00025 -0.00324
V2 0.00105 -0.00002 -0.00013
V3 0.00138 -0.00039 0.00284
V4 -0.00041 -0.00120 0.00171
V5 0.00163 -0.00128 -0.00118
V6 -0.00134 -0.00002 0.00176
V7 0.00063 -0.00112 -0.00239
V8 0.01266 0.00847 0.01300
V9 0.00174 -0.00043 -0.00296
V10 0.00115 -0.00035 -0.00022
V11 -0.01146 0.00619 0.03759
V12 0.00131 -0.00391 0.00918
Rb1 -0.00098 0.00058 0.00030
Rb2 0.00109 0.00030 -0.00103
Rb3 -0.00060 0.00080 -0.00066
Rb4 0.00036 0.00013 0.00361
Tl1 0.00412 -0.00239 -0.00169
Tl2 0.00238 0.00026 -0.00005
Tl3 -0.00136 0.00010 0.00273
Tl4 0.00177 -0.00188 -0.00033

Cl26 moved by -0.00156 -0.00347 -0.01451; energy -139169.388212
Cl1 -0.00099 0.00055 0.00070
Cl2 -0.00117 -0.00047 0.00009
Cl3 0.00024 0.00039 -0.00187
Cl4 -0.00120 0.00080 0.00123
Cl5 0.00115 -0.00102 -0.00063
Cl6 -0.00025 0.00060 0.00324
Cl7 0.00150 -0.00053 0.00144
Cl8 -0.00141 -0.00025 -0.00306
Cl9 0.00104 0.00027 0.00085
Cl10 -0.00155 -0.00014 -0.00186
Cl11 0.00135 0.00108 -0.00135
Cl12 -0.00058 0.00212 0.00152
Cl13 -0.00287 -0.00530 -0.00584
Cl14 0.00034 -0.00052 0.00093
Cl15 -0.00133 0.00115 -0.00091
Cl16 -0.00027 0.00026 0.00130
Cl17 0.00169 -0.00284 -0.00015
Cl18 -0.00245 -0.00094 0.00232
Cl19 0.00057 0.00065 0.00043
Cl20 -0.00173 0.00041 -0.00127
Cl21 0.00327 0.00106 0.00122
Cl22 -0.00180 0.00072 -0.00054
Cl23 -0.00030 0.00033 -0.00281
Cl24 -0.00250 -0.00031 0.00052
Cl25 0.00149 0.00465 -0.00247
Cl26 0.00293 0.01667 0.07959
Cl27 -0.00192 -0.00030 -0.00121
Cl28 -0.00153 0.00017 0.00070
Cl29 0.00304 0.00056 0.00055
Cl30 -0.00609 0.00515 0.00000
Cl31 0.00001 -0.00115 0.00137
Cl32 -0.00137 0.00158 -0.00254
Cl33 0.00328 -0.00532 -0.00001
Cl34 0.00103 0.00047 -0.00334
Cl35 -0.00171 -0.00163 -0.00436
Cl36 -0.00189 0.00054 0.00107
K1 0.00057 0.00032 0.00015
K2 0.00140 -0.00028 -0.00111
K3 0.00205 -0.00159 -0.00067
K4 -0.00014 -0.00053 0.00003
V1 0.00090 -0.00003 -0.00188
V2 0.00093 0.00016 0.00085
V3 0.00067 -0.00160 0.00094
V4 -0.00040 0.00040 -0.00003
V5 0.00157 -0.00116 0.00067
V6 -0.00093 -0.00029 0.00358
V7 0.00067 0.00197 -0.00348
V8 -0.01598 -0.00861 -0.01576
V9 0.00191 -0.00035 -0.00162
V10 0.00162 -0.00072 0.00240
V11 0.01233 -0.00832 -0.03487
V12 -0.00340 0.00403 -0.01224
Rb1 -0.00098 0.00059 0.00121
Rb2 0.00062 -0.00055 -0.00080
Rb3 -0.00059 0.00053 -0.00005
Rb4 0.00294 -0.00134 -0.00647
Tl1 0.00334 -0.00121 -0.00115
Tl2 0.00289 0.00057 0.00289
Tl3 -0.00193 0.00111 0.00074
Tl4 0.00196 -0.00254 0.00183

Cl27 moved by 0.01500 0.00006 0.00000; energy -139169.388250
Cl1 -0.00081 0.00062 0.00052
Cl2 -0.00062 0.00097 -0.00076
Cl3 0.00011 0.00215 -0.00157
Cl4 -0.00247 0.00199 -0.00197
Cl5 0.00098 -0.00105 -0.00101
Cl6 -0.00034 0.00056 0.00162
Cl7 0.00017 -0.00135 0.00178
Cl8 0.00511 0.00200 0.00091
Cl9 0.00113 0.00032 0.00034
Cl10 -0.00162 -0.00055 -0.00218
Cl11 0.00123 0.00057 0.00122
Cl12 -0.00003 0.00167 0.00217
Cl13 0.00050 -0.00043 0.00093
Cl14 0.00050 -0.00001 0.00034
Cl15 -0.00146 0.00336 -0.00008
Cl16 -0.00024 0.00047 0.00151
Cl17 0.00032 0.00055 -0.00026
Cl18 -0.00108 -0.00015 0.00121
Cl19 0.00997 -0.00433 -0.00494
Cl20 -0.00092 -0.00351 0.00062
Cl21 -0.00011 -0.00009 0.00036
Cl22 -0.00192 0.00094 -0.00008
Cl23 0.00034 -0.00114 -0.00123
Cl24 -0.00133 -0.00275 0.00218
Cl25 0.00092 -0.00006 0.00129
Cl26 -0.00136 0.00017 -0.00065
Cl27 -0.07337 0.00305 -0.00214
Cl28 -0.00233 0.00194 0.00208
Cl29 0.00190 -0.00039 -0.00086
Cl30 -0.00160 0.00210 0.00124
Cl31 0.00235 0.00088 0.00092
Cl32 -0.00109 0.00160 -0.00213
Cl33 0.00029 -0.00051 0.00043
Cl34 0.00007 0.00148 -0.00179
Cl35 0.00056 -0.00100 -0.00169
Cl36 0.00393 0.00123 0.00439
K1 -0.00044 -0.00028 0.00012
K2 0.00161 -0.00053 -0.00061
K3 0.00124 -0.00100 0.00021
K4 -0.00009 -0.00066 -0.00048
V1 0.00084 -0.00099 -0.00278
V2 0.01171 -0.00101 0.00993
V3 0.00094 -0.00096 0.00194
V4 -0.00046 -0.00034 0.00079
V5 0.01321 -0.00898 -0.00282
V6 0.00004 -0.00029 0.00295
V7 0.00062 0.00047 -0.00309
V8 -0.00194 -0.00014 -0.00152
V9 0.02904 0.00747 -0.00986
V10 0.00107 -0.00200 0.00071
V11 0.00087 -0.00116 0.00055
V12 -0.00116 -0.00001 -0.00145
Rb1 -0.00096 0.00098 0.00085
Rb2 0.00048 0.00008 -0.00083
Rb3 0.00033 0.00054 0.00070
Rb4 0.00164 -0.00030 -0.00077
Tl1 0.00407 -0.00199 -0.00142
Tl2 0.00100 0.00071 0.00123
Tl3 -0.00119 0.00068 0.00179
Tl4 -0.00012 -0.00161 0.00118

Cl27 moved by -0.01500 -0.00006 0.00000; energy -139169.388299
Cl1 -0.00085 0.00077 0.00038
Cl2 -0.00077 0.00098 -0.00087
Cl3 0.00055 -0.00148 -0.00145
Cl4 0.00019 -0.00047 0.00491
Cl5 0.00107 -0.00092 -0.00110
Cl6 -0.00038 0.00053 0.00152
Cl7 0.00223 -0.00002 0.00215
Cl8 -0.00802 -0.00199 -0.00577
Cl9 0.00118 0.00033 0.00054
Cl10 -0.00164 0.00004 -0.00126
Cl11 0.00165 0.00176 -0.00388
Cl12 -0.00093 0.00244 0.00195
Cl13 0.00022 -0.00038 0.00073
Cl14 0.00046 0.00011 0.00017
Cl15 -0.00110 -0.00101 -0.00069
Cl16 -0.00006 -0.00021 0.00172
Cl17 0.00025 0.00040 -0.00024
Cl18 -0.00108 -0.00003 0.00107
Cl19 -0.00907 0.00634 0.00733
Cl20 -0.00299 0.00397 -0.00233
Cl21 0.00007 -0.00019 0.00022
Cl22 -0.00189 0.00096 -0.00040
Cl23 0.00061 -0.00107 -0.00116
Cl24 -0.00326 0.00220 0.00012
Cl25 0.00057 -0.00003 0.00151
Cl26 -0.00148 0.00020 -0.00054
Cl27 0.07145 -0.00266 -0.00081
Cl28 -0.00061 -0.00143 0.00006
Cl29 0.00200 -0.00038 -0.00091
Cl30 -0.00167 0.00208 0.00097
Cl31 -0.00226 -0.00330 0.00251
Cl32 -0.00158 0.00172 -0.00178
Cl33 0.00047 -0.00055 0.00063
Cl34 -0.00227 0.00083 0.00135
Cl35 0.00015 -0.00132 -0.00206
Cl36 -0.00755 -0.00036 -0.00120
K1 0.00117 -0.00028 -0.00059
K2 0.00139 -0.00025 -0.00005
K3 0.00119 -0.00088 0.00022
K4 -0.00030 -0.00010 0.00023
V1 0.00090 0.00123 -0.00235
V2 -0.00957 0.00104 -0.00878
V3 0.00112 -0.00102 0.00183
V4 -0.00034 -0.00047 0.00089
V5 -0.01001 0.00666 0.00232
V6 -0.00231 -0.00002 0.00238
V7 0.00068 0.00037 -0.00279
V8 -0.00190 -0.00026 -0.00125
V9 -0.02752 -0.00933 0.00597
V10 0.00171 0.00092 0.00146
V11 0.00131 -0.00147 -0.00017
V12 -0.00086 0.00003 -0.00146
Rb1 -0.00100 0.00020 0.00066
Rb2 0.00123 -0.00032 -0.00099
Rb3 -0.00152 0.00078 -0.00143
Rb4 0.00154 -0.00087 -0.00167
Tl1 0.00340 -0.00161 -0.00145
Tl2 0.00426 0.00010 0.00160
Tl3 -0.00211 0.00052 0.00171
Tl4 0.00389 -0.00282 0.00030

Cl27 moved by 0.00596 0.01376 0.00000; energy -139169.388300
Cl1 -0.00089 0.00089 0.00037
Cl2 -0.00075 0.00097 -0.00075
Cl3 0.00213 0.00421 -0.00199
Cl4 -0.00059 0.00291 -0.00409
Cl5 0.00100 -0.00092 -0.00103
Cl6 -0.00033 0.00067 0.00144
Cl7 0.00016 0.00264 0.00294
Cl8 0.00207 -0.00012 -0.00004
Cl9 0.00126 0.00036 0.00018
Cl10 -0.00228 0.00055 -0.00005
Cl11 0.00091 -0.00027 -0.00129
Cl12 -0.00031 0.00254 0.00209
Cl13 0.00038 -0.00048 0.00076
Cl14 0.00047 0.00009 0.00022
Cl15 0.00033 0.00545 0.00002
Cl16 0.00014 0.00087 0.00161
Cl17 0.00034 0.00058 -0.00044
Cl18 -0.00111 -0.00008 0.00106
Cl19 -0.00056 -0.00252 0.00097
Cl20 -0.00431 0.00337 -0.00350
Cl21 -0.00011 0.00003 0.00051
Cl22 -0.00176 0.00114 -0.00022
Cl23 0.00034 -0.00080 -0.00155
Cl24 -0.00479 0.00184 -0.00142
Cl25 0.00078 -0.00012 0.00154
Cl26 -0.00141 0.00014 -0.00061
Cl27 -0.02681 -0.06247 -0.00137
Cl28 -0.00027 0.00208 0.00651
Cl29 0.00192 -0.00055 -0.00082
Cl30 -0.00165 0.00199 0.00122
Cl31 0.00293 0.00010 0.00082
Cl32 -0.00114 0.00230 -0.00197
Cl33 0.00034 -0.00070 0.00058
Cl34 -0.00010 0.00102 -0.00166
Cl35 0.00062 -0.00111 -0.00153
Cl36 0.00162 -0.00012 0.00398
K1 0.00002 0.00020 -0.00019
K2 0.00145 -0.00020 -0.00076
K3 0.00115 -0.00111 0.00023
K4 -0.00033 -0.00077 -0.00063
V1 -0.00024 -0.00264 -0.00255
V2 0.00429 0.00808 0.00028
V3 0.00126 -0.00104 0.00138
V4 -0.00044 -0.00045 0.00103
V5 -0.00127 0.02392 0.00685
V6 -0.00101 -0.00210 0.00356
V7 0.00067 0.00030 -0.00281
V8 -0.00186 -0.00015 -0.00146
V9 0.01994 0.01401 -0.00861
V10 0.00000 -0.00158 0.00025
V11 0.00101 -0.00101 0.00052
V12 -0.00099 0.00001 -0.00158
Rb1 -0.00041 -0.00025 0.00070
Rb2 0.00092 -0.00049 -0.00072
Rb3 -0.00036 0.00141 -0.00040
Rb4 0.00194 -0.00070 -0.00151
Tl1 0.00337 -0.00231 -0.00062
Tl2 0.00241 0.00113 0.00161
Tl3 -0.00149 0.00067 0.00233
Tl4 0.00141 -0.00140 0.00057

Cl27 moved by -0.00596 -0.01376 0.00000; energy -139169.388332
Cl1 -0.00078 0.00050 0.00053
Cl2 -0.00064 0.00099 -0.00088
Cl3 -0.00155 -0.00365 -0.00101
Cl4 -0.00171 -0.00142 0.00715
Cl5 0.00105 -0.00105 -0.00108
Cl6 -0.00039 0.00043 0.00170
Cl7 0.00220 -0.00396 0.00101
Cl8 -0.00511 0.00007 -0.00492
Cl9 0.00105 0.00030 0.00071
Cl10 -0.00095 -0.00107 -0.00342
Cl11 0.00198 0.00260 -0.00141
Cl12 -0.00067 0.00160 0.00202
Cl13 0.00034 -0.00033 0.00090
Cl14 0.00048 0.00001 0.00029
Cl15 -0.00285 -0.00299 -0.00079
Cl16 -0.00044 -0.00062 0.00162
Cl17 0.00023 0.00037 -0.00007
Cl18 -0.00105 -0.00010 0.00122
Cl19 0.00180 0.00436 0.00119
Cl20 0.00046 -0.00290 0.00181
Cl21 0.00007 -0.00031 0.00007
Cl22 -0.00205 0.00076 -0.00027
Cl23 0.00061 -0.00141 -0.00083
Cl24 0.00017 -0.00243 0.00371
Cl25 0.00072 0.00003 0.00126
Cl26 -0.00144 0.00023 -0.00058
Cl27 0.02502 0.06094 -0.00127
Cl28 -0.00265 -0.00154 -0.00426
Cl29 0.00198 -0.00023 -0.00094
Cl30 -0.00162 0.00219 0.00100
Cl31 -0.00287 -0.00247 0.00261
Cl32 -0.00153 0.00101 -0.00194
Cl33 0.00042 -0.00036 0.00048
Cl34 -0.00209 0.00128 0.00123
Cl35 0.00009 -0.00122 -0.00222
Cl36 -0.00517 0.00103 -0.00076
K1 0.00072 -0.00077 -0.00028
K2 0.00154 -0.00057 0.00010
K3 0.00128 -0.00077 0.00020
K4 -0.00005 0.00001 0.00039
V1 0.00200 0.00286 -0.00258
V2 -0.00238 -0.00791 0.00028
V3 0.00079 -0.00094 0.00240
V4 -0.00036 -0.00036 0.00065
V5 0.00387 -0.02471 -0.00686
V6 -0.00127 0.00179 0.00176
V7 0.00063 0.00054 -0.00307
V8 -0.00198 -0.00024 -0.00132
V9 -0.01790 -0.01549 0.00453
V10 0.00276 0.00052 0.00190
V11 0.00118 -0.00162 -0.00015
V12 -0.00104 0.00002 -0.00133
Rb1 -0.00155 0.00142 0.00080
Rb2 0.00080 0.00025 -0.00111
Rb3 -0.00083 -0.00008 -0.00030
Rb4 0.00124 -0.00048 -0.00093
Tl1 0.00409 -0.00129 -0.00223
Tl2 0.00286 -0.00030 0.00122
Tl3 -0.00181 0.00053 0.00116
Tl4 0.00235 -0.00303 0.00092

Cl27 moved by 0.00156 0.00347 0.01451; energy -139169.388208
Cl1 -0.00090 0.00083 0.00075
Cl2 -0.00073 0.00107 -0.00031
Cl3 0.00107 0.00175 -0.00241
Cl4 -0.00429 -0.00314 0.00541
Cl5 0.00125 -0.00082 -0.00057
Cl6 -0.00037 0.00055 0.00196
Cl7 0.00086 0.00095 0.00083
Cl8 0.00158 0.00093 -0.00264
Cl9 0.00098 0.00027 0.00091
Cl10 -0.00273 0.00136 0.00066
Cl11 0.00334 -0.00018 0.00165
Cl12 -0.00063 0.00244 0.00167
Cl13 0.00032 -0.00054 0.00107
Cl14 0.00049 -0.00003 0.00063
Cl15 -0.00095 0.00175 -0.00109
Cl16 -0.00019 0.00037 0.00135
Cl17 0.00033 0.00020 0.00016
Cl18 -0.00098 -0.00039 0.00161
Cl19 -0.00447 0.00210 0.00195
Cl20 -0.00176 -0.00122 -0.00227
Cl21 -0.00018 0.00006 0.00094
Cl22 -0.00199 0.00103 -0.00022
Cl23 0.00048 -0.00120 -0.00108
Cl24 -0.00080 -0.00360 0.00051
Cl25 0.00067 0.00005 0.00177
Cl26 -0.00149 0.00022 -0.00021
Cl27 -0.00992 -0.01567 -0.07845
Cl28 -0.00024 0.00612 0.00768
Cl29 0.00193 -0.00039 -0.00043
Cl30 -0.00138 0.00220 0.00164
Cl31 -0.00001 -0.00135 -0.00009
Cl32 -0.00118 0.00175 -0.00239
Cl33 0.00019 -0.00047 0.00114
Cl34 -0.00246 0.00078 0.00110
Cl35 0.00063 -0.00100 -0.00156
Cl36 0.00305 0.00120 0.00216
K1 0.00013 -0.00020 -0.00045
K2 0.00149 -0.00057 -0.00134
K3 0.00123 -0.00094 -0.00024
K4 -0.00042 -0.00089 -0.00051
V1 0.00036 -0.00052 -0.00164
V2 0.01361 -0.00304 0.03587
V3 0.00137 -0.00119 0.00067
V4 -0.00038 -0.00030 0.00017
V5 -0.00204 0.01527 0.01404
V6 -0.00099 0.00047 0.00362
V7 0.00063 0.00048 -0.00339
V8 -0.00193 -0.00008 -0.00218
V9 -0.00234 -0.00120 0.00830
V10 0.00029 -0.00167 0.00167
V11 0.00126 -0.00133 -0.00069
V12 -0.00099 -0.00022 -0.00225
Rb1 -0.00088 0.00036 0.00137
Rb2 0.00063 0.00010 -0.00101
Rb3 0.00027 0.00055 0.00212
Rb4 0.00184 -0.00079 -0.00152
Tl1 0.00388 -0.00132 -0.00158
Tl2 0.00229 0.00088 0.00262
Tl3 -0.00131 0.00079 0.00064
Tl4 0.00249 -0.00260 0.00193

Cl27 moved by -0.00156 -0.00347 -0.01451; energy -139169.388251
Cl1 -0.00076 0.00055 0.00015
Cl2 -0.00066 0.00089 -0.00132
Cl3 -0.00044 -0.00109 -0.00059
Cl4 0.00196 0.00457 -0.00236
Cl5 0.00080 -0.00115 -0.00153
Cl6 -0.00034 0.00055 0.00118
Cl7 0.00152 -0.00230 0.00309
Cl8 -0.00467 -0.00097 -0.00236
Cl9 0.00132 0.00038 -0.00004
Cl10 -0.00048 -0.00193 -0.00418
Cl11 -0.00041 0.00249 -0.00430
Cl12 -0.00035 0.00169 0.00246
Cl13 0.00039 -0.00027 0.00059
Cl14 0.00047 0.00014 -0.00012
Cl15 -0.00161 0.00058 0.00031
Cl16 -0.00012 -0.00012 0.00188
Cl17 0.00024 0.00075 -0.00066
Cl18 -0.00117 0.00022 0.00067
Cl19 0.00557 -0.00020 0.00025
Cl20 -0.00218 0.00178 0.00050
Cl21 0.00014 -0.00034 -0.00037
Cl22 -0.00182 0.00087 -0.00026
Cl23 0.00047 -0.00100 -0.00132
Cl24 -0.00380 0.00301 0.00182
Cl25 0.00083 -0.00013 0.00104
Cl26 -0.00135 0.00015 -0.00098
Cl27 0.00501 0.01495 0.07478
Cl28 -0.00264 -0.00542 -0.00529
Cl29 0.00197 -0.00038 -0.00134
Cl30 -0.00190 0.00198 0.00057
Cl31 0.00012 -0.00102 0.00350
Cl32 -0.00150 0.00157 -0.00151
Cl33 0.00057 -0.00059 -0.00009
Cl34 0.00028 0.00153 -0.00152
Cl35 0.00008 -0.00133 -0.00219
Cl36 -0.00667 -0.00031 0.00108
K1 0.00061 -0.00037 0.00000
K2 0.00150 -0.00021 0.00069
K3 0.00120 -0.00095 0.00067
K4 0.00004 0.00014 0.00026
V1 0.00139 0.00075 -0.00349
V2 -0.01043 0.00260 -0.03285
V3 0.00068 -0.00079 0.00312
V4 -0.00043 -0.00051 0.00152
V5 0.00507 -0.01718 -0.01455
V6 -0.00129 -0.00079 0.00171
V7 0.00066 0.00036 -0.00249
V8 -0.00191 -0.00032 -0.00059
V9 0.00610 0.00044 -0.01304
V10 0.00247 0.00061 0.00051
V11 0.00092 -0.00130 0.00107
V12 -0.00103 0.00025 -0.00067
Rb1 -0.00108 0.00082 0.00013
Rb2 0.00108 -0.00034 -0.00080
Rb3 -0.00155 0.00082 -0.00314
Rb4 0.00135 -0.00038 -0.00090
Tl1 0.00358 -0.00229 -0.00128
Tl2 0.00297 -0.00006 0.00019
Tl3 -0.00199 0.00042 0.00286
Tl4 0.00121 -0.00181 -0.00045

Cl28 moved by 0.01500 0.00006 0.00000; energy -139169.388231
Cl1 -0.00081 0.00063 0.00054
Cl2 -0.00052 0.00094 -0.00070
Cl3 0.00021 0.00068 -0.00161
Cl4 -0.00139 0.00290 0.00177
Cl5 0.00102 -0.00103 -0.00099
Cl6 -0.00033 0.00064 0.00154
Cl7 0.00209 -0.00464 0.00369
Cl8 0.00825 -0.00558 -0.00886
Cl9 0.00112 0.00038 0.00053
Cl10 -0.00180 -0.00022 -0.00170
Cl11 0.00226 -0.00148 -0.00025
Cl12 -0.00056 0.00194 0.00208
Cl13 0.00045 -0.00041 0.00085
Cl14 0.00051 -0.00003 0.00032
Cl15 -0.00260 0.00237 -0.00383
Cl16 -0.00043 0.00191 0.00149
Cl17 0.00030 0.00050 -0.00020
Cl18 -0.00112 -0.00016 0.00116
Cl19 0.00765 0.00336 0.00503
Cl20 -0.00294 -0.00039 -0.00108
Cl21 -0.00012 -0.00060 -0.00045
Cl22 -0.00195 0.00093 -0.00030
Cl23 0.00065 -0.00102 -0.00107
Cl24 -0.00224 -0.00088 0.00380
Cl25 0.00084 -0.00007 0.00130
Cl26 -0.00125 0.00016 -0.00053
Cl27 -0.00281 0.00138 0.00016
Cl28 -0.07708 0.00247 0.00014
Cl29 0.00198 -0.00038 -0.00071
Cl30 -0.00167 0.00207 0.00111
Cl31 0.00030 -0.00121 0.00152
Cl32 0.00086 0.00371 -0.00294
Cl33 0.00164 0.00000 -0.00171
Cl34 -0.00112 0.00123 -0.00016
Cl35 0.00569 -0.00025 0.00124
Cl36 -0.00150 0.00054 0.00185
K1 -0.00071 -0.00010 -0.00024
K2 0.00246 -0.00045 0.00021
K3 0.00141 -0.00130 -0.00020
K4 -0.00016 -0.00044 -0.00013
V1 0.00213 0.00003 -0.00231
V2 0.01241 -0.00759 -0.00210
V3 0.00102 -0.00091 0.00176
V4 -0.00047 -0.00033 0.00071
V5 0.01291 -0.00252 0.00959
V6 -0.00112 -0.00130 0.00257
V7 0.00059 0.00047 -0.00301
V8 -0.00213 -0.00016 -0.00129
V9 0.00156 -0.00198 -0.00275
V10 0.03098 0.00863 -0.00693
V11 0.00099 -0.00136 0.00011
V12 -0.00136 0.00027 -0.00100
Rb1 -0.00136 0.00079 0.00080
Rb2 0.00080 0.00033 -0.00077
Rb3 -0.00050 0.00052 -0.00066
Rb4 0.00079 -0.00022 -0.00084
Tl1 0.00415 -0.00171 -0.00139
Tl2 0.00136 0.00049 0.00176
Tl3 -0.00118 0.00029 0.00171
Tl4 0.00186 -0.00185 0.00140

Cl28 moved by -0.01500 -0.00006 0.00000; energy -139169.388285
Cl1 -0.00085 0.00076 0.00036
Cl2 -0.00087 0.00102 -0.00093
Cl3 0.00043 -0.00003 -0.00140
Cl4 -0.00090 -0.00142 0.00122
Cl5 0.00103 -0.00094 -0.00112
Cl6 -0.00039 0.00045 0.00160
Cl7 0.00030 0.00333 0.00021
Cl8 -0.01112 0.00542 0.00370
Cl9 0.00118 0.00027 0.00036
Cl10 -0.00145 -0.00029 -0.00174
Cl11 0.00064 0.00378 -0.00243
Cl12 -0.00042 0.00219 0.00204
Cl13 0.00027 -0.00040 0.00081
Cl14 0.00045 0.00013 0.00019
Cl15 0.00002 -0.00006 0.00310
Cl16 0.00011 -0.00166 0.00174
Cl17 0.00026 0.00045 -0.00031
Cl18 -0.00103 -0.00002 0.00112
Cl19 -0.00674 -0.00154 -0.00294
Cl20 -0.00098 0.00091 -0.00065
Cl21 0.00009 0.00032 0.00103
Cl22 -0.00186 0.00097 -0.00019
Cl23 0.00030 -0.00118 -0.00132
Cl24 -0.00235 0.00029 -0.00151
Cl25 0.00066 -0.00001 0.00151
Cl26 -0.00160 0.00021 -0.00065
Cl27 -0.00110 -0.00196 -0.00175
Cl28 0.07216 -0.00293 0.00334
Cl29 0.00192 -0.00039 -0.00105
Cl30 -0.00160 0.00211 0.00111
Cl31 -0.00020 -0.00117 0.00188
Cl32 -0.00353 -0.00035 -0.00099
Cl33 -0.00090 -0.00108 0.00281
Cl34 -0.00110 0.00107 -0.00024
Cl35 -0.00487 -0.00204 -0.00494
Cl36 -0.00203 0.00036 0.00138
K1 0.00146 -0.00046 -0.00023
K2 0.00053 -0.00032 -0.00086
K3 0.00102 -0.00058 0.00063
K4 -0.00022 -0.00033 -0.00012
V1 -0.00040 0.00020 -0.00281
V2 -0.01042 0.00761 0.00279
V3 0.00104 -0.00107 0.00202
V4 -0.00034 -0.00048 0.00097
V5 -0.00984 0.00019 -0.01055
V6 -0.00116 0.00098 0.00276
V7 0.00070 0.00037 -0.00287
V8 -0.00171 -0.00024 -0.00148
V9 0.00206 0.00121 -0.00183
V10 -0.02609 -0.00862 0.00841
V11 0.00120 -0.00127 0.00026
V12 -0.00066 -0.00025 -0.00192
Rb1 -0.00060 0.00038 0.00071
Rb2 0.00092 -0.00058 -0.00105
Rb3 -0.00070 0.00081 -0.00007
Rb4 0.00231 -0.00092 -0.00157
Tl1 0.00331 -0.00189 -0.00147
Tl2 0.00392 0.00033 0.00108
Tl3 -0.00213 0.00091 0.00179
Tl4 0.00188 -0.00257 0.00009

Cl28 moved by 0.00596 0.01376 0.00000; energy -139169.388307
Cl1 -0.00084 0.00073 0.00042
Cl2 -0.00067 0.00090 -0.00086
Cl3 0.00060 0.00106 -0.00152
Cl4 0.00036 0.00480 0.00193
Cl5 0.00099 -0.00098 -0.00116
Cl6 -0.00030 0.00066 0.00137
Cl7 -0.00117 0.00258 -0.00081
Cl8 -0.00285 -0.00337 -0.00254
Cl9 0.00127 0.00057 0.00041
Cl10 -0.00171 -0.00012 -0.00155
Cl11 -0.00091 0.00334 -0.00394
Cl12 -0.00065 0.00242 0.00171
Cl13 0.00030 -0.00040 0.00091
Cl14 0.00042 0.00027 0.00019
Cl15 -0.00070 0.00331 -0.00601
Cl16 0.00168 0.00402 0.00110
Cl17 0.00032 0.00061 -0.00037
Cl18 -0.00109 -0.00001 0.00119
Cl19 0.00459 0.00104 0.00384
Cl20 -0.00303 0.00348 0.00013
Cl21 -0.00080 0.00092 0.00237
Cl22 -0.00177 0.00089 -0.00040
Cl23 0.00062 -0.00055 -0.00113
Cl24 -0.00288 -0.00171 0.00115
Cl25 0.00077 -0.00010 0.00139
Cl26 -0.00139 0.00009 -0.00045
Cl27 -0.00076 0.00150 0.00455
Cl28 -0.02947 -0.06101 0.00126
Cl29 0.00195 -0.00048 -0.00073
Cl30 -0.00168 0.00191 0.00117
Cl31 0.00025 -0.00050 0.00175
Cl32 0.00153 0.00288 -0.00296
Cl33 0.00159 -0.00046 -0.00134
Cl34 -0.00111 0.00102 -0.00014
Cl35 0.00366 -0.00161 0.00070
Cl36 -0.00147 0.00039 0.00193
K1 0.00015 0.00016 -0.00009
K2 0.00181 0.00044 -0.00037
K3 0.00108 -0.00139 -0.00032
K4 -0.00025 -0.00052 -0.00010
V1 0.00098 -0.00183 -0.00164
V2 -0.00111 0.02311 0.00677
V3 0.00108 -0.00092 0.00183
V4 -0.00040 -0.00052 0.00099
V5 0.00496 0.00670 -0.00009
V6 -0.00221 -0.00284 0.00268
V7 0.00063 0.00036 -0.00278
V8 -0.00164 -0.00025 -0.00195
V9 0.00049 -0.00146 -0.00315
V10 0.02133 0.01462 -0.00569
V11 0.00111 -0.00134 0.00005
V12 -0.00113 0.00037 -0.00107
Rb1 -0.00090 0.00024 0.00096
Rb2 0.00140 -0.00099 -0.00098
Rb3 -0.00064 0.00083 -0.00077
Rb4 0.00141 0.00012 -0.00133
Tl1 0.00386 -0.00176 -0.00084
Tl2 0.00213 0.00107 0.00137
Tl3 -0.00199 0.00003 0.00253
Tl4 0.00227 -0.00231 0.00045

Cl28 moved by -0.00596 -0.01376 0.00000; energy -139169.388317
Cl1 -0.00082 0.00066 0.00048
Cl2 -0.00072 0.00106 -0.00076
Cl3 0.00004 -0.00040 -0.00150
Cl4 -0.00270 -0.00343 0.00104
Cl5 0.00107 -0.00099 -0.00095
Cl6 -0.00042 0.00043 0.00178
Cl7 0.00350 -0.00389 0.00469
Cl8 -0.00036 0.00338 -0.00240
Cl9 0.00103 0.00008 0.00048
Cl10 -0.00154 -0.00039 -0.00189
Cl11 0.00383 -0.00102 0.00127
Cl12 -0.00033 0.00171 0.00241
Cl13 0.00042 -0.00041 0.00076
Cl14 0.00054 -0.00016 0.00032
Cl15 -0.00185 -0.00097 0.00517
Cl16 -0.00192 -0.00366 0.00212
Cl17 0.00025 0.00034 -0.00013
Cl18 -0.00106 -0.00017 0.00110
Cl19 -0.00353 0.00086 -0.00166
Cl20 -0.00085 -0.00301 -0.00189
Cl21 0.00075 -0.00118 -0.00176
Cl22 -0.00204 0.00101 -0.00009
Cl23 0.00034 -0.00166 -0.00125
Cl24 -0.00171 0.00112 0.00117
Cl25 0.00072 0.00001 0.00141
Cl26 -0.00145 0.00028 -0.00074
Cl27 -0.00317 -0.00210 -0.00625
Cl28 0.02440 0.06246 0.00188
Cl29 0.00195 -0.00029 -0.00103
Cl30 -0.00160 0.00227 0.00105
Cl31 -0.00015 -0.00187 0.00165
Cl32 -0.00416 0.00044 -0.00097
Cl33 -0.00085 -0.00060 0.00243
Cl34 -0.00110 0.00129 -0.00026
Cl35 -0.00294 -0.00072 -0.00444
Cl36 -0.00206 0.00052 0.00130
K1 0.00059 -0.00073 -0.00038
K2 0.00118 -0.00121 -0.00031
K3 0.00135 -0.00049 0.00074
K4 -0.00013 -0.00024 -0.00015
V1 0.00078 0.00206 -0.00348
V2 0.00370 -0.02460 -0.00655
V3 0.00098 -0.00106 0.00195
V4 -0.00040 -0.00029 0.00069
V5 -0.00166 -0.00918 -0.00027
V6 -0.00007 0.00254 0.00266
V7 0.00066 0.00048 -0.00310
V8 -0.00220 -0.00014 -0.00083
V9 0.00316 0.00067 -0.00143
V10 -0.01697 -0.01500 0.00736
V11 0.00108 -0.00130 0.00033
V12 -0.00089 -0.00035 -0.00185
Rb1 -0.00106 0.00093 0.00055
Rb2 0.00031 0.00075 -0.00084
Rb3 -0.00055 0.00049 0.00004
Rb4 0.00177 -0.00129 -0.00110
Tl1 0.00361 -0.00184 -0.00202
Tl2 0.00314 -0.00024 0.00146
Tl3 -0.00131 0.00117 0.00096
Tl4 0.00146 -0.00212 0.00105

Cl28 moved by 0.00156 0.00347 0.01451; energy -139169.388245
Cl1 -0.00084 0.00061 0.00085
Cl2 -0.00080 0.00086 -0.00045
Cl3 0.00028 0.00057 -0.00177
Cl4 -0.00088 0.00132 0.00081
Cl5 0.00112 -0.00121 -0.00063
Cl6 -0.00031 0.00025 0.00203
Cl7 0.00132 -0.00223 0.00065
Cl8 -0.00631 0.00111 -0.00171
Cl9 0.00110 0.00036 0.00044
Cl10 -0.00175 -0.00008 -0.00107
Cl11 0.00304 -0.00245 -0.00198
Cl12 -0.00050 0.00200 0.00221
Cl13 0.00029 -0.00031 0.00140
Cl14 0.00039 0.00021 0.00058
Cl15 -0.00430 -0.00260 0.00343
Cl16 0.00057 0.00152 0.00068
Cl17 0.00027 0.00047 0.00016
Cl18 -0.00084 0.00009 0.00167
Cl19 0.00378 0.00198 0.00118
Cl20 -0.00232 0.00182 -0.00199
Cl21 -0.00126 0.00217 0.00346
Cl22 -0.00205 0.00086 0.00028
Cl23 0.00044 -0.00089 -0.00168
Cl24 -0.00031 -0.00160 0.00415
Cl25 0.00065 0.00001 0.00187
Cl26 -0.00153 0.00029 -0.00018
Cl27 -0.00073 0.00535 0.00557
Cl28 -0.00956 -0.01491 -0.07502
Cl29 0.00216 -0.00033 -0.00037
Cl30 -0.00161 0.00207 0.00159
Cl31 0.00021 -0.00097 0.00136
Cl32 -0.00127 0.00146 -0.00365
Cl33 -0.00119 -0.00123 0.00243
Cl34 -0.00121 0.00123 0.00046
Cl35 0.00581 -0.00007 -0.00123
Cl36 -0.00150 0.00058 0.00192
K1 0.00014 0.00005 0.00065
K2 0.00186 -0.00024 0.00033
K3 0.00096 -0.00148 -0.00017
K4 -0.00019 -0.00037 -0.00060
V1 0.00106 0.00071 -0.00159
V2 -0.00249 0.01597 0.01444
V3 0.00107 -0.00089 0.00106
V4 -0.00041 -0.00034 0.00035
V5 0.01413 -0.00416 0.03482
V6 -0.00164 -0.00074 0.00360
V7 0.00071 0.00049 -0.00367
V8 -0.00148 -0.00040 -0.00277
V9 0.00080 -0.00155 -0.00175
V10 -0.00312 -0.00152 0.01184
V11 0.00116 -0.00154 -0.00067
V12 -0.00082 -0.00006 -0.00252
Rb1 -0.00120 0.00080 0.00063
Rb2 0.00097 -0.00035 -0.00022
Rb3 -0.00061 0.00049 -0.00140
Rb4 0.00206 -0.00079 -0.00022
Tl1 0.00403 -0.00162 -0.00257
Tl2 0.00216 0.00051 0.00105
Tl3 -0.00155 0.00118 0.00159
Tl4 0.00207 -0.00244 0.00035

Cl28 moved by -0.00156 -0.00347 -0.01451; energy -139169.388204
Cl1 -0.00083 0.00078 0.00005
Cl2 -0.00059 0.00110 -0.00117
Cl3 0.00036 0.00009 -0.00124
Cl4 -0.00141 0.00018 0.00218
Cl5 0.00094 -0.00076 -0.00147
Cl6 -0.00041 0.00085 0.00111
Cl7 0.00110 0.00083 0.00331
Cl8 0.00323 -0.00116 -0.00326
Cl9 0.00121 0.00029 0.00044
Cl10 -0.00150 -0.00043 -0.00236
Cl11 -0.00014 0.00478 -0.00073
Cl12 -0.00047 0.00213 0.00192
Cl13 0.00043 -0.00050 0.00027
Cl14 0.00057 -0.00010 -0.00007
Cl15 0.00177 0.00500 -0.00426
Cl16 -0.00087 -0.00126 0.00253
Cl17 0.00029 0.00048 -0.00066
Cl18 -0.00131 -0.00026 0.00062
Cl19 -0.00266 -0.00009 0.00106
Cl20 -0.00159 -0.00132 0.00026
Cl21 0.00119 -0.00237 -0.00279
Cl22 -0.00176 0.00104 -0.00075
Cl23 0.00051 -0.00132 -0.00071
Cl24 -0.00432 0.00104 -0.00189
Cl25 0.00084 -0.00010 0.00094
Cl26 -0.00132 0.00008 -0.00100
Cl27 -0.00324 -0.00611 -0.00740
Cl28 0.00771 0.01549 0.07939
Cl29 0.00175 -0.00045 -0.00139
Cl30 -0.00166 0.00211 0.00062
Cl31 -0.00011 -0.00140 0.00204
Cl32 -0.00141 0.00184 -0.00026
Cl33 0.00192 0.00015 -0.00134
Cl34 -0.00100 0.00107 -0.00085
Cl35 -0.00500 -0.00224 -0.00253
Cl36 -0.00203 0.00032 0.00132
K1 0.00060 -0.00061 -0.00110
K2 0.00119 -0.00056 -0.00078
K3 0.00146 -0.00041 0.00060
K4 -0.00019 -0.00039 0.00035
V1 0.00069 -0.00048 -0.00354
V2 0.00464 -0.01635 -0.01372
V3 0.00099 -0.00109 0.00271
V4 -0.00039 -0.00047 0.00133
V5 -0.01218 0.00232 -0.03775
V6 -0.00064 0.00043 0.00174
V7 0.00059 0.00036 -0.00222
V8 -0.00235 0.00000 -0.00003
V9 0.00284 0.00076 -0.00285
V10 0.00575 0.00043 -0.00952
V11 0.00103 -0.00109 0.00103
V12 -0.00120 0.00008 -0.00041
Rb1 -0.00076 0.00037 0.00086
Rb2 0.00075 0.00010 -0.00159
Rb3 -0.00059 0.00084 0.00067
Rb4 0.00114 -0.00039 -0.00220
Tl1 0.00343 -0.00198 -0.00029
Tl2 0.00311 0.00032 0.00177
Tl3 -0.00175 0.00003 0.00191
Tl4 0.00166 -0.00198 0.00113

Cl29 moved by 0.01500 0.00006 0.00000; energy -139169.388314
Cl1 -0.00183 0.00008 0.00052
Cl2 0.00028 -0.00223 -0.00155
Cl3 0.00037 0.00034 -0.00149
Cl4 -0.00113 0.00076 0.00153
Cl5 0.00095 0.00186 -0.00178
Cl6 -0.00024 0.00039 0.00136
Cl7 0.00117 -0.00070 0.00203
Cl8 -0.00162 0.00002 -0.00232
Cl9 0.00127 0.00012 0.00044
Cl10 -0.00262 0.00093 -0.00319
Cl11 0.00141 0.00142 -0.00114
Cl12 -0.00037 0.00193 0.00233
Cl13 0.00249 0.00168 0.00162
Cl14 0.00075 0.00014 0.00017
Cl15 -0.00129 0.00119 -0.00025
Cl16 -0.00015 0.00009 0.00174
Cl17 0.00013 0.00270 -0.00085
Cl18 0.00070 -0.00360 0.00134
Cl19 0.00062 0.00093 0.00120
Cl20 -0.00202 0.00024 -0.00076
Cl21 0.00106 -0.00055 0.00042
Cl22 -0.00196 0.00120 -0.00023
Cl23 0.00034 -0.00105 -0.00121
Cl24 -0.00211 -0.00056 0.00109
Cl25 0.00981 -0.00541 0.00645
Cl26 0.00614 0.00155 -0.00284
Cl27 -0.00202 -0.00031 -0.00083
Cl28 -0.00143 0.00026 0.00131
Cl29 -0.06943 -0.00305 -0.01783
Cl30 0.00556 0.00342 0.00152
Cl31 0.00009 -0.00119 0.00180
Cl32 -0.00138 0.00170 -0.00184
Cl33 0.00087 -0.00057 0.00040
Cl34 -0.00202 0.00193 0.00238
Cl35 -0.00004 -0.00115 -0.00158
Cl36 -0.00136 0.00050 0.00166
K1 0.00042 -0.00030 -0.00021
K2 0.00257 0.00018 0.00048
K3 0.00202 -0.00015 -0.00012
K4 -0.00090 -0.00063 0.00020
V1 0.00078 0.00011 -0.00280
V2 0.00101 0.00000 0.00017
V3 0.01270 -0.00986 0.00623
V4 -0.00056 0.00064 0.00043
V5 0.00158 -0.00116 -0.00040
V6 -0.00107 -0.00015 0.00264
V7 0.00055 -0.00103 -0.00264
V8 -0.00472 0.00022 -0.00160
V9 0.00175 -0.00037 -0.00235
V10 0.00139 -0.00052 0.00076
V11 0.03514 0.01063 0.01090
V12 -0.00333 0.00060 -0.00091
Rb1 -0.00091 0.00051 0.00072
Rb2 0.00080 -0.00008 -0.00097
Rb3 0.00158 0.00026 -0.00256
Rb4 0.00146 -0.00055 -0.00095
Tl1 0.00427 -0.00192 -0.00136
Tl2 0.00226 0.00029 0.00088
Tl3 -0.00182 0.00019 0.00188
Tl4 0.00207 -0.00193 -0.00001

Cl29 moved by -0.01500 -0.00006 0.00000; energy -139169.388265
Cl1 0.00016 0.00132 0.00037
Cl2 -0.00169 0.00416 -0.00008
Cl3 0.00027 0.00032 -0.00152
Cl4 -0.00117 0.00073 0.00147
Cl5 0.00112 -0.00384 -0.00032
Cl6 -0.00048 0.00071 0.00178
Cl7 0.00121 -0.00065 0.00190
Cl8 -0.00147 -0.00006 -0.00268
Cl9 0.00103 0.00053 0.00045
Cl10 -0.00061 -0.00143 -0.00028
Cl11 0.00150 0.00091 -0.00154
Cl12 -0.00061 0.00220 0.00179
Cl13 -0.00176 -0.00244 0.00006
Cl14 0.00020 -0.00003 0.00035
Cl15 -0.00126 0.00115 -0.00053
Cl16 -0.00015 0.00016 0.00149
Cl17 0.00040 -0.00177 0.00034
Cl18 -0.00288 0.00350 0.00094
Cl19 0.00050 0.00096 0.00103
Cl20 -0.00189 0.00026 -0.00098
Cl21 -0.00110 0.00028 0.00015
Cl22 -0.00185 0.00070 -0.00026
Cl23 0.00062 -0.00116 -0.00118
Cl24 -0.00249 -0.00002 0.00121
Cl25 -0.00811 0.00520 -0.00347
Cl26 -0.00880 -0.00112 0.00159
Cl27 -0.00192 -0.00029 -0.00080
Cl28 -0.00148 0.00028 0.00089
Cl29 0.07143 0.00116 0.01494
Cl30 -0.00910 0.00070 0.00068
Cl31 0.00001 -0.00119 0.00160
Cl32 -0.00129 0.00161 -0.00207
Cl33 -0.00012 -0.00050 0.00066
Cl34 -0.00023 0.00035 -0.00281
Cl35 0.00075 -0.00117 -0.00216
Cl36 -0.00218 0.00040 0.00157
K1 0.00032 -0.00027 -0.00025
K2 0.00037 -0.00101 -0.00122
K3 0.00040 -0.00175 0.00057
K4 0.00051 -0.00012 -0.00045
V1 0.00097 0.00012 -0.00232
V2 0.00097 0.00014 0.00055
V3 -0.01074 0.00788 -0.00242
V4 -0.00024 -0.00148 0.00125
V5 0.00162 -0.00128 -0.00012
V6 -0.00120 -0.00016 0.00269
V7 0.00075 0.00186 -0.00324
V8 0.00088 -0.00063 -0.00117
V9 0.00189 -0.00041 -0.00224
V10 0.00137 -0.00055 0.00141
V11 -0.03091 -0.01206 -0.00956
V12 0.00135 -0.00055 -0.00199
Rb1 -0.00105 0.00065 0.00079
Rb2 0.00092 -0.00016 -0.00085
Rb3 -0.00285 0.00112 0.00197
Rb4 0.00173 -0.00063 -0.00148
Tl1 0.00318 -0.00168 -0.00150
Tl2 0.00302 0.00053 0.00195
Tl3 -0.00148 0.00102 0.00161
Tl4 0.00167 -0.00249 0.00150

Cl29 moved by 0.00596 0.01376 0.00000; energy -139169.388263
Cl1 -0.00179 0.00394 -0.00033
Cl2 -0.00425 0.00494 0.00108
Cl3 0.00043 0.00040 -0.00170
Cl4 -0.00113 0.00079 0.00151
Cl5 0.00300 0.00426 -0.00116
Cl6 -0.00050 0.00102 0.00135
Cl7 0.00118 -0.00063 0.00194
Cl8 -0.00161 -0.00018 -0.00243
Cl9 0.00090 0.00098 0.00056
Cl10 -0.00133 0.00081 -0.00673
Cl11 0.00159 0.00141 -0.00101
Cl12 -0.00057 0.00226 0.00209
Cl13 0.00306 0.00083 0.00173
Cl14 0.00055 0.00079 0.00018
Cl15 -0.00130 0.00126 -0.00022
Cl16 -0.00017 0.00016 0.00147
Cl17 0.00284 0.00585 -0.00004
Cl18 -0.00355 0.00373 0.00092
Cl19 0.00063 0.00083 0.00122
Cl20 -0.00196 0.00029 -0.00092
Cl21 0.00024 -0.00048 0.00006
Cl22 -0.00161 0.00160 -0.00027
Cl23 0.00053 -0.00077 -0.00147
Cl24 -0.00222 -0.00023 0.00122
Cl25 -0.00062 -0.00332 0.00128
Cl26 0.00384 -0.00019 -0.00241
Cl27 -0.00199 -0.00046 -0.00079
Cl28 -0.00144 0.00017 0.00126
Cl29 -0.02880 -0.06858 -0.00099
Cl30 0.00254 0.00181 0.00153
Cl31 0.00006 -0.00114 0.00170
Cl32 -0.00134 0.00177 -0.00191
Cl33 0.00044 -0.00061 0.00069
Cl34 -0.00048 0.00221 0.00459
Cl35 0.00023 -0.00157 -0.00180
Cl36 -0.00179 0.00021 0.00162
K1 0.00047 -0.00027 -0.00069
K2 0.00286 0.00185 0.00103
K3 0.00171 0.00174 -0.00148
K4 -0.00095 -0.00065 0.00036
V1 0.00084 -0.00011 -0.00247
V2 0.00095 0.00014 0.00012
V3 -0.00165 0.02622 -0.00486
V4 0.00010 -0.00311 0.00098
V5 0.00158 -0.00109 -0.00047
V6 -0.00109 -0.00035 0.00299
V7 -0.00068 -0.00298 -0.00301
V8 -0.00289 0.00038 -0.00123
V9 0.00177 -0.00026 -0.00224
V10 0.00138 -0.00043 0.00094
V11 0.02489 0.01649 0.00769
V12 -0.00076 0.00155 -0.00178
Rb1 -0.00084 0.00015 0.00124
Rb2 0.00085 -0.00032 -0.00085
Rb3 -0.00038 0.00199 -0.00040
Rb4 0.00151 -0.00040 -0.00088
Tl1 0.00440 -0.00307 -0.00203
Tl2 0.00204 0.00027 0.00071
Tl3 -0.00197 -0.00059 0.00168
Tl4 0.00229 -0.00134 0.00082

Cl29 moved by -0.00596 -0.01376 0.00000; energy -139169.388250
Cl1 0.00016 -0.00258 0.00124
Cl2 0.00291 -0.00300 -0.00274
Cl3 0.00021 0.00026 -0.00132
Cl4 -0.00117 0.00070 0.00148
Cl5 -0.00097 -0.00634 -0.00094
Cl6 -0.00022 0.00008 0.00179
Cl7 0.00121 -0.00072 0.00200
Cl8 -0.00149 0.00014 -0.00257
Cl9 0.00140 -0.00033 0.00032
Cl10 -0.00192 -0.00130 0.00331
Cl11 0.00132 0.00092 -0.00167
Cl12 -0.00040 0.00187 0.00203
Cl13 -0.00230 -0.00164 -0.00006
Cl14 0.00041 -0.00069 0.00033
Cl15 -0.00125 0.00108 -0.00056
Cl16 -0.00013 0.00009 0.00176
Cl17 -0.00221 -0.00480 -0.00045
Cl18 0.00134 -0.00387 0.00137
Cl19 0.00049 0.00105 0.00102
Cl20 -0.00195 0.00022 -0.00083
Cl21 -0.00026 0.00020 0.00052
Cl22 -0.00220 0.00030 -0.00021
Cl23 0.00042 -0.00144 -0.00092
Cl24 -0.00238 -0.00036 0.00108
Cl25 0.00198 0.00330 0.00146
Cl26 -0.00665 0.00054 0.00120
Cl27 -0.00195 -0.00014 -0.00084
Cl28 -0.00148 0.00037 0.00094
Cl29 0.03050 0.06878 -0.00198
Cl30 -0.00587 0.00238 0.00069
Cl31 0.00004 -0.00124 0.00170
Cl32 -0.00134 0.00154 -0.00200
Cl33 0.00033 -0.00045 0.00037
Cl34 -0.00174 0.00008 -0.00497
Cl35 0.00049 -0.00075 -0.00194
Cl36 -0.00174 0.00069 0.00160
K1 0.00026 -0.00030 0.00023
K2 0.00004 -0.00271 -0.00184
K3 0.00070 -0.00351 0.00176
K4 0.00058 -0.00012 -0.00061
V1 0.00091 0.00034 -0.00266
V2 0.00104 -0.00001 0.00060
V3 0.00428 -0.03011 0.00940
V4 -0.00091 0.00230 0.00071
V5 0.00162 -0.00135 -0.00006
V6 -0.00118 0.00004 0.00234
V7 0.00196 0.00383 -0.00288
V8 -0.00096 -0.00076 -0.00153
V9 0.00188 -0.00052 -0.00235
V10 0.00138 -0.00063 0.00123
V11 -0.02092 -0.01826 -0.00656
V12 -0.00126 -0.00153 -0.00115
Rb1 -0.00112 0.00102 0.00027
Rb2 0.00087 0.00008 -0.00097
Rb3 -0.00082 -0.00067 -0.00034
Rb4 0.00168 -0.00078 -0.00155
Tl1 0.00306 -0.00053 -0.00084
Tl2 0.00323 0.00056 0.00212
Tl3 -0.00132 0.00179 0.00182
Tl4 0.00144 -0.00308 0.00068

Cl29 moved by 0.00156 0.00347 0.01451; energy -139169.388452
Cl1 -0.00091 0.00039 -0.00107
Cl2 -0.00335 0.00564 -0.00105
Cl3 0.00031 0.00023 -0.00120
Cl4 -0.00109 0.00071 0.00177
Cl5 0.00088 0.00073 -0.00205
Cl6 -0.00055 0.00066 0.00094
Cl7 0.00115 -0.00066 0.00227
Cl8 -0.00164 0.00023 -0.00192
Cl9 0.00116 0.00031 0.00043
Cl10 -0.00169 -0.00385 0.00146
Cl11 0.00154 0.00150 -0.00081
Cl12 -0.00034 0.00194 0.00238
Cl13 0.00199 0.00050 -0.00030
Cl14 0.00065 0.00009 -0.00010
Cl15 -0.00119 0.00122 0.00005
Cl16 -0.00009 -0.00003 0.00205
Cl17 0.00021 0.00201 -0.00120
Cl18 -0.00136 0.00019 0.00023
Cl19 0.00058 0.00098 0.00153
Cl20 -0.00210 0.00022 -0.00046
Cl21 0.00080 -0.00065 0.00034
Cl22 -0.00186 0.00108 -0.00048
Cl23 0.00033 -0.00127 -0.00082
Cl24 -0.00211 -0.00005 0.00148
Cl25 0.00650 -0.00348 0.00263
Cl26 -0.00385 -0.00109 -0.00181
Cl27 -0.00195 -0.00029 -0.00038
Cl28 -0.00129 0.00033 0.00161
Cl29 -0.02189 -0.01054 -0.04480
Cl30 0.00007 0.00234 0.00031
Cl31 0.00007 -0.00124 0.00208
Cl32 -0.00151 0.00167 -0.00145
Cl33 0.00064 -0.00041 0.00042
Cl34 0.00175 0.00407 0.00529
Cl35 0.00009 -0.00114 0.00029
Cl36 -0.00181 0.00033 0.00203
K1 0.00056 -0.00052 -0.00076
K2 0.00301 0.00102 0.00271
K3 0.00156 -0.00192 0.00274
K4 -0.00022 -0.00023 0.00027
V1 0.00077 0.00021 -0.00317
V2 0.00085 -0.00005 -0.00045
V3 0.00422 -0.00351 0.01298
V4 -0.00042 -0.00131 0.00193
V5 0.00146 -0.00128 -0.00102
V6 -0.00109 0.00002 0.00207
V7 0.00051 -0.00052 -0.00222
V8 -0.00254 0.00068 0.00013
V9 0.00179 -0.00031 -0.00291
V10 0.00097 -0.00038 -0.00029
V11 0.01727 0.00702 0.01496
V12 -0.00094 0.00012 0.00010
Rb1 -0.00104 0.00075 0.00047
Rb2 0.00080 -0.00005 -0.00123
Rb3 -0.00320 0.00208 0.00464
Rb4 0.00173 -0.00054 -0.00161
Tl1 0.00415 -0.00262 -0.00119
Tl2 0.00199 0.00013 0.00055
Tl3 -0.00169 0.00029 0.00201
Tl4 0.00139 -0.00177 -0.00040

Cl29 moved by -0.00156 -0.00347 -0.01451; energy -139169.388476
Cl1 -0.00076 0.00101 0.00196
Cl2 0.00200 -0.00374 -0.00056
Cl3 0.00033 0.00043 -0.00182
Cl4 -0.00122 0.00077 0.00122
Cl5 0.00118 -0.00269 -0.00004
Cl6 -0.00017 0.00044 0.00220
Cl7 0.00124 -0.00068 0.00166
Cl8 -0.00146 -0.00027 -0.00308
Cl9 0.00114 0.00035 0.00046
Cl10 -0.00157 0.00326 -0.00485
Cl11 0.00136 0.00083 -0.00187
Cl12 -0.00064 0.00219 0.00173
Cl13 -0.00127 -0.00131 0.00194
Cl14 0.00030 0.00001 0.00062
Cl15 -0.00136 0.00112 -0.00083
Cl16 -0.00021 0.00029 0.00118
Cl17 0.00035 -0.00108 0.00070
Cl18 -0.00079 -0.00038 0.00205
Cl19 0.00054 0.00090 0.00070
Cl20 -0.00181 0.00028 -0.00128
Cl21 -0.00085 0.00038 0.00024
Cl22 -0.00195 0.00082 -0.00001
Cl23 0.00062 -0.00093 -0.00157
Cl24 -0.00249 -0.00053 0.00081
Cl25 -0.00497 0.00337 0.00016
Cl26 0.00098 0.00145 0.00063
Cl27 -0.00199 -0.00032 -0.00126
Cl28 -0.00163 0.00021 0.00058
Cl29 0.02530 0.00933 0.04288
Cl30 -0.00333 0.00185 0.00192
Cl31 0.00003 -0.00113 0.00132
Cl32 -0.00116 0.00165 -0.00246
Cl33 0.00011 -0.00066 0.00065
Cl34 -0.00386 -0.00168 -0.00555
Cl35 0.00063 -0.00119 -0.00409
Cl36 -0.00173 0.00057 0.00119
K1 0.00017 -0.00004 0.00029
K2 -0.00022 -0.00196 -0.00361
K3 0.00087 0.00013 -0.00240
K4 -0.00017 -0.00054 -0.00051
V1 0.00097 0.00001 -0.00195
V2 0.00114 0.00019 0.00117
V3 -0.00221 0.00161 -0.00928
V4 -0.00038 0.00050 -0.00026
V5 0.00175 -0.00116 0.00050
V6 -0.00118 -0.00033 0.00326
V7 0.00079 0.00136 -0.00366
V8 -0.00129 -0.00107 -0.00292
V9 0.00185 -0.00047 -0.00167
V10 0.00179 -0.00069 0.00247
V11 -0.01430 -0.00924 -0.01438
V12 -0.00107 -0.00010 -0.00304
Rb1 -0.00092 0.00041 0.00104
Rb2 0.00091 -0.00020 -0.00059
Rb3 0.00180 -0.00068 -0.00515
Rb4 0.00145 -0.00063 -0.00083
Tl1 0.00330 -0.00099 -0.00166
Tl2 0.00328 0.00069 0.00229
Tl3 -0.00161 0.00091 0.00147
Tl4 0.00234 -0.00265 0.00191

Cl30 moved by 0.01500 0.00006 0.00000; energy -139169.388248
Cl1 -0.00054 0.00078 0.00035
Cl2 0.00147 0.00309 -0.00012
Cl3 0.00033 0.00031 -0.00139
Cl4 -0.00117 0.00077 0.00166
Cl5 0.00310 -0.00511 -0.00078
Cl6 -0.00049 0.00278 0.00092
Cl7 0.00117 -0.00065 0.00202
Cl8 -0.00153 -0.00004 -0.00246
Cl9 0.00109 0.00061 0.00047
Cl10 -0.00065 -0.00058 -0.00163
Cl11 0.00156 0.00097 -0.00130
Cl12 -0.00061 0.00212 0.00202
Cl13 0.00126 -0.00329 0.00017
Cl14 -0.00049 -0.00059 0.00033
Cl15 -0.00125 0.00119 -0.00036
Cl16 -0.00009 0.00014 0.00163
Cl17 0.00040 0.00031 -0.00047
Cl18 -0.00123 0.00245 0.00048
Cl19 0.00050 0.00095 0.00128
Cl20 -0.00196 0.00024 -0.00082
Cl21 -0.00109 0.00129 -0.00139
Cl22 -0.00180 0.00077 -0.00025
Cl23 0.00058 -0.00121 -0.00089
Cl24 -0.00241 0.00002 0.00138
Cl25 0.00789 0.00113 -0.00088
Cl26 0.00779 -0.00536 0.00427
Cl27 -0.00193 -0.00034 -0.00054
Cl28 -0.00149 0.00024 0.00113
Cl29 0.00941 0.00105 -0.00024
Cl30 -0.07396 -0.00175 -0.01821
Cl31 0.00002 -0.00117 0.00177
Cl32 -0.00133 0.00168 -0.00187
Cl33 -0.00080 0.00040 0.00297
Cl34 -0.00055 0.00110 -0.00036
Cl35 0.00080 -0.00115 -0.00181
Cl36 -0.00213 0.00046 0.00179
K1 0.00016 -0.00039 -0.00062
K2 0.00306 -0.00047 -0.00162
K3 0.00049 -0.00121 0.00052
K4 0.00063 0.00033 -0.00048
V1 0.00091 0.00010 -0.00258
V2 0.00097 0.00014 0.00017
V3 -0.00174 -0.00059 0.00166
V4 -0.00052 -0.00182 0.00113
V5 0.00160 -0.00128 -0.00049
V6 -0.00123 -0.00019 0.00242
V7 0.00049 0.00155 -0.00335
V8 0.00993 -0.00896 0.00262
V9 0.00186 -0.00036 -0.00257
V10 0.00133 -0.00050 0.00099
V11 -0.00128 -0.00076 0.00078
V12 0.03328 0.01171 0.00885
Rb1 -0.00103 0.00060 0.00071
Rb2 0.00095 -0.00022 -0.00096
Rb3 0.00165 0.00264 0.00259
Rb4 0.00180 -0.00039 -0.00178
Tl1 0.00355 -0.00225 -0.00124
Tl2 0.00269 0.00040 0.00144
Tl3 -0.00106 0.00043 0.00184
Tl4 0.00168 -0.00214 0.00112

Cl30 moved by -0.01500 -0.00006 0.00000; energy -139169.388287
Cl1 -0.00113 0.00060 0.00055
Cl2 -0.00288 -0.00117 -0.00152
Cl3 0.00032 0.00035 -0.00162
Cl4 -0.00113 0.00072 0.00134
Cl5 -0.00102 0.00305 -0.00133
Cl6 -0.00020 -0.00167 0.00223
Cl7 0.00121 -0.00070 0.00191
Cl8 -0.00157 0.00000 -0.00254
Cl9 0.00121 0.00004 0.00041
Cl10 -0.00259 0.00007 -0.00180
Cl11 0.00135 0.00136 -0.00138
Cl12 -0.00037 0.00201 0.00210
Cl13 -0.00053 0.00250 0.00150
Cl14 0.00146 0.00068 0.00018
Cl15 -0.00130 0.00115 -0.00042
Cl16 -0.00021 0.00011 0.00160
Cl17 0.00017 0.00064 -0.00003
Cl18 -0.00093 -0.00262 0.00179
Cl19 0.00062 0.00094 0.00095
Cl20 -0.00195 0.00026 -0.00091
Cl21 0.00104 -0.00159 0.00200
Cl22 -0.00201 0.00113 -0.00024
Cl23 0.00038 -0.00100 -0.00150
Cl24 -0.00219 -0.00060 0.00092
Cl25 -0.00657 -0.00127 0.00375
Cl26 -0.01086 0.00585 -0.00562
Cl27 -0.00201 -0.00027 -0.00109
Cl28 -0.00142 0.00030 0.00106
Cl29 -0.00525 -0.00176 -0.00151
Cl30 0.07274 0.00710 0.02153
Cl31 0.00008 -0.00120 0.00164
Cl32 -0.00135 0.00164 -0.00203
Cl33 0.00159 -0.00144 -0.00187
Cl34 -0.00165 0.00121 -0.00003
Cl35 -0.00008 -0.00117 -0.00195
Cl36 -0.00140 0.00044 0.00143
K1 0.00057 -0.00017 0.00016
K2 0.00000 -0.00034 0.00086
K3 0.00194 -0.00069 -0.00009
K4 -0.00100 -0.00108 0.00020
V1 0.00084 0.00012 -0.00255
V2 0.00101 -0.00001 0.00055
V3 0.00380 -0.00138 0.00211
V4 -0.00029 0.00102 0.00055
V5 0.00160 -0.00117 -0.00004
V6 -0.00104 -0.00011 0.00290
V7 0.00080 -0.00068 -0.00253
V8 -0.01367 0.00857 -0.00543
V9 0.00179 -0.00042 -0.00202
V10 0.00143 -0.00057 0.00118
V11 0.00343 -0.00190 -0.00042
V12 -0.03747 -0.01296 -0.01277
Rb1 -0.00093 0.00057 0.00080
Rb2 0.00077 -0.00002 -0.00087
Rb3 -0.00280 -0.00125 -0.00321
Rb4 0.00138 -0.00078 -0.00066
Tl1 0.00391 -0.00135 -0.00162
Tl2 0.00257 0.00042 0.00140
Tl3 -0.00224 0.00077 0.00165
Tl4 0.00205 -0.00228 0.00037

Cl30 moved by 0.00596 0.01376 0.00000; energy -139169.388255
Cl1 -0.00077 0.00142 0.00035
Cl2 0.00204 0.00223 -0.00003
Cl3 0.00031 0.00037 -0.00166
Cl4 -0.00119 0.00085 0.00170
Cl5 -0.00173 0.00318 -0.00135
Cl6 0.00212 0.00582 0.00167
Cl7 0.00122 -0.00063 0.00186
Cl8 -0.00157 -0.00017 -0.00246
Cl9 0.00146 0.00102 0.00045
Cl10 -0.00143 -0.00060 -0.00204
Cl11 0.00138 0.00125 -0.00115
Cl12 -0.00040 0.00233 0.00175
Cl13 -0.00298 0.00322 0.00279
Cl14 -0.00051 0.00331 -0.00044
Cl15 -0.00127 0.00122 -0.00038
Cl16 -0.00003 0.00021 0.00142
Cl17 0.00017 0.00096 -0.00046
Cl18 0.00077 0.00479 0.00114
Cl19 0.00053 0.00082 0.00130
Cl20 -0.00196 0.00031 -0.00091
Cl21 0.00049 0.00131 -0.00495
Cl22 -0.00213 0.00157 -0.00017
Cl23 0.00030 -0.00078 -0.00110
Cl24 -0.00226 -0.00001 0.00144
Cl25 0.00576 -0.00049 -0.00051
Cl26 -0.00282 -0.00313 -0.00069
Cl27 -0.00194 -0.00042 -0.00058
Cl28 -0.00149 0.00009 0.00114
Cl29 0.00614 -0.00065 -0.00034
Cl30 -0.03346 -0.06858 -0.00105
Cl31 0.00006 -0.00112 0.00166
Cl32 -0.00133 0.00173 -0.00191
Cl33 0.00086 0.00083 0.00525
Cl34 -0.00090 0.00105 -0.00004
Cl35 0.00052 -0.00142 -0.00189
Cl36 -0.00192 0.00009 0.00160
K1 0.00002 -0.00044 -0.00073
K2 0.00182 0.00109 -0.00040
K3 0.00040 -0.00125 0.00066
K4 0.00035 0.00203 -0.00156
V1 0.00090 -0.00008 -0.00223
V2 0.00100 0.00023 0.00011
V3 0.00011 -0.00036 0.00214
V4 -0.00169 -0.00377 0.00074
V5 0.00156 -0.00114 -0.00051
V6 -0.00118 -0.00042 0.00276
V7 0.00115 -0.00225 -0.00281
V8 -0.00498 0.02829 -0.00860
V9 0.00183 -0.00029 -0.00243
V10 0.00133 -0.00039 0.00111
V11 0.00131 0.00015 -0.00013
V12 0.02276 0.01780 0.00591
Rb1 -0.00097 0.00040 0.00084
Rb2 0.00101 -0.00060 -0.00043
Rb3 0.00230 0.00429 0.00362
Rb4 0.00188 0.00004 -0.00118
Tl1 0.00339 -0.00298 -0.00140
Tl2 0.00275 0.00045 0.00082
Tl3 -0.00089 -0.00085 0.00108
Tl4 0.00178 -0.00192 0.00124

Cl30 moved by -0.00596 -0.01376 0.00000; energy -139169.388217
Cl1 -0.00090 -0.00003 0.00056
Cl2 -0.00348 -0.00027 -0.00161
Cl3 0.00033 0.00029 -0.00135
Cl4 -0.00111 0.00063 0.00129
Cl5 0.00384 -0.00519 -0.00075
Cl6 -0.00291 -0.00483 0.00146
Cl7 0.00117 -0.00072 0.00208
Cl8 -0.00153 0.00013 -0.00254
Cl9 0.00084 -0.00037 0.00043
Cl10 -0.00182 0.00009 -0.00141
Cl11 0.00152 0.00108 -0.00153
Cl12 -0.00058 0.00180 0.00237
Cl13 0.00366 -0.00402 -0.00110
Cl14 0.00144 -0.00318 0.00094
Cl15 -0.00129 0.00112 -0.00039
Cl16 -0.00028 0.00004 0.00182
Cl17 0.00041 -0.00002 -0.00005
Cl18 -0.00291 -0.00487 0.00114
Cl19 0.00059 0.00106 0.00094
Cl20 -0.00194 0.00019 -0.00083
Cl21 -0.00053 -0.00160 0.00550
Cl22 -0.00169 0.00034 -0.00032
Cl23 0.00065 -0.00143 -0.00129
Cl24 -0.00235 -0.00057 0.00086
Cl25 -0.00430 0.00042 0.00334
Cl26 0.00010 0.00344 -0.00044
Cl27 -0.00199 -0.00019 -0.00105
Cl28 -0.00143 0.00046 0.00106
Cl29 -0.00218 -0.00013 -0.00143
Cl30 0.03241 0.07181 0.00440
Cl31 0.00004 -0.00126 0.00174
Cl32 -0.00134 0.00158 -0.00199
Cl33 -0.00009 -0.00188 -0.00420
Cl34 -0.00131 0.00125 -0.00036
Cl35 0.00020 -0.00091 -0.00186
Cl36 -0.00162 0.00082 0.00162
K1 0.00072 -0.00013 0.00027
K2 0.00117 -0.00187 -0.00026
K3 0.00202 -0.00062 -0.00023
K4 -0.00072 -0.00290 0.00146
V1 0.00085 0.00031 -0.00289
V2 0.00099 -0.00009 0.00061
V3 0.00197 -0.00163 0.00162
V4 0.00090 0.00295 0.00094
V5 0.00164 -0.00130 -0.00002
V6 -0.00110 0.00011 0.00257
V7 0.00015 0.00309 -0.00307
V8 0.00058 -0.02676 0.00509
V9 0.00181 -0.00049 -0.00216
V10 0.00143 -0.00067 0.00106
V11 0.00088 -0.00278 0.00052
V12 -0.02665 -0.01866 -0.00959
Rb1 -0.00099 0.00077 0.00067
Rb2 0.00070 0.00036 -0.00139
Rb3 -0.00338 -0.00288 -0.00413
Rb4 0.00131 -0.00122 -0.00126
Tl1 0.00406 -0.00062 -0.00147
Tl2 0.00251 0.00038 0.00201
Tl3 -0.00240 0.00205 0.00242
Tl4 0.00195 -0.00250 0.00025

Cl30 moved by 0.00156 0.00347 0.01451; energy -139169.388460
Cl1 -0.00068 0.00075 0.00006
Cl2 0.00099 0.00189 -0.00200
Cl3 0.00038 0.00020 -0.00110
Cl4 -0.00110 0.00082 0.00197
Cl5 0.00063 -0.00052 -0.00208
Cl6 -0.00045 0.00206 0.00056
Cl7 0.00112 -0.00066 0.00232
Cl8 -0.00166 0.00006 -0.00210
Cl9 0.00120 0.00049 0.00025
Cl10 -0.00089 -0.00069 -0.00176
Cl11 0.00147 0.00134 -0.00093
Cl12 -0.00062 0.00192 0.00238
Cl13 -0.00211 0.00396 0.00066
Cl14 0.00041 -0.00025 -0.00126
Cl15 -0.00124 0.00116 -0.00012
Cl16 -0.00018 0.00004 0.00196
Cl17 0.00011 0.00058 -0.00088
Cl18 -0.00128 0.00140 0.00019
Cl19 0.00054 0.00109 0.00167
Cl20 -0.00205 0.00023 -0.00053
Cl21 -0.00020 -0.00427 0.00386
Cl22 -0.00185 0.00089 -0.00034
Cl23 0.00057 -0.00115 -0.00077
Cl24 -0.00231 0.00009 0.00167
Cl25 -0.00177 -0.00130 0.00020
Cl26 0.00436 -0.00334 0.00048
Cl27 -0.00183 -0.00027 -0.00025
Cl28 -0.00147 0.00029 0.00158
Cl29 0.00342 -0.00018 -0.00166
Cl30 -0.02923 -0.01000 -0.04513
Cl31 -0.00004 -0.00127 0.00211
Cl32 -0.00140 0.00172 -0.00158
Cl33 0.00324 0.00281 0.00602
Cl34 -0.00059 0.00124 -0.00034
Cl35 0.00038 -0.00128 -0.00140
Cl36 -0.00215 0.00058 0.00314
K1 -0.00001 -0.00049 -0.00085
K2 0.00011 0.00055 0.00328
K3 0.00124 -0.00080 0.00055
K4 0.00007 -0.00155 0.00264
V1 0.00087 0.00029 -0.00314
V2 0.00095 0.00001 -0.00043
V3 0.00050 -0.00015 0.00344
V4 -0.00054 -0.00131 0.00155
V5 0.00144 -0.00133 -0.00108
V6 -0.00118 -0.00012 0.00205
V7 0.00064 -0.00049 -0.00183
V8 0.00102 -0.00194 0.00951
V9 0.00148 -0.00025 -0.00346
V10 0.00143 -0.00050 0.00039
V11 0.00118 -0.00119 0.00184
V12 0.01515 0.00834 0.01332
Rb1 -0.00102 0.00064 0.00050
Rb2 0.00077 0.00010 -0.00127
Rb3 0.00348 0.00464 0.00634
Rb4 0.00129 -0.00027 -0.00209
Tl1 0.00366 -0.00216 -0.00107
Tl2 0.00286 0.00011 0.00075
Tl3 -0.00109 -0.00039 0.00191
Tl4 0.00203 -0.00213 0.00030

Cl30 moved by -0.00156 -0.00347 -0.01451; energy -139169.388418
Cl1 -0.00099 0.00064 0.00083
Cl2 -0.00239 0.00007 0.00040
Cl3 0.00026 0.00045 -0.00191
Cl4 -0.00120 0.00067 0.00103
Cl5 0.00141 -0.00144 -0.00003
Cl6 -0.00025 -0.00095 0.00258
Cl7 0.00127 -0.00068 0.00161
Cl8 -0.00144 -0.00010 -0.00289
Cl9 0.00110 0.00016 0.00064
Cl10 -0.00234 0.00018 -0.00168
Cl11 0.00144 0.00099 -0.00174
Cl12 -0.00035 0.00221 0.00174
Cl13 0.00279 -0.00472 0.00099
Cl14 0.00055 0.00034 0.00178
Cl15 -0.00131 0.00118 -0.00066
Cl16 -0.00012 0.00022 0.00127
Cl17 0.00046 0.00036 0.00037
Cl18 -0.00089 -0.00159 0.00208
Cl19 0.00058 0.00080 0.00057
Cl20 -0.00186 0.00027 -0.00121
Cl21 0.00018 0.00408 -0.00335
Cl22 -0.00196 0.00101 -0.00015
Cl23 0.00038 -0.00106 -0.00162
Cl24 -0.00229 -0.00066 0.00063
Cl25 0.00329 0.00123 0.00259
Cl26 -0.00724 0.00373 -0.00164
Cl27 -0.00210 -0.00033 -0.00138
Cl28 -0.00145 0.00025 0.00062
Cl29 0.00046 -0.00059 -0.00012
Cl30 0.02638 0.01451 0.04735
Cl31 0.00014 -0.00111 0.00130
Cl32 -0.00128 0.00159 -0.00232
Cl33 -0.00259 -0.00398 -0.00511
Cl34 -0.00161 0.00107 -0.00007
Cl35 0.00033 -0.00104 -0.00235
Cl36 -0.00139 0.00033 0.00011
K1 0.00075 -0.00008 0.00038
K2 0.00306 -0.00140 -0.00414
K3 0.00119 -0.00108 -0.00013
K4 -0.00045 0.00069 -0.00280
V1 0.00087 -0.00006 -0.00199
V2 0.00104 0.00013 0.00114
V3 0.00155 -0.00183 0.00034
V4 -0.00026 0.00050 0.00013
V5 0.00176 -0.00112 0.00055
V6 -0.00110 -0.00018 0.00327
V7 0.00065 0.00134 -0.00404
V8 -0.00480 0.00146 -0.01221
V9 0.00216 -0.00053 -0.00113
V10 0.00133 -0.00057 0.00177
V11 0.00099 -0.00143 -0.00145
V12 -0.01794 -0.00871 -0.01642
Rb1 -0.00094 0.00054 0.00100
Rb2 0.00095 -0.00034 -0.00056
Rb3 -0.00439 -0.00306 -0.00669
Rb4 0.00189 -0.00091 -0.00036
Tl1 0.00379 -0.00144 -0.00178
Tl2 0.00241 0.00071 0.00208
Tl3 -0.00221 0.00159 0.00158
Tl4 0.00171 -0.00229 0.00119

Cl31 moved by 0.01500 0.00006 0.00000; energy -139169.388267
Cl1 -0.00080 0.00073 0.00041
Cl2 -0.00071 0.00098 -0.00082
Cl3 0.00966 -0.00516 -0.00639
Cl4 0.00644 0.00214 0.00404
Cl5 0.00112 -0.00091 -0.00102
Cl6 -0.00043 0.00055 0.00158
Cl7 0.00102 0.00193 0.00263
Cl8 0.00023 -0.00333 -0.00274
Cl9 0.00078 0.00032 0.00040
Cl10 -0.00045 0.00010 -0.00136
Cl11 0.00231 0.00087 -0.00128
Cl12 -0.00145 0.00305 0.00303
Cl13 0.00031 -0.00038 0.00069
Cl14 0.00054 0.00003 -0.00001
Cl15 -0.00228 0.00052 -0.00056
Cl16 0.00083 -0.00309 0.00243
Cl17 0.00026 0.00036 -0.00019
Cl18 -0.00109 -0.00006 0.00109
Cl19 0.00042 0.00315 0.00165
Cl20 0.00471 0.00139 -0.00133
Cl21 -0.00019 0.00014 0.00011
Cl22 -0.00185 0.00084 -0.00059
Cl23 0.00107 -0.00122 -0.00092
Cl24 -0.00235 -0.00004 0.00100
Cl25 0.00052 0.00001 0.00192
Cl26 -0.00144 0.00019 -0.00055
Cl27 0.00035 0.00189 -0.00166
Cl28 -0.00121 0.00039 0.00120
Cl29 0.00199 -0.00040 -0.00086
Cl30 -0.00167 0.00212 0.00101
Cl31 -0.07375 -0.00630 0.02181
Cl32 -0.00122 0.00145 -0.00181
Cl33 0.00026 -0.00049 0.00072
Cl34 -0.00069 -0.00009 0.00044
Cl35 0.00044 -0.00135 -0.00177
Cl36 -0.00320 0.00139 -0.00106
K1 0.00117 0.00034 -0.00005
K2 0.00145 -0.00039 -0.00038
K3 0.00126 -0.00094 0.00007
K4 -0.00010 -0.00022 0.00047
V1 0.01256 -0.00833 -0.00652
V2 -0.00160 0.00030 0.00055
V3 0.00096 -0.00107 0.00177
V4 -0.00033 -0.00039 0.00093
V5 0.00149 -0.00262 -0.00043
V6 -0.00343 0.00052 0.00191
V7 0.00050 0.00041 -0.00268
V8 -0.00195 -0.00028 -0.00118
V9 0.03792 0.01260 -0.01359
V10 0.00122 0.00051 0.00147
V11 0.00124 -0.00121 -0.00001
V12 -0.00081 -0.00002 -0.00167
Rb1 -0.00169 0.00033 0.00064
Rb2 0.00291 0.00169 -0.00358
Rb3 -0.00094 0.00059 0.00006
Rb4 0.00145 -0.00095 -0.00140
Tl1 0.00373 -0.00177 -0.00128
Tl2 0.00341 0.00034 0.00163
Tl3 -0.00181 0.00068 0.00120
Tl4 0.00292 -0.00183 0.00085

Cl31 moved by -0.01500 -0.00006 0.00000; energy -139169.388276
Cl1 -0.00086 0.00065 0.00049
Cl2 -0.00068 0.00098 -0.00081
Cl3 -0.00881 0.00570 0.00322
Cl4 -0.00856 -0.00059 -0.00097
Cl5 0.00093 -0.00106 -0.00109
Cl6 -0.00028 0.00055 0.00156
Cl7 0.00138 -0.00329 0.00130
Cl8 -0.00336 0.00336 -0.00226
Cl9 0.00152 0.00033 0.00048
Cl10 -0.00281 -0.00061 -0.00209
Cl11 0.00059 0.00146 -0.00139
Cl12 0.00049 0.00109 0.00113
Cl13 0.00041 -0.00043 0.00097
Cl14 0.00042 0.00007 0.00052
Cl15 -0.00028 0.00184 -0.00022
Cl16 -0.00116 0.00333 0.00080
Cl17 0.00031 0.00059 -0.00031
Cl18 -0.00106 -0.00012 0.00119
Cl19 0.00067 -0.00128 0.00059
Cl20 -0.00888 -0.00095 -0.00040
Cl21 0.00016 -0.00042 0.00046
Cl22 -0.00197 0.00106 0.00010
Cl23 -0.00012 -0.00099 -0.00147
Cl24 -0.00225 -0.00054 0.00130
Cl25 0.00097 -0.00010 0.00087
Cl26 -0.00140 0.00018 -0.00064
Cl27 -0.00426 -0.00245 0.00001
Cl28 -0.00170 0.00016 0.00099
Cl29 0.00191 -0.00038 -0.00090
Cl30 -0.00160 0.00206 0.00121
Cl31 0.07176 0.00276 -0.01734
Cl32 -0.00146 0.00186 -0.00210
Cl33 0.00050 -0.00057 0.00034
Cl34 -0.00153 0.00241 -0.00085
Cl35 0.00027 -0.00097 -0.00198
Cl36 -0.00036 -0.00052 0.00433
K1 -0.00045 -0.00091 -0.00043
K2 0.00155 -0.00039 -0.00028
K3 0.00117 -0.00095 0.00036
K4 -0.00028 -0.00055 -0.00072
V1 -0.01090 0.00853 0.00133
V2 0.00359 -0.00018 0.00017
V3 0.00110 -0.00091 0.00201
V4 -0.00048 -0.00041 0.00076
V5 0.00172 0.00017 -0.00009
V6 0.00119 -0.00081 0.00340
V7 0.00079 0.00043 -0.00320
V8 -0.00189 -0.00011 -0.00159
V9 -0.03210 -0.01210 0.00800
V10 0.00154 -0.00160 0.00069
V11 0.00095 -0.00142 0.00039
V12 -0.00122 0.00005 -0.00125
Rb1 -0.00027 0.00085 0.00087
Rb2 -0.00124 -0.00200 0.00187
Rb3 -0.00026 0.00074 -0.00078
Rb4 0.00174 -0.00023 -0.00103
Tl1 0.00373 -0.00184 -0.00158
Tl2 0.00186 0.00049 0.00120
Tl3 -0.00148 0.00053 0.00228
Tl4 0.00077 -0.00257 0.00057

Cl31 moved by 0.00596 0.01376 0.00000; energy -139169.388228
Cl1 -0.00074 0.00067 0.00057
Cl2 -0.00072 0.00093 -0.00065
Cl3 -0.00109 -0.00296 -0.00136
Cl4 0.00414 0.00038 0.00354
Cl5 0.00106 -0.00104 -0.00101
Cl6 -0.00040 0.00044 0.00174
Cl7 0.00296 0.00434 0.00204
Cl8 -0.00403 0.00373 -0.00236
Cl9 0.00097 -0.00005 0.00051
Cl10 -0.00171 -0.00049 -0.00191
Cl11 0.00163 0.00085 -0.00102
Cl12 0.00000 0.00301 0.00686
Cl13 0.00035 -0.00027 0.00062
Cl14 0.00053 -0.00001 0.00001
Cl15 -0.00224 0.00438 0.00040
Cl16 -0.00357 0.00399 -0.00036
Cl17 0.00021 0.00045 -0.00015
Cl18 -0.00101 -0.00001 0.00117
Cl19 0.00312 0.00616 0.00083
Cl20 0.00191 -0.00007 -0.00125
Cl21 -0.00002 0.00015 -0.00013
Cl22 -0.00207 0.00115 -0.00031
Cl23 0.00073 -0.00137 -0.00135
Cl24 -0.00199 0.00033 0.00110
Cl25 0.00069 -0.00013 0.00141
Cl26 -0.00140 0.00027 -0.00064
Cl27 0.00088 0.00102 -0.00162
Cl28 -0.00138 0.00101 0.00118
Cl29 0.00196 -0.00034 -0.00094
Cl30 -0.00164 0.00216 0.00097
Cl31 -0.03389 -0.06982 0.00636
Cl32 -0.00148 0.00212 -0.00175
Cl33 0.00055 -0.00044 0.00092
Cl34 -0.00116 0.00113 -0.00015
Cl35 -0.00002 -0.00053 -0.00197
Cl36 -0.00177 0.00170 -0.00308
K1 0.00096 0.00172 0.00068
K2 0.00148 -0.00056 -0.00037
K3 0.00134 -0.00096 0.00062
K4 0.00007 0.00021 -0.00017
V1 -0.00181 0.02681 0.00361
V2 0.00001 0.00054 0.00011
V3 0.00099 -0.00088 0.00185
V4 -0.00034 -0.00029 0.00073
V5 0.00029 -0.00462 -0.00019
V6 -0.00084 0.00142 0.00289
V7 0.00055 0.00035 -0.00290
V8 -0.00207 -0.00031 -0.00099
V9 0.02778 0.01857 -0.01063
V10 0.00185 -0.00318 0.00097
V11 0.00118 -0.00134 0.00028
V12 -0.00094 0.00001 -0.00166
Rb1 -0.00169 0.00047 0.00026
Rb2 0.00337 0.00320 -0.00428
Rb3 -0.00093 0.00040 0.00012
Rb4 0.00132 -0.00151 -0.00122
Tl1 0.00399 -0.00249 -0.00207
Tl2 0.00349 -0.00081 0.00210
Tl3 -0.00174 0.00096 0.00122
Tl4 0.00234 -0.00051 0.00083

Cl31 moved by -0.00596 -0.01376 0.00000; energy -139169.388260
Cl1 -0.00092 0.00072 0.00033
Cl2 -0.00067 0.00103 -0.00098
Cl3 0.00160 0.00367 -0.00160
Cl4 -0.00641 0.00109 -0.00053
Cl5 0.00099 -0.00093 -0.00110
Cl6 -0.00033 0.00066 0.00140
Cl7 -0.00060 -0.00580 0.00188
Cl8 0.00088 -0.00373 -0.00263
Cl9 0.00133 0.00070 0.00037
Cl10 -0.00153 -0.00002 -0.00153
Cl11 0.00128 0.00147 -0.00166
Cl12 -0.00098 0.00113 -0.00277
Cl13 0.00037 -0.00054 0.00105
Cl14 0.00043 0.00011 0.00050
Cl15 -0.00029 -0.00207 -0.00119
Cl16 0.00331 -0.00375 0.00361
Cl17 0.00036 0.00049 -0.00036
Cl18 -0.00115 -0.00016 0.00111
Cl19 -0.00193 -0.00417 0.00139
Cl20 -0.00587 0.00059 -0.00049
Cl21 -0.00001 -0.00043 0.00071
Cl22 -0.00174 0.00075 -0.00018
Cl23 0.00022 -0.00084 -0.00104
Cl24 -0.00261 -0.00091 0.00119
Cl25 0.00079 0.00005 0.00140
Cl26 -0.00144 0.00010 -0.00055
Cl27 -0.00477 -0.00162 -0.00003
Cl28 -0.00154 -0.00047 0.00102
Cl29 0.00193 -0.00043 -0.00083
Cl30 -0.00164 0.00202 0.00124
Cl31 0.03170 0.06837 -0.00180
Cl32 -0.00119 0.00120 -0.00216
Cl33 0.00022 -0.00062 0.00014
Cl34 -0.00105 0.00116 -0.00024
Cl35 0.00073 -0.00180 -0.00178
Cl36 -0.00176 -0.00081 0.00629
K1 -0.00024 -0.00219 -0.00102
K2 0.00151 -0.00021 -0.00029
K3 0.00109 -0.00093 -0.00020
K4 -0.00045 -0.00098 -0.00008
V1 0.00413 -0.02846 -0.00946
V2 0.00196 -0.00039 0.00060
V3 0.00107 -0.00110 0.00192
V4 -0.00046 -0.00052 0.00095
V5 0.00290 0.00218 -0.00033
V6 -0.00143 -0.00173 0.00245
V7 0.00074 0.00049 -0.00298
V8 -0.00177 -0.00008 -0.00178
V9 -0.02226 -0.01845 0.00526
V10 0.00090 0.00211 0.00119
V11 0.00101 -0.00129 0.00009
V12 -0.00108 0.00002 -0.00126
Rb1 -0.00026 0.00069 0.00125
Rb2 -0.00176 -0.00352 0.00265
Rb3 -0.00027 0.00093 -0.00085
Rb4 0.00187 0.00033 -0.00122
Tl1 0.00346 -0.00111 -0.00078
Tl2 0.00178 0.00164 0.00074
Tl3 -0.00155 0.00025 0.00227
Tl4 0.00139 -0.00390 0.00066

Cl31 moved by 0.00156 0.00347 0.01451; energy -139169.388494
Cl1 -0.00085 0.00084 0.00093
Cl2 -0.00078 0.00116 -0.00020
Cl3 -0.00578 0.00195 -0.00058
Cl4 0.00433 0.00193 0.00143
Cl5 0.00119 -0.00087 -0.00058
Cl6 -0.00025 0.00061 0.00219
Cl7 0.00221 0.00021 0.00104
Cl8 -0.00263 0.00173 -0.00341
Cl9 0.00142 0.00015 0.00214
Cl10 -0.00088 0.00016 -0.00067
Cl11 0.00083 0.00144 -0.00115
Cl12 -0.00030 0.00598 0.00736
Cl13 0.00028 -0.00050 0.00113
Cl14 0.00034 0.00000 0.00079
Cl15 -0.00169 0.00301 -0.00155
Cl16 0.00080 -0.00273 0.00051
Cl17 0.00026 0.00028 0.00027
Cl18 -0.00093 -0.00021 0.00166
Cl19 0.00196 0.00225 -0.00001
Cl20 -0.00166 -0.00011 -0.00187
Cl21 0.00003 -0.00038 0.00073
Cl22 -0.00210 0.00111 0.00007
Cl23 0.00011 -0.00122 -0.00134
Cl24 -0.00224 -0.00015 0.00086
Cl25 0.00061 0.00002 0.00221
Cl26 -0.00152 0.00020 -0.00026
Cl27 -0.00202 -0.00058 -0.00258
Cl28 -0.00161 0.00059 0.00076
Cl29 0.00205 -0.00041 -0.00052
Cl30 -0.00157 0.00204 0.00149
Cl31 0.01046 -0.02219 -0.04172
Cl32 -0.00117 0.00172 -0.00249
Cl33 0.00057 -0.00032 0.00115
Cl34 -0.00096 0.00008 0.00073
Cl35 0.00014 -0.00084 -0.00191
Cl36 -0.00414 -0.00216 0.00469
K1 0.00045 0.00123 0.00218
K2 0.00152 -0.00054 -0.00071
K3 0.00109 -0.00073 -0.00014
K4 0.00008 -0.00043 -0.00085
V1 -0.00361 0.01596 0.01164
V2 0.00104 -0.00059 0.00181
V3 0.00111 -0.00125 0.00084
V4 -0.00007 -0.00057 -0.00049
V5 0.00106 -0.00192 0.00058
V6 -0.00118 0.00061 0.00438
V7 0.00077 0.00039 -0.00364
V8 -0.00182 -0.00004 -0.00204
V9 -0.00275 -0.00003 0.00891
V10 0.00159 -0.00091 0.00211
V11 0.00125 -0.00118 -0.00063
V12 -0.00089 -0.00021 -0.00243
Rb1 -0.00124 0.00025 0.00098
Rb2 -0.00134 -0.00190 0.00320
Rb3 -0.00061 0.00080 -0.00065
Rb4 0.00153 -0.00073 -0.00106
Tl1 0.00394 -0.00233 -0.00223
Tl2 0.00273 0.00070 0.00222
Tl3 -0.00185 0.00064 0.00085
Tl4 0.00272 -0.00196 0.00391

Cl31 moved by -0.00156 -0.00347 -0.01451; energy -139169.388452
Cl1 -0.00082 0.00055 -0.00003
Cl2 -0.00061 0.00080 -0.00142
Cl3 0.00644 -0.00130 -0.00241
Cl4 -0.00655 -0.00043 0.00155
Cl5 0.00086 -0.00110 -0.00152
Cl6 -0.00047 0.00049 0.00095
Cl7 0.00018 -0.00154 0.00289
Cl8 -0.00047 -0.00178 -0.00160
Cl9 0.00089 0.00050 -0.00123
Cl10 -0.00238 -0.00067 -0.00277
Cl11 0.00206 0.00089 -0.00153
Cl12 -0.00067 -0.00199 -0.00339
Cl13 0.00043 -0.00031 0.00054
Cl14 0.00061 0.00010 -0.00028
Cl15 -0.00086 -0.00067 0.00080
Cl16 -0.00111 0.00301 0.00270
Cl17 0.00031 0.00067 -0.00077
Cl18 -0.00123 0.00003 0.00063
Cl19 -0.00083 -0.00038 0.00223
Cl20 -0.00224 0.00062 0.00013
Cl21 -0.00007 0.00010 -0.00016
Cl22 -0.00171 0.00079 -0.00055
Cl23 0.00083 -0.00099 -0.00105
Cl24 -0.00236 -0.00043 0.00144
Cl25 0.00089 -0.00010 0.00060
Cl26 -0.00133 0.00017 -0.00093
Cl27 -0.00193 -0.00003 0.00096
Cl28 -0.00131 -0.00004 0.00143
Cl29 0.00185 -0.00036 -0.00124
Cl30 -0.00170 0.00214 0.00073
Cl31 -0.01035 0.02051 0.04525
Cl32 -0.00151 0.00160 -0.00141
Cl33 0.00019 -0.00074 -0.00009
Cl34 -0.00125 0.00224 -0.00114
Cl35 0.00057 -0.00148 -0.00185
Cl36 0.00067 0.00313 -0.00153
K1 0.00027 -0.00159 -0.00242
K2 0.00148 -0.00024 0.00005
K3 0.00133 -0.00116 0.00057
K4 -0.00046 -0.00034 0.00059
V1 0.00557 -0.01653 -0.01697
V2 0.00096 0.00072 -0.00108
V3 0.00096 -0.00073 0.00293
V4 -0.00073 -0.00024 0.00216
V5 0.00214 -0.00052 -0.00111
V6 -0.00108 -0.00092 0.00097
V7 0.00053 0.00046 -0.00224
V8 -0.00201 -0.00035 -0.00073
V9 0.00627 -0.00078 -0.01340
V10 0.00117 -0.00016 0.00006
V11 0.00094 -0.00145 0.00101
V12 -0.00114 0.00024 -0.00050
Rb1 -0.00072 0.00092 0.00051
Rb2 0.00295 0.00156 -0.00490
Rb3 -0.00059 0.00053 -0.00008
Rb4 0.00165 -0.00045 -0.00137
Tl1 0.00352 -0.00127 -0.00063
Tl2 0.00253 0.00013 0.00061
Tl3 -0.00145 0.00056 0.00264
Tl4 0.00086 -0.00239 -0.00258

Cl32 moved by 0.01500 0.00006 0.00000; energy -139169.388252
Cl1 -0.00076 0.00068 0.00017
Cl2 -0.00071 0.00103 -0.00099
Cl3 0.00128 -0.00268 -0.00071
Cl4 -0.00217 0.00005 0.00140
Cl5 0.00101 -0.00094 -0.00113
Cl6 -0.00039 0.00051 0.00155
Cl7 0.00839 0.00065 0.00127
Cl8 -0.00185 0.00202 -0.00167
Cl9 0.00123 0.00018 0.00015
Cl10 -0.00172 0.00002 -0.00194
Cl11 0.00149 0.00145 -0.00140
Cl12 0.00002 0.00199 0.00225
Cl13 0.00040 -0.00043 0.00064
Cl14 0.00053 0.00006 0.00019
Cl15 0.00565 0.00244 0.00204
Cl16 0.00955 -0.00548 -0.00315
Cl17 0.00021 0.00048 -0.00031
Cl18 -0.00103 -0.00006 0.00109
Cl19 0.00219 -0.00219 0.00067
Cl20 -0.00211 0.00297 -0.00021
Cl21 0.00052 -0.00010 0.00017
Cl22 -0.00221 0.00096 -0.00036
Cl23 -0.00062 0.00008 0.00013
Cl24 -0.00175 -0.00057 0.00122
Cl25 0.00075 -0.00005 0.00137
Cl26 -0.00150 0.00016 -0.00055
Cl27 -0.00172 -0.00019 -0.00070
Cl28 0.00073 0.00241 0.00042
Cl29 0.00190 -0.00037 -0.00106
Cl30 -0.00163 0.00209 0.00104
Cl31 0.00017 -0.00139 0.00191
Cl32 -0.07372 -0.00080 0.01489
Cl33 0.00052 -0.00077 0.00059
Cl34 -0.00159 0.00110 -0.00045
Cl35 -0.00070 -0.00032 -0.00442
Cl36 -0.00147 0.00008 0.00167
K1 0.00075 -0.00031 -0.00027
K2 0.00124 -0.00053 0.00008
K3 0.00138 -0.00072 0.00078
K4 -0.00015 -0.00037 -0.00017
V1 -0.00150 0.00064 -0.00332
V2 0.00093 -0.00132 0.00004
V3 0.00097 -0.00107 0.00218
V4 -0.00054 -0.00043 0.00113
V5 -0.00098 -0.00083 -0.00004
V6 0.01100 -0.00950 -0.00156
V7 0.00069 0.00042 -0.00276
V8 -0.00203 -0.00016 -0.00123
V9 0.00163 0.00064 -0.00198
V10 0.03511 0.01095 -0.00914
V11 0.00117 -0.00127 0.00031
V12 -0.00094 0.00008 -0.00141
Rb1 0.00101 0.00230 -0.00176
Rb2 0.00007 -0.00039 -0.00121
Rb3 -0.00063 0.00066 -0.00033
Rb4 0.00457 -0.00139 0.00215
Tl1 0.00363 -0.00177 -0.00185
Tl2 0.00356 0.00134 0.00226
Tl3 -0.00154 0.00045 0.00182
Tl4 0.00172 -0.00247 0.00052

Cl32 moved by -0.01500 -0.00006 0.00000; energy -139169.388282
Cl1 -0.00090 0.00071 0.00073
Cl2 -0.00068 0.00093 -0.00064
Cl3 -0.00062 0.00336 -0.00231
Cl4 -0.00013 0.00142 0.00159
Cl5 0.00104 -0.00103 -0.00097
Cl6 -0.00033 0.00059 0.00159
Cl7 -0.00574 -0.00194 0.00264
Cl8 -0.00123 -0.00205 -0.00334
Cl9 0.00108 0.00047 0.00074
Cl10 -0.00153 -0.00053 -0.00150
Cl11 0.00141 0.00088 -0.00128
Cl12 -0.00100 0.00214 0.00187
Cl13 0.00032 -0.00038 0.00102
Cl14 0.00043 0.00005 0.00032
Cl15 -0.00837 -0.00016 -0.00289
Cl16 -0.01009 0.00587 0.00655
Cl17 0.00036 0.00047 -0.00020
Cl18 -0.00113 -0.00012 0.00119
Cl19 -0.00104 0.00401 0.00156
Cl20 -0.00181 -0.00246 -0.00153
Cl21 -0.00055 -0.00018 0.00041
Cl22 -0.00160 0.00094 -0.00013
Cl23 0.00156 -0.00231 -0.00256
Cl24 -0.00285 -0.00002 0.00107
Cl25 0.00074 -0.00003 0.00144
Cl26 -0.00135 0.00021 -0.00064
Cl27 -0.00221 -0.00042 -0.00093
Cl28 -0.00366 -0.00191 0.00179
Cl29 0.00199 -0.00040 -0.00070
Cl30 -0.00165 0.00209 0.00117
Cl31 -0.00007 -0.00098 0.00149
Cl32 0.07307 0.00528 -0.01995
Cl33 0.00024 -0.00029 0.00047
Cl34 -0.00062 0.00120 0.00005
Cl35 0.00144 -0.00199 0.00064
Cl36 -0.00206 0.00082 0.00156
K1 -0.00001 -0.00026 -0.00019
K2 0.00175 -0.00025 -0.00074
K3 0.00105 -0.00116 -0.00035
K4 -0.00023 -0.00039 -0.00008
V1 0.00320 -0.00044 -0.00180
V2 0.00105 0.00147 0.00068
V3 0.00109 -0.00091 0.00160
V4 -0.00026 -0.00038 0.00055
V5 0.00418 -0.00160 -0.00048
V6 -0.01319 0.00921 0.00694
V7 0.00060 0.00043 -0.00312
V8 -0.00181 -0.00024 -0.00155
V9 0.00201 -0.00140 -0.00260
V10 -0.03448 -0.01328 0.01228
V11 0.00102 -0.00136 0.00007
V12 -0.00108 -0.00005 -0.00151
Rb1 -0.00293 -0.00107 0.00317
Rb2 0.00165 0.00014 -0.00061
Rb3 -0.00056 0.00067 -0.00039
Rb4 -0.00129 0.00015 -0.00443
Tl1 0.00382 -0.00183 -0.00100
Tl2 0.00173 -0.00050 0.00061
Tl3 -0.00176 0.00076 0.00167
Tl4 0.00201 -0.00195 0.00097

Cl32 moved by 0.00596 0.01376 0.00000; energy -139169.388255
Cl1 -0.00080 0.00064 0.00025
Cl2 -0.00072 0.00115 -0.00096
Cl3 -0.00308 0.00412 -0.00362
Cl4 -0.00219 0.00409 0.00224
Cl5 0.00115 -0.00090 -0.00095
Cl6 -0.00045 0.00055 0.00174
Cl7 0.00527 -0.00098 0.00137
Cl8 0.00053 0.00448 -0.00227
Cl9 0.00106 0.00039 0.00062
Cl10 -0.00152 0.00011 -0.00206
Cl11 0.00174 0.00185 -0.00133
Cl12 -0.00039 0.00200 0.00179
Cl13 0.00018 -0.00045 0.00167
Cl14 0.00056 -0.00001 0.00048
Cl15 0.00346 0.00083 0.00156
Cl16 -0.00143 -0.00323 0.00172
Cl17 0.00029 0.00029 0.00000
Cl18 -0.00107 -0.00018 0.00125
Cl19 -0.00151 0.00427 0.00157
Cl20 0.00009 0.00558 -0.00098
Cl21 0.00007 -0.00038 0.00037
Cl22 -0.00199 0.00038 -0.00030
Cl23 0.00069 0.00046 0.00422
Cl24 -0.00247 -0.00079 0.00121
Cl25 0.00076 0.00008 0.00140
Cl26 -0.00149 0.00010 -0.00048
Cl27 -0.00193 0.00041 -0.00084
Cl28 0.00125 0.00155 0.00036
Cl29 0.00197 -0.00028 -0.00098
Cl30 -0.00162 0.00216 0.00112
Cl31 -0.00009 -0.00073 0.00173
Cl32 -0.03185 -0.06909 -0.00037
Cl33 0.00022 -0.00024 0.00048
Cl34 -0.00015 0.00154 0.00053
Cl35 0.00098 -0.00017 -0.00646
Cl36 -0.00269 0.00210 0.00134
K1 0.00086 -0.00120 0.00011
K2 0.00111 -0.00070 0.00009
K3 0.00149 -0.00024 0.00007
K4 -0.00005 -0.00048 0.00026
V1 0.00120 0.00148 -0.00219
V2 -0.00021 -0.00329 0.00042
V3 0.00087 -0.00117 0.00221
V4 -0.00045 -0.00050 0.00073
V5 0.00071 -0.00059 -0.00034
V6 -0.00487 0.03004 0.01009
V7 0.00066 0.00073 -0.00316
V8 -0.00180 -0.00012 -0.00174
V9 0.00245 -0.00304 -0.00196
V10 0.02551 0.01737 -0.00682
V11 0.00110 -0.00138 -0.00027
V12 -0.00092 -0.00004 -0.00145
Rb1 0.00132 0.00357 -0.00234
Rb2 0.00007 -0.00032 -0.00146
Rb3 -0.00056 0.00050 -0.00042
Rb4 0.00179 0.00065 -0.00131
Tl1 0.00362 -0.00136 -0.00191
Tl2 0.00325 0.00228 0.00204
Tl3 -0.00135 -0.00026 0.00091
Tl4 0.00137 -0.00362 0.00101

Cl32 moved by -0.00596 -0.01376 0.00000; energy -139169.388225
Cl1 -0.00086 0.00076 0.00064
Cl2 -0.00066 0.00081 -0.00067
Cl3 0.00369 -0.00345 0.00058
Cl4 -0.00014 -0.00257 0.00077
Cl5 0.00091 -0.00108 -0.00116
Cl6 -0.00028 0.00055 0.00140
Cl7 -0.00282 -0.00038 0.00256
Cl8 -0.00368 -0.00461 -0.00272
Cl9 0.00125 0.00025 0.00026
Cl10 -0.00173 -0.00062 -0.00138
Cl11 0.00117 0.00048 -0.00134
Cl12 -0.00059 0.00212 0.00234
Cl13 0.00054 -0.00036 -0.00001
Cl14 0.00040 0.00011 0.00003
Cl15 -0.00605 0.00153 -0.00236
Cl16 0.00126 0.00343 0.00145
Cl17 0.00028 0.00065 -0.00050
Cl18 -0.00109 0.00001 0.00103
Cl19 0.00268 -0.00242 0.00066
Cl20 -0.00397 -0.00497 -0.00076
Cl21 -0.00011 0.00009 0.00020
Cl22 -0.00183 0.00153 -0.00018
Cl23 0.00026 -0.00268 -0.00658
Cl24 -0.00213 0.00021 0.00109
Cl25 0.00073 -0.00017 0.00141
Cl26 -0.00135 0.00027 -0.00071
Cl27 -0.00201 -0.00101 -0.00080
Cl28 -0.00421 -0.00100 0.00184
Cl29 0.00193 -0.00049 -0.00079
Cl30 -0.00166 0.00202 0.00109
Cl31 0.00020 -0.00165 0.00167
Cl32 0.03152 0.07137 -0.00471
Cl33 0.00054 -0.00082 0.00058
Cl34 -0.00207 0.00076 -0.00093
Cl35 -0.00026 -0.00215 0.00273
Cl36 -0.00084 -0.00120 0.00189
K1 -0.00013 0.00063 -0.00058
K2 0.00188 -0.00008 -0.00075
K3 0.00094 -0.00165 0.00036
K4 -0.00033 -0.00028 -0.00050
V1 0.00054 -0.00125 -0.00295
V2 0.00220 0.00343 0.00029
V3 0.00119 -0.00081 0.00156
V4 -0.00035 -0.00031 0.00095
V5 0.00250 -0.00186 -0.00018
V6 0.00197 -0.02836 -0.00402
V7 0.00063 0.00011 -0.00272
V8 -0.00204 -0.00027 -0.00103
V9 0.00120 0.00226 -0.00262
V10 -0.02465 -0.01936 0.00975
V11 0.00109 -0.00125 0.00065
V12 -0.00110 0.00007 -0.00147
Rb1 -0.00318 -0.00232 0.00366
Rb2 0.00164 0.00008 -0.00036
Rb3 -0.00064 0.00083 -0.00030
Rb4 0.00139 -0.00182 -0.00114
Tl1 0.00383 -0.00224 -0.00095
Tl2 0.00202 -0.00153 0.00069
Tl3 -0.00195 0.00146 0.00258
Tl4 0.00236 -0.00079 0.00049

Cl32 moved by 0.00156 0.00347 0.01451; energy -139169.388428
Cl1 -0.00094 0.00064 0.00090
Cl2 -0.00073 0.00093 -0.00045
Cl3 0.00114 -0.00226 -0.00271
Cl4 -0.00165 0.00270 0.00029
Cl5 0.00122 -0.00104 -0.00055
Cl6 -0.00039 0.00044 0.00208
Cl7 0.00166 -0.00101 0.00098
Cl8 -0.00031 0.00067 -0.00357
Cl9 0.00097 0.00046 0.00084
Cl10 -0.00157 -0.00036 -0.00133
Cl11 0.00149 0.00129 -0.00155
Cl12 -0.00081 0.00208 0.00176
Cl13 0.00011 -0.00032 0.00212
Cl14 0.00048 0.00009 0.00078
Cl15 0.00345 0.00231 -0.00051
Cl16 -0.00662 0.00197 0.00252
Cl17 0.00041 0.00040 0.00037
Cl18 -0.00100 -0.00009 0.00156
Cl19 -0.00024 0.00212 0.00040
Cl20 -0.00075 0.00137 -0.00189
Cl21 0.00002 -0.00003 0.00094
Cl22 -0.00181 0.00080 0.00052
Cl23 0.00052 0.00390 0.00513
Cl24 -0.00285 -0.00032 0.00094
Cl25 0.00070 0.00006 0.00173
Cl26 -0.00145 0.00022 0.00001
Cl27 -0.00212 -0.00007 -0.00126
Cl28 -0.00169 -0.00004 -0.00054
Cl29 0.00207 -0.00036 -0.00041
Cl30 -0.00155 0.00212 0.00147
Cl31 0.00016 -0.00092 0.00112
Cl32 0.00723 -0.02143 -0.04765
Cl33 0.00028 -0.00060 0.00090
Cl34 0.00033 0.00160 0.00111
Cl35 -0.00231 -0.00375 0.00128
Cl36 -0.00299 0.00232 0.00142
K1 0.00033 -0.00009 0.00012
K2 0.00167 -0.00031 -0.00072
K3 0.00162 -0.00098 -0.00071
K4 -0.00024 -0.00037 -0.00045
V1 0.00092 0.00051 -0.00071
V2 0.00055 -0.00067 0.00115
V3 0.00106 -0.00097 0.00124
V4 -0.00030 -0.00039 0.00013
V5 0.00163 -0.00158 0.00122
V6 -0.00582 0.01629 0.01692
V7 0.00082 0.00059 -0.00407
V8 -0.00174 -0.00040 -0.00250
V9 0.00229 -0.00081 -0.00070
V10 -0.00160 0.00051 0.01130
V11 0.00112 -0.00157 -0.00101
V12 -0.00096 0.00005 -0.00218
Rb1 -0.00345 -0.00153 0.00522
Rb2 0.00047 -0.00046 -0.00086
Rb3 -0.00050 0.00057 -0.00072
Rb4 0.00512 -0.00174 0.00459
Tl1 0.00352 -0.00156 -0.00210
Tl2 0.00286 0.00217 0.00407
Tl3 -0.00125 -0.00023 0.00073
Tl4 0.00146 -0.00292 0.00129

Cl32 moved by -0.00156 -0.00347 -0.01451; energy -139169.388479
Cl1 -0.00072 0.00075 0.00000
Cl2 -0.00066 0.00103 -0.00118
Cl3 -0.00048 0.00290 -0.00028
Cl4 -0.00066 -0.00121 0.00268
Cl5 0.00083 -0.00093 -0.00156
Cl6 -0.00033 0.00066 0.00106
Cl7 0.00071 -0.00034 0.00296
Cl8 -0.00280 -0.00070 -0.00141
Cl9 0.00134 0.00019 0.00003
Cl10 -0.00168 -0.00015 -0.00211
Cl11 0.00141 0.00104 -0.00113
Cl12 -0.00016 0.00204 0.00237
Cl13 0.00061 -0.00049 -0.00049
Cl14 0.00048 0.00001 -0.00027
Cl15 -0.00608 0.00001 -0.00026
Cl16 0.00630 -0.00172 0.00069
Cl17 0.00015 0.00055 -0.00088
Cl18 -0.00116 -0.00008 0.00071
Cl19 0.00136 -0.00022 0.00186
Cl20 -0.00317 -0.00089 0.00015
Cl21 -0.00005 -0.00025 -0.00038
Cl22 -0.00201 0.00110 -0.00102
Cl23 0.00043 -0.00595 -0.00737
Cl24 -0.00174 -0.00026 0.00136
Cl25 0.00079 -0.00014 0.00108
Cl26 -0.00140 0.00015 -0.00120
Cl27 -0.00181 -0.00054 -0.00037
Cl28 -0.00121 0.00059 0.00272
Cl29 0.00183 -0.00041 -0.00135
Cl30 -0.00172 0.00206 0.00074
Cl31 -0.00005 -0.00146 0.00229
Cl32 -0.00999 0.02405 0.04355
Cl33 0.00048 -0.00046 0.00015
Cl34 -0.00257 0.00070 -0.00153
Cl35 0.00297 0.00137 -0.00499
Cl36 -0.00051 -0.00147 0.00182
K1 0.00041 -0.00048 -0.00058
K2 0.00132 -0.00047 0.00007
K3 0.00081 -0.00090 0.00115
K4 -0.00015 -0.00039 0.00020
V1 0.00081 -0.00027 -0.00444
V2 0.00144 0.00081 -0.00043
V3 0.00100 -0.00101 0.00254
V4 -0.00050 -0.00042 0.00156
V5 0.00156 -0.00086 -0.00177
V6 0.00333 -0.01579 -0.01141
V7 0.00047 0.00025 -0.00180
V8 -0.00210 0.00001 -0.00026
V9 0.00134 0.00003 -0.00390
V10 0.00447 -0.00155 -0.00922
V11 0.00107 -0.00105 0.00140
V12 -0.00106 -0.00002 -0.00074
Rb1 0.00160 0.00280 -0.00384
Rb2 0.00125 0.00022 -0.00095
Rb3 -0.00070 0.00076 -0.00001
Rb4 -0.00170 0.00044 -0.00678
Tl1 0.00395 -0.00204 -0.00076
Tl2 0.00242 -0.00152 -0.00142
Tl3 -0.00204 0.00143 0.00277
Tl4 0.00229 -0.00149 0.00019

Cl33 moved by 0.01500 0.00006 0.00000; energy -139169.388496
Cl1 -0.00056 0.00099 0.00023
Cl2 0.00487 0.00250 -0.00573
Cl3 0.00021 0.00032 -0.00168
Cl4 -0.00124 0.00013 0.00059
Cl5 0.00184 -0.00086 -0.00068
Cl6 -0.00137 0.00180 0.00126
Cl7 0.00102 -0.00068 0.00204
Cl8 -0.00110 -0.00010 -0.00249
Cl9 0.00046 0.00287 0.00026
Cl10 -0.00141 -0.00031 -0.00197
Cl11 0.00254 0.00100 -0.00180
Cl12 -0.00056 0.00214 0.00196
Cl13 0.00028 -0.00059 0.00077
Cl14 0.00094 0.00008 0.00047
Cl15 -0.00124 0.00127 -0.00054
Cl16 -0.00022 0.00009 0.00155
Cl17 0.00058 -0.00107 0.00114
Cl18 -0.00110 0.00015 0.00115
Cl19 0.00019 0.00096 0.00144
Cl20 -0.00180 0.00023 -0.00111
Cl21 -0.00006 0.00181 0.00052
Cl22 -0.00191 0.00095 -0.00013
Cl23 0.00137 -0.00312 -0.00311
Cl24 -0.00238 -0.00027 0.00105
Cl25 0.00069 -0.00071 -0.00099
Cl26 -0.00062 -0.00306 -0.00284
Cl27 -0.00205 -0.00030 -0.00101
Cl28 -0.00017 0.00106 -0.00086
Cl29 0.00245 -0.00054 -0.00062
Cl30 -0.00283 0.00312 0.00400
Cl31 -0.00007 -0.00096 0.00185
Cl32 -0.00120 0.00142 -0.00202
Cl33 -0.04336 0.00478 0.01756
Cl34 -0.00100 0.00101 -0.00028
Cl35 0.00171 -0.00162 -0.00175
Cl36 -0.00186 0.00046 0.00153
K1 0.00584 0.00153 0.00264
K2 0.00933 0.00184 0.00120
K3 0.00132 -0.00045 0.00014
K4 0.00002 -0.00037 -0.00012
V1 0.00104 -0.00004 -0.00242
V2 0.00053 0.00035 0.00123
V3 -0.00035 -0.00073 0.00321
V4 -0.00047 -0.00219 0.00133
V5 0.00219 -0.00129 0.00022
V6 -0.00097 0.00005 0.00326
V7 0.00007 0.00052 -0.00339
V8 -0.00080 -0.00010 -0.00167
V9 0.00226 -0.00066 -0.00205
V10 0.00063 -0.00064 0.00081
V11 0.00034 -0.00023 0.00094
V12 0.01686 -0.00406 -0.01976
Rb1 -0.00103 0.00057 0.00087
Rb2 0.00052 -0.00025 -0.00082
Rb3 -0.00067 0.00066 -0.00037
Rb4 0.00315 -0.00373 0.00074
Tl1 0.00389 -0.00196 -0.00141
Tl2 0.00260 0.00050 0.00142
Tl3 0.00091 -0.00210 0.00307
Tl4 0.00176 -0.00219 0.00113

Cl33 moved by -0.01500 -0.00006 0.00000; energy -139169.388485
Cl1 -0.00110 0.00039 0.00067
Cl2 -0.00640 -0.00056 0.00425
Cl3 0.00043 0.00033 -0.00134
Cl4 -0.00107 0.00135 0.00240
Cl5 0.00022 -0.00112 -0.00142
Cl6 0.00066 -0.00066 0.00183
Cl7 0.00137 -0.00067 0.00189
Cl8 -0.00200 0.00006 -0.00251
Cl9 0.00184 -0.00223 0.00062
Cl10 -0.00184 -0.00019 -0.00147
Cl11 0.00037 0.00132 -0.00088
Cl12 -0.00042 0.00198 0.00216
Cl13 0.00044 -0.00022 0.00089
Cl14 0.00002 0.00002 0.00004
Cl15 -0.00131 0.00107 -0.00024
Cl16 -0.00009 0.00017 0.00168
Cl17 -0.00001 0.00200 -0.00164
Cl18 -0.00106 -0.00033 0.00113
Cl19 0.00093 0.00092 0.00080
Cl20 -0.00211 0.00027 -0.00063
Cl21 0.00001 -0.00208 0.00006
Cl22 -0.00191 0.00095 -0.00036
Cl23 -0.00041 0.00090 0.00071
Cl24 -0.00222 -0.00031 0.00124
Cl25 0.00083 0.00062 0.00380
Cl26 -0.00222 0.00343 0.00167
Cl27 -0.00188 -0.00030 -0.00063
Cl28 -0.00272 -0.00050 0.00301
Cl29 0.00146 -0.00023 -0.00114
Cl30 -0.00045 0.00105 -0.00179
Cl31 0.00017 -0.00142 0.00155
Cl32 -0.00147 0.00189 -0.00189
Cl33 0.04390 -0.00591 -0.01699
Cl34 -0.00121 0.00129 -0.00012
Cl35 -0.00099 -0.00070 -0.00201
Cl36 -0.00167 0.00044 0.00169
K1 -0.00544 -0.00226 -0.00337
K2 -0.00570 -0.00244 -0.00174
K3 0.00112 -0.00144 0.00028
K4 -0.00040 -0.00039 -0.00013
V1 0.00070 0.00027 -0.00271
V2 0.00146 -0.00021 -0.00050
V3 0.00239 -0.00126 0.00055
V4 -0.00035 0.00138 0.00034
V5 0.00101 -0.00115 -0.00075
V6 -0.00130 -0.00035 0.00207
V7 0.00122 0.00033 -0.00249
V8 -0.00303 -0.00028 -0.00110
V9 0.00139 -0.00013 -0.00254
V10 0.00213 -0.00043 0.00137
V11 0.00184 -0.00240 -0.00056
V12 -0.01892 0.00419 0.01741
Rb1 -0.00093 0.00060 0.00063
Rb2 0.00120 0.00001 -0.00100
Rb3 -0.00052 0.00066 -0.00036
Rb4 0.00006 0.00259 -0.00320
Tl1 0.00357 -0.00165 -0.00144
Tl2 0.00266 0.00033 0.00141
Tl3 -0.00417 0.00320 0.00043
Tl4 0.00197 -0.00223 0.00036

Cl33 moved by 0.00596 0.01376 0.00000; energy -139169.388517
Cl1 -0.00067 0.00072 0.00021
Cl2 0.00212 0.00063 -0.00376
Cl3 0.00037 0.00040 -0.00141
Cl4 -0.00160 0.00152 0.00269
Cl5 0.00096 -0.00157 -0.00133
Cl6 0.00014 0.00124 -0.00191
Cl7 0.00141 -0.00043 0.00169
Cl8 -0.00137 -0.00030 -0.00241
Cl9 0.00308 0.00490 0.00003
Cl10 -0.00159 -0.00039 -0.00182
Cl11 0.00155 0.00055 -0.00095
Cl12 -0.00047 0.00207 0.00198
Cl13 0.00018 -0.00001 0.00104
Cl14 0.00028 0.00072 0.00008
Cl15 -0.00125 0.00128 -0.00059
Cl16 -0.00004 0.00039 0.00164
Cl17 0.00006 0.00181 -0.00129
Cl18 -0.00080 0.00064 0.00112
Cl19 0.00044 0.00056 0.00105
Cl20 -0.00207 0.00026 -0.00075
Cl21 0.00163 0.00411 0.00067
Cl22 -0.00193 0.00097 -0.00038
Cl23 -0.00029 0.00074 0.00038
Cl24 -0.00227 -0.00023 0.00099
Cl25 0.00004 -0.00136 0.00158
Cl26 -0.00352 0.00250 0.00242
Cl27 -0.00198 -0.00048 -0.00080
Cl28 -0.00045 0.00044 -0.00035
Cl29 0.00212 -0.00052 -0.00064
Cl30 -0.00127 0.00349 0.00517
Cl31 0.00004 -0.00102 0.00193
Cl32 -0.00151 0.00195 -0.00212
Cl33 -0.01198 -0.03813 0.00326
Cl34 -0.00118 0.00128 -0.00013
Cl35 0.00050 -0.00131 -0.00211
Cl36 -0.00178 0.00040 0.00177
K1 0.00475 0.00237 0.00230
K2 0.00595 0.00189 0.00071
K3 0.00082 -0.00209 0.00022
K4 -0.00014 0.00000 -0.00018
V1 0.00073 -0.00023 -0.00251
V2 0.00097 0.00087 0.00019
V3 0.00099 -0.00023 0.00260
V4 -0.00120 -0.00115 0.00208
V5 0.00180 -0.00114 0.00029
V6 -0.00126 -0.00062 0.00225
V7 0.00089 0.00023 -0.00249
V8 -0.00190 -0.00228 -0.00259
V9 0.00172 -0.00009 -0.00272
V10 0.00105 -0.00076 0.00133
V11 0.00161 -0.00182 -0.00079
V12 0.00285 0.00799 -0.00206
Rb1 -0.00095 0.00053 0.00086
Rb2 0.00075 -0.00096 -0.00102
Rb3 -0.00077 0.00051 -0.00059
Rb4 -0.00051 0.00684 -0.00569
Tl1 0.00366 -0.00205 -0.00100
Tl2 0.00269 0.00040 0.00144
Tl3 -0.00322 0.00610 -0.00020
Tl4 0.00187 -0.00217 0.00064

Cl33 moved by -0.00596 -0.01376 0.00000; energy -139169.388527
Cl1 -0.00099 0.00067 0.00069
Cl2 -0.00354 0.00135 0.00217
Cl3 0.00027 0.00025 -0.00161
Cl4 -0.00069 -0.00005 0.00028
Cl5 0.00109 -0.00040 -0.00078
Cl6 -0.00085 -0.00014 0.00510
Cl7 0.00097 -0.00092 0.00224
Cl8 -0.00173 0.00026 -0.00259
Cl9 -0.00085 -0.00441 0.00087
Cl10 -0.00166 -0.00012 -0.00163
Cl11 0.00136 0.00179 -0.00174
Cl12 -0.00051 0.00206 0.00214
Cl13 0.00054 -0.00080 0.00063
Cl14 0.00068 -0.00062 0.00044
Cl15 -0.00131 0.00107 -0.00019
Cl16 -0.00026 -0.00014 0.00159
Cl17 0.00051 -0.00087 0.00079
Cl18 -0.00135 -0.00082 0.00117
Cl19 0.00068 0.00132 0.00119
Cl20 -0.00184 0.00025 -0.00099
Cl21 -0.00161 -0.00427 -0.00008
Cl22 -0.00188 0.00093 -0.00011
Cl23 0.00124 -0.00295 -0.00277
Cl24 -0.00233 -0.00036 0.00130
Cl25 0.00146 0.00127 0.00120
Cl26 0.00063 -0.00211 -0.00357
Cl27 -0.00195 -0.00012 -0.00084
Cl28 -0.00245 0.00010 0.00253
Cl29 0.00178 -0.00026 -0.00112
Cl30 -0.00201 0.00069 -0.00290
Cl31 0.00006 -0.00136 0.00147
Cl32 -0.00117 0.00136 -0.00179
Cl33 0.01260 0.03713 -0.00176
Cl34 -0.00103 0.00102 -0.00028
Cl35 0.00021 -0.00102 -0.00164
Cl36 -0.00175 0.00050 0.00145
K1 -0.00420 -0.00297 -0.00290
K2 -0.00273 -0.00265 -0.00133
K3 0.00160 0.00021 0.00020
K4 -0.00024 -0.00076 -0.00006
V1 0.00101 0.00045 -0.00261
V2 0.00101 -0.00073 0.00053
V3 0.00106 -0.00175 0.00117
V4 0.00040 0.00032 -0.00041
V5 0.00140 -0.00130 -0.00081
V6 -0.00102 0.00030 0.00308
V7 0.00040 0.00061 -0.00340
V8 -0.00193 0.00190 -0.00021
V9 0.00192 -0.00069 -0.00186
V10 0.00171 -0.00030 0.00084
V11 0.00058 -0.00080 0.00116
V12 -0.00473 -0.00803 -0.00116
Rb1 -0.00101 0.00064 0.00065
Rb2 0.00098 0.00072 -0.00079
Rb3 -0.00043 0.00081 -0.00013
Rb4 0.00356 -0.00781 0.00306
Tl1 0.00379 -0.00156 -0.00185
Tl2 0.00258 0.00042 0.00140
Tl3 0.00008 -0.00508 0.00373
Tl4 0.00187 -0.00225 0.00086

Cl33 moved by 0.00156 0.00347 0.01451; energy -139169.388241
Cl1 -0.00098 0.00045 0.00060
Cl2 -0.00287 -0.00046 -0.00163
Cl3 0.00039 0.00053 -0.00098
Cl4 -0.00216 0.00344 0.00391
Cl5 0.00073 -0.00161 -0.00137
Cl6 -0.00113 -0.00396 0.00491
Cl7 0.00098 -0.00097 0.00236
Cl8 -0.00170 0.00007 -0.00185
Cl9 0.00183 0.00190 -0.00121
Cl10 -0.00170 -0.00028 -0.00095
Cl11 0.00167 0.00144 -0.00207
Cl12 -0.00046 0.00206 0.00292
Cl13 0.00026 0.00006 0.00123
Cl14 0.00037 0.00025 -0.00018
Cl15 -0.00134 0.00096 0.00028
Cl16 -0.00004 0.00009 0.00163
Cl17 0.00010 0.00122 -0.00065
Cl18 -0.00090 0.00017 0.00099
Cl19 0.00045 0.00086 0.00278
Cl20 -0.00235 0.00041 -0.00047
Cl21 0.00043 0.00063 -0.00119
Cl22 -0.00183 0.00080 0.00031
Cl23 0.00077 -0.00163 -0.00205
Cl24 -0.00242 -0.00042 0.00210
Cl25 -0.00187 0.00075 0.00458
Cl26 -0.00287 0.00378 0.00008
Cl27 -0.00207 -0.00025 -0.00022
Cl28 -0.00337 -0.00071 0.00309
Cl29 0.00186 -0.00019 -0.00099
Cl30 0.00083 0.00646 0.00655
Cl31 0.00024 -0.00082 0.00229
Cl32 -0.00132 0.00165 -0.00161
Cl33 0.01478 -0.01497 -0.07849
Cl34 -0.00098 0.00125 0.00066
Cl35 0.00097 -0.00151 -0.00262
Cl36 -0.00161 0.00054 0.00268
K1 0.00354 0.00127 0.00326
K2 0.00478 0.00085 0.00233
K3 0.00127 -0.00123 0.00103
K4 -0.00052 -0.00006 -0.00136
V1 0.00083 0.00010 -0.00331
V2 0.00207 -0.00040 -0.00046
V3 0.00205 -0.00047 0.00147
V4 0.00011 0.00081 0.00235
V5 0.00177 -0.00071 -0.00176
V6 -0.00087 -0.00116 0.00265
V7 0.00084 0.00054 -0.00298
V8 -0.00237 -0.00245 -0.00050
V9 0.00149 -0.00079 -0.00401
V10 0.00202 0.00003 0.00085
V11 0.00179 -0.00268 -0.00071
V12 -0.02014 0.01131 0.05376
Rb1 -0.00097 0.00070 0.00006
Rb2 0.00084 -0.00030 -0.00046
Rb3 -0.00077 0.00037 -0.00131
Rb4 0.00265 -0.00381 0.00211
Tl1 0.00377 -0.00145 -0.00260
Tl2 0.00228 0.00047 0.00010
Tl3 -0.00095 -0.00063 0.00490
Tl4 0.00178 -0.00227 -0.00081

Cl33 moved by -0.00156 -0.00347 -0.01451; energy -139169.388244
Cl1 -0.00069 0.00096 0.00029
Cl2 0.00152 0.00242 -0.00007
Cl3 0.00026 0.00012 -0.00206
Cl4 -0.00009 -0.00207 -0.00101
Cl5 0.00132 -0.00038 -0.00076
Cl6 0.00037 0.00503 -0.00172
Cl7 0.00140 -0.00038 0.00159
Cl8 -0.00142 -0.00010 -0.00315
Cl9 0.00049 -0.00125 0.00211
Cl10 -0.00156 -0.00023 -0.00250
Cl11 0.00124 0.00088 -0.00059
Cl12 -0.00052 0.00207 0.00120
Cl13 0.00046 -0.00087 0.00044
Cl14 0.00059 -0.00016 0.00067
Cl15 -0.00124 0.00138 -0.00106
Cl16 -0.00026 0.00017 0.00161
Cl17 0.00049 -0.00026 0.00012
Cl18 -0.00127 -0.00033 0.00131
Cl19 0.00067 0.00102 -0.00056
Cl20 -0.00154 0.00009 -0.00129
Cl21 -0.00045 -0.00093 0.00177
Cl22 -0.00199 0.00111 -0.00080
Cl23 0.00018 -0.00056 -0.00031
Cl24 -0.00219 -0.00016 0.00019
Cl25 0.00329 -0.00082 -0.00174
Cl26 0.00004 -0.00340 -0.00129
Cl27 -0.00187 -0.00035 -0.00143
Cl28 0.00049 0.00128 -0.00090
Cl29 0.00203 -0.00058 -0.00081
Cl30 -0.00407 -0.00219 -0.00417
Cl31 -0.00012 -0.00157 0.00112
Cl32 -0.00135 0.00166 -0.00231
Cl33 -0.01208 0.01320 0.07624
Cl34 -0.00124 0.00105 -0.00106
Cl35 -0.00024 -0.00082 -0.00111
Cl36 -0.00193 0.00037 0.00055
K1 -0.00306 -0.00192 -0.00386
K2 -0.00173 -0.00162 -0.00302
K3 0.00115 -0.00066 -0.00061
K4 0.00014 -0.00070 0.00112
V1 0.00090 0.00013 -0.00182
V2 -0.00009 0.00053 0.00117
V3 0.00001 -0.00149 0.00233
V4 -0.00091 -0.00163 -0.00066
V5 0.00141 -0.00174 0.00124
V6 -0.00141 0.00087 0.00267
V7 0.00045 0.00031 -0.00289
V8 -0.00146 0.00206 -0.00226
V9 0.00215 0.00002 -0.00056
V10 0.00074 -0.00110 0.00131
V11 0.00039 0.00003 0.00110
V12 0.01638 -0.01062 -0.05320
Rb1 -0.00099 0.00048 0.00145
Rb2 0.00088 0.00007 -0.00137
Rb3 -0.00043 0.00096 0.00059
Rb4 0.00051 0.00270 -0.00456
Tl1 0.00368 -0.00215 -0.00025
Tl2 0.00299 0.00035 0.00274
Tl3 -0.00236 0.00187 -0.00145
Tl4 0.00195 -0.00215 0.00230

Cl34 moved by 0.01500 0.00006 0.00000; energy -139169.388446
Cl1 -0.00043 0.00074 0.00060
Cl2 -0.00076 0.00086 -0.00077
Cl3 0.00023 0.00034 -0.00169
Cl4 -0.00111 0.00085 0.00142
Cl5 0.00105 -0.00077 -0.00099
Cl6 -0.00011 -0.00085 0.00296
Cl7 0.00142 -0.00066 0.00180
Cl8 -0.00204 -0.00019 -0.00255
Cl9 0.00115 0.00033 0.00070
Cl10 -0.00177 0.00178 -0.00192
Cl11 0.00137 0.00119 -0.00125
Cl12 0.00093 -0.00044 -0.00009
Cl13 0.00566 0.00088 -0.00358
Cl14 0.00069 0.00027 0.00017
Cl15 -0.00123 0.00055 -0.00134
Cl16 -0.00037 0.00012 0.00152
Cl17 -0.00071 0.00118 -0.00019
Cl18 -0.00039 -0.00007 0.00154
Cl19 0.00182 0.00026 0.00205
Cl20 -0.00249 0.00013 -0.00033
Cl21 0.00017 -0.00019 0.00030
Cl22 -0.00285 0.00279 -0.00070
Cl23 0.00039 -0.00095 -0.00096
Cl24 0.00091 -0.00020 -0.00003
Cl25 0.00155 -0.00295 -0.00070
Cl26 -0.00164 -0.00039 -0.00265
Cl27 -0.00081 0.00027 -0.00249
Cl28 -0.00147 0.00026 0.00100
Cl29 0.00107 0.00069 0.00187
Cl30 -0.00109 0.00208 0.00157
Cl31 0.00046 -0.00142 0.00186
Cl32 -0.00183 0.00293 -0.00069
Cl33 0.00049 -0.00066 0.00069
Cl34 -0.04835 0.00297 0.01636
Cl35 0.00022 -0.00119 -0.00173
Cl36 -0.00123 0.00016 0.00116
K1 0.00041 -0.00019 -0.00044
K2 0.00142 -0.00043 -0.00055
K3 0.00141 -0.00092 -0.00004
K4 -0.00018 -0.00010 -0.00004
V1 0.00091 0.00043 -0.00197
V2 0.00151 -0.00019 0.00072
V3 0.00196 -0.00118 0.00159
V4 -0.00092 -0.00027 0.00032
V5 0.00056 -0.00094 0.00037
V6 -0.00072 -0.00065 0.00270
V7 0.00071 -0.00087 -0.00255
V8 -0.00308 0.00008 -0.00055
V9 0.00103 -0.00026 -0.00206
V10 0.00215 -0.00053 0.00117
V11 0.01906 -0.00575 -0.02037
V12 -0.00168 0.00087 -0.00105
Rb1 -0.00127 0.00007 0.00119
Rb2 0.00077 -0.00013 -0.00101
Rb3 0.01072 0.00396 0.00202
Rb4 0.00144 -0.00059 -0.00132
Tl1 0.00495 -0.00271 -0.00012
Tl2 0.00826 0.00399 0.00525
Tl3 -0.00146 0.00046 0.00144
Tl4 0.00316 -0.00485 0.00238

Cl34 moved by -0.01500 -0.00006 0.00000; energy -139169.388477
Cl1 -0.00124 0.00066 0.00030
Cl2 -0.00063 0.00110 -0.00086
Cl3 0.00041 0.00032 -0.00132
Cl4 -0.00119 0.00063 0.00157
Cl5 0.00100 -0.00120 -0.00111
Cl6 -0.00061 0.00196 0.00017
Cl7 0.00096 -0.00069 0.00213
Cl8 -0.00107 0.00015 -0.00244
Cl9 0.00116 0.00033 0.00018
Cl10 -0.00147 -0.00229 -0.00152
Cl11 0.00154 0.00114 -0.00143
Cl12 -0.00192 0.00460 0.00422
Cl13 -0.00480 -0.00166 0.00509
Cl14 0.00026 -0.00017 0.00034
Cl15 -0.00132 0.00180 0.00056
Cl16 0.00006 0.00014 0.00171
Cl17 0.00127 -0.00028 -0.00027
Cl18 -0.00177 -0.00011 0.00074
Cl19 -0.00069 0.00161 0.00020
Cl20 -0.00141 0.00038 -0.00142
Cl21 -0.00021 -0.00009 0.00028
Cl22 -0.00096 -0.00089 0.00021
Cl23 0.00056 -0.00126 -0.00143
Cl24 -0.00549 -0.00038 0.00232
Cl25 -0.00007 0.00286 0.00349
Cl26 -0.00123 0.00076 0.00146
Cl27 -0.00315 -0.00089 0.00088
Cl28 -0.00145 0.00028 0.00120
Cl29 0.00285 -0.00145 -0.00362
Cl30 -0.00219 0.00210 0.00063
Cl31 -0.00037 -0.00095 0.00154
Cl32 -0.00085 0.00041 -0.00319
Cl33 0.00027 -0.00040 0.00037
Cl34 0.04655 -0.00055 -0.01625
Cl35 0.00050 -0.00114 -0.00201
Cl36 -0.00232 0.00074 0.00208
K1 0.00032 -0.00038 -0.00002
K2 0.00157 -0.00034 -0.00011
K3 0.00102 -0.00097 0.00045
K4 -0.00021 -0.00067 -0.00020
V1 0.00084 -0.00021 -0.00316
V2 0.00047 0.00033 -0.00001
V3 0.00009 -0.00082 0.00218
V4 0.00012 -0.00055 0.00136
V5 0.00263 -0.00151 -0.00090
V6 -0.00155 0.00033 0.00262
V7 0.00060 0.00172 -0.00332
V8 -0.00074 -0.00047 -0.00221
V9 0.00262 -0.00051 -0.00253
V10 0.00061 -0.00052 0.00099
V11 -0.01683 0.00302 0.02017
V12 -0.00033 -0.00085 -0.00187
Rb1 -0.00069 0.00108 0.00032
Rb2 0.00095 -0.00011 -0.00081
Rb3 -0.01275 -0.00285 -0.00289
Rb4 0.00175 -0.00058 -0.00112
Tl1 0.00246 -0.00080 -0.00274
Tl2 -0.00268 -0.00300 -0.00216
Tl3 -0.00183 0.00075 0.00204
Tl4 0.00058 0.00038 -0.00085

Cl34 moved by 0.00596 0.01376 0.00000; energy -139169.388547
Cl1 -0.00103 0.00134 0.00027
Cl2 -0.00085 0.00134 -0.00062
Cl3 0.00034 0.00055 -0.00151
Cl4 -0.00112 0.00072 0.00131
Cl5 0.00128 -0.00031 -0.00107
Cl6 -0.00057 0.00181 0.00061
Cl7 0.00121 -0.00042 0.00205
Cl8 -0.00188 -0.00079 -0.00250
Cl9 0.00112 0.00034 0.00030
Cl10 -0.00010 0.00354 -0.00143
Cl11 0.00152 0.00117 -0.00150
Cl12 -0.00222 0.00520 0.00385
Cl13 0.00324 -0.00074 -0.00195
Cl14 0.00064 0.00008 0.00003
Cl15 -0.00153 0.00186 0.00049
Cl16 -0.00021 0.00031 0.00167
Cl17 0.00083 0.00134 -0.00399
Cl18 -0.00112 -0.00059 0.00092
Cl19 0.00144 0.00018 0.00205
Cl20 -0.00105 0.00078 -0.00182
Cl21 0.00001 -0.00026 0.00022
Cl22 -0.00008 0.00491 -0.00055
Cl23 0.00052 -0.00102 -0.00129
Cl24 -0.00066 -0.00054 0.00107
Cl25 -0.00136 0.00229 0.00439
Cl26 -0.00210 -0.00117 -0.00042
Cl27 -0.00121 -0.00033 -0.00181
Cl28 -0.00139 0.00010 0.00117
Cl29 0.00232 0.00080 0.00265
Cl30 -0.00147 0.00201 0.00140
Cl31 -0.00092 -0.00080 0.00076
Cl32 -0.00158 0.00257 -0.00112
Cl33 0.00029 -0.00040 0.00066
Cl34 -0.01812 -0.03213 -0.00088
Cl35 0.00033 -0.00123 -0.00166
Cl36 -0.00187 -0.00039 0.00129
K1 0.00045 -0.00014 -0.00024
K2 0.00132 -0.00054 -0.00058
K3 0.00128 -0.00060 0.00017
K4 -0.00045 -0.00145 -0.00018
V1 0.00098 -0.00070 -0.00265
V2 0.00106 0.00051 0.00086
V3 0.00102 -0.00290 0.00076
V4 -0.00019 -0.00059 0.00125
V5 0.00114 -0.00070 -0.00065
V6 -0.00140 -0.00092 0.00275
V7 -0.00014 -0.00028 -0.00185
V8 -0.00197 0.00054 -0.00075
V9 0.00180 0.00003 -0.00206
V10 0.00150 -0.00022 0.00061
V11 0.00451 0.00657 -0.00026
V12 -0.00054 -0.00046 -0.00244
Rb1 -0.00137 -0.00090 0.00067
Rb2 0.00086 -0.00024 -0.00069
Rb3 0.00639 0.00323 0.00121
Rb4 0.00155 -0.00064 -0.00142
Tl1 0.00229 0.00241 -0.00300
Tl2 0.00638 0.00385 0.00416
Tl3 -0.00170 0.00036 0.00214
Tl4 0.00260 0.00166 -0.00087

Cl34 moved by -0.00596 -0.01376 0.00000; energy -139169.388528
Cl1 -0.00064 0.00005 0.00062
Cl2 -0.00053 0.00062 -0.00101
Cl3 0.00030 0.00011 -0.00150
Cl4 -0.00118 0.00077 0.00168
Cl5 0.00077 -0.00167 -0.00104
Cl6 -0.00015 -0.00071 0.00253
Cl7 0.00118 -0.00093 0.00188
Cl8 -0.00122 0.00075 -0.00249
Cl9 0.00119 0.00031 0.00059
Cl10 -0.00321 -0.00419 -0.00202
Cl11 0.00139 0.00116 -0.00117
Cl12 0.00125 -0.00107 0.00027
Cl13 -0.00249 -0.00010 0.00357
Cl14 0.00032 0.00002 0.00048
Cl15 -0.00103 0.00049 -0.00126
Cl16 -0.00010 -0.00006 0.00157
Cl17 -0.00027 -0.00040 0.00343
Cl18 -0.00104 0.00041 0.00136
Cl19 -0.00031 0.00171 0.00020
Cl20 -0.00286 -0.00028 0.00009
Cl21 -0.00005 -0.00002 0.00036
Cl22 -0.00367 -0.00286 0.00005
Cl23 0.00044 -0.00119 -0.00110
Cl24 -0.00394 -0.00004 0.00123
Cl25 0.00290 -0.00239 -0.00163
Cl26 -0.00076 0.00155 -0.00075
Cl27 -0.00274 -0.00027 0.00018
Cl28 -0.00153 0.00044 0.00103
Cl29 0.00158 -0.00156 -0.00446
Cl30 -0.00181 0.00218 0.00081
Cl31 0.00103 -0.00158 0.00266
Cl32 -0.00109 0.00075 -0.00278
Cl33 0.00047 -0.00066 0.00041
Cl34 0.01611 0.03436 0.00011
Cl35 0.00038 -0.00110 -0.00209
Cl36 -0.00166 0.00129 0.00193
K1 0.00029 -0.00042 -0.00023
K2 0.00167 -0.00024 -0.00008
K3 0.00115 -0.00128 0.00024
K4 0.00007 0.00068 -0.00006
V1 0.00076 0.00093 -0.00248
V2 0.00092 -0.00037 -0.00014
V3 0.00103 0.00091 0.00303
V4 -0.00061 -0.00022 0.00043
V5 0.00205 -0.00175 0.00012
V6 -0.00087 0.00061 0.00257
V7 0.00144 0.00114 -0.00402
V8 -0.00185 -0.00093 -0.00203
V9 0.00184 -0.00081 -0.00252
V10 0.00126 -0.00085 0.00156
V11 -0.00244 -0.00915 0.00091
V12 -0.00148 0.00047 -0.00048
Rb1 -0.00059 0.00208 0.00083
Rb2 0.00085 0.00000 -0.00113
Rb3 -0.00786 -0.00191 -0.00198
Rb4 0.00163 -0.00054 -0.00102
Tl1 0.00503 -0.00585 0.00012
Tl2 -0.00094 -0.00300 -0.00118
Tl3 -0.00159 0.00085 0.00134
Tl4 0.00122 -0.00622 0.00249

Cl34 moved by 0.00156 0.00347 0.01451; energy -139169.388263
Cl1 -0.00098 0.00091 -0.00008
Cl2 -0.00075 0.00147 -0.00052
Cl3 0.00045 0.00030 -0.00155
Cl4 -0.00109 0.00057 0.00222
Cl5 0.00124 -0.00071 -0.00122
Cl6 -0.00058 0.00128 0.00124
Cl7 0.00102 -0.00046 0.00236
Cl8 -0.00167 -0.00021 -0.00217
Cl9 0.00118 0.00030 0.00106
Cl10 -0.00146 0.00080 -0.00357
Cl11 0.00133 0.00106 -0.00026
Cl12 0.00089 0.00016 0.00073
Cl13 -0.00210 -0.00200 0.00008
Cl14 0.00031 -0.00025 0.00047
Cl15 -0.00183 0.00319 0.00142
Cl16 -0.00015 0.00025 0.00224
Cl17 -0.00049 -0.00445 0.00330
Cl18 -0.00138 -0.00070 0.00084
Cl19 0.00129 0.00040 0.00251
Cl20 -0.00249 -0.00002 -0.00005
Cl21 -0.00021 -0.00021 0.00117
Cl22 -0.00158 0.00218 -0.00215
Cl23 0.00053 -0.00109 0.00000
Cl24 0.00096 0.00022 -0.00029
Cl25 -0.00085 0.00388 0.00200
Cl26 -0.00406 0.00097 0.00261
Cl27 -0.00330 -0.00118 0.00061
Cl28 -0.00141 0.00027 0.00176
Cl29 0.00454 0.00384 0.00412
Cl30 -0.00175 0.00231 0.00103
Cl31 0.00043 -0.00132 0.00239
Cl32 -0.00165 0.00277 -0.00060
Cl33 0.00029 -0.00039 0.00141
Cl34 0.00921 -0.01430 -0.07340
Cl35 0.00051 -0.00116 -0.00056
Cl36 -0.00127 0.00003 0.00052
K1 0.00032 -0.00027 -0.00130
K2 0.00129 -0.00073 -0.00141
K3 0.00088 -0.00060 -0.00119
K4 -0.00021 -0.00072 0.00091
V1 0.00083 -0.00049 -0.00278
V2 0.00101 0.00026 -0.00103
V3 0.00049 -0.00343 0.00288
V4 -0.00023 -0.00029 0.00079
V5 0.00176 -0.00150 -0.00129
V6 -0.00100 -0.00044 0.00176
V7 0.00131 0.00189 -0.00142
V8 -0.00081 0.00033 -0.00196
V9 0.00202 0.00034 -0.00230
V10 0.00137 -0.00051 -0.00060
V11 -0.01561 0.00854 0.04992
V12 -0.00027 -0.00142 -0.00243
Rb1 -0.00088 0.00006 0.00143
Rb2 0.00085 -0.00002 -0.00185
Rb3 0.00331 0.00211 0.00232
Rb4 0.00156 -0.00067 -0.00264
Tl1 0.00319 -0.00176 0.00204
Tl2 0.00572 0.00370 0.00609
Tl3 -0.00153 0.00093 0.00037
Tl4 0.00151 -0.00404 0.00403

Cl34 moved by -0.00156 -0.00347 -0.01451; energy -139169.388248
Cl1 -0.00069 0.00050 0.00098
Cl2 -0.00063 0.00049 -0.00113
Cl3 0.00020 0.00034 -0.00150
Cl4 -0.00119 0.00090 0.00077
Cl5 0.00082 -0.00127 -0.00089
Cl6 -0.00015 -0.00019 0.00193
Cl7 0.00136 -0.00088 0.00159
Cl8 -0.00144 0.00018 -0.00281
Cl9 0.00113 0.00035 -0.00017
Cl10 -0.00179 -0.00129 0.00013
Cl11 0.00158 0.00126 -0.00242
Cl12 -0.00186 0.00395 0.00336
Cl13 0.00277 0.00120 0.00164
Cl14 0.00065 0.00034 0.00004
Cl15 -0.00077 -0.00077 -0.00213
Cl16 -0.00015 0.00001 0.00100
Cl17 0.00110 0.00543 -0.00384
Cl18 -0.00079 0.00053 0.00147
Cl19 -0.00015 0.00147 -0.00025
Cl20 -0.00140 0.00053 -0.00172
Cl21 0.00019 -0.00008 -0.00058
Cl22 -0.00225 -0.00028 0.00165
Cl23 0.00043 -0.00111 -0.00238
Cl24 -0.00551 -0.00079 0.00256
Cl25 0.00232 -0.00398 0.00081
Cl26 0.00128 -0.00062 -0.00384
Cl27 -0.00067 0.00057 -0.00223
Cl28 -0.00152 0.00027 0.00045
Cl29 -0.00069 -0.00468 -0.00603
Cl30 -0.00152 0.00187 0.00122
Cl31 -0.00032 -0.00106 0.00101
Cl32 -0.00103 0.00054 -0.00331
Cl33 0.00049 -0.00068 -0.00034
Cl34 -0.01335 0.01723 0.07635
Cl35 0.00021 -0.00117 -0.00319
Cl36 -0.00227 0.00087 0.00270
K1 0.00041 -0.00029 0.00083
K2 0.00170 -0.00004 0.00075
K3 0.00155 -0.00129 0.00162
K4 -0.00017 -0.00004 -0.00115
V1 0.00091 0.00070 -0.00234
V2 0.00098 -0.00013 0.00175
V3 0.00157 0.00146 0.00088
V4 -0.00057 -0.00052 0.00088
V5 0.00144 -0.00094 0.00076
V6 -0.00127 0.00012 0.00357
V7 -0.00002 -0.00104 -0.00447
V8 -0.00304 -0.00074 -0.00084
V9 0.00162 -0.00111 -0.00228
V10 0.00140 -0.00056 0.00276
V11 0.01953 -0.01181 -0.05305
V12 -0.00174 0.00147 -0.00050
Rb1 -0.00108 0.00110 0.00009
Rb2 0.00087 -0.00023 0.00003
Rb3 -0.00457 -0.00078 -0.00301
Rb4 0.00163 -0.00051 0.00020
Tl1 0.00426 -0.00185 -0.00487
Tl2 -0.00023 -0.00277 -0.00312
Tl3 -0.00175 0.00027 0.00311
Tl4 0.00224 -0.00044 -0.00250

Cl35 moved by 0.01500 0.00006 0.00000; energy -139169.388480
Cl1 -0.00090 0.00062 0.00059
Cl2 -0.00071 0.00013 0.00026
Cl3 0.00016 0.00023 -0.00143
Cl4 -0.00100 0.00084 0.00140
Cl5 0.00094 -0.00077 -0.00119
Cl6 -0.00026 0.00034 0.00177
Cl7 0.00181 -0.00064 0.00154
Cl8 -0.00273 0.00076 -0.00246
Cl9 0.00142 -0.00017 0.00057
Cl10 -0.00168 -0.00020 -0.00161
Cl11 0.00151 0.00323 -0.00137
Cl12 -0.00035 0.00199 0.00225
Cl13 0.00043 -0.00028 0.00097
Cl14 0.00051 0.00003 0.00025
Cl15 -0.00142 0.00064 0.00184
Cl16 0.00059 -0.00273 0.00382
Cl17 0.00014 0.00053 -0.00022
Cl18 -0.00092 -0.00018 0.00115
Cl19 0.00141 0.00082 0.00051
Cl20 -0.00196 0.00052 -0.00085
Cl21 0.00178 -0.00060 0.00010
Cl22 -0.00199 0.00097 -0.00018
Cl23 0.00037 0.00102 -0.00144
Cl24 -0.00214 -0.00036 0.00137
Cl25 0.00065 -0.00004 0.00164
Cl26 -0.00002 0.00090 0.00121
Cl27 -0.00176 -0.00010 -0.00061
Cl28 0.00375 0.00157 0.00573
Cl29 0.00155 -0.00036 -0.00113
Cl30 -0.00120 0.00207 0.00109
Cl31 0.00014 -0.00164 0.00158
Cl32 -0.00241 0.00279 -0.00484
Cl33 0.00174 -0.00096 0.00112
Cl34 -0.00125 0.00118 -0.00003
Cl35 -0.04547 -0.00021 -0.01827
Cl36 -0.00175 0.00041 0.00159
K1 0.00249 -0.00227 -0.00066
K2 0.00809 0.00212 -0.00410
K3 0.00300 -0.00292 -0.00098
K4 -0.00022 -0.00036 -0.00021
V1 0.00023 0.00059 -0.00331
V2 0.00107 -0.00132 -0.00023
V3 0.00147 -0.00120 0.00156
V4 -0.00053 0.00012 0.00074
V5 0.00033 -0.00096 -0.00141
V6 0.00000 -0.00038 0.00299
V7 0.00074 0.00028 -0.00304
V8 -0.00283 -0.00046 -0.00103
V9 0.00158 -0.00003 -0.00217
V10 0.01915 -0.00450 0.01959
V11 0.00167 -0.00144 -0.00045
V12 -0.00159 0.00041 -0.00242
Rb1 -0.00105 0.00055 0.00078
Rb2 0.00049 -0.00026 -0.00083
Rb3 -0.00064 0.00064 -0.00043
Rb4 0.01108 0.00212 -0.00311
Tl1 0.00371 -0.00176 -0.00183
Tl2 0.00286 0.00046 0.00150
Tl3 -0.00195 0.00043 0.00170
Tl4 0.00189 -0.00223 0.00058

Cl35 moved by -0.01500 -0.00006 0.00000; energy -139169.388471
Cl1 -0.00077 0.00077 0.00031
Cl2 -0.00069 0.00183 -0.00188
Cl3 0.00049 0.00043 -0.00158
Cl4 -0.00130 0.00064 0.00159
Cl5 0.00111 -0.00121 -0.00092
Cl6 -0.00046 0.00075 0.00137
Cl7 0.00059 -0.00071 0.00238
Cl8 -0.00036 -0.00077 -0.00249
Cl9 0.00088 0.00082 0.00032
Cl10 -0.00157 -0.00031 -0.00183
Cl11 0.00141 -0.00090 -0.00131
Cl12 -0.00062 0.00214 0.00187
Cl13 0.00029 -0.00053 0.00069
Cl14 0.00045 0.00007 0.00026
Cl15 -0.00111 0.00171 -0.00262
Cl16 -0.00088 0.00299 -0.00061
Cl17 0.00043 0.00041 -0.00029
Cl18 -0.00124 0.00001 0.00113
Cl19 -0.00029 0.00106 0.00171
Cl20 -0.00195 -0.00001 -0.00089
Cl21 -0.00182 0.00033 0.00049
Cl22 -0.00183 0.00093 -0.00031
Cl23 0.00057 -0.00323 -0.00096
Cl24 -0.00246 -0.00022 0.00093
Cl25 0.00084 -0.00005 0.00117
Cl26 -0.00279 -0.00051 -0.00236
Cl27 -0.00217 -0.00051 -0.00103
Cl28 -0.00680 -0.00105 -0.00367
Cl29 0.00234 -0.00042 -0.00065
Cl30 -0.00208 0.00211 0.00113
Cl31 -0.00004 -0.00074 0.00182
Cl32 -0.00028 0.00052 0.00094
Cl33 -0.00097 -0.00011 -0.00005
Cl34 -0.00097 0.00112 -0.00036
Cl35 0.04587 -0.00215 0.01496
Cl36 -0.00179 0.00050 0.00163
K1 -0.00170 0.00159 0.00018
K2 -0.00544 -0.00308 0.00374
K3 -0.00055 0.00106 0.00143
K4 -0.00016 -0.00041 -0.00005
V1 0.00151 -0.00036 -0.00183
V2 0.00090 0.00146 0.00095
V3 0.00059 -0.00078 0.00221
V4 -0.00028 -0.00093 0.00094
V5 0.00285 -0.00149 0.00090
V6 -0.00227 0.00008 0.00233
V7 0.00056 0.00057 -0.00284
V8 -0.00101 0.00006 -0.00176
V9 0.00206 -0.00075 -0.00241
V10 -0.01640 0.00353 -0.01795
V11 0.00053 -0.00119 0.00082
V12 -0.00043 -0.00038 -0.00051
Rb1 -0.00090 0.00062 0.00072
Rb2 0.00123 0.00000 -0.00099
Rb3 -0.00056 0.00069 -0.00030
Rb4 -0.00720 -0.00310 0.00054
Tl1 0.00374 -0.00184 -0.00103
Tl2 0.00242 0.00036 0.00132
Tl3 -0.00135 0.00078 0.00180
Tl4 0.00185 -0.00219 0.00090

Cl35 moved by 0.00596 0.01376 0.00000; energy -139169.388515
Cl1 -0.00081 0.00082 0.00034
Cl2 -0.00122 0.00185 -0.00212
Cl3 0.00023 0.00064 -0.00173
Cl4 -0.00100 0.00128 0.00153
Cl5 0.00109 -0.00071 -0.00122
Cl6 -0.00047 0.00062 0.00149
Cl7 0.00133 -0.00084 0.00172
Cl8 -0.00091 0.00113 0.00176
Cl9 0.00093 0.00094 0.00035
Cl10 -0.00153 -0.00024 -0.00177
Cl11 0.00392 0.00598 -0.00105
Cl12 -0.00059 0.00218 0.00189
Cl13 0.00038 -0.00034 0.00095
Cl14 0.00054 0.00028 0.00026
Cl15 -0.00185 -0.00021 -0.00043
Cl16 -0.00206 0.00207 -0.00134
Cl17 0.00042 0.00072 -0.00009
Cl18 -0.00119 0.00010 0.00131
Cl19 0.00063 0.00071 0.00121
Cl20 -0.00168 0.00095 -0.00086
Cl21 0.00014 -0.00037 0.00056
Cl22 -0.00188 0.00094 -0.00028
Cl23 0.00204 0.00345 -0.00139
Cl24 -0.00234 -0.00041 0.00126
Cl25 0.00070 -0.00020 0.00143
Cl26 -0.00052 0.00026 0.00057
Cl27 -0.00174 -0.00023 -0.00059
Cl28 0.00144 0.00000 0.00408
Cl29 0.00180 -0.00079 -0.00086
Cl30 -0.00145 0.00182 0.00105
Cl31 -0.00009 -0.00066 0.00180
Cl32 -0.00100 0.00276 -0.00579
Cl33 0.00049 -0.00066 0.00047
Cl34 -0.00118 0.00111 -0.00011
Cl35 -0.01683 -0.03566 -0.00139
Cl36 -0.00176 0.00042 0.00163
K1 -0.00088 0.00387 0.00062
K2 0.00644 0.00276 -0.00339
K3 0.00003 0.00458 0.00306
K4 -0.00021 -0.00041 -0.00002
V1 0.00123 0.00003 -0.00161
V2 -0.00010 -0.00093 -0.00087
V3 0.00092 -0.00077 0.00235
V4 -0.00029 -0.00107 0.00089
V5 0.00140 -0.00049 -0.00102
V6 -0.00122 -0.00183 0.00382
V7 0.00053 0.00010 -0.00293
V8 -0.00219 -0.00036 -0.00161
V9 0.00180 -0.00070 -0.00239
V10 0.00484 0.00785 0.00097
V11 0.00131 -0.00120 -0.00030
V12 -0.00081 0.00071 -0.00135
Rb1 -0.00110 0.00047 0.00099
Rb2 0.00077 -0.00097 -0.00095
Rb3 -0.00061 0.00072 -0.00044
Rb4 0.00773 0.00201 -0.00254
Tl1 0.00376 -0.00185 -0.00147
Tl2 0.00278 0.00086 0.00136
Tl3 -0.00206 -0.00058 0.00175
Tl4 0.00196 -0.00249 0.00045

Cl35 moved by -0.00596 -0.01376 0.00000; energy -139169.388543
Cl1 -0.00086 0.00057 0.00056
Cl2 -0.00016 0.00010 0.00051
Cl3 0.00041 0.00002 -0.00128
Cl4 -0.00130 0.00021 0.00145
Cl5 0.00096 -0.00127 -0.00088
Cl6 -0.00026 0.00048 0.00165
Cl7 0.00106 -0.00051 0.00222
Cl8 -0.00218 -0.00117 -0.00682
Cl9 0.00137 -0.00028 0.00054
Cl10 -0.00172 -0.00027 -0.00167
Cl11 -0.00109 -0.00381 -0.00164
Cl12 -0.00038 0.00195 0.00223
Cl13 0.00034 -0.00047 0.00071
Cl14 0.00042 -0.00018 0.00025
Cl15 -0.00070 0.00255 -0.00033
Cl16 0.00172 -0.00180 0.00454
Cl17 0.00014 0.00023 -0.00041
Cl18 -0.00097 -0.00028 0.00098
Cl19 0.00049 0.00117 0.00103
Cl20 -0.00223 -0.00045 -0.00089
Cl21 -0.00017 0.00009 0.00001
Cl22 -0.00194 0.00096 -0.00020
Cl23 -0.00104 -0.00552 -0.00101
Cl24 -0.00226 -0.00017 0.00104
Cl25 0.00080 0.00011 0.00138
Cl26 -0.00231 0.00011 -0.00175
Cl27 -0.00219 -0.00037 -0.00105
Cl28 -0.00439 0.00056 -0.00192
Cl29 0.00210 0.00002 -0.00091
Cl30 -0.00183 0.00236 0.00117
Cl31 0.00019 -0.00172 0.00160
Cl32 -0.00168 0.00055 0.00183
Cl33 0.00026 -0.00040 0.00059
Cl34 -0.00103 0.00119 -0.00028
Cl35 0.01742 0.03341 -0.00280
Cl36 -0.00178 0.00048 0.00160
K1 0.00175 -0.00459 -0.00111
K2 -0.00366 -0.00359 0.00291
K3 0.00230 -0.00628 -0.00247
K4 -0.00017 -0.00036 -0.00023
V1 0.00051 0.00021 -0.00352
V2 0.00209 0.00105 0.00161
V3 0.00114 -0.00121 0.00142
V4 -0.00051 0.00026 0.00078
V5 0.00179 -0.00196 0.00049
V6 -0.00105 0.00153 0.00152
V7 0.00077 0.00075 -0.00296
V8 -0.00165 -0.00003 -0.00116
V9 0.00185 -0.00009 -0.00219
V10 -0.00195 -0.00897 0.00151
V11 0.00088 -0.00143 0.00067
V12 -0.00121 -0.00068 -0.00157
Rb1 -0.00086 0.00070 0.00051
Rb2 0.00094 0.00074 -0.00086
Rb3 -0.00059 0.00061 -0.00029
Rb4 -0.00430 -0.00318 0.00006
Tl1 0.00370 -0.00175 -0.00139
Tl2 0.00249 -0.00003 0.00147
Tl3 -0.00122 0.00178 0.00173
Tl4 0.00177 -0.00193 0.00104

Cl35 moved by 0.00156 0.00347 0.01451; energy -139169.388215
Cl1 -0.00088 0.00048 0.00102
Cl2 0.00006 -0.00119 0.00113
Cl3 0.00028 0.00006 -0.00138
Cl4 -0.00106 0.00086 0.00096
Cl5 0.00090 -0.00143 -0.00069
Cl6 -0.00004 0.00014 0.00199
Cl7 0.00140 -0.00093 0.00172
Cl8 -0.00027 0.00509 0.00349
Cl9 0.00101 0.00067 -0.00030
Cl10 -0.00155 -0.00027 -0.00059
Cl11 0.00187 0.00215 -0.00304
Cl12 -0.00049 0.00211 0.00280
Cl13 0.00038 -0.00013 0.00167
Cl14 0.00038 0.00020 0.00028
Cl15 0.00089 -0.00019 0.00274
Cl16 0.00034 -0.00243 0.00087
Cl17 0.00045 0.00098 0.00032
Cl18 -0.00101 0.00020 0.00168
Cl19 0.00063 0.00110 0.00124
Cl20 -0.00198 0.00038 -0.00107
Cl21 -0.00082 0.00022 -0.00030
Cl22 -0.00195 0.00084 0.00070
Cl23 0.00091 0.00032 -0.00298
Cl24 -0.00235 -0.00035 0.00199
Cl25 0.00079 -0.00012 0.00223
Cl26 0.00092 0.00112 0.00174
Cl27 -0.00173 0.00001 -0.00053
Cl28 0.00227 0.00162 0.00189
Cl29 0.00219 -0.00053 0.00131
Cl30 -0.00152 0.00198 0.00159
Cl31 0.00012 -0.00120 0.00173
Cl32 -0.00369 -0.00183 0.00136
Cl33 0.00055 -0.00087 -0.00018
Cl34 -0.00099 0.00131 0.00109
Cl35 -0.01934 -0.00268 -0.07768
Cl36 -0.00187 0.00059 0.00217
K1 -0.00079 0.00247 0.00251
K2 -0.00005 -0.00079 0.00230
K3 0.00001 0.00296 0.00413
K4 -0.00012 -0.00026 -0.00091
V1 0.00040 0.00122 -0.00296
V2 -0.00012 -0.00173 0.00138
V3 0.00122 -0.00024 0.00020
V4 -0.00066 0.00038 0.00068
V5 0.00057 -0.00129 -0.00109
V6 -0.00064 0.00113 0.00431
V7 0.00068 0.00038 -0.00378
V8 -0.00264 -0.00102 -0.00188
V9 0.00179 -0.00064 -0.00243
V10 0.02002 -0.00626 0.05288
V11 0.00084 -0.00201 -0.00184
V12 -0.00197 0.00087 -0.00227
Rb1 -0.00089 0.00082 -0.00005
Rb2 0.00070 -0.00030 0.00007
Rb3 -0.00045 0.00049 -0.00139
Rb4 0.00065 -0.00062 0.00103
Tl1 0.00379 -0.00189 -0.00305
Tl2 0.00301 0.00026 -0.00046
Tl3 -0.00189 0.00049 0.00242
Tl4 0.00175 -0.00266 -0.00075

Cl35 moved by -0.00156 -0.00347 -0.01451; energy -139169.388260
Cl1 -0.00079 0.00092 -0.00012
Cl2 -0.00143 0.00311 -0.00276
Cl3 0.00036 0.00059 -0.00165
Cl4 -0.00122 0.00061 0.00203
Cl5 0.00115 -0.00055 -0.00143
Cl6 -0.00069 0.00096 0.00116
Cl7 0.00098 -0.00042 0.00223
Cl8 -0.00288 -0.00522 -0.00864
Cl9 0.00130 -0.00002 0.00117
Cl10 -0.00170 -0.00024 -0.00285
Cl11 0.00105 0.00020 0.00036
Cl12 -0.00049 0.00203 0.00133
Cl13 0.00033 -0.00068 0.00001
Cl14 0.00058 -0.00011 0.00021
Cl15 -0.00349 0.00256 -0.00355
Cl16 -0.00061 0.00267 0.00241
Cl17 0.00014 -0.00003 -0.00082
Cl18 -0.00117 -0.00036 0.00063
Cl19 0.00049 0.00078 0.00101
Cl20 -0.00192 0.00013 -0.00069
Cl21 0.00080 -0.00051 0.00087
Cl22 -0.00187 0.00107 -0.00119
Cl23 0.00004 -0.00254 0.00058
Cl24 -0.00226 -0.00024 0.00031
Cl25 0.00068 0.00003 0.00057
Cl26 -0.00368 -0.00072 -0.00288
Cl27 -0.00220 -0.00061 -0.00110
Cl28 -0.00521 -0.00108 0.00034
Cl29 0.00170 -0.00024 -0.00304
Cl30 -0.00176 0.00220 0.00066
Cl31 -0.00001 -0.00117 0.00169
Cl32 0.00102 0.00517 -0.00529
Cl33 0.00022 -0.00019 0.00123
Cl34 -0.00122 0.00100 -0.00148
Cl35 0.02183 -0.00063 0.07730
Cl36 -0.00167 0.00032 0.00106
K1 0.00156 -0.00309 -0.00296
K2 0.00298 -0.00001 -0.00293
K3 0.00231 -0.00458 -0.00356
K4 -0.00026 -0.00050 0.00066
V1 0.00134 -0.00100 -0.00218
V2 0.00210 0.00186 -0.00068
V3 0.00083 -0.00172 0.00357
V4 -0.00014 -0.00119 0.00100
V5 0.00264 -0.00114 0.00055
V6 -0.00163 -0.00143 0.00101
V7 0.00060 0.00046 -0.00210
V8 -0.00120 0.00062 -0.00089
V9 0.00185 -0.00013 -0.00216
V10 -0.01887 0.00605 -0.05423
V11 0.00133 -0.00063 0.00220
V12 -0.00005 -0.00083 -0.00064
Rb1 -0.00107 0.00036 0.00156
Rb2 0.00102 0.00005 -0.00189
Rb3 -0.00075 0.00084 0.00066
Rb4 0.00249 -0.00057 -0.00344
Tl1 0.00367 -0.00171 0.00020
Tl2 0.00226 0.00057 0.00329
Tl3 -0.00140 0.00071 0.00108
Tl4 0.00198 -0.00176 0.00224

Cl36 moved by 0.01500 0.00006 0.00000; energy -139169.388450
Cl1 -0.00089 0.00076 0.00057
Cl2 -0.00073 0.00106 -0.00065
Cl3 0.00150 -0.00326 0.00112
Cl4 -0.00093 0.00004 0.00399
Cl5 0.00123 -0.00102 -0.00083
Cl6 -0.00051 0.00053 0.00158
Cl7 0.00111 -0.00038 0.00197
Cl8 -0.00113 -0.00020 -0.00281
Cl9 0.00108 0.00034 0.00051
Cl10 0.00184 -0.00001 0.00035
Cl11 0.00162 0.00106 -0.00123
Cl12 -0.00110 0.00423 0.00196
Cl13 0.00025 -0.00085 0.00147
Cl14 0.00038 0.00007 0.00038
Cl15 -0.00085 0.00119 -0.00057
Cl16 -0.00017 -0.00004 0.00171
Cl17 0.00037 0.00039 -0.00004
Cl18 -0.00115 0.00033 0.00091
Cl19 -0.00025 0.00236 0.00152
Cl20 -0.00021 0.00092 -0.00285
Cl21 -0.00006 -0.00009 0.00029
Cl22 -0.00103 -0.00032 0.00100
Cl23 0.00068 -0.00118 -0.00123
Cl24 -0.00270 0.00177 0.00121
Cl25 0.00180 0.00050 0.00294
Cl26 -0.00154 0.00020 -0.00045
Cl27 0.00382 0.00093 0.00336
Cl28 -0.00119 0.00048 0.00129
Cl29 0.00236 -0.00059 -0.00092
Cl30 -0.00200 0.00208 0.00076
Cl31 -0.00135 -0.00058 -0.00079
Cl32 -0.00104 0.00053 -0.00298
Cl33 0.00029 -0.00051 0.00070
Cl34 -0.00056 0.00080 0.00035
Cl35 0.00037 -0.00116 -0.00198
Cl36 -0.04728 0.00079 -0.01236
K1 0.00063 -0.00027 -0.00032
K2 0.00141 -0.00037 -0.00036
K3 0.00114 -0.00092 0.00020
K4 0.00084 -0.00147 -0.00080
V1 0.00205 0.00045 -0.00230
V2 -0.00051 0.00084 -0.00043
V3 0.00080 -0.00112 0.00154
V4 -0.00023 -0.00064 0.00068
V5 0.00132 -0.00281 -0.00075
V6 -0.00254 0.00052 0.00178
V7 0.00075 0.00046 -0.00337
V8 -0.00152 -0.00044 -0.00144
V9 0.01836 -0.00390 0.01444
V10 0.00083 -0.00038 0.00143
V11 0.00082 -0.00107 -0.00048
V12 -0.00042 -0.00002 -0.00190
Rb1 -0.00119 0.00009 0.00079
Rb2 0.00096 -0.00016 -0.00079
Rb3 0.00734 0.00456 -0.00575
Rb4 0.00171 -0.00075 -0.00128
Tl1 0.00317 -0.00212 -0.00159
Tl2 0.00505 -0.00298 0.00065
Tl3 -0.00177 0.00069 0.00136
Tl4 0.00897 0.00064 -0.00156

Cl36 moved by -0.01500 -0.00006 0.00000; energy -139169.388502
Cl1 -0.00077 0.00063 0.00033
Cl2 -0.00066 0.00090 -0.00098
Cl3 -0.00087 0.00391 -0.00412
Cl4 -0.00141 0.00145 -0.00100
Cl5 0.00082 -0.00095 -0.00128
Cl6 -0.00021 0.00057 0.00156
Cl7 0.00128 -0.00097 0.00196
Cl8 -0.00196 0.00017 -0.00218
Cl9 0.00123 0.00031 0.00038
Cl10 -0.00513 -0.00052 -0.00384
Cl11 0.00129 0.00127 -0.00145
Cl12 0.00015 -0.00010 0.00216
Cl13 0.00048 0.00003 0.00019
Cl14 0.00058 0.00003 0.00014
Cl15 -0.00171 0.00116 -0.00021
Cl16 -0.00014 0.00030 0.00152
Cl17 0.00020 0.00056 -0.00047
Cl18 -0.00101 -0.00050 0.00137
Cl19 0.00136 -0.00051 0.00067
Cl20 -0.00373 -0.00044 0.00115
Cl21 0.00003 -0.00020 0.00028
Cl22 -0.00279 0.00222 -0.00149
Cl23 0.00027 -0.00103 -0.00116
Cl24 -0.00190 -0.00236 0.00109
Cl25 -0.00033 -0.00060 -0.00018
Cl26 -0.00130 0.00018 -0.00074
Cl27 -0.00765 -0.00150 -0.00487
Cl28 -0.00173 0.00007 0.00090
Cl29 0.00154 -0.00018 -0.00085
Cl30 -0.00127 0.00210 0.00146
Cl31 0.00147 -0.00179 0.00418
Cl32 -0.00163 0.00279 -0.00092
Cl33 0.00048 -0.00055 0.00036
Cl34 -0.00165 0.00151 -0.00074
Cl35 0.00034 -0.00116 -0.00177
Cl36 0.04391 0.00015 0.01512
K1 0.00010 -0.00029 -0.00014
K2 0.00159 -0.00041 -0.00030
K3 0.00129 -0.00097 0.00023
K4 -0.00122 0.00066 0.00051
V1 -0.00030 -0.00024 -0.00282
V2 0.00251 -0.00071 0.00113
V3 0.00125 -0.00085 0.00225
V4 -0.00058 -0.00017 0.00101
V5 0.00190 0.00036 0.00023
V6 0.00029 -0.00083 0.00356
V7 0.00055 0.00039 -0.00251
V8 -0.00232 0.00005 -0.00134
V9 -0.01462 0.00300 -0.01838
V10 0.00193 -0.00069 0.00074
V11 0.00136 -0.00156 0.00086
V12 -0.00161 0.00004 -0.00102
Rb1 -0.00077 0.00111 0.00071
Rb2 0.00075 -0.00008 -0.00103
Rb3 -0.00815 -0.00303 0.00469
Rb4 0.00148 -0.00042 -0.00116
Tl1 0.00429 -0.00149 -0.00127
Tl2 0.00016 0.00395 0.00219
Tl3 -0.00152 0.00052 0.00213
Tl4 -0.00588 -0.00524 0.00319

Cl36 moved by 0.00596 0.01376 0.00000; energy -139169.388529
Cl1 -0.00075 0.00099 0.00046
Cl2 -0.00070 0.00104 -0.00068
Cl3 -0.00164 0.00238 -0.00445
Cl4 -0.00164 -0.00064 0.00147
Cl5 0.00100 -0.00069 -0.00091
Cl6 -0.00024 0.00079 0.00170
Cl7 0.00141 0.00004 0.00199
Cl8 -0.00176 -0.00087 -0.00244
Cl9 0.00114 0.00036 0.00034
Cl10 -0.00051 -0.00001 -0.00032
Cl11 0.00147 0.00101 -0.00129
Cl12 0.00128 0.00704 0.00184
Cl13 -0.00004 0.00026 -0.00020
Cl14 0.00052 0.00016 0.00012
Cl15 -0.00153 0.00179 -0.00021
Cl16 -0.00027 0.00050 0.00144
Cl17 0.00017 0.00048 -0.00034
Cl18 -0.00106 0.00020 0.00094
Cl19 0.00123 0.00182 0.00460
Cl20 -0.00120 0.00058 -0.00195
Cl21 0.00002 -0.00012 0.00022
Cl22 -0.00255 0.00248 -0.00149
Cl23 0.00048 -0.00097 -0.00134
Cl24 -0.00043 0.00331 0.00133
Cl25 0.00158 0.00003 0.00253
Cl26 -0.00146 0.00004 -0.00059
Cl27 0.00106 -0.00071 0.00168
Cl28 -0.00127 0.00025 0.00131
Cl29 0.00216 -0.00073 -0.00096
Cl30 -0.00177 0.00172 0.00118
Cl31 0.00037 -0.00007 -0.00206
Cl32 -0.00157 0.00301 -0.00096
Cl33 0.00035 -0.00058 0.00069
Cl34 -0.00115 0.00029 -0.00018
Cl35 0.00032 -0.00117 -0.00178
Cl36 -0.01940 -0.03319 0.00379
K1 0.00048 0.00007 -0.00028
K2 0.00149 -0.00032 -0.00041
K3 0.00120 -0.00098 0.00030
K4 -0.00126 0.00391 0.00224
V1 0.00087 -0.00170 -0.00142
V2 0.00079 0.00103 -0.00004
V3 0.00096 -0.00121 0.00133
V4 -0.00050 -0.00072 0.00088
V5 0.00069 -0.00189 -0.00132
V6 -0.00103 -0.00075 0.00356
V7 0.00053 -0.00008 -0.00255
V8 -0.00200 0.00003 -0.00096
V9 0.00530 0.00762 -0.00175
V10 0.00158 -0.00063 0.00066
V11 0.00121 -0.00066 0.00029
V12 -0.00079 0.00009 -0.00194
Rb1 -0.00140 -0.00095 0.00074
Rb2 0.00080 -0.00028 -0.00063
Rb3 0.00617 0.00454 -0.00506
Rb4 0.00157 -0.00076 -0.00146
Tl1 0.00367 -0.00286 -0.00140
Tl2 0.00219 0.00455 0.00284
Tl3 -0.00163 0.00056 0.00174
Tl4 0.00551 0.00059 -0.00081

Cl36 moved by -0.00596 -0.01376 0.00000; energy -139169.388538
Cl1 -0.00092 0.00041 0.00044
Cl2 -0.00069 0.00092 -0.00095
Cl3 0.00232 -0.00173 0.00147
Cl4 -0.00067 0.00213 0.00150
Cl5 0.00105 -0.00128 -0.00120
Cl6 -0.00048 0.00031 0.00144
Cl7 0.00097 -0.00139 0.00195
Cl8 -0.00134 0.00083 -0.00255
Cl9 0.00116 0.00029 0.00054
Cl10 -0.00275 -0.00050 -0.00313
Cl11 0.00144 0.00132 -0.00139
Cl12 -0.00232 -0.00308 0.00229
Cl13 0.00075 -0.00106 0.00185
Cl14 0.00044 -0.00006 0.00039
Cl15 -0.00103 0.00055 -0.00056
Cl16 -0.00004 -0.00023 0.00179
Cl17 0.00040 0.00047 -0.00017
Cl18 -0.00110 -0.00038 0.00134
Cl19 -0.00011 0.00006 -0.00231
Cl20 -0.00272 -0.00008 0.00021
Cl21 -0.00006 -0.00016 0.00035
Cl22 -0.00127 -0.00058 0.00100
Cl23 0.00047 -0.00123 -0.00105
Cl24 -0.00411 -0.00377 0.00098
Cl25 -0.00011 -0.00012 0.00026
Cl26 -0.00139 0.00033 -0.00060
Cl27 -0.00496 0.00009 -0.00329
Cl28 -0.00165 0.00029 0.00089
Cl29 0.00174 -0.00004 -0.00081
Cl30 -0.00150 0.00246 0.00104
Cl31 -0.00026 -0.00230 0.00552
Cl32 -0.00111 0.00031 -0.00294
Cl33 0.00041 -0.00049 0.00037
Cl34 -0.00106 0.00201 -0.00022
Cl35 0.00039 -0.00115 -0.00197
Cl36 0.01599 0.03405 -0.00015
K1 0.00025 -0.00064 -0.00018
K2 0.00150 -0.00045 -0.00025
K3 0.00123 -0.00091 0.00012
K4 0.00097 -0.00483 -0.00264
V1 0.00086 0.00191 -0.00372
V2 0.00121 -0.00089 0.00075
V3 0.00110 -0.00077 0.00244
V4 -0.00030 -0.00009 0.00081
V5 0.00251 -0.00054 0.00078
V6 -0.00124 0.00043 0.00178
V7 0.00076 0.00092 -0.00332
V8 -0.00184 -0.00042 -0.00181
V9 -0.00179 -0.00835 -0.00310
V10 0.00118 -0.00043 0.00150
V11 0.00097 -0.00197 0.00009
V12 -0.00123 -0.00006 -0.00097
Rb1 -0.00055 0.00212 0.00076
Rb2 0.00092 0.00004 -0.00119
Rb3 -0.00713 -0.00316 0.00413
Rb4 0.00162 -0.00041 -0.00098
Tl1 0.00378 -0.00074 -0.00144
Tl2 0.00295 -0.00357 0.00003
Tl3 -0.00166 0.00065 0.00176
Tl4 -0.00199 -0.00501 0.00233

Cl36 moved by 0.00156 0.00347 0.01451; energy -139169.388274
Cl1 -0.00087 0.00086 0.00043
Cl2 -0.00062 0.00122 -0.00027
Cl3 0.00083 -0.00212 -0.00221
Cl4 0.00119 -0.00059 0.00457
Cl5 0.00112 -0.00067 -0.00068
Cl6 -0.00024 0.00103 0.00205
Cl7 0.00119 -0.00049 0.00179
Cl8 -0.00130 -0.00014 -0.00298
Cl9 0.00106 0.00032 0.00125
Cl10 -0.00248 -0.00003 -0.00236
Cl11 0.00154 0.00113 -0.00058
Cl12 0.00013 0.00371 0.00046
Cl13 0.00104 -0.00236 0.00225
Cl14 0.00047 -0.00015 0.00071
Cl15 -0.00129 0.00131 -0.00077
Cl16 -0.00016 -0.00012 0.00177
Cl17 0.00054 0.00009 0.00004
Cl18 -0.00118 -0.00050 0.00147
Cl19 0.00161 0.00550 0.00584
Cl20 -0.00141 0.00027 -0.00144
Cl21 -0.00011 -0.00020 0.00116
Cl22 -0.00244 0.00201 -0.00156
Cl23 0.00058 -0.00116 -0.00051
Cl24 -0.00193 0.00042 -0.00018
Cl25 0.00315 0.00088 0.00355
Cl26 -0.00134 0.00009 -0.00006
Cl27 0.00151 0.00093 -0.00024
Cl28 -0.00119 0.00050 0.00138
Cl29 0.00204 -0.00048 -0.00049
Cl30 -0.00150 0.00192 0.00264
Cl31 -0.00248 -0.00474 0.00505
Cl32 -0.00134 0.00167 -0.00185
Cl33 0.00030 -0.00034 0.00159
Cl34 -0.00157 0.00079 -0.00120
Cl35 0.00033 -0.00114 -0.00130
Cl36 -0.02060 0.00024 -0.07483
K1 0.00074 -0.00040 -0.00141
K2 0.00162 -0.00055 -0.00119
K3 0.00129 -0.00083 -0.00046
K4 -0.00111 0.00272 0.00331
V1 0.00136 0.00122 -0.00107
V2 -0.00019 0.00002 -0.00031
V3 0.00025 -0.00176 0.00162
V4 -0.00039 -0.00046 0.00018
V5 0.00058 -0.00278 0.00059
V6 -0.00173 0.00080 0.00225
V7 0.00028 0.00116 -0.00281
V8 -0.00177 0.00043 -0.00270
V9 0.02219 -0.00639 0.05089
V10 0.00132 -0.00056 0.00083
V11 0.00021 -0.00045 -0.00041
V12 -0.00112 -0.00057 -0.00315
Rb1 -0.00129 0.00023 0.00150
Rb2 0.00098 0.00008 -0.00166
Rb3 -0.00343 -0.00062 0.00279
Rb4 0.00155 -0.00086 -0.00213
Tl1 0.00374 -0.00191 -0.00079
Tl2 0.00179 0.00388 0.00529
Tl3 -0.00157 0.00049 0.00033
Tl4 0.00008 -0.00252 0.00404

Cl36 moved by -0.00156 -0.00347 -0.01451; energy -139169.388245
Cl1 -0.00079 0.00054 0.00047
Cl2 -0.00076 0.00073 -0.00139
Cl3 -0.00021 0.00279 -0.00087
Cl4 -0.00343 0.00204 -0.00156
Cl5 0.00094 -0.00131 -0.00143
Cl6 -0.00050 0.00007 0.00110
Cl7 0.00119 -0.00085 0.00215
Cl8 -0.00182 0.00011 -0.00202
Cl9 0.00125 0.00032 -0.00036
Cl10 -0.00076 -0.00048 -0.00105
Cl11 0.00137 0.00119 -0.00211
Cl12 -0.00111 0.00043 0.00368
Cl13 -0.00033 0.00159 -0.00060
Cl14 0.00049 0.00025 -0.00021
Cl15 -0.00128 0.00103 0.00000
Cl16 -0.00013 0.00038 0.00146
Cl17 0.00004 0.00086 -0.00055
Cl18 -0.00099 0.00033 0.00083
Cl19 -0.00044 -0.00355 -0.00345
Cl20 -0.00248 0.00024 -0.00033
Cl21 0.00009 -0.00008 -0.00058
Cl22 -0.00137 -0.00012 0.00109
Cl23 0.00037 -0.00105 -0.00188
Cl24 -0.00269 -0.00102 0.00248
Cl25 -0.00177 -0.00099 -0.00083
Cl26 -0.00148 0.00028 -0.00114
Cl27 -0.00544 -0.00152 -0.00142
Cl28 -0.00174 0.00004 0.00083
Cl29 0.00185 -0.00029 -0.00129
Cl30 -0.00178 0.00227 -0.00042
Cl31 0.00258 0.00232 -0.00160
Cl32 -0.00134 0.00163 -0.00208
Cl33 0.00048 -0.00073 -0.00053
Cl34 -0.00066 0.00152 0.00081
Cl35 0.00039 -0.00118 -0.00245
Cl36 0.01528 0.00157 0.07484
K1 0.00000 -0.00017 0.00095
K2 0.00137 -0.00022 0.00053
K3 0.00114 -0.00106 0.00089
K4 0.00082 -0.00372 -0.00371
V1 0.00038 -0.00099 -0.00405
V2 0.00217 0.00011 0.00105
V3 0.00181 -0.00021 0.00215
V4 -0.00040 -0.00035 0.00150
V5 0.00261 0.00034 -0.00110
V6 -0.00055 -0.00109 0.00310
V7 0.00101 -0.00032 -0.00307
V8 -0.00207 -0.00083 -0.00007
V9 -0.01693 0.00485 -0.05210
V10 0.00144 -0.00051 0.00135
V11 0.00198 -0.00219 0.00078
V12 -0.00089 0.00060 0.00025
Rb1 -0.00067 0.00094 0.00000
Rb2 0.00074 -0.00033 -0.00015
Rb3 0.00228 0.00198 -0.00354
Rb4 0.00163 -0.00031 -0.00030
Tl1 0.00371 -0.00169 -0.00208
Tl2 0.00344 -0.00302 -0.00248
Tl3 -0.00172 0.00071 0.00316
Tl4 0.00369 -0.00189 -0.00259

K1 moved by 0.01500 0.00006 0.00000; energy -139169.388634
Cl1 -0.00076 0.00061 0.00044
Cl2 0.00029 0.00089 -0.00136
Cl3 0.00036 0.00064 -0.00139
Cl4 -0.00279 0.00126 0.00213
Cl5 0.00084 -0.00110 -0.00102
Cl6 -0.00030 0.00083 0.00132
Cl7 0.00106 -0.00093 0.00195
Cl8 0.00021 -0.00041 -0.00095
Cl9 0.00244 -0.00162 0.00112
Cl10 -0.00177 -0.00025 -0.00175
Cl11 0.00807 0.00316 -0.00302
Cl12 -0.00039 0.00199 0.00203
Cl13 0.00039 -0.00048 0.00080
Cl14 0.00061 -0.00014 0.00047
Cl15 -0.00168 0.00140 -0.00067
Cl16 -0.00021 0.00072 0.00155
Cl17 0.00030 0.00051 -0.00033
Cl18 -0.00105 0.00000 0.00101
Cl19 0.00163 0.00181 0.00006
Cl20 -0.00265 -0.00021 -0.00110
Cl21 -0.00024 -0.00035 0.00037
Cl22 -0.00198 0.00097 -0.00026
Cl23 0.00020 -0.00095 -0.00116
Cl24 -0.00223 -0.00039 0.00133
Cl25 0.00102 -0.00002 0.00119
Cl26 -0.00115 -0.00012 -0.00077
Cl27 -0.00278 -0.00033 -0.00097
Cl28 -0.00255 0.00050 0.00094
Cl29 0.00199 -0.00029 -0.00073
Cl30 -0.00185 0.00180 0.00083
Cl31 0.00088 -0.00088 0.00164
Cl32 -0.00097 0.00203 -0.00212
Cl33 0.00621 0.00199 0.00289
Cl34 -0.00106 0.00122 -0.00027
Cl35 0.00243 -0.00343 -0.00274
Cl36 -0.00150 0.00046 0.00197
K1 -0.02468 -0.00362 -0.00297
K2 0.00342 -0.00094 -0.00122
K3 0.00155 -0.00163 -0.00007
K4 -0.00012 -0.00044 -0.00007
V1 0.00099 -0.00011 -0.00252
V2 0.00542 0.00083 0.00261
V3 0.00119 -0.00100 0.00158
V4 -0.00141 0.00021 0.00144
V5 0.00298 -0.00069 -0.00039
V6 -0.00055 -0.00153 0.00245
V7 0.00073 0.00048 -0.00302
V8 -0.00203 0.00018 -0.00135
V9 0.00215 -0.00154 -0.00475
V10 0.00259 -0.00261 0.00232
V11 0.00090 -0.00134 0.00032
V12 -0.00269 0.00031 0.00082
Rb1 -0.00099 0.00066 0.00081
Rb2 0.00026 0.00258 -0.00099
Rb3 -0.00050 0.00065 -0.00034
Rb4 0.00103 0.00230 -0.00138
Tl1 0.00380 -0.00185 -0.00124
Tl2 0.00175 0.00039 0.00156
Tl3 0.00162 -0.00032 0.00166
Tl4 0.00160 -0.00185 0.00135

K1 moved by -0.01500 -0.00006 0.00000; energy -139169.388621
Cl1 -0.00091 0.00081 0.00046
Cl2 -0.00166 0.00107 -0.00030
Cl3 0.00029 0.00001 -0.00165
Cl4 0.00056 0.00020 0.00085
Cl5 0.00122 -0.00088 -0.00110
Cl6 -0.00045 0.00028 0.00183
Cl7 0.00133 -0.00042 0.00201
Cl8 -0.00342 0.00043 -0.00415
Cl9 -0.00012 0.00223 -0.00020
Cl10 -0.00149 -0.00026 -0.00170
Cl11 -0.00583 -0.00101 0.00045
Cl12 -0.00059 0.00214 0.00210
Cl13 0.00032 -0.00032 0.00087
Cl14 0.00036 0.00023 0.00003
Cl15 -0.00091 0.00095 -0.00010
Cl16 -0.00008 -0.00046 0.00168
Cl17 0.00031 0.00043 -0.00018
Cl18 -0.00113 -0.00016 0.00130
Cl19 -0.00044 0.00011 0.00211
Cl20 -0.00125 0.00072 -0.00066
Cl21 0.00023 0.00005 0.00022
Cl22 -0.00184 0.00094 -0.00024
Cl23 0.00075 -0.00125 -0.00123
Cl24 -0.00237 -0.00019 0.00098
Cl25 0.00042 -0.00005 0.00160
Cl26 -0.00165 0.00048 -0.00044
Cl27 -0.00116 -0.00026 -0.00066
Cl28 -0.00037 0.00004 0.00128
Cl29 0.00190 -0.00048 -0.00107
Cl30 -0.00144 0.00238 0.00143
Cl31 -0.00074 -0.00150 0.00177
Cl32 -0.00173 0.00128 -0.00179
Cl33 -0.00508 -0.00291 -0.00156
Cl34 -0.00116 0.00108 -0.00014
Cl35 -0.00176 0.00122 -0.00100
Cl36 -0.00204 0.00045 0.00127
K1 0.02583 0.00290 0.00230
K2 -0.00043 0.00018 0.00057
K3 0.00087 -0.00027 0.00050
K4 -0.00026 -0.00032 -0.00018
V1 0.00073 0.00035 -0.00261
V2 -0.00344 -0.00070 -0.00192
V3 0.00086 -0.00098 0.00219
V4 0.00062 -0.00102 0.00023
V5 0.00019 -0.00175 -0.00014
V6 -0.00171 0.00120 0.00287
V7 0.00055 0.00037 -0.00286
V8 -0.00179 -0.00058 -0.00142
V9 0.00146 0.00077 0.00014
V10 0.00019 0.00156 -0.00015
V11 0.00128 -0.00129 0.00005
V12 0.00068 -0.00028 -0.00372
Rb1 -0.00097 0.00051 0.00069
Rb2 0.00149 -0.00282 -0.00083
Rb3 -0.00071 0.00067 -0.00039
Rb4 0.00213 -0.00347 -0.00106
Tl1 0.00365 -0.00176 -0.00162
Tl2 0.00353 0.00044 0.00128
Tl3 -0.00491 0.00151 0.00185
Tl4 0.00213 -0.00258 0.00014

K1 moved by 0.00596 0.01376 0.00000; energy -139169.388593
Cl1 -0.00095 0.00084 0.00064
Cl2 -0.00037 0.00176 -0.00085
Cl3 0.00061 0.00024 -0.00163
Cl4 -0.00114 0.00130 0.00132
Cl5 0.00109 -0.00080 -0.00092
Cl6 -0.00019 0.00120 0.00167
Cl7 0.00083 -0.00158 0.00200
Cl8 -0.00106 0.00134 -0.00243
Cl9 0.00031 0.00487 -0.00113
Cl10 -0.00169 -0.00024 -0.00182
Cl11 0.00594 0.00360 -0.00265
Cl12 -0.00053 0.00191 0.00178
Cl13 0.00029 -0.00058 0.00090
Cl14 0.00024 -0.00033 0.00078
Cl15 -0.00126 0.00082 -0.00015
Cl16 0.00024 -0.00066 0.00166
Cl17 0.00031 0.00027 -0.00020
Cl18 -0.00115 -0.00049 0.00142
Cl19 0.00158 0.00315 -0.00008
Cl20 -0.00243 -0.00003 -0.00123
Cl21 -0.00020 -0.00097 0.00021
Cl22 -0.00192 0.00085 -0.00009
Cl23 0.00027 -0.00182 -0.00111
Cl24 -0.00237 -0.00046 0.00152
Cl25 0.00091 0.00003 0.00114
Cl26 -0.00148 -0.00020 -0.00115
Cl27 -0.00229 0.00017 -0.00091
Cl28 -0.00173 0.00073 0.00125
Cl29 0.00195 -0.00033 -0.00106
Cl30 -0.00183 0.00187 0.00086
Cl31 0.00096 0.00059 0.00249
Cl32 -0.00121 0.00089 -0.00162
Cl33 0.00446 0.00238 0.00236
Cl34 -0.00101 0.00128 -0.00025
Cl35 -0.00066 0.00300 -0.00058
Cl36 -0.00166 0.00081 0.00156
K1 -0.01256 -0.02709 0.00011
K2 0.00171 -0.00107 -0.00019
K3 0.00075 0.00013 0.00041
K4 -0.00019 -0.00045 -0.00004
V1 0.00067 0.00179 -0.00217
V2 0.00220 -0.00132 0.00222
V3 0.00099 -0.00114 0.00195
V4 0.00005 -0.00093 -0.00132
V5 0.00270 -0.00040 -0.00086
V6 -0.00115 0.00058 0.00267
V7 0.00086 0.00043 -0.00335
V8 -0.00158 0.00066 -0.00132
V9 0.00087 -0.00296 -0.00212
V10 0.00018 0.00019 -0.00086
V11 0.00093 -0.00109 0.00054
V12 -0.00167 -0.00019 0.00065
Rb1 -0.00092 0.00084 0.00072
Rb2 0.00305 0.00527 -0.00084
Rb3 -0.00057 0.00067 -0.00038
Rb4 0.00404 0.00493 -0.00129
Tl1 0.00371 -0.00169 -0.00157
Tl2 0.00216 0.00041 0.00074
Tl3 -0.00126 -0.00035 0.00121
Tl4 0.00220 -0.00263 0.00142

K1 moved by -0.00596 -0.01376 0.00000; energy -139169.388596
Cl1 -0.00073 0.00057 0.00026
Cl2 -0.00100 0.00020 -0.00083
Cl3 0.00003 0.00041 -0.00142
Cl4 -0.00113 0.00016 0.00165
Cl5 0.00097 -0.00119 -0.00120
Cl6 -0.00056 -0.00009 0.00149
Cl7 0.00155 0.00024 0.00197
Cl8 -0.00207 -0.00137 -0.00253
Cl9 0.00211 -0.00440 0.00216
Cl10 -0.00157 -0.00027 -0.00163
Cl11 -0.00328 -0.00130 0.00000
Cl12 -0.00044 0.00222 0.00236
Cl13 0.00041 -0.00023 0.00077
Cl14 0.00073 0.00041 -0.00029
Cl15 -0.00133 0.00154 -0.00062
Cl16 -0.00053 0.00093 0.00157
Cl17 0.00030 0.00066 -0.00030
Cl18 -0.00103 0.00033 0.00089
Cl19 -0.00036 -0.00123 0.00222
Cl20 -0.00146 0.00054 -0.00053
Cl21 0.00018 0.00068 0.00037
Cl22 -0.00190 0.00106 -0.00041
Cl23 0.00069 -0.00039 -0.00128
Cl24 -0.00223 -0.00012 0.00079
Cl25 0.00054 -0.00010 0.00165
Cl26 -0.00132 0.00056 -0.00006
Cl27 -0.00165 -0.00076 -0.00072
Cl28 -0.00120 -0.00019 0.00098
Cl29 0.00194 -0.00044 -0.00073
Cl30 -0.00146 0.00232 0.00140
Cl31 -0.00082 -0.00307 0.00081
Cl32 -0.00147 0.00241 -0.00229
Cl33 -0.00348 -0.00340 -0.00114
Cl34 -0.00121 0.00102 -0.00016
Cl35 0.00125 -0.00515 -0.00314
Cl36 -0.00188 0.00010 0.00167
K1 0.01328 0.02654 -0.00072
K2 0.00129 0.00030 -0.00047
K3 0.00168 -0.00202 0.00002
K4 -0.00019 -0.00031 -0.00021
V1 0.00107 -0.00155 -0.00296
V2 -0.00020 0.00145 -0.00150
V3 0.00106 -0.00084 0.00182
V4 -0.00084 0.00012 0.00300
V5 0.00049 -0.00205 0.00033
V6 -0.00112 -0.00088 0.00266
V7 0.00042 0.00042 -0.00252
V8 -0.00225 -0.00107 -0.00145
V9 0.00276 0.00220 -0.00245
V10 0.00259 -0.00126 0.00302
V11 0.00124 -0.00154 -0.00017
V12 -0.00033 0.00021 -0.00356
Rb1 -0.00104 0.00033 0.00078
Rb2 -0.00137 -0.00559 -0.00098
Rb3 -0.00063 0.00066 -0.00035
Rb4 -0.00082 -0.00602 -0.00115
Tl1 0.00375 -0.00191 -0.00129
Tl2 0.00312 0.00042 0.00210
Tl3 -0.00203 0.00156 0.00228
Tl4 0.00153 -0.00180 0.00007

K1 moved by 0.00156 0.00347 0.01451; energy -139169.388637
Cl1 -0.00059 0.00106 -0.00043
Cl2 -0.00148 0.00153 0.00094
Cl3 0.00083 -0.00014 -0.00175
Cl4 -0.00049 0.00049 0.00242
Cl5 0.00134 -0.00069 -0.00149
Cl6 -0.00098 0.00116 0.00072
Cl7 0.00098 -0.00082 0.00222
Cl8 0.00010 -0.00030 0.00106
Cl9 0.00175 -0.00146 0.00284
Cl10 -0.00161 -0.00051 -0.00307
Cl11 0.00121 0.00122 0.00093
Cl12 -0.00048 0.00167 0.00104
Cl13 0.00041 -0.00045 0.00019
Cl14 0.00079 0.00039 0.00014
Cl15 -0.00123 0.00128 -0.00058
Cl16 0.00010 -0.00019 0.00233
Cl17 0.00035 0.00050 -0.00068
Cl18 -0.00125 0.00029 0.00067
Cl19 0.00006 0.00058 0.00330
Cl20 -0.00228 -0.00013 -0.00076
Cl21 -0.00002 -0.00040 0.00074
Cl22 -0.00191 0.00118 -0.00112
Cl23 0.00043 -0.00112 -0.00005
Cl24 -0.00202 -0.00005 0.00030
Cl25 0.00079 -0.00049 0.00018
Cl26 -0.00143 -0.00049 -0.00098
Cl27 -0.00172 -0.00027 -0.00108
Cl28 -0.00154 0.00054 0.00198
Cl29 0.00197 -0.00087 -0.00135
Cl30 -0.00207 0.00167 0.00058
Cl31 0.00048 -0.00002 0.00388
Cl32 -0.00135 0.00184 -0.00161
Cl33 0.00445 0.00173 0.00395
Cl34 -0.00129 0.00126 -0.00127
Cl35 -0.00030 0.00097 0.00095
Cl36 -0.00183 0.00053 0.00044
K1 -0.00564 -0.00552 -0.02272
K2 0.00130 -0.00013 -0.00068
K3 0.00133 -0.00097 -0.00009
K4 -0.00023 -0.00031 0.00085
V1 0.00045 0.00223 -0.00193
V2 0.00245 0.00051 -0.00109
V3 -0.00019 -0.00038 0.00474
V4 -0.00027 -0.00280 0.00276
V5 0.00046 -0.00211 0.00017
V6 -0.00130 0.00048 0.00164
V7 0.00033 0.00009 -0.00206
V8 -0.00174 0.00000 -0.00110
V9 -0.00088 0.00021 0.00004
V10 0.00151 -0.00220 -0.00115
V11 0.00096 -0.00085 0.00133
V12 0.00037 0.00152 0.00162
Rb1 -0.00090 0.00060 0.00140
Rb2 0.00130 0.00125 -0.00314
Rb3 -0.00070 0.00072 0.00055
Rb4 0.00212 0.00086 -0.00353
Tl1 0.00364 -0.00187 -0.00015
Tl2 0.00286 -0.00026 0.00314
Tl3 -0.00005 -0.00050 0.00092
Tl4 0.00264 -0.00205 0.00293

K1 moved by -0.00156 -0.00347 -0.01451; energy -139169.388644
Cl1 -0.00108 0.00036 0.00132
Cl2 0.00003 0.00046 -0.00231
Cl3 -0.00020 0.00079 -0.00130
Cl4 -0.00178 0.00097 0.00054
Cl5 0.00073 -0.00130 -0.00063
Cl6 0.00022 -0.00004 0.00243
Cl7 0.00141 -0.00052 0.00173
Cl8 -0.00340 0.00036 -0.00624
Cl9 0.00058 0.00205 -0.00192
Cl10 -0.00164 0.00000 -0.00038
Cl11 0.00174 0.00111 -0.00363
Cl12 -0.00050 0.00246 0.00309
Cl13 0.00029 -0.00036 0.00149
Cl14 0.00018 -0.00031 0.00036
Cl15 -0.00136 0.00108 -0.00020
Cl16 -0.00039 0.00045 0.00089
Cl17 0.00026 0.00043 0.00018
Cl18 -0.00094 -0.00045 0.00164
Cl19 0.00116 0.00135 -0.00114
Cl20 -0.00161 0.00063 -0.00101
Cl21 0.00001 0.00011 -0.00015
Cl22 -0.00192 0.00073 0.00062
Cl23 0.00053 -0.00109 -0.00234
Cl24 -0.00259 -0.00053 0.00200
Cl25 0.00066 0.00041 0.00261
Cl26 -0.00138 0.00085 -0.00022
Cl27 -0.00223 -0.00031 -0.00056
Cl28 -0.00139 0.00000 0.00024
Cl29 0.00192 0.00010 -0.00044
Cl30 -0.00122 0.00251 0.00168
Cl31 -0.00033 -0.00258 -0.00071
Cl32 -0.00134 0.00146 -0.00231
Cl33 -0.00340 -0.00271 -0.00273
Cl34 -0.00093 0.00104 0.00087
Cl35 0.00099 -0.00325 -0.00472
Cl36 -0.00172 0.00038 0.00280
K1 0.00618 0.00494 0.02235
K2 0.00169 -0.00064 0.00002
K3 0.00110 -0.00092 0.00051
K4 -0.00014 -0.00045 -0.00110
V1 0.00128 -0.00201 -0.00320
V2 -0.00047 -0.00039 0.00184
V3 0.00223 -0.00159 -0.00095
V4 -0.00051 0.00195 -0.00108
V5 0.00272 -0.00033 -0.00069
V6 -0.00096 -0.00079 0.00370
V7 0.00095 0.00076 -0.00382
V8 -0.00208 -0.00040 -0.00168
V9 0.00455 -0.00098 -0.00464
V10 0.00127 0.00114 0.00335
V11 0.00121 -0.00178 -0.00096
V12 -0.00235 -0.00148 -0.00452
Rb1 -0.00106 0.00057 0.00011
Rb2 0.00042 -0.00147 0.00133
Rb3 -0.00050 0.00061 -0.00128
Rb4 0.00104 -0.00205 0.00108
Tl1 0.00381 -0.00173 -0.00270
Tl2 0.00242 0.00110 -0.00031
Tl3 -0.00324 0.00171 0.00255
Tl4 0.00109 -0.00238 -0.00145

K2 moved by 0.01500 0.00006 0.00000; energy -139169.388640
Cl1 -0.00079 0.00106 0.00034
Cl2 -0.00243 0.00150 -0.00161
Cl3 0.00035 0.00025 -0.00153
Cl4 -0.00093 0.00055 0.00124
Cl5 0.00175 -0.00070 -0.00101
Cl6 -0.00101 0.00004 0.00174
Cl7 0.00124 -0.00058 0.00184
Cl8 -0.00142 0.00022 -0.00205
Cl9 0.00066 0.00031 0.00058
Cl10 -0.00140 -0.00023 -0.00212
Cl11 0.00351 -0.00122 -0.00277
Cl12 -0.00055 0.00210 0.00213
Cl13 -0.00007 -0.00017 0.00112
Cl14 0.00046 0.00062 0.00033
Cl15 -0.00101 0.00118 -0.00021
Cl16 0.00010 -0.00021 0.00173
Cl17 0.00021 0.00002 0.00002
Cl18 -0.00071 0.00030 0.00137
Cl19 0.00045 0.00090 0.00099
Cl20 -0.00188 0.00036 -0.00078
Cl21 0.00260 -0.00394 0.00127
Cl22 -0.00187 0.00099 -0.00021
Cl23 0.00046 -0.00170 -0.00165
Cl24 -0.00240 -0.00027 0.00114
Cl25 -0.00015 -0.00008 0.00155
Cl26 -0.00247 0.00039 -0.00044
Cl27 -0.00186 -0.00039 -0.00082
Cl28 -0.00050 0.00020 0.00138
Cl29 0.00308 0.00072 0.00045
Cl30 -0.00016 0.00181 -0.00043
Cl31 0.00002 -0.00119 0.00173
Cl32 -0.00160 0.00134 -0.00167
Cl33 0.00758 0.00088 0.00269
Cl34 -0.00118 0.00100 -0.00037
Cl35 0.00731 0.00151 -0.00494
Cl36 -0.00186 0.00049 0.00175
K1 0.00229 -0.00090 -0.00051
K2 -0.02513 -0.00176 0.00317
K3 0.00071 0.00171 0.00036
K4 -0.00033 -0.00007 -0.00055
V1 0.00071 0.00012 -0.00266
V2 -0.00011 0.00063 -0.00025
V3 0.00144 -0.00223 0.00458
V4 0.00025 -0.00187 0.00094
V5 0.00173 -0.00126 0.00007
V6 -0.00121 0.00020 0.00274
V7 0.00073 0.00012 -0.00305
V8 -0.00071 -0.00234 -0.00248
V9 0.00186 -0.00032 -0.00219
V10 -0.00033 -0.00014 -0.00132
V11 0.00258 -0.00066 0.00032
V12 0.00360 0.00083 -0.00364
Rb1 -0.00093 0.00054 0.00076
Rb2 0.00120 -0.00078 -0.00062
Rb3 -0.00117 0.00062 -0.00050
Rb4 0.00355 -0.00120 -0.00034
Tl1 0.00367 -0.00171 -0.00162
Tl2 0.00284 0.00037 0.00123
Tl3 -0.00278 0.00427 0.00212
Tl4 0.00202 -0.00228 0.00067

K2 moved by -0.01500 -0.00006 0.00000; energy -139169.388593
Cl1 -0.00088 0.00035 0.00056
Cl2 0.00109 0.00046 -0.00006
Cl3 0.00029 0.00040 -0.00152
Cl4 -0.00135 0.00091 0.00173
Cl5 0.00032 -0.00128 -0.00113
Cl6 0.00025 0.00108 0.00141
Cl7 0.00115 -0.00076 0.00211
Cl8 -0.00171 -0.00024 -0.00293
Cl9 0.00165 0.00033 0.00031
Cl10 -0.00185 -0.00028 -0.00133
Cl11 -0.00061 0.00352 0.00006
Cl12 -0.00043 0.00203 0.00200
Cl13 0.00077 -0.00065 0.00055
Cl14 0.00051 -0.00053 0.00017
Cl15 -0.00157 0.00117 -0.00056
Cl16 -0.00038 0.00047 0.00150
Cl17 0.00040 0.00091 -0.00053
Cl18 -0.00147 -0.00046 0.00094
Cl19 0.00068 0.00096 0.00127
Cl20 -0.00202 0.00014 -0.00099
Cl21 -0.00264 0.00377 -0.00070
Cl22 -0.00196 0.00092 -0.00029
Cl23 0.00049 -0.00051 -0.00074
Cl24 -0.00221 -0.00032 0.00117
Cl25 0.00159 0.00000 0.00123
Cl26 -0.00034 -0.00004 -0.00077
Cl27 -0.00208 -0.00020 -0.00082
Cl28 -0.00242 0.00034 0.00084
Cl29 0.00088 -0.00142 -0.00215
Cl30 -0.00321 0.00241 0.00279
Cl31 0.00012 -0.00119 0.00168
Cl32 -0.00109 0.00197 -0.00224
Cl33 -0.00745 -0.00210 -0.00174
Cl34 -0.00104 0.00131 -0.00004
Cl35 -0.00623 -0.00366 0.00089
Cl36 -0.00168 0.00042 0.00149
K1 -0.00156 0.00032 0.00002
K2 0.02848 0.00078 -0.00359
K3 0.00170 -0.00361 0.00007
K4 -0.00005 -0.00070 0.00030
V1 0.00102 0.00011 -0.00246
V2 0.00211 -0.00049 0.00099
V3 0.00058 0.00026 -0.00078
V4 -0.00104 0.00103 0.00074
V5 0.00146 -0.00118 -0.00059
V6 -0.00105 -0.00052 0.00259
V7 0.00054 0.00074 -0.00283
V8 -0.00311 0.00195 -0.00029
V9 0.00177 -0.00045 -0.00240
V10 0.00309 -0.00092 0.00349
V11 -0.00042 -0.00197 0.00006
V12 -0.00563 -0.00080 0.00077
Rb1 -0.00103 0.00063 0.00075
Rb2 0.00052 0.00054 -0.00120
Rb3 -0.00003 0.00070 -0.00023
Rb4 -0.00037 0.00003 -0.00211
Tl1 0.00378 -0.00190 -0.00123
Tl2 0.00244 0.00046 0.00161
Tl3 -0.00048 -0.00308 0.00137
Tl4 0.00171 -0.00215 0.00083

K2 moved by 0.00596 0.01376 0.00000; energy -139169.388569
Cl1 -0.00055 0.00066 0.00059
Cl2 -0.00073 0.00163 -0.00065
Cl3 0.00025 0.00016 -0.00153
Cl4 -0.00136 0.00048 0.00088
Cl5 0.00165 0.00151 -0.00347
Cl6 -0.00088 0.00036 0.00200
Cl7 0.00120 -0.00071 0.00209
Cl8 -0.00131 0.00072 -0.00248
Cl9 -0.00004 -0.00046 0.00041
Cl10 -0.00149 0.00010 -0.00174
Cl11 -0.00074 0.00688 0.00179
Cl12 -0.00048 0.00201 0.00216
Cl13 0.00042 -0.00080 0.00060
Cl14 0.00087 -0.00079 0.00023
Cl15 -0.00112 0.00117 -0.00015
Cl16 -0.00023 -0.00036 0.00209
Cl17 0.00010 -0.00080 0.00024
Cl18 -0.00105 -0.00098 0.00086
Cl19 0.00056 0.00115 0.00108
Cl20 -0.00195 -0.00007 -0.00117
Cl21 -0.00200 0.00619 -0.00147
Cl22 -0.00201 0.00074 0.00010
Cl23 0.00063 -0.00258 -0.00185
Cl24 -0.00233 -0.00034 0.00117
Cl25 0.00039 0.00042 0.00145
Cl26 -0.00160 0.00058 -0.00074
Cl27 -0.00206 -0.00009 -0.00104
Cl28 -0.00114 0.00109 0.00117
Cl29 0.00297 0.00212 0.00056
Cl30 -0.00110 0.00348 0.00105
Cl31 0.00005 -0.00137 0.00161
Cl32 -0.00158 0.00128 -0.00169
Cl33 0.00521 0.00147 0.00201
Cl34 -0.00118 0.00096 -0.00056
Cl35 0.00554 0.00203 -0.00426
Cl36 -0.00178 0.00052 0.00150
K1 0.00062 -0.00098 0.00007
K2 -0.01020 -0.03185 0.00006
K3 0.00349 0.00442 0.00024
K4 0.00002 -0.00063 -0.00052
V1 0.00074 0.00041 -0.00292
V2 0.00136 -0.00063 0.00252
V3 0.00011 -0.00376 0.00183
V4 -0.00028 0.00023 0.00056
V5 0.00156 -0.00131 -0.00033
V6 -0.00073 0.00067 0.00284
V7 0.00034 0.00199 -0.00345
V8 -0.00326 0.00072 0.00072
V9 0.00203 -0.00051 -0.00188
V10 0.00067 -0.00053 -0.00130
V11 0.00229 -0.00019 0.00085
V12 0.00017 -0.00145 -0.00322
Rb1 -0.00101 0.00065 0.00066
Rb2 0.00032 0.00094 -0.00106
Rb3 -0.00087 0.00069 0.00014
Rb4 0.00181 -0.00103 -0.00141
Tl1 0.00387 -0.00145 -0.00156
Tl2 0.00270 0.00042 0.00141
Tl3 0.00130 0.00711 0.00199
Tl4 0.00185 -0.00232 0.00089

K2 moved by -0.00596 -0.01376 0.00000; energy -139169.388562
Cl1 -0.00112 0.00075 0.00031
Cl2 -0.00064 0.00033 -0.00101
Cl3 0.00039 0.00048 -0.00152
Cl4 -0.00091 0.00097 0.00210
Cl5 0.00044 -0.00361 0.00149
Cl6 0.00013 0.00075 0.00115
Cl7 0.00118 -0.00063 0.00187
Cl8 -0.00182 -0.00074 -0.00251
Cl9 0.00237 0.00109 0.00048
Cl10 -0.00177 -0.00061 -0.00171
Cl11 0.00378 -0.00475 -0.00466
Cl12 -0.00050 0.00212 0.00197
Cl13 0.00028 -0.00001 0.00107
Cl14 0.00010 0.00088 0.00026
Cl15 -0.00147 0.00119 -0.00062
Cl16 -0.00005 0.00062 0.00115
Cl17 0.00050 0.00174 -0.00075
Cl18 -0.00113 0.00082 0.00144
Cl19 0.00057 0.00072 0.00117
Cl20 -0.00194 0.00058 -0.00060
Cl21 0.00181 -0.00622 0.00201
Cl22 -0.00181 0.00117 -0.00060
Cl23 0.00031 0.00038 -0.00052
Cl24 -0.00227 -0.00024 0.00113
Cl25 0.00105 -0.00050 0.00134
Cl26 -0.00121 -0.00022 -0.00046
Cl27 -0.00189 -0.00050 -0.00060
Cl28 -0.00178 -0.00055 0.00106
Cl29 0.00102 -0.00281 -0.00221
Cl30 -0.00218 0.00070 0.00119
Cl31 0.00009 -0.00102 0.00179
Cl32 -0.00111 0.00203 -0.00222
Cl33 -0.00467 -0.00256 -0.00098
Cl34 -0.00104 0.00135 0.00016
Cl35 -0.00458 -0.00430 0.00032
Cl36 -0.00176 0.00039 0.00174
K1 0.00011 0.00043 -0.00054
K2 0.01318 0.03107 -0.00053
K3 -0.00104 -0.00625 0.00019
K4 -0.00040 -0.00013 0.00026
V1 0.00099 -0.00018 -0.00221
V2 0.00064 0.00076 -0.00179
V3 0.00193 0.00179 0.00193
V4 -0.00052 -0.00103 0.00113
V5 0.00164 -0.00114 -0.00019
V6 -0.00153 -0.00098 0.00248
V7 0.00094 -0.00113 -0.00243
V8 -0.00057 -0.00114 -0.00349
V9 0.00160 -0.00026 -0.00271
V10 0.00210 -0.00054 0.00347
V11 -0.00012 -0.00245 -0.00047
V12 -0.00217 0.00148 0.00030
Rb1 -0.00095 0.00052 0.00085
Rb2 0.00139 -0.00118 -0.00077
Rb3 -0.00033 0.00063 -0.00087
Rb4 0.00138 -0.00015 -0.00103
Tl1 0.00359 -0.00215 -0.00129
Tl2 0.00258 0.00040 0.00142
Tl3 -0.00466 -0.00604 0.00149
Tl4 0.00188 -0.00211 0.00060

K2 moved by 0.00156 0.00347 0.01451; energy -139169.388617
Cl1 -0.00121 0.00118 0.00024
Cl2 -0.00133 0.00151 0.00009
Cl3 0.00030 0.00032 -0.00197
Cl4 -0.00155 0.00027 0.00132
Cl5 0.00125 -0.00207 0.00225
Cl6 -0.00038 0.00105 0.00201
Cl7 0.00115 -0.00023 0.00164
Cl8 -0.00087 -0.00017 -0.00349
Cl9 0.00078 0.00019 0.00126
Cl10 -0.00179 -0.00020 -0.00314
Cl11 -0.00120 0.00663 0.00345
Cl12 -0.00049 0.00207 0.00131
Cl13 0.00034 -0.00071 0.00049
Cl14 0.00047 -0.00006 0.00092
Cl15 -0.00124 0.00159 -0.00130
Cl16 -0.00017 0.00058 0.00151
Cl17 0.00045 -0.00018 0.00017
Cl18 -0.00109 -0.00076 0.00128
Cl19 0.00021 0.00075 0.00061
Cl20 -0.00183 -0.00027 -0.00146
Cl21 0.00010 -0.00028 0.00223
Cl22 -0.00184 0.00122 -0.00107
Cl23 0.00039 -0.00118 -0.00079
Cl24 -0.00246 -0.00020 0.00006
Cl25 0.00037 0.00013 0.00099
Cl26 -0.00142 0.00009 0.00018
Cl27 -0.00226 -0.00058 -0.00178
Cl28 -0.00089 0.00023 0.00158
Cl29 0.00312 0.00149 0.00238
Cl30 -0.00278 0.00292 0.00494
Cl31 0.00002 -0.00125 0.00131
Cl32 -0.00101 0.00183 -0.00240
Cl33 0.00306 0.00043 0.00334
Cl34 -0.00134 0.00093 -0.00132
Cl35 -0.00209 -0.00202 0.00095
Cl36 -0.00180 0.00040 0.00075
K1 -0.00043 0.00006 -0.00054
K2 0.00162 -0.00932 -0.02526
K3 0.00185 0.00030 -0.00181
K4 -0.00055 -0.00075 0.00106
V1 0.00090 -0.00023 -0.00179
V2 0.00120 0.00203 0.00339
V3 0.00342 -0.00300 0.00447
V4 -0.00019 -0.00067 -0.00010
V5 0.00277 -0.00174 0.00233
V6 -0.00115 0.00002 0.00286
V7 0.00084 -0.00095 -0.00251
V8 -0.00264 0.00203 -0.00256
V9 0.00219 -0.00017 -0.00133
V10 -0.00021 -0.00203 0.00303
V11 0.00276 0.00019 0.00114
V12 -0.00207 -0.00126 -0.00373
Rb1 -0.00087 0.00046 0.00157
Rb2 0.00048 0.00038 -0.00134
Rb3 -0.00078 0.00125 0.00115
Rb4 0.00192 -0.00113 -0.00168
Tl1 0.00356 -0.00168 -0.00052
Tl2 0.00280 0.00037 0.00271
Tl3 -0.00039 0.00233 -0.00119
Tl4 0.00204 -0.00215 0.00214

K2 moved by -0.00156 -0.00347 -0.01451; energy -139169.388626
Cl1 -0.00047 0.00024 0.00066
Cl2 -0.00005 0.00045 -0.00174
Cl3 0.00034 0.00033 -0.00108
Cl4 -0.00072 0.00120 0.00165
Cl5 0.00083 -0.00004 -0.00426
Cl6 -0.00037 0.00006 0.00115
Cl7 0.00124 -0.00112 0.00231
Cl8 -0.00227 0.00015 -0.00149
Cl9 0.00153 0.00044 -0.00036
Cl10 -0.00147 -0.00031 -0.00031
Cl11 0.00426 -0.00462 -0.00632
Cl12 -0.00049 0.00206 0.00282
Cl13 0.00036 -0.00010 0.00118
Cl14 0.00050 0.00014 -0.00042
Cl15 -0.00135 0.00076 0.00053
Cl16 -0.00012 -0.00032 0.00172
Cl17 0.00016 0.00111 -0.00067
Cl18 -0.00109 0.00060 0.00103
Cl19 0.00093 0.00112 0.00164
Cl20 -0.00207 0.00078 -0.00031
Cl21 -0.00009 -0.00005 -0.00162
Cl22 -0.00198 0.00069 0.00058
Cl23 0.00057 -0.00103 -0.00161
Cl24 -0.00215 -0.00038 0.00225
Cl25 0.00107 -0.00021 0.00181
Cl26 -0.00139 0.00027 -0.00138
Cl27 -0.00168 -0.00001 0.00014
Cl28 -0.00209 0.00034 0.00043
Cl29 0.00098 -0.00209 -0.00391
Cl30 -0.00066 0.00133 -0.00248
Cl31 0.00012 -0.00113 0.00209
Cl32 -0.00168 0.00147 -0.00152
Cl33 -0.00233 -0.00151 -0.00225
Cl34 -0.00088 0.00137 0.00091
Cl35 0.00287 -0.00028 -0.00473
Cl36 -0.00174 0.00051 0.00249
K1 0.00116 -0.00062 0.00008
K2 0.00117 0.00877 0.02442
K3 0.00056 -0.00221 0.00222
K4 0.00017 -0.00001 -0.00131
V1 0.00083 0.00047 -0.00334
V2 0.00081 -0.00194 -0.00268
V3 -0.00134 0.00100 -0.00067
V4 -0.00061 -0.00014 0.00177
V5 0.00041 -0.00069 -0.00287
V6 -0.00111 -0.00034 0.00248
V7 0.00044 0.00180 -0.00337
V8 -0.00118 -0.00243 -0.00024
V9 0.00144 -0.00061 -0.00325
V10 0.00301 0.00099 -0.00085
V11 -0.00058 -0.00282 -0.00076
V12 0.00007 0.00128 0.00079
Rb1 -0.00109 0.00072 -0.00006
Rb2 0.00124 -0.00062 -0.00048
Rb3 -0.00043 0.00008 -0.00187
Rb4 0.00125 -0.00005 -0.00075
Tl1 0.00390 -0.00192 -0.00234
Tl2 0.00248 0.00046 0.00012
Tl3 -0.00290 -0.00111 0.00469
Tl4 0.00169 -0.00228 -0.00065

K3 moved by 0.01500 0.00006 0.00000; energy -139169.388609
Cl1 -0.00123 0.00096 0.00070
Cl2 -0.00076 0.00157 -0.00080
Cl3 0.00060 0.00035 -0.00138
Cl4 -0.00086 0.00044 0.00170
Cl5 0.00079 -0.00125 -0.00117
Cl6 0.00009 0.00091 0.00163
Cl7 0.00107 -0.00072 0.00186
Cl8 -0.00152 0.00005 -0.00235
Cl9 0.00370 -0.00232 0.00128
Cl10 -0.00160 -0.00026 -0.00170
Cl11 0.00110 0.00101 -0.00127
Cl12 -0.00057 0.00215 0.00204
Cl13 -0.00050 -0.00042 0.00104
Cl14 -0.00056 0.00033 0.00044
Cl15 -0.00119 0.00107 -0.00036
Cl16 0.00083 0.00008 0.00186
Cl17 0.00171 0.00146 0.00167
Cl18 0.00083 -0.00033 -0.00074
Cl19 0.00052 0.00092 0.00118
Cl20 -0.00220 -0.00002 -0.00059
Cl21 0.00887 0.00293 0.00273
Cl22 -0.00182 0.00088 -0.00041
Cl23 0.00889 0.00144 -0.00594
Cl24 -0.00232 -0.00027 0.00121
Cl25 0.00077 0.00026 0.00127
Cl26 -0.00315 0.00068 -0.00139
Cl27 -0.00194 -0.00038 -0.00079
Cl28 -0.00127 0.00004 0.00089
Cl29 0.00276 -0.00017 -0.00069
Cl30 -0.00236 0.00152 0.00136
Cl31 0.00011 -0.00107 0.00155
Cl32 -0.00118 0.00189 -0.00161
Cl33 0.00050 -0.00101 0.00070
Cl34 -0.00091 0.00114 -0.00056
Cl35 0.00213 -0.00316 -0.00277
Cl36 -0.00184 0.00047 0.00170
K1 0.00070 -0.00093 0.00000
K2 0.00102 0.00232 -0.00025
K3 -0.02888 -0.00520 0.00445
K4 -0.00023 -0.00030 -0.00022
V1 0.00102 0.00003 -0.00218
V2 0.00086 0.00048 0.00025
V3 0.00121 -0.00116 0.00184
V4 0.00075 -0.00265 -0.00025
V5 0.00166 -0.00112 -0.00018
V6 -0.00279 0.00010 0.00041
V7 0.00206 0.00088 -0.00283
V8 0.00276 0.00053 -0.00383
V9 0.00164 -0.00038 -0.00243
V10 0.00033 0.00010 0.00054
V11 0.00147 -0.00248 0.00272
V12 -0.00043 -0.00124 -0.00118
Rb1 -0.00087 0.00055 0.00062
Rb2 0.00288 -0.00083 0.00004
Rb3 -0.00074 0.00094 -0.00083
Rb4 0.00357 -0.00113 -0.00148
Tl1 0.00285 -0.00187 -0.00158
Tl2 0.00276 0.00036 0.00131
Tl3 -0.00302 0.00413 0.00206
Tl4 0.00197 -0.00229 0.00073

K3 moved by -0.01500 -0.00006 0.00000; energy -139169.388570
Cl1 -0.00044 0.00046 0.00019
Cl2 -0.00061 0.00039 -0.00087
Cl3 0.00004 0.00030 -0.00167
Cl4 -0.00141 0.00102 0.00127
Cl5 0.00128 -0.00074 -0.00095
Cl6 -0.00084 0.00020 0.00152
Cl7 0.00131 -0.00062 0.00210
Cl8 -0.00162 -0.00008 -0.00264
Cl9 -0.00143 0.00307 -0.00041
Cl10 -0.00166 -0.00026 -0.00175
Cl11 0.00182 0.00130 -0.00141
Cl12 -0.00041 0.00198 0.00209
Cl13 0.00121 -0.00039 0.00063
Cl14 0.00154 -0.00025 0.00005
Cl15 -0.00139 0.00128 -0.00041
Cl16 -0.00112 0.00018 0.00136
Cl17 -0.00105 -0.00047 -0.00208
Cl18 -0.00310 0.00021 0.00316
Cl19 0.00062 0.00094 0.00108
Cl20 -0.00170 0.00053 -0.00117
Cl21 -0.00964 -0.00345 -0.00227
Cl22 -0.00200 0.00103 -0.00009
Cl23 -0.00755 -0.00346 0.00321
Cl24 -0.00229 -0.00031 0.00110
Cl25 0.00068 -0.00033 0.00152
Cl26 0.00037 -0.00032 0.00018
Cl27 -0.00200 -0.00021 -0.00085
Cl28 -0.00166 0.00050 0.00134
Cl29 0.00114 -0.00059 -0.00112
Cl30 -0.00093 0.00267 0.00089
Cl31 0.00002 -0.00131 0.00186
Cl32 -0.00151 0.00142 -0.00230
Cl33 0.00029 -0.00005 0.00037
Cl34 -0.00131 0.00116 0.00015
Cl35 -0.00141 0.00081 -0.00100
Cl36 -0.00170 0.00044 0.00154
K1 0.00003 0.00037 -0.00047
K2 0.00200 -0.00309 -0.00041
K3 0.03177 0.00313 -0.00376
K4 -0.00015 -0.00046 -0.00003
V1 0.00072 0.00019 -0.00294
V2 0.00114 -0.00035 0.00047
V3 0.00083 -0.00080 0.00194
V4 -0.00154 0.00185 0.00193
V5 0.00153 -0.00132 -0.00035
V6 0.00052 -0.00041 0.00492
V7 -0.00079 -0.00003 -0.00304
V8 -0.00660 -0.00092 0.00109
V9 0.00199 -0.00039 -0.00216
V10 0.00245 -0.00116 0.00165
V11 0.00068 -0.00015 -0.00233
V12 -0.00158 0.00125 -0.00173
Rb1 -0.00109 0.00062 0.00089
Rb2 -0.00117 0.00060 -0.00188
Rb3 -0.00046 0.00039 0.00010
Rb4 -0.00039 -0.00005 -0.00097
Tl1 0.00461 -0.00173 -0.00127
Tl2 0.00252 0.00047 0.00153
Tl3 -0.00029 -0.00292 0.00144
Tl4 0.00176 -0.00214 0.00076

K3 moved by 0.00596 0.01376 0.00000; energy -139169.388559
Cl1 -0.00083 0.00038 0.00024
Cl2 -0.00032 0.00019 -0.00092
Cl3 0.00049 0.00036 -0.00133
Cl4 -0.00114 0.00037 0.00209
Cl5 0.00032 -0.00201 -0.00153
Cl6 -0.00019 -0.00007 0.00118
Cl7 0.00120 -0.00048 0.00190
Cl8 -0.00164 -0.00049 -0.00276
Cl9 -0.00097 0.00525 -0.00109
Cl10 -0.00168 -0.00049 -0.00140
Cl11 0.00053 0.00023 -0.00067
Cl12 -0.00045 0.00197 0.00199
Cl13 0.00004 0.00008 0.00096
Cl14 0.00019 0.00059 0.00014
Cl15 -0.00142 0.00135 -0.00068
Cl16 0.00018 0.00096 0.00157
Cl17 0.00185 0.00273 0.00206
Cl18 -0.00062 0.00132 0.00116
Cl19 0.00057 0.00073 0.00106
Cl20 -0.00216 0.00001 -0.00057
Cl21 0.00587 0.00303 0.00201
Cl22 -0.00194 0.00089 -0.00060
Cl23 0.00698 0.00168 -0.00507
Cl24 -0.00223 -0.00019 0.00101
Cl25 0.00105 -0.00018 0.00153
Cl26 -0.00141 0.00065 -0.00044
Cl27 -0.00201 -0.00047 -0.00076
Cl28 -0.00171 -0.00013 0.00063
Cl29 0.00300 0.00195 -0.00234
Cl30 -0.00217 0.00165 0.00143
Cl31 0.00009 -0.00116 0.00185
Cl32 -0.00108 0.00236 -0.00203
Cl33 0.00090 -0.00207 0.00060
Cl34 -0.00101 0.00148 -0.00010
Cl35 -0.00073 0.00416 -0.00004
Cl36 -0.00178 0.00041 0.00177
K1 -0.00013 0.00080 -0.00042
K2 0.00371 0.00493 -0.00039
K3 -0.01455 -0.03087 0.00105
K4 -0.00014 -0.00010 -0.00014
V1 0.00089 -0.00003 -0.00248
V2 0.00124 0.00097 0.00007
V3 0.00095 0.00096 0.00144
V4 -0.00160 0.00016 0.00268
V5 0.00178 -0.00128 0.00011
V6 -0.00182 -0.00040 0.00053
V7 0.00173 0.00104 -0.00234
V8 -0.00052 -0.00163 -0.00348
V9 0.00164 -0.00010 -0.00272
V10 0.00191 -0.00109 0.00356
V11 -0.00001 -0.00391 -0.00009
V12 -0.00109 0.00087 -0.00126
Rb1 -0.00095 0.00058 0.00075
Rb2 0.00119 -0.00083 -0.00099
Rb3 -0.00037 0.00041 -0.00084
Rb4 0.00176 -0.00104 -0.00090
Tl1 0.00329 -0.00186 -0.00078
Tl2 0.00261 0.00032 0.00153
Tl3 0.00092 0.00713 0.00167
Tl4 0.00181 -0.00211 0.00058

K3 moved by -0.00596 -0.01376 0.00000; energy -139169.388570
Cl1 -0.00084 0.00104 0.00065
Cl2 -0.00106 0.00177 -0.00075
Cl3 0.00016 0.00029 -0.00171
Cl4 -0.00112 0.00109 0.00088
Cl5 0.00173 0.00002 -0.00060
Cl6 -0.00056 0.00118 0.00197
Cl7 0.00119 -0.00086 0.00205
Cl8 -0.00150 0.00047 -0.00223
Cl9 0.00313 -0.00441 0.00194
Cl10 -0.00158 -0.00002 -0.00205
Cl11 0.00237 0.00209 -0.00200
Cl12 -0.00054 0.00216 0.00214
Cl13 0.00067 -0.00089 0.00071
Cl14 0.00078 -0.00051 0.00035
Cl15 -0.00117 0.00099 -0.00009
Cl16 -0.00046 -0.00070 0.00167
Cl17 -0.00115 -0.00173 -0.00242
Cl18 -0.00155 -0.00149 0.00112
Cl19 0.00057 0.00113 0.00120
Cl20 -0.00173 0.00050 -0.00119
Cl21 -0.00620 -0.00336 -0.00147
Cl22 -0.00188 0.00103 0.00010
Cl23 -0.00579 -0.00384 0.00248
Cl24 -0.00238 -0.00040 0.00130
Cl25 0.00040 0.00010 0.00126
Cl26 -0.00140 -0.00029 -0.00076
Cl27 -0.00193 -0.00011 -0.00088
Cl28 -0.00121 0.00067 0.00160
Cl29 0.00091 -0.00283 0.00069
Cl30 -0.00112 0.00253 0.00082
Cl31 0.00004 -0.00122 0.00156
Cl32 -0.00161 0.00094 -0.00189
Cl33 -0.00009 0.00099 0.00047
Cl34 -0.00121 0.00083 -0.00031
Cl35 0.00157 -0.00670 -0.00389
Cl36 -0.00176 0.00050 0.00147
K1 0.00086 -0.00137 -0.00005
K2 -0.00074 -0.00577 -0.00026
K3 0.01696 0.02899 -0.00042
K4 -0.00024 -0.00066 -0.00010
V1 0.00085 0.00026 -0.00264
V2 0.00076 -0.00084 0.00064
V3 0.00110 -0.00293 0.00235
V4 0.00080 -0.00099 -0.00100
V5 0.00140 -0.00116 -0.00065
V6 -0.00045 0.00008 0.00480
V7 -0.00045 -0.00021 -0.00353
V8 -0.00330 0.00123 0.00071
V9 0.00199 -0.00067 -0.00187
V10 0.00086 0.00003 -0.00139
V11 0.00218 0.00129 0.00045
V12 -0.00092 -0.00083 -0.00165
Rb1 -0.00101 0.00059 0.00076
Rb2 0.00053 0.00058 -0.00083
Rb3 -0.00083 0.00092 0.00011
Rb4 0.00141 -0.00013 -0.00154
Tl1 0.00416 -0.00175 -0.00208
Tl2 0.00267 0.00051 0.00130
Tl3 -0.00416 -0.00579 0.00181
Tl4 0.00192 -0.00232 0.00091

K3 moved by 0.00156 0.00347 0.01451; energy -139169.388620
Cl1 -0.00091 0.00044 0.00024
Cl2 -0.00075 0.00090 -0.00016
Cl3 0.00038 0.00074 -0.00233
Cl4 -0.00110 0.00119 0.00163
Cl5 0.00116 -0.00117 -0.00081
Cl6 -0.00047 0.00014 0.00184
Cl7 0.00092 -0.00088 0.00153
Cl8 -0.00144 -0.00067 -0.00316
Cl9 0.00122 0.00022 0.00237
Cl10 -0.00164 -0.00016 -0.00257
Cl11 0.00097 0.00087 -0.00064
Cl12 -0.00062 0.00187 0.00084
Cl13 0.00001 -0.00022 0.00048
Cl14 0.00049 0.00001 0.00104
Cl15 -0.00164 0.00092 -0.00157
Cl16 0.00047 0.00015 0.00207
Cl17 0.00224 0.00212 0.00398
Cl18 -0.00295 0.00085 0.00537
Cl19 0.00052 0.00086 0.00072
Cl20 -0.00154 0.00061 -0.00132
Cl21 0.00314 0.00138 0.00319
Cl22 -0.00209 0.00080 -0.00126
Cl23 -0.00288 -0.00189 0.00218
Cl24 -0.00220 -0.00025 0.00019
Cl25 0.00040 0.00037 0.00107
Cl26 -0.00200 0.00066 0.00029
Cl27 -0.00199 -0.00032 -0.00126
Cl28 -0.00192 -0.00021 0.00073
Cl29 0.00189 -0.00140 0.00175
Cl30 -0.00148 0.00232 0.00144
Cl31 -0.00007 -0.00069 0.00128
Cl32 -0.00073 0.00144 -0.00287
Cl33 0.00045 -0.00088 0.00137
Cl34 -0.00132 0.00130 -0.00158
Cl35 -0.00104 0.00349 0.00167
Cl36 -0.00179 0.00055 0.00096
K1 -0.00003 0.00031 -0.00062
K2 0.00219 0.00095 -0.00236
K3 0.00101 -0.00939 -0.02517
K4 -0.00025 -0.00030 0.00048
V1 0.00203 -0.00046 0.00016
V2 0.00095 0.00032 0.00049
V3 0.00132 -0.00225 0.00241
V4 -0.00107 0.00174 -0.00036
V5 0.00197 -0.00099 0.00080
V6 -0.00278 -0.00179 0.00458
V7 0.00220 0.00169 -0.00219
V8 -0.00284 -0.00139 -0.00374
V9 0.00184 -0.00071 -0.00162
V10 0.00168 0.00149 0.00430
V11 0.00338 -0.00313 0.00266
V12 -0.00091 -0.00027 -0.00228
Rb1 -0.00098 0.00057 0.00163
Rb2 0.00127 -0.00074 -0.00134
Rb3 -0.00092 0.00037 0.00082
Rb4 0.00077 -0.00019 -0.00153
Tl1 0.00338 -0.00106 0.00071
Tl2 0.00279 0.00047 0.00279
Tl3 -0.00075 0.00175 -0.00124
Tl4 0.00211 -0.00241 0.00194

K3 moved by -0.00156 -0.00347 -0.01451; energy -139169.388618
Cl1 -0.00076 0.00098 0.00066
Cl2 -0.00063 0.00107 -0.00150
Cl3 0.00026 -0.00010 -0.00072
Cl4 -0.00117 0.00027 0.00134
Cl5 0.00091 -0.00082 -0.00131
Cl6 -0.00028 0.00097 0.00132
Cl7 0.00147 -0.00046 0.00242
Cl8 -0.00169 0.00066 -0.00183
Cl9 0.00111 0.00039 -0.00146
Cl10 -0.00161 -0.00035 -0.00087
Cl11 0.00195 0.00145 -0.00205
Cl12 -0.00036 0.00225 0.00329
Cl13 0.00069 -0.00059 0.00119
Cl14 0.00048 0.00008 -0.00054
Cl15 -0.00095 0.00143 0.00080
Cl16 -0.00082 0.00013 0.00094
Cl17 -0.00141 -0.00101 -0.00419
Cl18 0.00059 -0.00093 -0.00284
Cl19 0.00061 0.00101 0.00153
Cl20 -0.00236 -0.00010 -0.00045
Cl21 -0.00320 -0.00167 -0.00257
Cl22 -0.00173 0.00111 0.00076
Cl23 0.00391 -0.00028 -0.00460
Cl24 -0.00240 -0.00034 0.00212
Cl25 0.00104 -0.00045 0.00173
Cl26 -0.00080 -0.00030 -0.00148
Cl27 -0.00195 -0.00027 -0.00038
Cl28 -0.00100 0.00076 0.00148
Cl29 0.00201 0.00053 -0.00345
Cl30 -0.00180 0.00186 0.00082
Cl31 0.00020 -0.00169 0.00213
Cl32 -0.00197 0.00187 -0.00105
Cl33 0.00033 -0.00018 -0.00030
Cl34 -0.00090 0.00101 0.00117
Cl35 0.00188 -0.00609 -0.00559
Cl36 -0.00176 0.00037 0.00228
K1 0.00077 -0.00088 0.00016
K2 0.00080 -0.00170 0.00171
K3 0.00123 0.00764 0.02535
K4 -0.00013 -0.00046 -0.00073
V1 -0.00031 0.00069 -0.00530
V2 0.00105 -0.00019 0.00024
V3 0.00073 0.00028 0.00137
V4 0.00028 -0.00255 0.00202
V5 0.00121 -0.00145 -0.00132
V6 0.00055 0.00149 0.00075
V7 -0.00091 -0.00084 -0.00368
V8 -0.00099 0.00098 0.00094
V9 0.00179 -0.00006 -0.00296
V10 0.00111 -0.00259 -0.00214
V11 -0.00118 0.00048 -0.00227
V12 -0.00109 0.00030 -0.00064
Rb1 -0.00098 0.00061 -0.00012
Rb2 0.00044 0.00049 -0.00048
Rb3 -0.00028 0.00095 -0.00154
Rb4 0.00242 -0.00099 -0.00090
Tl1 0.00407 -0.00254 -0.00356
Tl2 0.00249 0.00036 0.00004
Tl3 -0.00255 -0.00057 0.00471
Tl4 0.00162 -0.00202 -0.00045

K4 moved by 0.01500 0.00006 0.00000; energy -139169.388613
Cl1 -0.00185 0.00097 0.00063
Cl2 -0.00152 0.00095 -0.00067
Cl3 0.00124 0.00029 -0.00139
Cl4 -0.00105 0.00064 0.00150
Cl5 0.00267 -0.00116 -0.00258
Cl6 0.00099 0.00155 0.00342
Cl7 0.00098 -0.00093 0.00224
Cl8 -0.00154 0.00002 -0.00248
Cl9 0.00124 0.00025 0.00029
Cl10 0.00560 0.00202 0.00006
Cl11 0.00149 0.00120 -0.00128
Cl12 0.00632 0.00443 -0.00154
Cl13 0.00031 0.00015 0.00087
Cl14 0.00010 0.00028 0.00049
Cl15 -0.00107 0.00091 -0.00017
Cl16 0.00011 0.00016 0.00175
Cl17 0.00074 0.00083 -0.00019
Cl18 -0.00131 -0.00036 0.00110
Cl19 0.00056 0.00100 0.00117
Cl20 -0.00211 0.00016 -0.00091
Cl21 0.00002 -0.00013 0.00031
Cl22 0.00081 -0.00227 0.00049
Cl23 0.00041 -0.00105 -0.00122
Cl24 -0.00265 -0.00049 0.00118
Cl25 -0.00099 0.00046 0.00075
Cl26 -0.00135 0.00047 -0.00073
Cl27 -0.00187 -0.00049 -0.00102
Cl28 -0.00143 0.00019 0.00113
Cl29 0.00124 -0.00092 -0.00072
Cl30 -0.00084 0.00233 0.00125
Cl31 0.00016 -0.00095 0.00192
Cl32 -0.00131 0.00179 -0.00204
Cl33 0.00060 -0.00057 0.00018
Cl34 -0.00109 0.00085 -0.00016
Cl35 0.00033 -0.00117 -0.00180
Cl36 -0.00074 -0.00118 0.00093
K1 0.00044 -0.00031 -0.00028
K2 0.00135 -0.00009 -0.00076
K3 0.00118 -0.00088 0.00014
K4 -0.02708 -0.00302 0.00266
V1 -0.00070 0.00033 -0.00467
V2 0.00105 0.00013 0.00041
V3 0.00549 -0.00022 -0.00035
V4 0.00100 0.00006 0.00097
V5 0.00150 -0.00084 -0.00034
V6 -0.00096 -0.00023 0.00302
V7 0.00174 -0.00174 -0.00396
V8 -0.00176 -0.00038 -0.00144
V9 0.00087 0.00020 -0.00275
V10 0.00123 -0.00051 0.00094
V11 0.00163 -0.00258 0.00049
V12 -0.00061 -0.00113 0.00109
Rb1 0.00089 -0.00011 0.00170
Rb2 0.00095 -0.00016 -0.00104
Rb3 -0.00111 0.00342 -0.00031
Rb4 0.00164 -0.00062 -0.00122
Tl1 0.00248 0.00156 -0.00122
Tl2 0.00328 -0.00061 0.00184
Tl3 -0.00253 0.00054 0.00162
Tl4 0.00482 -0.00302 0.00073

K4 moved by -0.01500 -0.00006 0.00000; energy -139169.388621
Cl1 0.00017 0.00046 0.00027
Cl2 0.00013 0.00101 -0.00099
Cl3 -0.00059 0.00036 -0.00165
Cl4 -0.00122 0.00083 0.00147
Cl5 -0.00052 -0.00085 0.00036
Cl6 -0.00180 -0.00050 -0.00037
Cl7 0.00141 -0.00041 0.00172
Cl8 -0.00159 -0.00004 -0.00251
Cl9 0.00108 0.00039 0.00060
Cl10 -0.00819 -0.00236 -0.00340
Cl11 0.00142 0.00112 -0.00141
Cl12 -0.00765 -0.00047 0.00598
Cl13 0.00039 -0.00096 0.00081
Cl14 0.00087 -0.00020 0.00001
Cl15 -0.00152 0.00144 -0.00060
Cl16 -0.00040 0.00011 0.00148
Cl17 -0.00013 0.00010 -0.00031
Cl18 -0.00087 0.00021 0.00121
Cl19 0.00058 0.00087 0.00108
Cl20 -0.00179 0.00034 -0.00086
Cl21 -0.00002 -0.00016 0.00028
Cl22 -0.00459 0.00406 -0.00097
Cl23 0.00054 -0.00115 -0.00117
Cl24 -0.00195 -0.00009 0.00113
Cl25 0.00239 -0.00054 0.00205
Cl26 -0.00147 -0.00011 -0.00047
Cl27 -0.00207 -0.00010 -0.00062
Cl28 -0.00149 0.00035 0.00109
Cl29 0.00265 0.00014 -0.00107
Cl30 -0.00246 0.00185 0.00102
Cl31 -0.00003 -0.00144 0.00149
Cl32 -0.00138 0.00152 -0.00187
Cl33 0.00018 -0.00050 0.00089
Cl34 -0.00113 0.00145 -0.00025
Cl35 0.00039 -0.00116 -0.00196
Cl36 -0.00280 0.00212 0.00233
K1 0.00030 -0.00026 -0.00019
K2 0.00164 -0.00068 0.00010
K3 0.00125 -0.00101 0.00029
K4 0.02632 0.00246 -0.00315
V1 0.00244 -0.00010 -0.00045
V2 0.00095 0.00000 0.00032
V3 -0.00342 -0.00176 0.00409
V4 -0.00178 -0.00088 0.00071
V5 0.00168 -0.00160 -0.00019
V6 -0.00131 -0.00008 0.00231
V7 -0.00047 0.00258 -0.00192
V8 -0.00206 -0.00003 -0.00133
V9 0.00275 -0.00098 -0.00184
V10 0.00155 -0.00055 0.00123
V11 0.00054 -0.00003 -0.00012
V12 -0.00137 0.00116 -0.00402
Rb1 -0.00284 0.00127 -0.00018
Rb2 0.00076 -0.00008 -0.00079
Rb3 -0.00012 -0.00209 -0.00042
Rb4 0.00154 -0.00055 -0.00122
Tl1 0.00500 -0.00517 -0.00163
Tl2 0.00200 0.00144 0.00100
Tl3 -0.00076 0.00066 0.00187
Tl4 -0.00109 -0.00140 0.00077

K4 moved by 0.00596 0.01376 0.00000; energy -139169.388571
Cl1 -0.00113 0.00121 0.00035
Cl2 -0.00099 0.00145 -0.00072
Cl3 0.00064 0.00109 -0.00156
Cl4 -0.00124 0.00088 0.00123
Cl5 0.00149 0.00040 -0.00106
Cl6 0.00113 0.00284 0.00382
Cl7 0.00101 -0.00089 0.00224
Cl8 -0.00163 -0.00020 -0.00246
Cl9 0.00113 0.00023 0.00013
Cl10 0.00306 0.00224 -0.00040
Cl11 0.00152 0.00125 -0.00149
Cl12 0.00468 0.00476 -0.00098
Cl13 0.00075 -0.00117 0.00077
Cl14 0.00049 -0.00029 0.00005
Cl15 -0.00128 0.00082 0.00018
Cl16 0.00002 0.00016 0.00179
Cl17 0.00048 -0.00016 -0.00061
Cl18 -0.00171 -0.00111 0.00082
Cl19 0.00057 0.00054 0.00099
Cl20 -0.00190 0.00043 -0.00100
Cl21 -0.00006 -0.00040 0.00062
Cl22 -0.00433 0.00625 -0.00157
Cl23 0.00051 -0.00119 -0.00128
Cl24 -0.00314 -0.00114 0.00167
Cl25 0.00075 0.00046 0.00153
Cl26 -0.00108 0.00006 -0.00049
Cl27 -0.00219 -0.00065 -0.00130
Cl28 -0.00150 0.00012 0.00116
Cl29 0.00143 -0.00076 -0.00061
Cl30 -0.00069 0.00443 -0.00055
Cl31 0.00025 -0.00056 0.00160
Cl32 -0.00132 0.00160 -0.00196
Cl33 0.00048 -0.00017 0.00061
Cl34 -0.00085 -0.00014 -0.00026
Cl35 0.00037 -0.00120 -0.00173
Cl36 -0.00241 0.00468 0.00342
K1 0.00034 -0.00034 -0.00017
K2 0.00173 -0.00065 -0.00079
K3 0.00127 -0.00067 0.00019
K4 -0.01320 -0.02960 0.00058
V1 0.00024 -0.00006 -0.00453
V2 0.00119 0.00003 0.00073
V3 0.00230 -0.00234 -0.00002
V4 0.00069 0.00027 0.00142
V5 0.00179 -0.00043 -0.00046
V6 -0.00115 -0.00024 0.00273
V7 -0.00053 0.00100 -0.00120
V8 -0.00202 0.00165 -0.00183
V9 0.00225 -0.00086 -0.00023
V10 0.00121 -0.00030 0.00070
V11 0.00101 -0.00054 0.00036
V12 -0.00208 -0.00257 -0.00164
Rb1 -0.00069 -0.00003 0.00067
Rb2 0.00089 -0.00011 -0.00091
Rb3 0.00165 0.00625 -0.00037
Rb4 0.00156 -0.00053 -0.00134
Tl1 0.00628 0.00444 -0.00158
Tl2 0.00180 0.00208 0.00106
Tl3 -0.00208 0.00055 0.00239
Tl4 0.00222 -0.00289 0.00127

K4 moved by -0.00596 -0.01376 0.00000; energy -139169.388583
Cl1 -0.00054 0.00020 0.00055
Cl2 -0.00039 0.00051 -0.00095
Cl3 0.00000 -0.00044 -0.00150
Cl4 -0.00103 0.00058 0.00174
Cl5 0.00057 -0.00238 -0.00104
Cl6 -0.00198 -0.00179 -0.00081
Cl7 0.00137 -0.00045 0.00171
Cl8 -0.00150 0.00018 -0.00253
Cl9 0.00118 0.00041 0.00076
Cl10 -0.00605 -0.00273 -0.00300
Cl11 0.00139 0.00107 -0.00120
Cl12 -0.00588 -0.00067 0.00528
Cl13 -0.00004 0.00035 0.00091
Cl14 0.00048 0.00037 0.00045
Cl15 -0.00131 0.00153 -0.00096
Cl16 -0.00030 0.00011 0.00144
Cl17 0.00012 0.00109 0.00011
Cl18 -0.00046 0.00095 0.00150
Cl19 0.00057 0.00133 0.00126
Cl20 -0.00200 0.00007 -0.00076
Cl21 0.00006 0.00011 -0.00003
Cl22 0.00068 -0.00456 0.00112
Cl23 0.00044 -0.00102 -0.00111
Cl24 -0.00145 0.00055 0.00062
Cl25 0.00069 -0.00053 0.00126
Cl26 -0.00173 0.00031 -0.00071
Cl27 -0.00175 0.00006 -0.00035
Cl28 -0.00142 0.00042 0.00106
Cl29 0.00246 -0.00001 -0.00118
Cl30 -0.00261 -0.00013 0.00267
Cl31 -0.00012 -0.00182 0.00180
Cl32 -0.00138 0.00170 -0.00196
Cl33 0.00030 -0.00089 0.00046
Cl34 -0.00139 0.00246 -0.00016
Cl35 0.00035 -0.00113 -0.00203
Cl36 -0.00123 -0.00360 -0.00004
K1 0.00039 -0.00022 -0.00030
K2 0.00126 -0.00012 0.00013
K3 0.00116 -0.00122 0.00024
K4 0.01282 0.02890 -0.00097
V1 0.00150 0.00029 -0.00060
V2 0.00080 0.00009 0.00000
V3 -0.00025 0.00036 0.00380
V4 -0.00148 -0.00108 0.00025
V5 0.00139 -0.00201 -0.00006
V6 -0.00112 -0.00007 0.00260
V7 0.00181 -0.00014 -0.00468
V8 -0.00181 -0.00206 -0.00095
V9 0.00138 0.00008 -0.00435
V10 0.00157 -0.00076 0.00147
V11 0.00117 -0.00210 0.00001
V12 0.00008 0.00259 -0.00125
Rb1 -0.00128 0.00121 0.00084
Rb2 0.00083 -0.00013 -0.00091
Rb3 -0.00282 -0.00485 -0.00036
Rb4 0.00162 -0.00065 -0.00110
Tl1 0.00113 -0.00817 -0.00127
Tl2 0.00348 -0.00125 0.00177
Tl3 -0.00121 0.00065 0.00110
Tl4 0.00151 -0.00155 0.00022

K4 moved by 0.00156 0.00347 0.01451; energy -139169.388632
Cl1 -0.00087 0.00065 0.00126
Cl2 -0.00107 0.00116 -0.00104
Cl3 0.00094 0.00028 -0.00121
Cl4 -0.00148 0.00047 0.00031
Cl5 -0.00013 -0.00040 0.00233
Cl6 0.00137 0.00210 0.00557
Cl7 0.00152 -0.00038 0.00160
Cl8 -0.00157 -0.00014 -0.00279
Cl9 0.00102 0.00006 -0.00052
Cl10 0.00095 0.00097 0.00119
Cl11 0.00155 0.00121 -0.00241
Cl12 -0.00333 0.00121 0.00512
Cl13 0.00027 -0.00045 0.00159
Cl14 0.00040 -0.00022 0.00006
Cl15 -0.00122 0.00162 -0.00026
Cl16 -0.00008 0.00054 0.00079
Cl17 0.00023 0.00006 0.00006
Cl18 -0.00096 -0.00031 0.00147
Cl19 0.00066 0.00033 0.00069
Cl20 -0.00221 0.00004 -0.00136
Cl21 0.00011 0.00001 -0.00051
Cl22 -0.00185 0.00077 0.00173
Cl23 0.00035 -0.00134 -0.00252
Cl24 -0.00276 -0.00050 0.00182
Cl25 0.00006 0.00047 0.00241
Cl26 -0.00177 0.00063 -0.00079
Cl27 -0.00237 -0.00078 -0.00120
Cl28 -0.00148 0.00026 0.00064
Cl29 0.00212 -0.00010 -0.00056
Cl30 -0.00172 0.00127 0.00378
Cl31 0.00069 -0.00133 0.00097
Cl32 -0.00139 0.00207 -0.00238
Cl33 0.00042 -0.00051 -0.00067
Cl34 -0.00096 0.00073 0.00083
Cl35 0.00029 -0.00102 -0.00265
Cl36 -0.00261 0.00447 0.00503
K1 0.00041 -0.00023 0.00074
K2 0.00115 -0.00068 0.00084
K3 0.00114 -0.00086 0.00082
K4 -0.00065 -0.00823 -0.02327
V1 -0.00075 -0.00145 -0.00069
V2 0.00135 0.00028 0.00149
V3 0.00017 -0.00212 -0.00053
V4 0.00117 0.00089 0.00155
V5 0.00156 -0.00100 -0.00012
V6 0.00000 -0.00066 0.00541
V7 0.00004 0.00251 -0.00421
V8 -0.00161 -0.00156 -0.00097
V9 0.00203 0.00159 0.00061
V10 0.00136 -0.00086 0.00185
V11 0.00124 -0.00167 -0.00077
V12 0.00133 -0.00177 0.00093
Rb1 -0.00049 0.00000 0.00036
Rb2 0.00087 -0.00013 0.00003
Rb3 0.00002 0.00203 -0.00251
Rb4 0.00171 -0.00071 -0.00036
Tl1 0.00450 -0.00060 -0.00442
Tl2 0.00187 0.00149 0.00079
Tl3 -0.00207 0.00143 0.00390
Tl4 0.00053 -0.00159 0.00021

K4 moved by -0.00156 -0.00347 -0.01451; energy -139169.388637
Cl1 -0.00080 0.00077 -0.00037
Cl2 -0.00030 0.00080 -0.00063
Cl3 -0.00025 0.00034 -0.00163
Cl4 -0.00079 0.00099 0.00266
Cl5 0.00234 -0.00165 -0.00463
Cl6 -0.00235 -0.00117 -0.00272
Cl7 0.00087 -0.00096 0.00235
Cl8 -0.00157 0.00012 -0.00219
Cl9 0.00130 0.00058 0.00141
Cl10 -0.00415 -0.00148 -0.00466
Cl11 0.00136 0.00111 -0.00027
Cl12 0.00228 0.00289 -0.00096
Cl13 0.00044 -0.00036 0.00008
Cl14 0.00058 0.00031 0.00044
Cl15 -0.00136 0.00073 -0.00051
Cl16 -0.00020 -0.00027 0.00244
Cl17 0.00038 0.00088 -0.00057
Cl18 -0.00122 0.00015 0.00084
Cl19 0.00048 0.00153 0.00157
Cl20 -0.00169 0.00047 -0.00040
Cl21 -0.00011 -0.00030 0.00110
Cl22 -0.00199 0.00118 -0.00225
Cl23 0.00060 -0.00087 0.00013
Cl24 -0.00185 -0.00009 0.00049
Cl25 0.00138 -0.00055 0.00037
Cl26 -0.00104 -0.00028 -0.00041
Cl27 -0.00157 0.00019 -0.00044
Cl28 -0.00144 0.00028 0.00158
Cl29 0.00177 -0.00066 -0.00124
Cl30 -0.00157 0.00302 -0.00162
Cl31 -0.00055 -0.00105 0.00244
Cl32 -0.00131 0.00125 -0.00153
Cl33 0.00036 -0.00056 0.00174
Cl34 -0.00126 0.00157 -0.00124
Cl35 0.00044 -0.00130 -0.00111
Cl36 -0.00103 -0.00331 -0.00163
K1 0.00032 -0.00034 -0.00121
K2 0.00185 -0.00008 -0.00150
K3 0.00129 -0.00103 -0.00039
K4 0.00049 0.00734 0.02326
V1 0.00245 0.00167 -0.00444
V2 0.00065 -0.00015 -0.00077
V3 0.00188 0.00016 0.00433
V4 -0.00197 -0.00172 0.00012
V5 0.00162 -0.00144 -0.00041
V6 -0.00226 0.00034 -0.00006
V7 0.00124 -0.00167 -0.00165
V8 -0.00221 0.00116 -0.00180
V9 0.00159 -0.00233 -0.00518
V10 0.00141 -0.00021 0.00032
V11 0.00093 -0.00096 0.00115
V12 -0.00337 0.00182 -0.00387
Rb1 -0.00146 0.00118 0.00114
Rb2 0.00084 -0.00011 -0.00185
Rb3 -0.00123 -0.00072 0.00177
Rb4 0.00147 -0.00046 -0.00208
Tl1 0.00297 -0.00298 0.00159
Tl2 0.00340 -0.00066 0.00203
Tl3 -0.00122 -0.00023 -0.00041
Tl4 0.00320 -0.00285 0.00127

V1 moved by 0.01500 0.00006 0.00000; energy -139169.387949
Cl1 -0.00105 0.00071 0.00024
Cl2 -0.00076 0.00100 -0.00090
Cl3 0.03040 0.00959 -0.01166
Cl4 -0.00142 -0.00063 0.00069
Cl5 0.00095 -0.00102 -0.00107
Cl6 -0.00033 0.00051 0.00122
Cl7 0.03488 0.01008 -0.00756
Cl8 -0.00176 0.00064 -0.00216
Cl9 0.00159 0.00003 0.00015
Cl10 -0.00252 -0.00027 -0.00109
Cl11 0.00121 0.00128 -0.00137
Cl12 0.01682 -0.00195 0.02048
Cl13 0.00028 -0.00036 0.00085
Cl14 0.00038 0.00005 0.00033
Cl15 0.01022 -0.00615 -0.00306
Cl16 0.01105 -0.00106 0.01388
Cl17 0.00040 0.00053 -0.00048
Cl18 -0.00115 -0.00014 0.00096
Cl19 0.00044 -0.00043 0.00091
Cl20 -0.00459 0.00034 -0.00069
Cl21 0.00060 -0.00018 0.00033
Cl22 -0.00220 0.00145 0.00069
Cl23 -0.00071 -0.00086 -0.00237
Cl24 -0.00248 -0.00138 0.00010
Cl25 0.00054 0.00020 0.00109
Cl26 -0.00145 0.00025 -0.00064
Cl27 -0.00200 -0.00152 -0.00106
Cl28 -0.00020 -0.00018 0.00127
Cl29 0.00185 -0.00038 -0.00099
Cl30 -0.00160 0.00210 0.00111
Cl31 0.01182 -0.00937 -0.00225
Cl32 -0.00370 0.00304 -0.00198
Cl33 0.00056 -0.00076 0.00053
Cl34 -0.00107 0.00125 -0.00027
Cl35 -0.00028 -0.00050 -0.00245
Cl36 -0.00059 -0.00006 0.00212
K1 0.00050 -0.00055 -0.00061
K2 0.00135 -0.00045 -0.00027
K3 0.00137 -0.00099 0.00141
K4 -0.00176 -0.00039 -0.00162
V1 -0.11669 -0.00587 -0.01365
V2 0.00158 0.00035 0.00057
V3 0.00145 -0.00119 0.00173
V4 -0.00041 -0.00038 0.00123
V5 -0.00208 0.00657 0.00196
V6 0.00647 0.00064 0.00879
V7 0.00106 0.00039 -0.00331
V8 -0.00183 -0.00014 -0.00131
V9 -0.00180 0.00734 -0.00015
V10 0.00212 -0.00520 0.00209
V11 0.00116 -0.00150 0.00032
V12 -0.00105 -0.00007 -0.00121
Rb1 0.00367 -0.00028 0.00204
Rb2 0.00121 -0.00132 -0.00376
Rb3 -0.00065 0.00111 -0.00047
Rb4 0.00291 -0.00003 -0.00260
Tl1 0.00195 -0.00028 -0.00103
Tl2 0.00343 0.00004 0.00123
Tl3 -0.00166 0.00090 0.00227
Tl4 0.00358 -0.00457 0.00142

V1 moved by -0.01500 -0.00006 0.00000; energy -139169.387924
Cl1 -0.00062 0.00069 0.00066
Cl2 -0.00063 0.00096 -0.00075
Cl3 -0.02746 -0.00771 0.00792
Cl4 -0.00086 0.00209 0.00229
Cl5 0.00111 -0.00096 -0.00104
Cl6 -0.00041 0.00060 0.00193
Cl7 -0.03474 -0.01286 0.01250
Cl8 -0.00136 -0.00067 -0.00283
Cl9 0.00072 0.00061 0.00074
Cl10 -0.00073 -0.00024 -0.00236
Cl11 0.00170 0.00104 -0.00131
Cl12 -0.01778 0.00617 -0.01682
Cl13 0.00043 -0.00045 0.00082
Cl14 0.00058 0.00004 0.00016
Cl15 -0.01278 0.00836 0.00226
Cl16 -0.01123 0.00122 -0.01021
Cl17 0.00019 0.00041 -0.00003
Cl18 -0.00102 -0.00003 0.00134
Cl19 0.00069 0.00230 0.00134
Cl20 0.00071 0.00014 -0.00107
Cl21 -0.00061 -0.00011 0.00025
Cl22 -0.00162 0.00046 -0.00117
Cl23 0.00168 -0.00135 -0.00002
Cl24 -0.00212 0.00080 0.00220
Cl25 0.00092 -0.00028 0.00171
Cl26 -0.00137 0.00011 -0.00056
Cl27 -0.00194 0.00092 -0.00058
Cl28 -0.00273 0.00072 0.00094
Cl29 0.00204 -0.00039 -0.00080
Cl30 -0.00168 0.00208 0.00113
Cl31 -0.01163 0.00701 0.00570
Cl32 0.00101 0.00028 -0.00194
Cl33 0.00022 -0.00030 0.00053
Cl34 -0.00114 0.00105 -0.00013
Cl35 0.00100 -0.00183 -0.00130
Cl36 -0.00295 0.00096 0.00111
K1 0.00024 -0.00002 0.00014
K2 0.00165 -0.00032 -0.00039
K3 0.00106 -0.00090 -0.00099
K4 0.00138 -0.00037 0.00136
V1 0.11815 0.00638 0.00823
V2 0.00042 -0.00020 0.00015
V3 0.00060 -0.00079 0.00204
V4 -0.00038 -0.00044 0.00045
V5 0.00527 -0.00901 -0.00247
V6 -0.00872 -0.00094 -0.00343
V7 0.00023 0.00046 -0.00258
V8 -0.00201 -0.00026 -0.00146
V9 0.00544 -0.00812 -0.00445
V10 0.00063 0.00413 0.00008
V11 0.00101 -0.00114 0.00005
V12 -0.00096 0.00010 -0.00171
Rb1 -0.00566 0.00146 -0.00055
Rb2 0.00050 0.00109 0.00196
Rb3 -0.00055 0.00021 -0.00026
Rb4 0.00027 -0.00115 0.00017
Tl1 0.00550 -0.00332 -0.00182
Tl2 0.00183 0.00078 0.00160
Tl3 -0.00163 0.00031 0.00123
Tl4 0.00015 0.00016 0.00006

V1 moved by 0.00596 0.01376 0.00000; energy -139169.387884
Cl1 -0.00075 0.00098 0.00048
Cl2 -0.00075 0.00095 -0.00081
Cl3 0.02051 0.01558 -0.01008
Cl4 -0.00274 -0.00025 0.00025
Cl5 0.00102 -0.00088 -0.00100
Cl6 -0.00036 0.00085 0.00128
Cl7 0.02515 0.01664 -0.00518
Cl8 -0.00063 -0.00280 -0.00217
Cl9 0.00114 0.00055 -0.00012
Cl10 -0.00193 -0.00014 -0.00063
Cl11 0.00171 0.00078 -0.00155
Cl12 0.00270 0.01032 0.00185
Cl13 0.00033 -0.00048 0.00075
Cl14 0.00047 0.00017 0.00022
Cl15 -0.00328 0.02338 0.00661
Cl16 0.00311 0.00815 0.00137
Cl17 0.00043 0.00054 -0.00045
Cl18 -0.00121 -0.00008 0.00093
Cl19 -0.00072 -0.00246 0.00116
Cl20 -0.00278 0.00069 -0.00136
Cl21 0.00008 0.00003 0.00077
Cl22 -0.00169 0.00149 -0.00023
Cl23 0.00024 -0.00036 -0.00191
Cl24 -0.00343 -0.00111 -0.00078
Cl25 0.00062 0.00000 0.00160
Cl26 -0.00143 0.00014 -0.00046
Cl27 -0.00299 -0.00309 -0.00085
Cl28 -0.00103 -0.00181 0.00219
Cl29 0.00191 -0.00061 -0.00077
Cl30 -0.00163 0.00190 0.00132
Cl31 -0.00341 0.02750 0.00929
Cl32 -0.00178 0.00336 -0.00192
Cl33 0.00031 -0.00090 0.00060
Cl34 -0.00079 0.00025 -0.00059
Cl35 0.00054 -0.00118 -0.00103
Cl36 -0.00097 -0.00170 0.00330
K1 0.00020 0.00137 0.00123
K2 0.00144 -0.00012 -0.00070
K3 0.00120 -0.00107 0.00017
K4 -0.00062 -0.00065 -0.00215
V1 -0.05085 -0.11409 -0.00101
V2 0.00137 0.00260 0.00038
V3 0.00123 -0.00114 0.00129
V4 -0.00044 -0.00051 0.00118
V5 0.00688 0.01157 -0.00014
V6 0.00258 -0.00380 0.00900
V7 0.00062 0.00030 -0.00280
V8 -0.00177 -0.00019 -0.00161
V9 0.00735 0.01270 -0.00244
V10 -0.00252 0.00108 -0.00492
V11 0.00104 -0.00115 0.00029
V12 -0.00094 0.00004 -0.00165
Rb1 0.00175 -0.00148 0.00202
Rb2 0.00000 -0.00275 -0.00082
Rb3 -0.00042 0.00151 -0.00041
Rb4 0.00257 0.00019 -0.00281
Tl1 0.00379 -0.00251 0.00148
Tl2 0.00144 0.00208 0.00190
Tl3 -0.00157 0.00057 0.00229
Tl4 -0.00030 -0.00092 -0.00181

V1 moved by -0.00596 -0.01376 0.00000; energy -139169.387870
Cl1 -0.00092 0.00041 0.00041
Cl2 -0.00064 0.00101 -0.00083
Cl3 -0.01824 -0.01416 0.00659
Cl4 0.00044 0.00173 0.00274
Cl5 0.00104 -0.00110 -0.00110
Cl6 -0.00037 0.00024 0.00186
Cl7 -0.02462 -0.01894 0.00988
Cl8 -0.00248 0.00276 -0.00282
Cl9 0.00116 0.00010 0.00100
Cl10 -0.00132 -0.00037 -0.00281
Cl11 0.00120 0.00155 -0.00113
Cl12 -0.00354 -0.00626 0.00260
Cl13 0.00039 -0.00033 0.00092
Cl14 0.00049 -0.00007 0.00029
Cl15 0.00124 -0.02273 -0.00783
Cl16 -0.00351 -0.00785 0.00165
Cl17 0.00015 0.00040 -0.00006
Cl18 -0.00095 -0.00009 0.00136
Cl19 0.00185 0.00434 0.00107
Cl20 -0.00111 -0.00019 -0.00038
Cl21 -0.00011 -0.00031 -0.00019
Cl22 -0.00212 0.00042 -0.00026
Cl23 0.00072 -0.00184 -0.00048
Cl24 -0.00116 0.00054 0.00309
Cl25 0.00087 -0.00008 0.00120
Cl26 -0.00141 0.00023 -0.00073
Cl27 -0.00095 0.00249 -0.00079
Cl28 -0.00189 0.00236 0.00000
Cl29 0.00199 -0.00017 -0.00100
Cl30 -0.00164 0.00228 0.00090
Cl31 0.00298 -0.02797 -0.00516
Cl32 -0.00090 -0.00004 -0.00199
Cl33 0.00046 -0.00016 0.00047
Cl34 -0.00142 0.00205 0.00020
Cl35 0.00017 -0.00115 -0.00272
Cl36 -0.00256 0.00259 -0.00006
K1 0.00053 -0.00194 -0.00169
K2 0.00155 -0.00065 0.00005
K3 0.00123 -0.00081 0.00024
K4 0.00023 -0.00012 0.00190
V1 0.05277 0.11432 -0.00481
V2 0.00062 -0.00246 0.00034
V3 0.00082 -0.00084 0.00248
V4 -0.00036 -0.00030 0.00050
V5 -0.00377 -0.01418 -0.00037
V6 -0.00486 0.00347 -0.00367
V7 0.00067 0.00055 -0.00308
V8 -0.00206 -0.00021 -0.00117
V9 -0.00364 -0.01330 -0.00214
V10 0.00529 -0.00213 0.00709
V11 0.00114 -0.00149 0.00009
V12 -0.00108 -0.00001 -0.00127
Rb1 -0.00371 0.00265 -0.00052
Rb2 0.00172 0.00250 -0.00099
Rb3 -0.00078 -0.00019 -0.00032
Rb4 0.00061 -0.00136 0.00037
Tl1 0.00367 -0.00108 -0.00434
Tl2 0.00382 -0.00125 0.00093
Tl3 -0.00172 0.00063 0.00121
Tl4 0.00402 -0.00350 0.00330

V1 moved by 0.00156 0.00347 0.01451; energy -139169.387776
Cl1 -0.00116 0.00053 -0.00060
Cl2 -0.00066 0.00093 -0.00155
Cl3 -0.00241 0.00033 0.00887
Cl4 -0.00199 -0.00027 0.00179
Cl5 0.00081 -0.00095 -0.00180
Cl6 -0.00053 0.00069 0.00022
Cl7 -0.00218 0.00050 0.01248
Cl8 -0.00113 -0.00046 -0.00082
Cl9 0.00128 -0.00028 -0.00142
Cl10 -0.00164 -0.00002 -0.00158
Cl11 0.00176 0.00089 -0.00157
Cl12 0.01750 -0.00389 0.05221
Cl13 0.00050 -0.00056 0.00042
Cl14 0.00059 -0.00013 -0.00067
Cl15 -0.00409 0.01443 0.01357
Cl16 0.01051 -0.00228 0.03856
Cl17 0.00046 0.00041 -0.00133
Cl18 -0.00165 -0.00042 0.00000
Cl19 0.00008 0.00023 0.00200
Cl20 -0.00206 -0.00016 0.00049
Cl21 0.00063 0.00008 -0.00132
Cl22 -0.00096 0.00048 -0.00098
Cl23 -0.00059 -0.00152 -0.00220
Cl24 -0.00316 -0.00127 0.00206
Cl25 0.00052 0.00052 0.00060
Cl26 -0.00128 0.00029 -0.00129
Cl27 -0.00243 -0.00090 0.00010
Cl28 -0.00111 0.00061 0.00213
Cl29 0.00170 -0.00024 -0.00150
Cl30 -0.00166 0.00240 0.00052
Cl31 -0.00465 0.01474 0.01625
Cl32 -0.00220 0.00281 -0.00018
Cl33 0.00051 -0.00064 -0.00021
Cl34 -0.00045 0.00059 -0.00050
Cl35 -0.00031 0.00015 -0.00229
Cl36 -0.00132 0.00102 0.00324
K1 0.00037 0.00054 0.00066
K2 0.00139 -0.00065 0.00044
K3 0.00158 -0.00105 0.00291
K4 -0.00234 -0.00163 0.00173
V1 -0.02305 -0.02240 -0.13322
V2 0.00146 0.00061 -0.00071
V3 0.00146 -0.00132 0.00294
V4 -0.00059 -0.00012 0.00293
V5 0.00491 0.00073 -0.00387
V6 0.00579 0.00307 -0.00043
V7 0.00062 0.00080 -0.00153
V8 -0.00206 0.00000 0.00012
V9 0.00534 0.00214 -0.00608
V10 0.00162 -0.00745 -0.00494
V11 0.00098 -0.00151 0.00120
V12 -0.00117 -0.00024 -0.00007
Rb1 0.00155 0.00087 -0.00066
Rb2 -0.00211 0.00059 0.00195
Rb3 -0.00047 0.00102 -0.00018
Rb4 0.00166 -0.00105 -0.00089
Tl1 0.00244 0.00202 0.00294
Tl2 0.00200 0.00075 0.00013
Tl3 -0.00162 0.00116 0.00335
Tl4 0.00306 -0.00551 -0.00238

V1 moved by -0.00156 -0.00347 -0.01451; energy -139169.387843
Cl1 -0.00051 0.00087 0.00150
Cl2 -0.00072 0.00103 -0.00011
Cl3 0.00291 0.00026 -0.01182
Cl4 -0.00030 0.00173 0.00119
Cl5 0.00125 -0.00103 -0.00032
Cl6 -0.00020 0.00041 0.00293
Cl7 0.00472 -0.00177 -0.00860
Cl8 -0.00198 0.00044 -0.00418
Cl9 0.00103 0.00092 0.00231
Cl10 -0.00162 -0.00049 -0.00186
Cl11 0.00115 0.00143 -0.00110
Cl12 -0.02011 0.00892 -0.05167
Cl13 0.00021 -0.00025 0.00126
Cl14 0.00038 0.00022 0.00117
Cl15 0.00167 -0.01259 -0.01438
Cl16 -0.00955 0.00194 -0.03282
Cl17 0.00013 0.00053 0.00083
Cl18 -0.00052 0.00026 0.00230
Cl19 0.00105 0.00164 0.00025
Cl20 -0.00183 0.00067 -0.00225
Cl21 -0.00064 -0.00037 0.00190
Cl22 -0.00287 0.00144 0.00049
Cl23 0.00155 -0.00069 -0.00018
Cl24 -0.00144 0.00070 0.00024
Cl25 0.00094 -0.00060 0.00220
Cl26 -0.00154 0.00007 0.00009
Cl27 -0.00151 0.00031 -0.00174
Cl28 -0.00181 -0.00007 0.00009
Cl29 0.00219 -0.00053 -0.00029
Cl30 -0.00162 0.00178 0.00173
Cl31 0.00457 -0.01631 -0.01264
Cl32 -0.00049 0.00050 -0.00374
Cl33 0.00027 -0.00043 0.00127
Cl34 -0.00177 0.00172 0.00010
Cl35 0.00104 -0.00247 -0.00146
Cl36 -0.00222 -0.00011 -0.00001
K1 0.00036 -0.00110 -0.00114
K2 0.00161 -0.00012 -0.00110
K3 0.00085 -0.00084 -0.00250
K4 0.00196 0.00088 -0.00200
V1 0.02526 0.02200 0.12903
V2 0.00053 -0.00048 0.00143
V3 0.00059 -0.00066 0.00084
V4 -0.00021 -0.00069 -0.00125
V5 -0.00170 -0.00316 0.00337
V6 -0.00805 -0.00338 0.00576
V7 0.00067 0.00005 -0.00435
V8 -0.00178 -0.00040 -0.00289
V9 -0.00171 -0.00293 0.00149
V10 0.00115 0.00638 0.00710
V11 0.00120 -0.00112 -0.00083
V12 -0.00085 0.00027 -0.00284
Rb1 -0.00352 0.00031 0.00217
Rb2 0.00379 -0.00081 -0.00375
Rb3 -0.00073 0.00030 -0.00054
Rb4 0.00152 -0.00013 -0.00155
Tl1 0.00501 -0.00564 -0.00584
Tl2 0.00326 0.00008 0.00271
Tl3 -0.00167 0.00005 0.00014
Tl4 0.00066 0.00109 0.00387

V2 moved by 0.01500 0.00006 0.00000; energy -139169.387948
Cl1 -0.00089 0.00072 0.00042
Cl2 -0.00100 0.00098 -0.00105
Cl3 0.00006 -0.00101 -0.00227
Cl4 0.02608 0.00830 -0.00720
Cl5 0.00125 -0.00086 -0.00113
Cl6 -0.00042 0.00050 0.00157
Cl7 0.00103 -0.00006 0.00209
Cl8 0.03452 0.01287 -0.01159
Cl9 0.00090 0.00043 0.00131
Cl10 -0.00088 -0.00046 -0.00187
Cl11 0.02053 -0.00261 0.01847
Cl12 -0.00100 0.00249 0.00192
Cl13 0.00025 -0.00029 0.00105
Cl14 0.00036 0.00032 0.00001
Cl15 -0.00012 0.00088 -0.00029
Cl16 -0.00013 -0.00100 0.00139
Cl17 0.00033 0.00042 -0.00020
Cl18 -0.00114 0.00000 0.00112
Cl19 -0.00183 0.00219 0.00100
Cl20 0.00992 -0.00942 -0.00480
Cl21 -0.00012 0.00006 0.00056
Cl22 -0.00157 0.00059 -0.00011
Cl23 0.00147 -0.00157 -0.00061
Cl24 -0.00358 0.00029 0.00040
Cl25 0.00058 -0.00004 0.00172
Cl26 -0.00151 0.00022 -0.00054
Cl27 0.00863 -0.00117 0.01042
Cl28 0.00994 -0.00711 -0.00194
Cl29 0.00197 -0.00045 -0.00103
Cl30 -0.00166 0.00211 0.00107
Cl31 -0.00254 -0.00112 0.00201
Cl32 -0.00141 0.00035 -0.00210
Cl33 -0.00007 -0.00035 0.00165
Cl34 -0.00059 0.00100 -0.00020
Cl35 0.00045 -0.00240 -0.00275
Cl36 -0.00328 0.00088 0.00046
K1 0.00481 -0.00090 0.00096
K2 0.00038 0.00049 -0.00021
K3 0.00107 -0.00062 0.00010
K4 -0.00014 -0.00019 0.00018
V1 0.00144 0.00028 -0.00218
V2 -0.11684 -0.00476 -0.01160
V3 0.00092 -0.00095 0.00223
V4 0.00000 -0.00068 0.00070
V5 0.00262 -0.00601 0.00108
V6 -0.00470 0.00745 0.00474
V7 0.00058 0.00037 -0.00286
V8 -0.00168 -0.00047 -0.00151
V9 0.00943 0.00048 0.00363
V10 -0.00231 0.00676 0.00305
V11 0.00111 -0.00125 0.00017
V12 -0.00045 0.00003 -0.00200
Rb1 -0.00091 0.00043 0.00057
Rb2 0.00207 -0.00193 -0.00051
Rb3 -0.00046 0.00056 0.00076
Rb4 0.00233 -0.00092 -0.00139
Tl1 0.00350 -0.00194 -0.00135
Tl2 0.00484 0.00113 -0.00073
Tl3 -0.00456 0.00053 -0.00023
Tl4 0.00245 -0.00358 -0.00254

V2 moved by -0.01500 -0.00006 0.00000; energy -139169.387917
Cl1 -0.00078 0.00068 0.00048
Cl2 -0.00038 0.00099 -0.00060
Cl3 0.00058 0.00167 -0.00076
Cl4 -0.03063 -0.00804 0.01086
Cl5 0.00081 -0.00112 -0.00098
Cl6 -0.00032 0.00060 0.00158
Cl7 0.00135 -0.00128 0.00186
Cl8 -0.03533 -0.01144 0.00564
Cl9 0.00141 0.00021 -0.00042
Cl10 -0.00237 -0.00005 -0.00157
Cl11 -0.01760 0.00484 -0.02059
Cl12 0.00002 0.00165 0.00220
Cl13 0.00046 -0.00052 0.00063
Cl14 0.00060 -0.00023 0.00049
Cl15 -0.00244 0.00146 -0.00049
Cl16 -0.00016 0.00126 0.00184
Cl17 0.00027 0.00052 -0.00031
Cl18 -0.00103 -0.00016 0.00118
Cl19 0.00297 -0.00032 0.00125
Cl20 -0.01391 0.00991 0.00301
Cl21 0.00010 -0.00034 0.00002
Cl22 -0.00225 0.00132 -0.00039
Cl23 -0.00052 -0.00063 -0.00177
Cl24 -0.00103 -0.00087 0.00190
Cl25 0.00088 -0.00004 0.00109
Cl26 -0.00131 0.00014 -0.00066
Cl27 -0.01270 0.00068 -0.01251
Cl28 -0.01288 0.00780 0.00418
Cl29 0.00193 -0.00032 -0.00076
Cl30 -0.00162 0.00207 0.00117
Cl31 0.00265 -0.00124 0.00140
Cl32 -0.00128 0.00295 -0.00181
Cl33 0.00085 -0.00072 -0.00060
Cl34 -0.00163 0.00130 -0.00020
Cl35 0.00027 0.00006 -0.00101
Cl36 -0.00027 0.00003 0.00278
K1 -0.00405 0.00033 -0.00141
K2 0.00261 -0.00126 -0.00045
K3 0.00135 -0.00127 0.00033
K4 -0.00024 -0.00057 -0.00043
V1 0.00028 -0.00006 -0.00294
V2 0.11903 0.00452 0.01250
V3 0.00114 -0.00103 0.00154
V4 -0.00080 -0.00013 0.00098
V5 0.00059 0.00357 -0.00161
V6 0.00242 -0.00775 0.00061
V7 0.00071 0.00047 -0.00302
V8 -0.00215 0.00008 -0.00126
V9 -0.00582 -0.00127 -0.00823
V10 0.00508 -0.00783 -0.00090
V11 0.00107 -0.00139 0.00020
V12 -0.00157 -0.00001 -0.00091
Rb1 -0.00105 0.00074 0.00094
Rb2 -0.00036 0.00168 -0.00130
Rb3 -0.00074 0.00077 -0.00148
Rb4 0.00086 -0.00025 -0.00105
Tl1 0.00396 -0.00166 -0.00150
Tl2 0.00043 -0.00031 0.00357
Tl3 0.00127 0.00068 0.00373
Tl4 0.00127 -0.00085 0.00402

V2 moved by 0.00596 0.01376 0.00000; energy -139169.387862
Cl1 -0.00085 0.00063 0.00045
Cl2 -0.00055 0.00123 -0.00078
Cl3 -0.00124 -0.00066 -0.00264
Cl4 0.01692 0.01482 -0.00598
Cl5 0.00126 -0.00079 -0.00082
Cl6 -0.00046 0.00062 0.00180
Cl7 0.00207 -0.00352 0.00226
Cl8 0.02418 0.01877 -0.00916
Cl9 0.00082 0.00033 0.00144
Cl10 -0.00134 -0.00003 -0.00197
Cl11 0.00504 0.00929 -0.00115
Cl12 -0.00060 0.00197 0.00188
Cl13 0.00036 -0.00041 0.00113
Cl14 0.00046 0.00002 0.00031
Cl15 -0.00094 -0.00085 0.00084
Cl16 -0.00118 -0.00255 0.00165
Cl17 0.00030 0.00019 0.00008
Cl18 -0.00114 -0.00031 0.00122
Cl19 0.00015 0.00277 0.00142
Cl20 -0.00555 0.03027 0.00605
Cl21 0.00038 -0.00094 -0.00049
Cl22 -0.00187 0.00035 0.00000
Cl23 0.00057 -0.00265 0.00078
Cl24 -0.00261 -0.00040 0.00202
Cl25 0.00075 0.00003 0.00134
Cl26 -0.00141 0.00013 -0.00065
Cl27 0.00134 0.00773 -0.00073
Cl28 -0.00427 0.02503 0.00977
Cl29 0.00189 -0.00031 -0.00107
Cl30 -0.00158 0.00223 0.00100
Cl31 -0.00077 -0.00079 0.00109
Cl32 -0.00263 -0.00167 -0.00191
Cl33 0.00046 0.00023 0.00034
Cl34 -0.00114 0.00164 -0.00012
Cl35 -0.00088 -0.00209 -0.00368
Cl36 -0.00166 0.00127 0.00088
K1 0.00284 -0.00222 0.00100
K2 0.00157 -0.00096 0.00177
K3 0.00153 -0.00007 0.00019
K4 -0.00011 -0.00036 0.00021
V1 0.00134 0.00260 -0.00250
V2 -0.04978 -0.11777 -0.00018
V3 0.00089 -0.00111 0.00211
V4 -0.00021 -0.00048 0.00034
V5 -0.00232 0.00035 -0.00638
V6 0.00434 0.01249 0.00243
V7 0.00061 0.00060 -0.00322
V8 -0.00206 -0.00005 -0.00112
V9 0.00555 -0.00395 0.00375
V10 0.00696 0.01223 0.00099
V11 0.00108 -0.00127 0.00009
V12 -0.00104 -0.00011 -0.00129
Rb1 -0.00120 0.00212 0.00223
Rb2 -0.00066 0.00083 -0.00255
Rb3 -0.00055 0.00053 -0.00036
Rb4 0.00050 0.00059 -0.00084
Tl1 0.00375 -0.00154 -0.00201
Tl2 0.00405 0.00131 -0.00110
Tl3 -0.00220 0.00009 -0.00120
Tl4 0.00080 -0.00541 0.00104

V2 moved by -0.00596 -0.01376 0.00000; energy -139169.387848
Cl1 -0.00082 0.00077 0.00045
Cl2 -0.00083 0.00074 -0.00086
Cl3 0.00189 0.00131 -0.00038
Cl4 -0.02080 -0.01411 0.00943
Cl5 0.00079 -0.00119 -0.00129
Cl6 -0.00027 0.00048 0.00135
Cl7 0.00031 0.00218 0.00168
Cl8 -0.02540 -0.01783 0.00341
Cl9 0.00149 0.00031 -0.00055
Cl10 -0.00191 -0.00048 -0.00147
Cl11 -0.00227 -0.00687 -0.00188
Cl12 -0.00038 0.00216 0.00225
Cl13 0.00035 -0.00040 0.00054
Cl14 0.00050 0.00007 0.00020
Cl15 -0.00162 0.00319 -0.00161
Cl16 0.00088 0.00281 0.00158
Cl17 0.00028 0.00076 -0.00059
Cl18 -0.00103 0.00014 0.00107
Cl19 0.00098 -0.00089 0.00083
Cl20 0.00224 -0.03185 -0.00855
Cl21 -0.00040 0.00066 0.00107
Cl22 -0.00195 0.00156 -0.00049
Cl23 0.00038 0.00045 -0.00317
Cl24 -0.00200 -0.00018 0.00028
Cl25 0.00072 -0.00012 0.00146
Cl26 -0.00142 0.00023 -0.00055
Cl27 -0.00520 -0.00839 -0.00072
Cl28 0.00078 -0.02282 -0.00713
Cl29 0.00200 -0.00046 -0.00071
Cl30 -0.00170 0.00195 0.00123
Cl31 0.00087 -0.00159 0.00231
Cl32 -0.00005 0.00498 -0.00200
Cl33 0.00032 -0.00130 0.00072
Cl34 -0.00108 0.00067 -0.00028
Cl35 0.00159 -0.00024 -0.00008
Cl36 -0.00188 -0.00037 0.00235
K1 -0.00210 0.00165 -0.00146
K2 0.00142 0.00018 -0.00242
K3 0.00089 -0.00181 0.00023
K4 -0.00027 -0.00040 -0.00046
V1 0.00039 -0.00238 -0.00263
V2 0.05151 0.11808 0.00163
V3 0.00116 -0.00087 0.00166
V4 -0.00060 -0.00033 0.00134
V5 0.00550 -0.00280 0.00586
V6 -0.00668 -0.01297 0.00289
V7 0.00068 0.00025 -0.00266
V8 -0.00177 -0.00034 -0.00165
V9 -0.00190 0.00319 -0.00834
V10 -0.00412 -0.01312 0.00117
V11 0.00111 -0.00136 0.00029
V12 -0.00098 0.00013 -0.00162
Rb1 -0.00076 -0.00095 -0.00072
Rb2 0.00239 -0.00107 0.00074
Rb3 -0.00065 0.00080 -0.00036
Rb4 0.00268 -0.00177 -0.00160
Tl1 0.00371 -0.00206 -0.00085
Tl2 0.00122 -0.00049 0.00394
Tl3 -0.00109 0.00112 0.00469
Tl4 0.00293 0.00099 0.00045

V2 moved by 0.00156 0.00347 0.01451; energy -139169.387812
Cl1 -0.00079 0.00063 -0.00034
Cl2 -0.00104 0.00070 -0.00205
Cl3 -0.00046 -0.00069 -0.00104
Cl4 -0.00367 0.00077 0.01174
Cl5 0.00074 -0.00102 -0.00220
Cl6 -0.00027 0.00061 0.00049
Cl7 0.00178 -0.00156 0.00316
Cl8 -0.00540 0.00054 0.00798
Cl9 0.00158 0.00069 0.00063
Cl10 -0.00138 -0.00082 -0.00354
Cl11 0.02391 -0.00461 0.05296
Cl12 -0.00011 0.00137 0.00177
Cl13 0.00044 -0.00022 0.00012
Cl14 0.00036 0.00066 -0.00075
Cl15 -0.00094 0.00146 0.00055
Cl16 -0.00048 -0.00053 0.00257
Cl17 0.00024 0.00117 -0.00133
Cl18 -0.00137 0.00017 0.00044
Cl19 -0.00017 0.00198 0.00280
Cl20 -0.00678 0.01797 0.01313
Cl21 0.00020 -0.00041 -0.00003
Cl22 -0.00176 0.00088 -0.00107
Cl23 0.00075 -0.00049 0.00073
Cl24 -0.00294 0.00090 0.00062
Cl25 0.00090 -0.00028 0.00018
Cl26 -0.00128 0.00003 -0.00108
Cl27 0.00734 -0.00189 0.03238
Cl28 -0.00452 0.01461 0.01570
Cl29 0.00175 -0.00054 -0.00169
Cl30 -0.00180 0.00194 0.00037
Cl31 0.00002 -0.00142 0.00305
Cl32 -0.00198 0.00101 -0.00117
Cl33 0.00125 -0.00089 -0.00029
Cl34 -0.00076 0.00164 -0.00170
Cl35 -0.00052 -0.00247 -0.00098
Cl36 -0.00250 0.00057 0.00085
K1 0.00320 0.00024 -0.00186
K2 0.00090 0.00201 0.00271
K3 0.00118 -0.00098 0.00040
K4 -0.00013 -0.00001 0.00100
V1 0.00119 0.00067 -0.00362
V2 -0.02422 -0.02527 -0.13068
V3 0.00082 -0.00045 0.00408
V4 -0.00011 -0.00084 0.00218
V5 0.00167 -0.00783 -0.00639
V6 0.00225 0.00229 -0.00115
V7 0.00051 0.00020 -0.00141
V8 -0.00189 -0.00059 -0.00043
V9 0.00845 0.00278 -0.00553
V10 0.00476 0.00182 -0.00270
V11 0.00091 -0.00142 0.00172
V12 -0.00093 0.00067 0.00007
Rb1 -0.00097 0.00153 0.00180
Rb2 0.00154 -0.00224 -0.00307
Rb3 -0.00030 0.00043 0.00223
Rb4 0.00109 -0.00018 -0.00211
Tl1 0.00345 -0.00215 -0.00015
Tl2 0.00311 -0.00015 0.00157
Tl3 -0.00564 -0.00137 0.00465
Tl4 -0.00120 -0.00166 0.00371

V2 moved by -0.00156 -0.00347 -0.01451; energy -139169.387803
Cl1 -0.00088 0.00077 0.00124
Cl2 -0.00034 0.00126 0.00040
Cl3 0.00111 0.00134 -0.00200
Cl4 0.00152 0.00075 -0.00885
Cl5 0.00132 -0.00096 0.00009
Cl6 -0.00046 0.00050 0.00266
Cl7 0.00061 0.00021 0.00079
Cl8 0.00212 -0.00065 -0.01289
Cl9 0.00073 -0.00005 0.00026
Cl10 -0.00187 0.00031 0.00010
Cl11 -0.01924 0.00610 -0.05204
Cl12 -0.00087 0.00277 0.00235
Cl13 0.00027 -0.00059 0.00155
Cl14 0.00060 -0.00057 0.00125
Cl15 -0.00164 0.00088 -0.00133
Cl16 0.00018 0.00080 0.00066
Cl17 0.00035 -0.00023 0.00082
Cl18 -0.00080 -0.00034 0.00186
Cl19 0.00131 -0.00010 -0.00056
Cl20 0.00309 -0.01830 -0.01505
Cl21 -0.00021 0.00012 0.00062
Cl22 -0.00206 0.00103 0.00057
Cl23 0.00021 -0.00172 -0.00312
Cl24 -0.00167 -0.00148 0.00168
Cl25 0.00056 0.00020 0.00262
Cl26 -0.00155 0.00034 -0.00012
Cl27 -0.01252 0.00188 -0.03643
Cl28 0.00143 -0.01354 -0.01344
Cl29 0.00214 -0.00023 -0.00010
Cl30 -0.00147 0.00224 0.00188
Cl31 0.00009 -0.00096 0.00035
Cl32 -0.00071 0.00230 -0.00274
Cl33 -0.00046 -0.00018 0.00135
Cl34 -0.00146 0.00066 0.00130
Cl35 0.00123 0.00013 -0.00276
Cl36 -0.00105 0.00033 0.00238
K1 -0.00245 -0.00081 0.00140
K2 0.00209 -0.00278 -0.00334
K3 0.00124 -0.00091 0.00002
K4 -0.00025 -0.00075 -0.00125
V1 0.00054 -0.00045 -0.00150
V2 0.02563 0.02600 0.13023
V3 0.00124 -0.00153 -0.00031
V4 -0.00069 0.00003 -0.00050
V5 0.00152 0.00539 0.00587
V6 -0.00451 -0.00259 0.00649
V7 0.00077 0.00065 -0.00447
V8 -0.00194 0.00019 -0.00235
V9 -0.00483 -0.00355 0.00095
V10 -0.00202 -0.00289 0.00485
V11 0.00128 -0.00121 -0.00135
V12 -0.00108 -0.00064 -0.00298
Rb1 -0.00099 -0.00036 -0.00029
Rb2 0.00018 0.00199 0.00125
Rb3 -0.00090 0.00089 -0.00295
Rb4 0.00209 -0.00100 -0.00034
Tl1 0.00400 -0.00145 -0.00270
Tl2 0.00215 0.00098 0.00128
Tl3 0.00234 0.00256 -0.00114
Tl4 0.00496 -0.00277 -0.00223

V3 moved by 0.01500 0.00006 0.00000; energy -139169.387940
Cl1 0.01043 -0.00626 0.00327
Cl2 0.01075 -0.00041 -0.01359
Cl3 -0.00001 0.00029 -0.00128
Cl4 -0.00128 0.00084 0.00128
Cl5 0.03515 0.00990 0.00822
Cl6 -0.00275 0.00190 0.00156
Cl7 0.00125 -0.00064 0.00198
Cl8 -0.00150 -0.00003 -0.00247
Cl9 -0.00028 0.00093 0.00107
Cl10 0.01784 -0.00441 -0.02176
Cl11 0.00205 0.00115 -0.00135
Cl12 -0.00096 0.00233 0.00113
Cl13 0.00037 -0.00152 0.00104
Cl14 0.00163 -0.00027 0.00013
Cl15 -0.00135 0.00121 -0.00042
Cl16 -0.00023 0.00008 0.00164
Cl17 0.00023 -0.00077 -0.00005
Cl18 -0.00126 0.00050 0.00095
Cl19 0.00047 0.00094 0.00124
Cl20 -0.00174 0.00040 -0.00085
Cl21 -0.00026 -0.00004 0.00036
Cl22 -0.00211 -0.00036 0.00076
Cl23 0.00081 -0.00163 -0.00142
Cl24 -0.00239 -0.00014 0.00100
Cl25 0.02992 0.00868 0.01081
Cl26 -0.00171 -0.00114 0.00012
Cl27 -0.00206 0.00000 -0.00052
Cl28 -0.00147 0.00033 0.00114
Cl29 0.01370 -0.00856 0.00309
Cl30 -0.00440 0.00227 0.00083
Cl31 -0.00001 -0.00120 0.00179
Cl32 -0.00140 0.00151 -0.00188
Cl33 -0.00098 0.00003 0.00161
Cl34 -0.00017 0.00073 -0.00077
Cl35 0.00080 -0.00147 -0.00164
Cl36 -0.00199 0.00047 0.00083
K1 0.00054 -0.00039 -0.00147
K2 0.00193 -0.00157 0.00235
K3 0.00140 -0.00110 0.00053
K4 0.00426 -0.00093 -0.00135
V1 0.00130 0.00015 -0.00217
V2 0.00089 -0.00003 0.00018
V3 -0.11801 -0.00637 0.01514
V4 0.00060 -0.00522 -0.00028
V5 0.00172 -0.00145 -0.00023
V6 -0.00109 -0.00006 0.00253
V7 -0.00294 0.00796 -0.00508
V8 -0.00133 -0.00008 -0.00160
V9 0.00228 -0.00065 -0.00220
V10 0.00135 -0.00049 0.00088
V11 -0.00241 0.00619 -0.00194
V12 0.00676 0.00083 -0.00721
Rb1 -0.00204 0.00143 0.00061
Rb2 0.00068 -0.00021 -0.00101
Rb3 0.00060 -0.00122 -0.00079
Rb4 0.00165 -0.00037 -0.00157
Tl1 0.00464 -0.00215 -0.00126
Tl2 0.00242 0.00089 0.00150
Tl3 0.00064 0.00145 0.00398
Tl4 -0.00090 -0.00224 0.00265

V3 moved by -0.01500 -0.00006 0.00000; energy -139169.387910
Cl1 -0.01209 0.00754 -0.00236
Cl2 -0.01200 0.00226 0.01143
Cl3 0.00065 0.00036 -0.00176
Cl4 -0.00100 0.00063 0.00170
Cl5 -0.03540 -0.01335 -0.01133
Cl6 0.00200 -0.00078 0.00160
Cl7 0.00113 -0.00070 0.00197
Cl8 -0.00162 0.00000 -0.00252
Cl9 0.00259 -0.00029 -0.00018
Cl10 -0.02111 0.00401 0.01890
Cl11 0.00087 0.00117 -0.00133
Cl12 -0.00002 0.00180 0.00298
Cl13 0.00033 0.00071 0.00064
Cl14 -0.00067 0.00036 0.00037
Cl15 -0.00123 0.00114 -0.00036
Cl16 -0.00006 0.00018 0.00159
Cl17 0.00037 0.00171 -0.00045
Cl18 -0.00091 -0.00066 0.00135
Cl19 0.00066 0.00093 0.00101
Cl20 -0.00216 0.00011 -0.00091
Cl21 0.00025 -0.00025 0.00023
Cl22 -0.00171 0.00228 -0.00126
Cl23 0.00015 -0.00058 -0.00096
Cl24 -0.00222 -0.00044 0.00130
Cl25 -0.02622 -0.00757 -0.00732
Cl26 -0.00111 0.00150 -0.00132
Cl27 -0.00188 -0.00059 -0.00111
Cl28 -0.00145 0.00021 0.00108
Cl29 -0.00973 0.00780 -0.00491
Cl30 0.00113 0.00189 0.00142
Cl31 0.00013 -0.00118 0.00162
Cl32 -0.00129 0.00180 -0.00203
Cl33 0.00177 -0.00109 -0.00053
Cl34 -0.00204 0.00157 0.00037
Cl35 -0.00008 -0.00085 -0.00211
Cl36 -0.00155 0.00044 0.00240
K1 0.00020 -0.00017 0.00101
K2 0.00106 0.00081 -0.00303
K3 0.00102 -0.00079 -0.00010
K4 -0.00466 0.00017 0.00112
V1 0.00044 0.00008 -0.00295
V2 0.00110 0.00016 0.00054
V3 0.11993 0.00478 -0.01114
V4 -0.00141 0.00441 0.00196
V5 0.00147 -0.00099 -0.00030
V6 -0.00118 -0.00025 0.00280
V7 0.00422 -0.00711 -0.00082
V8 -0.00250 -0.00031 -0.00117
V9 0.00135 -0.00012 -0.00238
V10 0.00142 -0.00057 0.00129
V11 0.00459 -0.00883 0.00233
V12 -0.00875 -0.00079 0.00428
Rb1 0.00008 -0.00025 0.00090
Rb2 0.00104 -0.00003 -0.00081
Rb3 -0.00179 0.00255 0.00007
Rb4 0.00153 -0.00081 -0.00087
Tl1 0.00281 -0.00146 -0.00160
Tl2 0.00285 -0.00007 0.00134
Tl3 -0.00393 -0.00025 -0.00048
Tl4 0.00463 -0.00218 -0.00116

V3 moved by 0.00596 0.01376 0.00000; energy -139169.387868
Cl1 -0.00260 0.02264 -0.00733
Cl2 0.00245 0.00892 -0.00051
Cl3 0.00040 0.00054 -0.00162
Cl4 -0.00126 0.00082 0.00103
Cl5 0.02534 0.01664 0.00582
Cl6 -0.00072 0.00224 0.00150
Cl7 0.00126 -0.00067 0.00205
Cl8 -0.00152 -0.00015 -0.00265
Cl9 0.00077 0.00030 -0.00036
Cl10 0.00196 0.00778 -0.00165
Cl11 0.00160 0.00138 -0.00189
Cl12 -0.00043 0.00264 0.00209
Cl13 -0.00066 -0.00310 0.00078
Cl14 0.00084 -0.00202 -0.00086
Cl15 -0.00123 0.00107 -0.00020
Cl16 -0.00015 0.00003 0.00168
Cl17 -0.00098 -0.00289 -0.00033
Cl18 -0.00018 -0.00290 0.00082
Cl19 0.00049 0.00084 0.00113
Cl20 -0.00173 0.00047 -0.00114
Cl21 0.00032 -0.00061 0.00056
Cl22 -0.00314 -0.00012 0.00167
Cl23 0.00062 -0.00188 -0.00153
Cl24 -0.00221 -0.00098 0.00187
Cl25 0.02022 0.01471 0.00935
Cl26 -0.00302 -0.00078 0.00052
Cl27 -0.00198 -0.00024 -0.00088
Cl28 -0.00139 0.00033 0.00119
Cl29 -0.00192 0.02903 -0.00879
Cl30 -0.00237 0.00264 0.00163
Cl31 -0.00005 -0.00105 0.00147
Cl32 -0.00143 0.00145 -0.00186
Cl33 0.00008 0.00035 0.00126
Cl34 -0.00090 -0.00085 -0.00230
Cl35 0.00034 -0.00098 -0.00113
Cl36 -0.00198 0.00029 0.00062
K1 0.00042 -0.00047 -0.00011
K2 0.00054 -0.00314 -0.00049
K3 0.00112 0.00101 -0.00132
K4 0.00229 -0.00226 -0.00138
V1 0.00086 0.00006 -0.00268
V2 0.00099 -0.00011 0.00083
V3 -0.05076 -0.11548 0.00118
V4 -0.00445 0.00117 0.00679
V5 0.00144 -0.00107 -0.00061
V6 -0.00110 -0.00011 0.00282
V7 0.00618 0.01297 -0.00292
V8 -0.00158 0.00237 -0.00131
V9 0.00211 -0.00058 -0.00168
V10 0.00117 -0.00031 0.00067
V11 0.00680 0.01173 0.00064
V12 0.00272 -0.00369 -0.00759
Rb1 -0.00087 0.00016 -0.00135
Rb2 0.00077 0.00009 -0.00055
Rb3 -0.00207 0.00170 0.00129
Rb4 0.00168 -0.00054 -0.00163
Tl1 0.00259 -0.00031 -0.00187
Tl2 0.00307 0.00157 0.00142
Tl3 -0.00010 0.00183 0.00425
Tl4 0.00136 -0.00251 0.00365

V3 moved by -0.00596 -0.01376 0.00000; energy -139169.387882
Cl1 0.00145 -0.02292 0.00870
Cl2 -0.00393 -0.00691 -0.00092
Cl3 0.00024 0.00011 -0.00139
Cl4 -0.00104 0.00066 0.00196
Cl5 -0.02519 -0.01958 -0.00870
Cl6 0.00000 -0.00114 0.00165
Cl7 0.00113 -0.00068 0.00188
Cl8 -0.00159 0.00012 -0.00234
Cl9 0.00153 0.00034 0.00125
Cl10 -0.00505 -0.00837 -0.00214
Cl11 0.00131 0.00095 -0.00079
Cl12 -0.00055 0.00149 0.00203
Cl13 0.00137 0.00229 0.00088
Cl14 0.00011 0.00213 0.00137
Cl15 -0.00133 0.00127 -0.00058
Cl16 -0.00015 0.00023 0.00155
Cl17 0.00156 0.00383 -0.00017
Cl18 -0.00198 0.00272 0.00146
Cl19 0.00063 0.00104 0.00111
Cl20 -0.00217 0.00003 -0.00060
Cl21 -0.00035 0.00032 0.00002
Cl22 -0.00067 0.00203 -0.00217
Cl23 0.00034 -0.00033 -0.00086
Cl24 -0.00239 0.00040 0.00043
Cl25 -0.01715 -0.01405 -0.00607
Cl26 0.00018 0.00114 -0.00171
Cl27 -0.00196 -0.00036 -0.00076
Cl28 -0.00153 0.00021 0.00101
Cl29 0.00530 -0.02787 0.00624
Cl30 -0.00089 0.00154 0.00058
Cl31 0.00015 -0.00132 0.00194
Cl32 -0.00124 0.00186 -0.00205
Cl33 0.00069 -0.00141 -0.00019
Cl34 -0.00132 0.00314 0.00188
Cl35 0.00037 -0.00134 -0.00262
Cl36 -0.00156 0.00061 0.00261
K1 0.00031 -0.00009 -0.00035
K2 0.00246 0.00236 -0.00018
K3 0.00131 -0.00289 0.00175
K4 -0.00267 0.00150 0.00113
V1 0.00089 0.00017 -0.00244
V2 0.00100 0.00024 -0.00011
V3 0.05309 0.11347 0.00335
V4 0.00365 -0.00197 -0.00511
V5 0.00176 -0.00138 0.00008
V6 -0.00117 -0.00020 0.00251
V7 -0.00497 -0.01230 -0.00297
V8 -0.00225 -0.00276 -0.00146
V9 0.00153 -0.00020 -0.00290
V10 0.00159 -0.00076 0.00150
V11 -0.00454 -0.01418 -0.00028
V12 -0.00475 0.00370 0.00467
Rb1 -0.00109 0.00101 0.00286
Rb2 0.00094 -0.00034 -0.00128
Rb3 0.00087 -0.00038 -0.00201
Rb4 0.00150 -0.00063 -0.00081
Tl1 0.00486 -0.00329 -0.00099
Tl2 0.00221 -0.00074 0.00142
Tl3 -0.00319 -0.00062 -0.00075
Tl4 0.00237 -0.00191 -0.00215

V3 moved by 0.00156 0.00347 0.01451; energy -139169.387810
Cl1 0.00097 -0.00133 0.01097
Cl2 -0.00900 0.00714 0.03351
Cl3 0.00073 0.00065 -0.00267
Cl4 -0.00128 0.00067 0.00047
Cl5 0.01753 0.00704 0.01342
Cl6 0.00021 0.00026 0.00333
Cl7 0.00126 -0.00053 0.00140
Cl8 -0.00140 -0.00064 -0.00366
Cl9 0.00187 -0.00097 -0.00043
Cl10 -0.02272 0.01070 0.05319
Cl11 0.00084 0.00100 -0.00332
Cl12 -0.00127 0.00288 0.00153
Cl13 0.00020 -0.00112 0.00178
Cl14 0.00032 -0.00129 0.00069
Cl15 -0.00138 0.00131 -0.00069
Cl16 -0.00021 0.00033 0.00087
Cl17 0.00020 -0.00048 0.00060
Cl18 -0.00115 -0.00057 0.00229
Cl19 0.00075 0.00073 0.00045
Cl20 -0.00165 0.00016 -0.00206
Cl21 -0.00008 -0.00005 0.00017
Cl22 -0.00164 0.00157 0.00158
Cl23 0.00047 -0.00135 -0.00225
Cl24 -0.00255 -0.00042 0.00129
Cl25 0.01334 0.00744 0.01591
Cl26 -0.00138 0.00067 0.00041
Cl27 -0.00192 -0.00084 -0.00193
Cl28 -0.00157 0.00028 0.00032
Cl29 0.00533 -0.00265 0.01015
Cl30 -0.00205 0.00260 0.00273
Cl31 -0.00008 -0.00114 0.00060
Cl32 -0.00108 0.00182 -0.00267
Cl33 0.00159 -0.00012 0.00010
Cl34 -0.00133 -0.00043 0.00056
Cl35 0.00004 -0.00049 -0.00348
Cl36 -0.00216 -0.00003 0.00124
K1 0.00008 -0.00013 0.00263
K2 0.00384 -0.00226 0.00221
K3 0.00114 -0.00091 0.00047
K4 -0.00170 -0.00194 -0.00239
V1 0.00072 -0.00046 -0.00139
V2 0.00132 0.00011 0.00262
V3 0.00071 -0.03656 -0.13213
V4 -0.00248 0.00698 -0.00237
V5 0.00160 -0.00085 0.00049
V6 -0.00108 -0.00038 0.00432
V7 -0.00004 0.00479 -0.00666
V8 -0.00205 0.00052 -0.00237
V9 0.00168 -0.00008 -0.00064
V10 0.00152 -0.00055 0.00255
V11 0.00026 0.00269 -0.00366
V12 -0.00577 -0.00495 -0.00787
Rb1 -0.00034 -0.00198 0.00269
Rb2 0.00096 0.00021 0.00024
Rb3 -0.00201 0.00332 -0.00170
Rb4 0.00148 -0.00093 -0.00035
Tl1 0.00361 -0.00152 -0.00299
Tl2 0.00282 0.00100 0.00165
Tl3 -0.00132 0.00175 0.00333
Tl4 0.00532 -0.00064 0.00496

V3 moved by -0.00156 -0.00347 -0.01451; energy -139169.387763
Cl1 -0.00268 0.00287 -0.01016
Cl2 0.00893 -0.00571 -0.03757
Cl3 -0.00009 0.00000 -0.00036
Cl4 -0.00100 0.00080 0.00251
Cl5 -0.01624 -0.00944 -0.01571
Cl6 -0.00096 0.00085 -0.00019
Cl7 0.00112 -0.00081 0.00255
Cl8 -0.00172 0.00061 -0.00133
Cl9 0.00044 0.00160 0.00132
Cl10 0.01760 -0.01053 -0.05309
Cl11 0.00208 0.00133 0.00065
Cl12 0.00028 0.00126 0.00259
Cl13 0.00051 0.00031 -0.00011
Cl14 0.00065 0.00139 -0.00019
Cl15 -0.00119 0.00104 -0.00009
Cl16 -0.00008 -0.00007 0.00236
Cl17 0.00039 0.00142 -0.00110
Cl18 -0.00102 0.00041 0.00001
Cl19 0.00037 0.00114 0.00180
Cl20 -0.00224 0.00034 0.00030
Cl21 0.00006 -0.00024 0.00042
Cl22 -0.00218 0.00035 -0.00207
Cl23 0.00048 -0.00086 -0.00014
Cl24 -0.00206 -0.00017 0.00101
Cl25 -0.01136 -0.00726 -0.01305
Cl26 -0.00144 -0.00031 -0.00161
Cl27 -0.00202 0.00025 0.00029
Cl28 -0.00135 0.00026 0.00190
Cl29 -0.00140 0.00175 -0.01188
Cl30 -0.00123 0.00158 -0.00049
Cl31 0.00020 -0.00124 0.00280
Cl32 -0.00160 0.00149 -0.00125
Cl33 -0.00081 -0.00095 0.00096
Cl34 -0.00089 0.00273 -0.00096
Cl35 0.00068 -0.00184 -0.00026
Cl36 -0.00138 0.00094 0.00199
K1 0.00065 -0.00043 -0.00309
K2 -0.00088 0.00150 -0.00289
K3 0.00128 -0.00098 -0.00003
K4 0.00130 0.00118 0.00214
V1 0.00102 0.00069 -0.00373
V2 0.00066 0.00002 -0.00190
V3 0.00220 0.03458 0.13488
V4 0.00169 -0.00780 0.00406
V5 0.00159 -0.00159 -0.00102
V6 -0.00119 0.00007 0.00101
V7 0.00133 -0.00393 0.00079
V8 -0.00177 -0.00092 -0.00040
V9 0.00196 -0.00070 -0.00394
V10 0.00125 -0.00051 -0.00038
V11 0.00193 -0.00535 0.00402
V12 0.00376 0.00498 0.00496
Rb1 -0.00162 0.00314 -0.00117
Rb2 0.00075 -0.00045 -0.00206
Rb3 0.00080 -0.00198 0.00097
Rb4 0.00170 -0.00025 -0.00209
Tl1 0.00384 -0.00208 0.00012
Tl2 0.00246 -0.00018 0.00118
Tl3 -0.00197 -0.00054 0.00018
Tl4 -0.00158 -0.00377 -0.00343

V4 moved by 0.01500 0.00006 0.00000; energy -139169.387945
Cl1 0.01032 -0.00036 -0.01167
Cl2 0.01087 -0.00665 0.00222
Cl3 0.00020 0.00038 -0.00143
Cl4 -0.00143 0.00072 0.00180
Cl5 -0.00148 0.00010 -0.00125
Cl6 0.03354 0.01321 0.01193
Cl7 0.00131 -0.00067 0.00198
Cl8 -0.00156 -0.00001 -0.00244
Cl9 0.01843 -0.00383 -0.01973
Cl10 -0.00222 0.00045 -0.00100
Cl11 0.00026 0.00123 -0.00175
Cl12 0.00008 0.00191 0.00191
Cl13 0.00005 -0.00177 0.00166
Cl14 0.02653 0.00732 0.00910
Cl15 -0.00138 0.00124 -0.00066
Cl16 -0.00033 0.00044 0.00190
Cl17 -0.00218 0.00054 -0.00059
Cl18 0.01105 -0.01020 0.00506
Cl19 0.00056 0.00083 0.00126
Cl20 -0.00202 0.00033 -0.00082
Cl21 0.00113 -0.00065 -0.00015
Cl22 -0.00347 0.00116 0.00090
Cl23 -0.00039 -0.00057 -0.00152
Cl24 -0.00156 -0.00047 0.00123
Cl25 0.00198 -0.00039 0.00133
Cl26 -0.00139 -0.00099 -0.00033
Cl27 -0.00203 -0.00031 -0.00078
Cl28 -0.00153 0.00030 0.00110
Cl29 0.00179 0.00023 -0.00104
Cl30 -0.00176 0.00072 0.00131
Cl31 0.00013 -0.00115 0.00203
Cl32 -0.00148 0.00166 -0.00184
Cl33 0.00033 -0.00138 0.00127
Cl34 -0.00163 0.00161 -0.00008
Cl35 0.00024 -0.00099 -0.00217
Cl36 -0.00159 0.00027 0.00165
K1 -0.00064 0.00064 -0.00023
K2 0.00214 -0.00053 -0.00015
K3 0.00235 -0.00275 -0.00017
K4 0.00120 0.00021 0.00122
V1 0.00085 0.00007 -0.00275
V2 0.00139 0.00011 0.00061
V3 0.00204 -0.00583 0.00081
V4 -0.11591 -0.00324 0.01323
V5 0.00150 -0.00123 -0.00038
V6 -0.00071 -0.00041 0.00267
V7 0.00860 0.00119 -0.00871
V8 -0.00567 0.00732 -0.00352
V9 0.00187 -0.00031 -0.00262
V10 0.00162 -0.00079 0.00126
V11 0.00169 -0.00115 -0.00020
V12 -0.00456 0.00734 -0.00366
Rb1 -0.00087 0.00053 -0.00043
Rb2 -0.00069 -0.00014 0.00075
Rb3 -0.00056 0.00036 -0.00013
Rb4 0.00148 -0.00022 -0.00105
Tl1 0.00437 -0.00338 0.00197
Tl2 0.00270 0.00065 0.00096
Tl3 0.00489 -0.00038 -0.00044
Tl4 0.00154 -0.00230 0.00057

V4 moved by -0.01500 -0.00006 0.00000; energy -139169.387955
Cl1 -0.01215 0.00188 0.01307
Cl2 -0.01227 0.00875 -0.00390
Cl3 0.00044 0.00027 -0.00160
Cl4 -0.00085 0.00075 0.00118
Cl5 0.00354 -0.00209 -0.00087
Cl6 -0.03214 -0.01072 -0.00779
Cl7 0.00107 -0.00068 0.00197
Cl8 -0.00155 -0.00002 -0.00256
Cl9 -0.01612 0.00438 0.02006
Cl10 -0.00104 -0.00096 -0.00244
Cl11 0.00265 0.00109 -0.00091
Cl12 -0.00106 0.00222 0.00221
Cl13 0.00066 0.00097 0.00001
Cl14 -0.02776 -0.00842 -0.00928
Cl15 -0.00120 0.00110 -0.00012
Cl16 0.00003 -0.00018 0.00133
Cl17 0.00275 0.00042 0.00008
Cl18 -0.01331 0.01001 -0.00272
Cl19 0.00057 0.00105 0.00099
Cl20 -0.00188 0.00018 -0.00094
Cl21 -0.00116 0.00036 0.00073
Cl22 -0.00035 0.00074 -0.00140
Cl23 0.00135 -0.00163 -0.00086
Cl24 -0.00304 -0.00012 0.00107
Cl25 -0.00051 0.00030 0.00147
Cl26 -0.00143 0.00135 -0.00087
Cl27 -0.00191 -0.00028 -0.00086
Cl28 -0.00140 0.00024 0.00112
Cl29 0.00210 -0.00099 -0.00074
Cl30 -0.00152 0.00346 0.00093
Cl31 -0.00001 -0.00123 0.00138
Cl32 -0.00120 0.00165 -0.00207
Cl33 0.00045 0.00031 -0.00020
Cl34 -0.00059 0.00070 -0.00033
Cl35 0.00048 -0.00133 -0.00158
Cl36 -0.00195 0.00064 0.00158
K1 0.00138 -0.00120 -0.00024
K2 0.00086 -0.00024 -0.00051
K3 0.00007 0.00085 0.00059
K4 -0.00158 -0.00097 -0.00147
V1 0.00089 0.00015 -0.00237
V2 0.00060 0.00002 0.00011
V3 0.00003 0.00385 0.00296
V4 0.11540 0.00212 -0.01181
V5 0.00169 -0.00121 -0.00015
V6 -0.00156 0.00010 0.00266
V7 -0.00733 -0.00035 0.00286
V8 0.00183 -0.00771 0.00072
V9 0.00176 -0.00047 -0.00197
V10 0.00115 -0.00027 0.00091
V11 0.00048 -0.00149 0.00057
V12 0.00255 -0.00732 0.00077
Rb1 -0.00110 0.00064 0.00193
Rb2 0.00241 -0.00010 -0.00258
Rb3 -0.00064 0.00096 -0.00060
Rb4 0.00170 -0.00096 -0.00139
Tl1 0.00308 -0.00023 -0.00481
Tl2 0.00257 0.00018 0.00188
Tl3 -0.00814 0.00158 0.00391
Tl4 0.00219 -0.00212 0.00093

V4 moved by 0.00596 0.01376 0.00000; energy -139169.387852
Cl1 0.00257 0.00869 0.00007
Cl2 -0.00375 0.02627 -0.00965
Cl3 0.00029 0.00038 -0.00163
Cl4 -0.00098 0.00094 0.00150
Cl5 0.00071 0.00081 -0.00124
Cl6 0.02383 0.01905 0.00928
Cl7 0.00125 -0.00072 0.00183
Cl8 -0.00154 -0.00008 -0.00236
Cl9 0.00451 0.00847 -0.00002
Cl10 -0.00138 -0.00030 -0.00262
Cl11 0.00142 0.00165 -0.00091
Cl12 -0.00059 0.00258 0.00184
Cl13 -0.00124 -0.00140 0.00208
Cl14 0.01770 0.01397 0.00799
Cl15 -0.00123 0.00117 -0.00026
Cl16 -0.00016 0.00022 0.00163
Cl17 -0.00041 0.00095 0.00017
Cl18 -0.00510 0.03072 -0.00582
Cl19 0.00050 0.00084 0.00133
Cl20 -0.00194 0.00041 -0.00097
Cl21 0.00026 -0.00198 -0.00151
Cl22 -0.00180 0.00166 0.00042
Cl23 -0.00025 -0.00053 -0.00163
Cl24 -0.00201 -0.00013 0.00141
Cl25 0.00114 -0.00206 0.00022
Cl26 -0.00249 -0.00250 -0.00060
Cl27 -0.00193 -0.00037 -0.00070
Cl28 -0.00142 0.00013 0.00119
Cl29 0.00287 -0.00327 -0.00116
Cl30 -0.00298 -0.00125 0.00114
Cl31 0.00009 -0.00106 0.00165
Cl32 -0.00142 0.00157 -0.00187
Cl33 -0.00128 -0.00089 0.00217
Cl34 -0.00118 0.00109 0.00000
Cl35 0.00079 -0.00197 -0.00109
Cl36 -0.00191 0.00015 0.00165
K1 0.00053 -0.00069 -0.00236
K2 0.00042 0.00076 -0.00065
K3 -0.00040 -0.00019 0.00196
K4 0.00079 0.00034 0.00148
V1 0.00089 -0.00001 -0.00235
V2 0.00090 0.00012 0.00007
V3 -0.00300 0.00057 0.00810
V4 -0.04845 -0.11876 0.00213
V5 0.00150 -0.00104 -0.00052
V6 -0.00100 -0.00034 0.00305
V7 0.00459 -0.00319 -0.00899
V8 0.00342 0.01246 -0.00129
V9 0.00184 -0.00039 -0.00237
V10 0.00118 -0.00038 0.00065
V11 0.00156 0.00116 0.00009
V12 0.00465 0.01289 -0.00157
Rb1 -0.00096 0.00048 0.00077
Rb2 0.00060 -0.00044 0.00130
Rb3 -0.00088 0.00208 -0.00184
Rb4 0.00196 0.00022 -0.00118
Tl1 0.00258 -0.00521 -0.00166
Tl2 0.00274 0.00050 0.00081
Tl3 0.00176 -0.00213 -0.00034
Tl4 0.00184 -0.00202 0.00120

V4 moved by -0.00596 -0.01376 0.00000; energy -139169.387868
Cl1 -0.00414 -0.00734 0.00063
Cl2 0.00180 -0.02260 0.00753
Cl3 0.00035 0.00028 -0.00139
Cl4 -0.00131 0.00054 0.00148
Cl5 0.00134 -0.00279 -0.00087
Cl6 -0.02276 -0.01701 -0.00536
Cl7 0.00114 -0.00063 0.00211
Cl8 -0.00157 0.00005 -0.00264
Cl9 -0.00236 -0.00776 0.00124
Cl10 -0.00187 -0.00021 -0.00083
Cl11 0.00148 0.00068 -0.00176
Cl12 -0.00039 0.00155 0.00228
Cl13 0.00196 0.00059 -0.00042
Cl14 -0.01831 -0.01463 -0.00795
Cl15 -0.00133 0.00118 -0.00052
Cl16 -0.00014 0.00004 0.00160
Cl17 0.00098 -0.00001 -0.00067
Cl18 0.00354 -0.03298 0.00886
Cl19 0.00063 0.00105 0.00091
Cl20 -0.00196 0.00010 -0.00078
Cl21 -0.00029 0.00170 0.00210
Cl22 -0.00202 0.00024 -0.00091
Cl23 0.00120 -0.00167 -0.00076
Cl24 -0.00259 -0.00045 0.00089
Cl25 0.00034 0.00197 0.00258
Cl26 -0.00034 0.00287 -0.00059
Cl27 -0.00200 -0.00023 -0.00094
Cl28 -0.00150 0.00041 0.00101
Cl29 0.00103 0.00250 -0.00061
Cl30 -0.00030 0.00543 0.00108
Cl31 0.00002 -0.00131 0.00175
Cl32 -0.00126 0.00174 -0.00204
Cl33 0.00204 -0.00018 -0.00110
Cl34 -0.00103 0.00121 -0.00040
Cl35 -0.00008 -0.00035 -0.00266
Cl36 -0.00162 0.00075 0.00158
K1 0.00021 0.00012 0.00189
K2 0.00257 -0.00153 0.00000
K3 0.00283 -0.00170 -0.00154
K4 -0.00117 -0.00110 -0.00173
V1 0.00085 0.00024 -0.00278
V2 0.00109 0.00001 0.00065
V3 0.00505 -0.00256 -0.00432
V4 0.04741 0.11810 -0.00115
V5 0.00170 -0.00140 0.00000
V6 -0.00127 0.00003 0.00228
V7 -0.00329 0.00405 0.00311
V8 -0.00732 -0.01303 -0.00148
V9 0.00180 -0.00039 -0.00222
V10 0.00159 -0.00069 0.00152
V11 0.00062 -0.00379 0.00028
V12 -0.00659 -0.01268 -0.00134
Rb1 -0.00100 0.00069 0.00073
Rb2 0.00112 0.00020 -0.00312
Rb3 -0.00032 -0.00076 0.00111
Rb4 0.00122 -0.00139 -0.00126
Tl1 0.00487 0.00162 -0.00120
Tl2 0.00253 0.00033 0.00202
Tl3 -0.00505 0.00333 0.00383
Tl4 0.00189 -0.00240 0.00030

V4 moved by 0.00156 0.00347 0.01451; energy -139169.387827
Cl1 -0.01052 0.00705 0.03654
Cl2 0.00115 -0.00118 0.00978
Cl3 0.00026 0.00023 -0.00232
Cl4 -0.00064 0.00101 0.00051
Cl5 0.00203 -0.00081 0.00112
Cl6 0.01596 0.00948 0.01613
Cl7 0.00123 -0.00097 0.00115
Cl8 -0.00132 0.00009 -0.00330
Cl9 -0.01437 0.00985 0.05114
Cl10 -0.00106 -0.00146 -0.00256
Cl11 0.00076 0.00191 -0.00247
Cl12 -0.00091 0.00182 0.00046
Cl13 0.00037 0.00004 0.00189
Cl14 0.01223 0.00716 0.01480
Cl15 -0.00145 0.00118 -0.00144
Cl16 -0.00006 -0.00045 0.00045
Cl17 -0.00009 0.00066 0.00143
Cl18 0.00194 -0.00266 0.01147
Cl19 0.00070 0.00121 0.00044
Cl20 -0.00177 0.00014 -0.00179
Cl21 -0.00019 -0.00160 0.00112
Cl22 -0.00135 0.00148 -0.00063
Cl23 0.00035 -0.00107 -0.00154
Cl24 -0.00223 0.00030 -0.00026
Cl25 0.00061 -0.00130 0.00177
Cl26 -0.00165 -0.00052 0.00027
Cl27 -0.00201 -0.00009 -0.00151
Cl28 -0.00158 0.00045 0.00061
Cl29 0.00178 -0.00079 0.00010
Cl30 -0.00170 0.00102 0.00186
Cl31 0.00015 -0.00131 0.00040
Cl32 -0.00108 0.00140 -0.00263
Cl33 0.00044 0.00048 0.00214
Cl34 -0.00164 0.00179 -0.00030
Cl35 0.00037 -0.00127 -0.00185
Cl36 -0.00197 0.00048 0.00095
K1 0.00100 -0.00290 0.00169
K2 0.00133 -0.00044 -0.00127
K3 -0.00025 0.00164 -0.00099
K4 0.00019 0.00037 0.00085
V1 0.00125 0.00028 -0.00051
V2 0.00084 -0.00039 0.00176
V3 -0.00110 0.00615 -0.00126
V4 -0.00114 -0.03388 -0.12886
V5 0.00179 -0.00140 0.00114
V6 -0.00153 0.00019 0.00420
V7 -0.00394 -0.00444 -0.00961
V8 -0.00260 0.00400 -0.00495
V9 0.00190 -0.00066 -0.00083
V10 0.00131 -0.00015 0.00198
V11 0.00101 -0.00053 -0.00092
V12 -0.00162 0.00408 -0.00537
Rb1 -0.00128 0.00078 0.00329
Rb2 0.00295 0.00118 0.00224
Rb3 -0.00074 0.00042 -0.00015
Rb4 0.00175 -0.00035 -0.00093
Tl1 0.00629 -0.00407 0.00132
Tl2 0.00262 -0.00006 0.00247
Tl3 -0.00489 -0.00160 -0.00140
Tl4 0.00214 -0.00191 0.00219

V4 moved by -0.00156 -0.00347 -0.01451; energy -139169.387802
Cl1 0.00756 -0.00515 -0.03326
Cl2 -0.00248 0.00300 -0.01133
Cl3 0.00038 0.00042 -0.00071
Cl4 -0.00165 0.00047 0.00247
Cl5 0.00003 -0.00117 -0.00323
Cl6 -0.01589 -0.00794 -0.01280
Cl7 0.00116 -0.00037 0.00279
Cl8 -0.00179 -0.00012 -0.00170
Cl9 0.01844 -0.00979 -0.05379
Cl10 -0.00219 0.00096 -0.00088
Cl11 0.00215 0.00041 -0.00020
Cl12 -0.00007 0.00230 0.00366
Cl13 0.00034 -0.00085 -0.00022
Cl14 -0.01176 -0.00730 -0.01433
Cl15 -0.00112 0.00117 0.00066
Cl16 -0.00024 0.00070 0.00278
Cl17 0.00068 0.00029 -0.00194
Cl18 -0.00415 0.00265 -0.00928
Cl19 0.00043 0.00067 0.00181
Cl20 -0.00213 0.00036 0.00004
Cl21 0.00017 0.00133 -0.00054
Cl22 -0.00247 0.00042 0.00013
Cl23 0.00061 -0.00114 -0.00085
Cl24 -0.00238 -0.00088 0.00256
Cl25 0.00086 0.00121 0.00104
Cl26 -0.00118 0.00089 -0.00147
Cl27 -0.00192 -0.00050 -0.00013
Cl28 -0.00134 0.00010 0.00160
Cl29 0.00212 0.00002 -0.00187
Cl30 -0.00158 0.00317 0.00037
Cl31 -0.00004 -0.00107 0.00301
Cl32 -0.00160 0.00191 -0.00129
Cl33 0.00033 -0.00155 -0.00108
Cl34 -0.00058 0.00052 -0.00010
Cl35 0.00034 -0.00106 -0.00190
Cl36 -0.00157 0.00042 0.00228
K1 -0.00026 0.00235 -0.00217
K2 0.00167 -0.00033 0.00062
K3 0.00269 -0.00353 0.00142
K4 -0.00056 -0.00113 -0.00110
V1 0.00049 -0.00005 -0.00462
V2 0.00115 0.00052 -0.00104
V3 0.00314 -0.00812 0.00503
V4 -0.00047 0.03295 0.13155
V5 0.00141 -0.00105 -0.00167
V6 -0.00074 -0.00050 0.00113
V7 0.00522 0.00528 0.00372
V8 -0.00124 -0.00438 0.00220
V9 0.00174 -0.00012 -0.00376
V10 0.00146 -0.00091 0.00020
V11 0.00117 -0.00211 0.00129
V12 -0.00039 -0.00407 0.00245
Rb1 -0.00068 0.00039 -0.00179
Rb2 -0.00125 -0.00143 -0.00409
Rb3 -0.00046 0.00090 -0.00058
Rb4 0.00143 -0.00082 -0.00150
Tl1 0.00120 0.00046 -0.00416
Tl2 0.00265 0.00089 0.00036
Tl3 0.00160 0.00280 0.00490
Tl4 0.00159 -0.00251 -0.00070

V5 moved by 0.01500 0.00006 0.00000; energy -139169.387974
Cl1 -0.00091 0.00098 0.00013
Cl2 -0.00073 0.00105 -0.00091
Cl3 0.00036 -0.00081 -0.00175
Cl4 0.00013 0.00035 0.00164
Cl5 0.00097 -0.00091 -0.00116
Cl6 -0.00035 0.00050 0.00157
Cl7 0.01325 -0.00967 -0.00192
Cl8 -0.00414 0.00115 -0.00229
Cl9 0.00133 0.00017 0.00043
Cl10 -0.00173 -0.00013 -0.00158
Cl11 0.00088 0.00183 -0.00198
Cl12 0.00046 0.00163 0.00257
Cl13 0.00013 -0.00045 0.00047
Cl14 0.00046 0.00006 0.00015
Cl15 0.02787 0.00980 -0.00943
Cl16 -0.00039 -0.00121 0.00095
Cl17 0.00022 0.00046 -0.00034
Cl18 -0.00091 0.00003 0.00106
Cl19 0.03126 0.01075 -0.00804
Cl20 -0.00214 0.00082 -0.00066
Cl21 0.00049 -0.00046 -0.00008
Cl22 -0.00222 0.00144 0.00018
Cl23 0.00021 -0.00099 -0.00124
Cl24 0.01583 -0.00454 0.02107
Cl25 0.00065 -0.00004 0.00141
Cl26 -0.00148 0.00016 -0.00056
Cl27 0.00964 -0.00808 -0.00385
Cl28 0.01001 -0.00106 0.01398
Cl29 0.00192 -0.00039 -0.00104
Cl30 -0.00164 0.00205 0.00096
Cl31 -0.00006 -0.00258 0.00148
Cl32 -0.00391 0.00179 -0.00167
Cl33 0.00098 -0.00057 0.00066
Cl34 -0.00214 0.00111 0.00009
Cl35 -0.00089 -0.00083 -0.00289
Cl36 -0.00206 -0.00041 0.00080
K1 0.00176 0.00032 -0.00170
K2 0.00163 -0.00049 0.00089
K3 0.00128 -0.00076 0.00056
K4 -0.00028 -0.00012 -0.00021
V1 -0.00280 0.00756 -0.00054
V2 0.00200 -0.00463 0.00143
V3 0.00115 -0.00121 0.00193
V4 -0.00049 -0.00047 0.00107
V5 -0.11409 -0.00339 -0.01443
V6 -0.00056 0.00005 0.00288
V7 0.00096 0.00018 -0.00286
V8 -0.00208 -0.00014 -0.00088
V9 -0.00187 0.00714 -0.00003
V10 0.00894 0.00024 0.00675
V11 0.00145 -0.00122 0.00000
V12 -0.00091 0.00009 -0.00138
Rb1 0.00019 -0.00115 0.00114
Rb2 0.00093 -0.00035 -0.00123
Rb3 -0.00160 0.00144 -0.00023
Rb4 0.00195 -0.00179 -0.00409
Tl1 0.00114 -0.00191 -0.00334
Tl2 0.00910 -0.00047 0.00361
Tl3 -0.00191 0.00049 0.00189
Tl4 0.00275 -0.00240 0.00055

V5 moved by -0.01500 -0.00006 0.00000; energy -139169.387928
Cl1 -0.00075 0.00042 0.00077
Cl2 -0.00065 0.00091 -0.00075
Cl3 0.00028 0.00146 -0.00129
Cl4 -0.00242 0.00113 0.00134
Cl5 0.00109 -0.00107 -0.00096
Cl6 -0.00039 0.00060 0.00158
Cl7 -0.01077 0.00834 0.00590
Cl8 0.00101 -0.00116 -0.00271
Cl9 0.00099 0.00047 0.00046
Cl10 -0.00153 -0.00038 -0.00187
Cl11 0.00204 0.00049 -0.00070
Cl12 -0.00143 0.00250 0.00155
Cl13 0.00058 -0.00037 0.00120
Cl14 0.00050 0.00003 0.00035
Cl15 -0.02818 -0.00626 0.00796
Cl16 0.00009 0.00146 0.00228
Cl17 0.00037 0.00048 -0.00017
Cl18 -0.00127 -0.00019 0.00124
Cl19 -0.03225 -0.01024 0.01122
Cl20 -0.00176 -0.00032 -0.00110
Cl21 -0.00051 0.00017 0.00067
Cl22 -0.00161 0.00047 -0.00067
Cl23 0.00075 -0.00121 -0.00114
Cl24 -0.02047 0.00407 -0.01936
Cl25 0.00081 -0.00004 0.00139
Cl26 -0.00134 0.00020 -0.00064
Cl27 -0.01356 0.00734 0.00218
Cl28 -0.01281 0.00149 -0.01129
Cl29 0.00197 -0.00038 -0.00075
Cl30 -0.00164 0.00213 0.00128
Cl31 0.00018 0.00020 0.00192
Cl32 0.00124 0.00151 -0.00224
Cl33 -0.00020 -0.00050 0.00040
Cl34 -0.00007 0.00120 -0.00048
Cl35 0.00163 -0.00149 -0.00087
Cl36 -0.00148 0.00133 0.00243
K1 -0.00103 -0.00089 0.00123
K2 0.00136 -0.00028 -0.00156
K3 0.00115 -0.00113 -0.00013
K4 -0.00010 -0.00064 -0.00004
V1 0.00454 -0.00734 -0.00461
V2 -0.00003 0.00476 -0.00071
V3 0.00090 -0.00076 0.00184
V4 -0.00031 -0.00034 0.00062
V5 0.11694 0.00119 0.01377
V6 -0.00170 -0.00035 0.00245
V7 0.00033 0.00066 -0.00302
V8 -0.00175 -0.00026 -0.00189
V9 0.00550 -0.00790 -0.00454
V10 -0.00616 -0.00130 -0.00455
V11 0.00073 -0.00141 0.00036
V12 -0.00110 -0.00006 -0.00153
Rb1 -0.00215 0.00233 0.00037
Rb2 0.00078 0.00011 -0.00060
Rb3 0.00039 -0.00011 -0.00049
Rb4 0.00123 0.00063 0.00167
Tl1 0.00631 -0.00168 0.00048
Tl2 -0.00387 0.00130 -0.00080
Tl3 -0.00138 0.00071 0.00160
Tl4 0.00097 -0.00203 0.00094

V5 moved by 0.00596 0.01376 0.00000; energy -139169.387867
Cl1 -0.00082 0.00067 0.00044
Cl2 -0.00066 0.00092 -0.00077
Cl3 -0.00071 -0.00237 -0.00146
Cl4 -0.00071 -0.00133 0.00272
Cl5 0.00098 -0.00117 -0.00103
Cl6 -0.00037 0.00023 0.00188
Cl7 -0.00328 0.03076 0.00977
Cl8 -0.00199 0.00163 -0.00250
Cl9 0.00097 -0.00003 0.00045
Cl10 -0.00129 -0.00094 -0.00242
Cl11 0.00165 0.00111 -0.00044
Cl12 -0.00011 0.00012 0.00399
Cl13 0.00053 -0.00020 0.00076
Cl14 0.00049 -0.00001 0.00017
Cl15 0.01802 0.01594 -0.00800
Cl16 -0.00175 -0.00086 0.00052
Cl17 0.00018 0.00055 -0.00008
Cl18 -0.00088 0.00013 0.00127
Cl19 0.02202 0.01744 -0.00573
Cl20 -0.00106 -0.00256 -0.00055
Cl21 0.00001 0.00010 -0.00022
Cl22 -0.00242 0.00140 0.00023
Cl23 0.00068 -0.00152 -0.00142
Cl24 0.00116 0.00760 0.00121
Cl25 0.00075 -0.00011 0.00127
Cl26 -0.00139 0.00029 -0.00067
Cl27 -0.00434 0.02320 0.00735
Cl28 0.00175 0.00828 0.00107
Cl29 0.00200 -0.00028 -0.00103
Cl30 -0.00169 0.00218 0.00093
Cl31 -0.00126 -0.00459 0.00177
Cl32 -0.00201 0.00219 -0.00233
Cl33 0.00055 -0.00044 0.00105
Cl34 -0.00126 0.00154 -0.00048
Cl35 0.00010 -0.00040 -0.00252
Cl36 -0.00333 0.00007 -0.00002
K1 0.00140 0.00057 -0.00186
K2 0.00151 -0.00050 -0.00032
K3 0.00133 -0.00097 0.00058
K4 0.00012 0.00036 -0.00014
V1 0.00654 0.01294 -0.00301
V2 -0.00300 0.00169 -0.00583
V3 0.00087 -0.00083 0.00222
V4 -0.00045 -0.00025 0.00072
V5 -0.04587 -0.11772 -0.00177
V6 -0.00069 0.00237 0.00262
V7 0.00075 0.00038 -0.00322
V8 -0.00211 -0.00032 -0.00102
V9 0.00724 0.01241 -0.00212
V10 0.00505 -0.00414 0.00711
V11 0.00105 -0.00142 0.00043
V12 -0.00093 0.00006 -0.00161
Rb1 -0.00252 0.00154 -0.00094
Rb2 0.00065 0.00144 0.00056
Rb3 -0.00048 0.00016 0.00173
Rb4 0.00068 -0.00319 -0.00102
Tl1 0.00331 -0.00221 -0.00427
Tl2 0.00617 -0.00219 0.00362
Tl3 -0.00169 0.00098 0.00125
Tl4 0.00053 -0.00071 0.00115

V5 moved by -0.00596 -0.01376 0.00000; energy -139169.387882
Cl1 -0.00085 0.00072 0.00046
Cl2 -0.00072 0.00104 -0.00086
Cl3 0.00135 0.00302 -0.00156
Cl4 -0.00159 0.00281 0.00027
Cl5 0.00107 -0.00080 -0.00108
Cl6 -0.00036 0.00087 0.00126
Cl7 0.00510 -0.03005 -0.00509
Cl8 -0.00112 -0.00166 -0.00250
Cl9 0.00134 0.00068 0.00044
Cl10 -0.00196 0.00043 -0.00102
Cl11 0.00125 0.00121 -0.00224
Cl12 -0.00087 0.00400 0.00015
Cl13 0.00018 -0.00062 0.00090
Cl14 0.00047 0.00011 0.00034
Cl15 -0.01900 -0.01285 0.00677
Cl16 0.00144 0.00112 0.00271
Cl17 0.00039 0.00040 -0.00042
Cl18 -0.00128 -0.00031 0.00102
Cl19 -0.02266 -0.01649 0.00869
Cl20 -0.00285 0.00306 -0.00119
Cl21 -0.00004 -0.00038 0.00080
Cl22 -0.00140 0.00050 -0.00072
Cl23 0.00028 -0.00069 -0.00097
Cl24 -0.00561 -0.00825 0.00143
Cl25 0.00073 0.00003 0.00153
Cl26 -0.00145 0.00008 -0.00052
Cl27 0.00097 -0.02552 -0.00947
Cl28 -0.00477 -0.00769 0.00092
Cl29 0.00190 -0.00049 -0.00074
Cl30 -0.00159 0.00200 0.00129
Cl31 0.00137 0.00221 0.00163
Cl32 -0.00066 0.00112 -0.00157
Cl33 0.00021 -0.00063 0.00001
Cl34 -0.00096 0.00076 0.00008
Cl35 0.00062 -0.00192 -0.00123
Cl36 -0.00020 0.00084 0.00326
K1 -0.00067 -0.00114 0.00139
K2 0.00148 -0.00028 -0.00034
K3 0.00110 -0.00092 -0.00016
K4 -0.00050 -0.00113 -0.00011
V1 -0.00473 -0.01254 -0.00211
V2 0.00500 -0.00154 0.00655
V3 0.00119 -0.00115 0.00156
V4 -0.00036 -0.00056 0.00096
V5 0.04919 0.11513 0.00057
V6 -0.00157 -0.00268 0.00271
V7 0.00054 0.00047 -0.00266
V8 -0.00172 -0.00007 -0.00175
V9 -0.00368 -0.01336 -0.00246
V10 -0.00230 0.00305 -0.00494
V11 0.00114 -0.00121 -0.00006
V12 -0.00109 -0.00004 -0.00131
Rb1 0.00056 -0.00037 0.00244
Rb2 0.00106 -0.00168 -0.00238
Rb3 -0.00072 0.00117 -0.00245
Rb4 0.00251 0.00202 -0.00141
Tl1 0.00415 -0.00139 0.00141
Tl2 -0.00090 0.00303 -0.00079
Tl3 -0.00160 0.00022 0.00224
Tl4 0.00320 -0.00371 0.00035

V5 moved by 0.00156 0.00347 0.01451; energy -139169.387782
Cl1 -0.00094 0.00126 -0.00053
Cl2 -0.00060 0.00113 -0.00152
Cl3 -0.00005 -0.00032 -0.00062
Cl4 -0.00079 0.00103 0.00242
Cl5 0.00076 -0.00080 -0.00171
Cl6 -0.00042 0.00119 0.00055
Cl7 -0.00410 0.01682 0.01637
Cl8 -0.00281 0.00086 -0.00027
Cl9 0.00126 0.00024 -0.00031
Cl10 -0.00133 -0.00051 -0.00200
Cl11 0.00096 0.00245 -0.00183
Cl12 -0.00022 0.00253 0.00383
Cl13 0.00003 -0.00064 -0.00014
Cl14 0.00054 -0.00004 -0.00050
Cl15 -0.00417 0.00125 0.01011
Cl16 -0.00099 -0.00088 0.00210
Cl17 0.00038 0.00055 -0.00122
Cl18 -0.00137 -0.00011 0.00011
Cl19 -0.00252 0.00215 0.01196
Cl20 -0.00146 -0.00068 0.00037
Cl21 0.00032 -0.00077 -0.00162
Cl22 -0.00135 0.00120 -0.00009
Cl23 0.00070 -0.00151 -0.00144
Cl24 0.01721 -0.00663 0.05230
Cl25 0.00085 -0.00019 0.00099
Cl26 -0.00127 -0.00001 -0.00151
Cl27 -0.00502 0.01388 0.01387
Cl28 0.00980 -0.00215 0.03869
Cl29 0.00182 -0.00051 -0.00164
Cl30 -0.00187 0.00195 0.00032
Cl31 -0.00043 -0.00191 0.00255
Cl32 -0.00131 0.00162 -0.00054
Cl33 0.00090 -0.00013 -0.00098
Cl34 -0.00054 0.00058 -0.00119
Cl35 -0.00081 -0.00128 -0.00267
Cl36 -0.00263 -0.00054 0.00231
K1 0.00051 -0.00064 -0.00007
K2 0.00182 -0.00063 0.00229
K3 0.00133 -0.00059 0.00127
K4 -0.00018 -0.00037 0.00006
V1 0.00442 0.00254 -0.00633
V2 0.00132 -0.00658 -0.00579
V3 0.00102 -0.00133 0.00281
V4 -0.00052 -0.00059 0.00228
V5 -0.02424 -0.02618 -0.13330
V6 -0.00070 0.00036 0.00169
V7 0.00090 0.00009 -0.00168
V8 -0.00221 0.00026 0.00068
V9 0.00524 0.00189 -0.00590
V10 0.00825 0.00247 -0.00225
V11 0.00109 -0.00077 0.00158
V12 -0.00119 -0.00001 0.00000
Rb1 -0.00039 -0.00130 -0.00126
Rb2 0.00084 0.00085 0.00012
Rb3 -0.00114 0.00286 0.00262
Rb4 -0.00145 0.00013 0.00169
Tl1 0.00013 -0.00358 0.00123
Tl2 0.00717 0.00133 -0.00071
Tl3 -0.00191 0.00022 0.00294
Tl4 0.00138 -0.00150 -0.00045

V5 moved by -0.00156 -0.00347 -0.01451; energy -139169.387789
Cl1 -0.00073 0.00014 0.00144
Cl2 -0.00079 0.00083 -0.00013
Cl3 0.00069 0.00097 -0.00242
Cl4 -0.00149 0.00044 0.00056
Cl5 0.00130 -0.00118 -0.00040
Cl6 -0.00032 -0.00009 0.00260
Cl7 0.00629 -0.01736 -0.01226
Cl8 -0.00032 -0.00088 -0.00472
Cl9 0.00105 0.00040 0.00120
Cl10 -0.00192 0.00000 -0.00145
Cl11 0.00195 -0.00012 -0.00085
Cl12 -0.00077 0.00160 0.00029
Cl13 0.00068 -0.00018 0.00180
Cl14 0.00043 0.00013 0.00100
Cl15 0.00146 0.00104 -0.01080
Cl16 0.00069 0.00114 0.00114
Cl17 0.00021 0.00039 0.00071
Cl18 -0.00081 -0.00005 0.00219
Cl19 0.00378 -0.00021 -0.00977
Cl20 -0.00244 0.00119 -0.00213
Cl21 -0.00033 0.00048 0.00220
Cl22 -0.00248 0.00071 -0.00040
Cl23 0.00025 -0.00070 -0.00095
Cl24 -0.02360 0.00695 -0.05354
Cl25 0.00061 0.00011 0.00181
Cl26 -0.00155 0.00037 0.00030
Cl27 0.00124 -0.01501 -0.01557
Cl28 -0.01144 0.00208 -0.03397
Cl29 0.00207 -0.00025 -0.00015
Cl30 -0.00141 0.00223 0.00192
Cl31 0.00056 -0.00048 0.00086
Cl32 -0.00137 0.00169 -0.00337
Cl33 -0.00012 -0.00093 0.00204
Cl34 -0.00169 0.00173 0.00080
Cl35 0.00154 -0.00104 -0.00108
Cl36 -0.00090 0.00146 0.00092
K1 0.00022 0.00008 -0.00040
K2 0.00117 -0.00015 -0.00296
K3 0.00110 -0.00130 -0.00084
K4 -0.00020 -0.00039 -0.00031
V1 -0.00269 -0.00232 0.00120
V2 0.00068 0.00670 0.00651
V3 0.00103 -0.00065 0.00096
V4 -0.00028 -0.00022 -0.00060
V5 0.02799 0.02314 0.13375
V6 -0.00157 -0.00067 0.00363
V7 0.00039 0.00076 -0.00419
V8 -0.00163 -0.00065 -0.00345
V9 -0.00158 -0.00266 0.00134
V10 -0.00546 -0.00354 0.00441
V11 0.00109 -0.00187 -0.00121
V12 -0.00083 0.00003 -0.00291
Rb1 -0.00158 0.00247 0.00277
Rb2 0.00087 -0.00109 -0.00195
Rb3 -0.00006 -0.00154 -0.00337
Rb4 0.00459 -0.00129 -0.00410
Tl1 0.00732 -0.00001 -0.00411
Tl2 -0.00192 -0.00050 0.00354
Tl3 -0.00138 0.00099 0.00055
Tl4 0.00235 -0.00292 0.00195

V6 moved by 0.01500 0.00006 0.00000; energy -139169.387920
Cl1 -0.00094 0.00071 0.00053
Cl2 -0.00077 0.00104 -0.00079
Cl3 0.01111 -0.00061 0.00970
Cl4 0.01043 -0.00693 -0.00132
Cl5 0.00095 -0.00105 -0.00126
Cl6 -0.00024 0.00060 0.00138
Cl7 -0.00148 -0.00058 0.00219
Cl8 -0.00168 -0.00134 -0.00262
Cl9 0.00085 0.00076 0.00151
Cl10 -0.00108 -0.00027 -0.00178
Cl11 0.00149 0.00010 -0.00232
Cl12 -0.00170 0.00248 0.00083
Cl13 0.00026 -0.00039 0.00087
Cl14 0.00025 0.00005 0.00007
Cl15 -0.00160 -0.00019 -0.00123
Cl16 0.02747 0.00817 -0.00783
Cl17 0.00033 0.00039 -0.00058
Cl18 -0.00116 -0.00011 0.00118
Cl19 0.00040 0.00149 0.00126
Cl20 0.03328 0.01199 -0.01055
Cl21 -0.00086 -0.00010 0.00111
Cl22 -0.00150 0.00064 -0.00059
Cl23 0.01853 -0.00582 0.01866
Cl24 -0.00263 -0.00020 0.00103
Cl25 0.00065 0.00008 0.00159
Cl26 -0.00163 0.00043 -0.00085
Cl27 -0.00079 -0.00067 -0.00070
Cl28 -0.00144 -0.00091 0.00087
Cl29 0.00201 -0.00036 -0.00086
Cl30 -0.00173 0.00209 0.00109
Cl31 -0.00225 0.00014 0.00158
Cl32 0.01072 -0.00719 -0.00583
Cl33 0.00056 -0.00074 0.00084
Cl34 -0.00070 0.00068 0.00001
Cl35 0.00150 -0.00176 -0.00134
Cl36 -0.00319 0.00118 0.00099
K1 0.00095 -0.00054 -0.00040
K2 0.00141 0.00009 -0.00045
K3 -0.00044 -0.00098 -0.00133
K4 -0.00002 -0.00047 0.00105
V1 0.00845 0.00086 0.00360
V2 -0.00256 0.00766 0.00242
V3 0.00107 -0.00097 0.00194
V4 0.00002 -0.00044 0.00040
V5 0.00216 -0.00098 0.00007
V6 -0.11840 -0.00479 -0.00885
V7 0.00063 0.00050 -0.00256
V8 -0.00141 -0.00043 -0.00167
V9 0.00266 -0.00506 -0.00105
V10 -0.00229 0.00710 0.00314
V11 0.00105 -0.00140 0.00031
V12 -0.00085 -0.00020 -0.00150
Rb1 -0.00064 -0.00054 -0.00200
Rb2 0.00556 -0.00093 0.00033
Rb3 -0.00073 0.00059 -0.00030
Rb4 0.00282 -0.00231 -0.00080
Tl1 0.00369 -0.00148 -0.00090
Tl2 0.00293 0.00007 0.00093
Tl3 -0.00352 0.00230 0.00215
Tl4 0.00402 -0.00144 -0.00134

V6 moved by -0.01500 -0.00006 0.00000; energy -139169.387953
Cl1 -0.00073 0.00069 0.00037
Cl2 -0.00061 0.00092 -0.00087
Cl3 -0.01058 0.00135 -0.01316
Cl4 -0.01272 0.00853 0.00432
Cl5 0.00111 -0.00093 -0.00085
Cl6 -0.00050 0.00051 0.00177
Cl7 0.00384 -0.00075 0.00175
Cl8 -0.00145 0.00131 -0.00236
Cl9 0.00146 -0.00013 -0.00063
Cl10 -0.00217 -0.00024 -0.00167
Cl11 0.00142 0.00222 -0.00036
Cl12 0.00071 0.00164 0.00330
Cl13 0.00046 -0.00042 0.00080
Cl14 0.00072 0.00004 0.00043
Cl15 -0.00097 0.00254 0.00046
Cl16 -0.03006 -0.00915 0.01175
Cl17 0.00026 0.00054 0.00007
Cl18 -0.00101 -0.00005 0.00112
Cl19 0.00073 0.00039 0.00098
Cl20 -0.03493 -0.01006 0.00781
Cl21 0.00085 -0.00019 -0.00053
Cl22 -0.00232 0.00127 0.00009
Cl23 -0.01761 0.00352 -0.02057
Cl24 -0.00198 -0.00038 0.00127
Cl25 0.00081 -0.00016 0.00121
Cl26 -0.00120 -0.00007 -0.00035
Cl27 -0.00314 0.00008 -0.00094
Cl28 -0.00148 0.00146 0.00135
Cl29 0.00188 -0.00041 -0.00093
Cl30 -0.00154 0.00209 0.00115
Cl31 0.00238 -0.00253 0.00183
Cl32 -0.01348 0.01048 0.00187
Cl33 0.00022 -0.00033 0.00023
Cl34 -0.00153 0.00163 -0.00041
Cl35 -0.00078 -0.00057 -0.00242
Cl36 -0.00036 -0.00027 0.00224
K1 -0.00021 -0.00002 -0.00006
K2 0.00158 -0.00086 -0.00020
K3 0.00287 -0.00091 0.00176
K4 -0.00037 -0.00029 -0.00129
V1 -0.00673 -0.00064 -0.00875
V2 0.00455 -0.00753 -0.00171
V3 0.00098 -0.00101 0.00184
V4 -0.00082 -0.00037 0.00128
V5 0.00102 -0.00147 -0.00059
V6 0.11640 0.00420 0.01444
V7 0.00065 0.00035 -0.00332
V8 -0.00242 0.00004 -0.00111
V9 0.00099 0.00429 -0.00353
V10 0.00504 -0.00815 -0.00095
V11 0.00113 -0.00123 0.00007
V12 -0.00116 0.00023 -0.00142
Rb1 -0.00131 0.00170 0.00349
Rb2 -0.00382 0.00068 -0.00213
Rb3 -0.00048 0.00074 -0.00043
Rb4 0.00036 0.00112 -0.00163
Tl1 0.00376 -0.00212 -0.00196
Tl2 0.00234 0.00076 0.00191
Tl3 0.00022 -0.00110 0.00133
Tl4 -0.00029 -0.00298 0.00284

V6 moved by 0.00596 0.01376 0.00000; energy -139169.387852
Cl1 -0.00083 0.00081 0.00040
Cl2 -0.00070 0.00091 -0.00082
Cl3 0.00365 0.00829 -0.00147
Cl4 -0.00411 0.02611 0.00963
Cl5 0.00087 -0.00100 -0.00130
Cl6 -0.00022 0.00064 0.00134
Cl7 0.00043 -0.00025 0.00141
Cl8 -0.00286 -0.00330 -0.00250
Cl9 0.00135 0.00099 0.00028
Cl10 -0.00152 -0.00009 -0.00137
Cl11 0.00038 0.00028 -0.00323
Cl12 -0.00072 0.00284 0.00130
Cl13 0.00035 -0.00044 0.00060
Cl14 0.00058 0.00034 0.00027
Cl15 -0.00281 0.00016 -0.00169
Cl16 0.01825 0.01468 -0.00653
Cl17 0.00029 0.00078 -0.00055
Cl18 -0.00109 0.00004 0.00118
Cl19 0.00144 -0.00187 0.00143
Cl20 0.02307 0.01817 -0.00794
Cl21 -0.00059 -0.00013 0.00128
Cl22 -0.00188 0.00111 -0.00063
Cl23 0.00361 0.00712 -0.00155
Cl24 -0.00209 -0.00060 0.00098
Cl25 0.00071 -0.00007 0.00170
Cl26 -0.00150 0.00018 -0.00054
Cl27 -0.00162 -0.00234 0.00029
Cl28 -0.00249 -0.00244 0.00110
Cl29 0.00198 -0.00057 -0.00066
Cl30 -0.00171 0.00184 0.00119
Cl31 -0.00026 0.00065 0.00200
Cl32 -0.00496 0.03006 0.00438
Cl33 0.00064 -0.00115 -0.00020
Cl34 -0.00139 0.00040 -0.00020
Cl35 0.00061 -0.00298 -0.00005
Cl36 -0.00170 -0.00012 0.00241
K1 -0.00066 0.00089 0.00013
K2 0.00179 0.00048 -0.00040
K3 0.00079 -0.00130 -0.00190
K4 -0.00019 -0.00048 -0.00011
V1 0.00463 -0.00353 0.00381
V2 0.00654 0.01288 0.00042
V3 0.00113 -0.00097 0.00168
V4 -0.00047 -0.00050 0.00103
V5 0.00200 0.00132 -0.00025
V6 -0.05152 -0.11730 0.00326
V7 0.00065 0.00026 -0.00260
V8 -0.00173 -0.00033 -0.00188
V9 -0.00215 0.00116 -0.00840
V10 0.00674 0.01220 0.00102
V11 0.00115 -0.00124 0.00007
V12 -0.00111 0.00018 -0.00128
Rb1 -0.00176 -0.00186 0.00091
Rb2 0.00352 -0.00216 0.00026
Rb3 -0.00069 0.00090 -0.00070
Rb4 0.00009 0.00031 -0.00282
Tl1 0.00378 -0.00185 -0.00085
Tl2 0.00239 0.00290 0.00370
Tl3 -0.00149 -0.00014 0.00466
Tl4 0.00343 -0.00089 -0.00169

V6 moved by -0.00596 -0.01376 0.00000; energy -139169.387870
Cl1 -0.00083 0.00058 0.00050
Cl2 -0.00068 0.00105 -0.00082
Cl3 -0.00292 -0.00768 -0.00136
Cl4 0.00126 -0.02289 -0.00617
Cl5 0.00118 -0.00098 -0.00081
Cl6 -0.00051 0.00046 0.00180
Cl7 0.00195 -0.00110 0.00253
Cl8 -0.00025 0.00326 -0.00249
Cl9 0.00096 -0.00034 0.00060
Cl10 -0.00173 -0.00042 -0.00208
Cl11 0.00252 0.00204 0.00054
Cl12 -0.00027 0.00129 0.00283
Cl13 0.00037 -0.00037 0.00106
Cl14 0.00038 -0.00024 0.00024
Cl15 0.00026 0.00219 0.00092
Cl16 -0.02018 -0.01519 0.01022
Cl17 0.00029 0.00016 0.00004
Cl18 -0.00108 -0.00021 0.00111
Cl19 -0.00032 0.00375 0.00081
Cl20 -0.02513 -0.01671 0.00545
Cl21 0.00057 -0.00015 -0.00070
Cl22 -0.00193 0.00079 0.00014
Cl23 -0.00282 -0.00926 -0.00120
Cl24 -0.00251 0.00002 0.00132
Cl25 0.00077 -0.00001 0.00110
Cl26 -0.00134 0.00018 -0.00065
Cl27 -0.00231 0.00173 -0.00192
Cl28 -0.00043 0.00298 0.00110
Cl29 0.00192 -0.00020 -0.00111
Cl30 -0.00156 0.00234 0.00103
Cl31 0.00037 -0.00303 0.00141
Cl32 0.00285 -0.02876 -0.00904
Cl33 0.00013 0.00009 0.00126
Cl34 -0.00083 0.00191 -0.00020
Cl35 0.00011 0.00066 -0.00371
Cl36 -0.00183 0.00103 0.00083
K1 0.00139 -0.00145 -0.00059
K2 0.00120 -0.00126 -0.00025
K3 0.00164 -0.00059 0.00233
K4 -0.00019 -0.00028 -0.00013
V1 -0.00289 0.00377 -0.00893
V2 -0.00447 -0.01257 0.00029
V3 0.00092 -0.00101 0.00209
V4 -0.00033 -0.00031 0.00065
V5 0.00119 -0.00376 -0.00028
V6 0.04907 0.11705 0.00278
V7 0.00065 0.00059 -0.00328
V8 -0.00210 -0.00007 -0.00090
V9 0.00578 -0.00196 0.00382
V10 -0.00405 -0.01345 0.00114
V11 0.00104 -0.00139 0.00030
V12 -0.00091 -0.00015 -0.00163
Rb1 -0.00020 0.00304 0.00059
Rb2 -0.00180 0.00191 -0.00208
Rb3 -0.00052 0.00043 -0.00003
Rb4 0.00310 -0.00149 0.00039
Tl1 0.00368 -0.00175 -0.00201
Tl2 0.00287 -0.00207 -0.00086
Tl3 -0.00181 0.00134 -0.00117
Tl4 0.00030 -0.00353 0.00319

V6 moved by 0.00156 0.00347 0.01451; energy -139169.387823
Cl1 -0.00074 0.00053 -0.00049
Cl2 -0.00053 0.00080 -0.00131
Cl3 0.00929 -0.00118 0.03198
Cl4 -0.00425 0.01536 0.01583
Cl5 0.00039 -0.00136 -0.00228
Cl6 -0.00019 0.00049 0.00041
Cl7 0.00122 -0.00092 0.00323
Cl8 -0.00219 -0.00063 -0.00175
Cl9 0.00206 -0.00004 -0.00039
Cl10 -0.00101 -0.00006 -0.00334
Cl11 0.00062 0.00010 -0.00032
Cl12 -0.00165 0.00180 0.00101
Cl13 0.00041 -0.00045 -0.00003
Cl14 0.00014 -0.00013 -0.00084
Cl15 -0.00211 0.00018 -0.00013
Cl16 -0.00275 0.00018 0.01191
Cl17 0.00013 0.00062 -0.00164
Cl18 -0.00129 -0.00002 0.00037
Cl19 0.00116 0.00010 0.00231
Cl20 -0.00546 0.00136 0.00983
Cl21 -0.00027 0.00009 0.00037
Cl22 -0.00175 0.00037 -0.00205
Cl23 0.02198 -0.00946 0.05478
Cl24 -0.00203 -0.00054 0.00087
Cl25 0.00086 0.00006 0.00065
Cl26 -0.00157 0.00074 -0.00162
Cl27 -0.00160 0.00002 0.00018
Cl28 -0.00181 -0.00037 0.00203
Cl29 0.00193 -0.00008 -0.00151
Cl30 -0.00189 0.00223 0.00051
Cl31 -0.00075 -0.00018 0.00343
Cl32 -0.00634 0.01788 0.01200
Cl33 0.00103 -0.00138 0.00045
Cl34 -0.00114 0.00104 -0.00113
Cl35 0.00075 -0.00055 -0.00006
Cl36 -0.00262 0.00162 0.00117
K1 -0.00009 0.00011 -0.00118
K2 0.00164 -0.00001 -0.00021
K3 -0.00108 -0.00234 0.00215
K4 0.00015 -0.00049 0.00261
V1 0.00773 0.00332 -0.00564
V2 0.00436 0.00219 -0.00339
V3 0.00092 -0.00076 0.00345
V4 -0.00041 -0.00003 0.00232
V5 0.00191 -0.00072 -0.00122
V6 -0.02587 -0.02423 -0.13115
V7 0.00045 0.00068 -0.00078
V8 -0.00147 -0.00052 -0.00026
V9 0.00197 -0.00711 -0.00837
V10 0.00489 0.00188 -0.00268
V11 0.00089 -0.00156 0.00173
V12 -0.00110 -0.00021 -0.00041
Rb1 -0.00392 0.00131 0.00367
Rb2 0.00357 0.00020 -0.00247
Rb3 -0.00070 0.00040 0.00049
Rb4 0.00230 -0.00260 -0.00341
Tl1 0.00377 -0.00131 0.00025
Tl2 0.00274 0.00138 0.00277
Tl3 -0.00299 0.00481 0.00629
Tl4 0.00233 -0.00263 0.00102

V6 moved by -0.00156 -0.00347 -0.01451; energy -139169.387756
Cl1 -0.00093 0.00087 0.00139
Cl2 -0.00086 0.00116 -0.00034
Cl3 -0.00988 0.00241 -0.03747
Cl4 0.00181 -0.01337 -0.01281
Cl5 0.00167 -0.00062 0.00016
Cl6 -0.00055 0.00061 0.00274
Cl7 0.00116 -0.00042 0.00071
Cl8 -0.00093 0.00060 -0.00324
Cl9 0.00026 0.00067 0.00127
Cl10 -0.00225 -0.00046 -0.00010
Cl11 0.00228 0.00222 -0.00235
Cl12 0.00067 0.00232 0.00312
Cl13 0.00031 -0.00036 0.00170
Cl14 0.00083 0.00023 0.00135
Cl15 -0.00046 0.00217 -0.00065
Cl16 0.00260 0.00014 -0.00876
Cl17 0.00045 0.00032 0.00114
Cl18 -0.00087 -0.00015 0.00193
Cl19 -0.00003 0.00178 -0.00006
Cl20 0.00141 -0.00094 -0.01152
Cl21 0.00025 -0.00038 0.00022
Cl22 -0.00206 0.00154 0.00156
Cl23 -0.01932 0.00634 -0.05346
Cl24 -0.00258 -0.00004 0.00143
Cl25 0.00060 -0.00014 0.00215
Cl26 -0.00126 -0.00038 0.00042
Cl27 -0.00233 -0.00062 -0.00183
Cl28 -0.00111 0.00091 0.00018
Cl29 0.00197 -0.00069 -0.00028
Cl30 -0.00139 0.00195 0.00174
Cl31 0.00088 -0.00220 -0.00003
Cl32 0.00387 -0.01538 -0.01609
Cl33 -0.00025 0.00031 0.00062
Cl34 -0.00108 0.00127 0.00072
Cl35 -0.00002 -0.00177 -0.00369
Cl36 -0.00091 -0.00071 0.00206
K1 0.00083 -0.00067 0.00071
K2 0.00135 -0.00076 -0.00045
K3 0.00350 0.00044 -0.00170
K4 -0.00054 -0.00027 -0.00285
V1 -0.00601 -0.00309 0.00052
V2 -0.00239 -0.00206 0.00410
V3 0.00114 -0.00121 0.00032
V4 -0.00039 -0.00079 -0.00064
V5 0.00128 -0.00172 0.00069
V6 0.02303 0.02456 0.13530
V7 0.00084 0.00016 -0.00510
V8 -0.00236 0.00013 -0.00251
V9 0.00166 0.00634 0.00379
V10 -0.00211 -0.00293 0.00485
V11 0.00129 -0.00107 -0.00136
V12 -0.00091 0.00025 -0.00251
Rb1 0.00200 -0.00015 -0.00220
Rb2 -0.00184 -0.00045 0.00065
Rb3 -0.00050 0.00093 -0.00121
Rb4 0.00089 0.00141 0.00097
Tl1 0.00369 -0.00229 -0.00311
Tl2 0.00253 -0.00055 0.00008
Tl3 -0.00030 -0.00359 -0.00275
Tl4 0.00140 -0.00179 0.00049

V7 moved by 0.01500 0.00006 0.00000; energy -139169.387951
Cl1 0.02791 0.00936 0.01032
Cl2 -0.00101 -0.00041 -0.00006
Cl3 0.00015 0.00061 -0.00121
Cl4 -0.00122 0.00079 0.00126
Cl5 0.01285 -0.01006 0.00257
Cl6 -0.00288 0.00059 0.00119
Cl7 0.00112 -0.00059 0.00206
Cl8 -0.00166 -0.00013 -0.00237
Cl9 -0.00041 0.00056 0.00159
Cl10 -0.00053 -0.00080 -0.00228
Cl11 0.00229 0.00098 -0.00128
Cl12 -0.00126 0.00244 0.00169
Cl13 0.01163 -0.00730 0.00354
Cl14 0.01196 -0.00123 -0.01280
Cl15 -0.00152 0.00114 -0.00009
Cl16 -0.00027 0.00018 0.00171
Cl17 0.03265 0.01207 0.00909
Cl18 -0.00361 0.00104 0.00099
Cl19 0.00070 0.00096 0.00126
Cl20 -0.00185 0.00024 -0.00085
Cl21 -0.00068 0.00054 0.00094
Cl22 0.01560 -0.00366 -0.01955
Cl23 0.00108 -0.00126 -0.00133
Cl24 -0.00318 -0.00012 0.00065
Cl25 0.00076 -0.00119 0.00160
Cl26 -0.00017 -0.00011 -0.00069
Cl27 -0.00200 -0.00026 -0.00084
Cl28 -0.00152 0.00028 0.00117
Cl29 0.00184 -0.00179 -0.00069
Cl30 -0.00179 0.00269 0.00098
Cl31 -0.00008 -0.00124 0.00186
Cl32 -0.00130 0.00165 -0.00178
Cl33 -0.00019 -0.00002 0.00067
Cl34 -0.00105 0.00027 0.00070
Cl35 0.00045 -0.00133 -0.00180
Cl36 -0.00167 0.00028 0.00128
K1 0.00045 -0.00008 -0.00061
K2 0.00159 -0.00075 -0.00005
K3 0.00264 -0.00037 0.00154
K4 0.00091 -0.00213 -0.00043
V1 0.00128 -0.00009 -0.00258
V2 0.00093 0.00006 0.00023
V3 -0.00255 0.00669 -0.00025
V4 0.00758 0.00042 -0.00498
V5 0.00191 -0.00124 -0.00002
V6 -0.00114 -0.00015 0.00246
V7 -0.11624 -0.00419 0.01052
V8 -0.00088 -0.00503 -0.00242
V9 0.00199 -0.00057 -0.00220
V10 0.00144 -0.00050 0.00079
V11 -0.00259 0.00592 -0.00207
V12 -0.00038 0.00018 -0.00181
Rb1 -0.00245 0.00062 0.00233
Rb2 0.00095 -0.00016 -0.00215
Rb3 0.00008 0.00046 -0.00013
Rb4 0.00138 -0.00072 -0.00138
Tl1 0.01015 -0.00274 -0.00349
Tl2 0.00103 0.00190 0.00120
Tl3 -0.00095 -0.00101 0.00512
Tl4 0.00173 -0.00164 0.00090

V7 moved by -0.01500 -0.00006 0.00000; energy -139169.387933
Cl1 -0.02735 -0.00677 -0.00872
Cl2 -0.00038 0.00236 -0.00159
Cl3 0.00049 0.00004 -0.00183
Cl4 -0.00106 0.00068 0.00172
Cl5 -0.01069 0.00810 -0.00471
Cl6 0.00216 0.00050 0.00196
Cl7 0.00127 -0.00075 0.00189
Cl8 -0.00146 0.00010 -0.00262
Cl9 0.00273 0.00009 -0.00069
Cl10 -0.00272 0.00029 -0.00116
Cl11 0.00062 0.00134 -0.00141
Cl12 0.00028 0.00169 0.00243
Cl13 -0.01089 0.00635 -0.00184
Cl14 -0.01083 0.00120 0.01279
Cl15 -0.00106 0.00121 -0.00069
Cl16 -0.00003 0.00008 0.00152
Cl17 -0.03422 -0.01256 -0.01056
Cl18 0.00143 -0.00120 0.00132
Cl19 0.00043 0.00092 0.00099
Cl20 -0.00205 0.00026 -0.00091
Cl21 0.00067 -0.00083 -0.00036
Cl22 -0.01946 0.00568 0.01964
Cl23 -0.00012 -0.00094 -0.00105
Cl24 -0.00142 -0.00046 0.00163
Cl25 0.00070 0.00111 0.00120
Cl26 -0.00267 0.00048 -0.00051
Cl27 -0.00194 -0.00033 -0.00080
Cl28 -0.00141 0.00027 0.00104
Cl29 0.00205 0.00102 -0.00109
Cl30 -0.00149 0.00149 0.00126
Cl31 0.00020 -0.00114 0.00155
Cl32 -0.00139 0.00166 -0.00213
Cl33 0.00096 -0.00106 0.00039
Cl34 -0.00117 0.00204 -0.00111
Cl35 0.00027 -0.00099 -0.00195
Cl36 -0.00187 0.00062 0.00196
K1 0.00028 -0.00048 0.00014
K2 0.00140 -0.00002 -0.00060
K3 -0.00021 -0.00152 -0.00111
K4 -0.00129 0.00137 0.00019
V1 0.00046 0.00032 -0.00255
V2 0.00106 0.00007 0.00049
V3 0.00461 -0.00867 0.00404
V4 -0.00835 -0.00123 0.00664
V5 0.00128 -0.00120 -0.00050
V6 -0.00113 -0.00016 0.00286
V7 0.11721 0.00537 -0.01622
V8 -0.00296 0.00463 -0.00034
V9 0.00164 -0.00020 -0.00238
V10 0.00132 -0.00056 0.00138
V11 0.00478 -0.00854 0.00243
V12 -0.00162 -0.00015 -0.00110
Rb1 0.00049 0.00056 -0.00081
Rb2 0.00077 -0.00008 0.00033
Rb3 -0.00128 0.00087 -0.00060
Rb4 0.00180 -0.00045 -0.00105
Tl1 -0.00274 -0.00085 0.00066
Tl2 0.00424 -0.00107 0.00162
Tl3 -0.00234 0.00222 -0.00164
Tl4 0.00200 -0.00278 0.00060

V7 moved by 0.00596 0.01376 0.00000; energy -139169.387893
Cl1 0.01843 0.01551 0.00885
Cl2 -0.00228 -0.00001 0.00033
Cl3 0.00030 0.00043 -0.00152
Cl4 -0.00110 0.00075 0.00163
Cl5 -0.00266 0.02947 -0.00805
Cl6 -0.00110 0.00103 0.00197
Cl7 0.00119 -0.00054 0.00189
Cl8 -0.00175 -0.00027 -0.00229
Cl9 0.00130 0.00106 0.00115
Cl10 -0.00158 -0.00211 -0.00378
Cl11 0.00181 0.00135 -0.00095
Cl12 -0.00105 0.00244 0.00156
Cl13 -0.00159 0.02100 -0.00640
Cl14 0.00371 0.00801 0.00033
Cl15 -0.00119 0.00137 -0.00038
Cl16 -0.00020 0.00019 0.00150
Cl17 0.02325 0.01837 0.00682
Cl18 -0.00150 0.00168 0.00101
Cl19 0.00071 0.00087 0.00130
Cl20 -0.00194 0.00021 -0.00093
Cl21 0.00025 -0.00018 -0.00051
Cl22 0.00153 0.00888 -0.00071
Cl23 0.00034 -0.00050 -0.00135
Cl24 -0.00231 0.00014 0.00138
Cl25 -0.00031 -0.00267 0.00137
Cl26 -0.00101 -0.00179 -0.00164
Cl27 -0.00193 -0.00043 -0.00074
Cl28 -0.00144 0.00019 0.00120
Cl29 0.00060 -0.00378 -0.00087
Cl30 -0.00067 -0.00078 0.00083
Cl31 -0.00001 -0.00127 0.00174
Cl32 -0.00133 0.00197 -0.00179
Cl33 0.00024 -0.00055 0.00074
Cl34 -0.00227 0.00061 0.00171
Cl35 0.00026 -0.00150 -0.00181
Cl36 -0.00170 -0.00013 0.00230
K1 0.00045 -0.00022 -0.00070
K2 0.00124 0.00115 -0.00189
K3 0.00219 -0.00027 0.00179
K4 -0.00174 0.00035 0.00161
V1 0.00101 -0.00008 -0.00219
V2 0.00092 0.00026 0.00006
V3 0.00651 0.01180 0.00211
V4 0.00349 -0.00401 -0.00521
V5 0.00151 -0.00118 -0.00047
V6 -0.00107 -0.00035 0.00287
V7 -0.04954 -0.11363 -0.00300
V8 -0.00581 0.00137 0.00456
V9 0.00163 -0.00023 -0.00259
V10 0.00146 -0.00053 0.00095
V11 0.00646 0.01122 -0.00003
V12 -0.00057 0.00247 -0.00155
Rb1 -0.00127 0.00031 0.00290
Rb2 0.00087 -0.00024 -0.00090
Rb3 -0.00175 0.00178 -0.00070
Rb4 0.00153 -0.00046 -0.00095
Tl1 0.00707 -0.00437 -0.00345
Tl2 0.00283 -0.00007 -0.00131
Tl3 -0.00281 -0.00293 0.00136
Tl4 0.00240 -0.00114 0.00085

V7 moved by -0.00596 -0.01376 0.00000; energy -139169.387874
Cl1 -0.01851 -0.01337 -0.00748
Cl2 0.00088 0.00197 -0.00196
Cl3 0.00034 0.00023 -0.00150
Cl4 -0.00119 0.00074 0.00136
Cl5 0.00418 -0.02944 0.00520
Cl6 0.00038 0.00007 0.00117
Cl7 0.00119 -0.00081 0.00205
Cl8 -0.00135 0.00024 -0.00271
Cl9 0.00101 -0.00041 -0.00026
Cl10 -0.00167 0.00159 0.00032
Cl11 0.00110 0.00098 -0.00173
Cl12 0.00008 0.00169 0.00256
Cl13 0.00283 -0.02340 0.00851
Cl14 -0.00285 -0.00787 0.00037
Cl15 -0.00138 0.00097 -0.00040
Cl16 -0.00010 0.00007 0.00173
Cl17 -0.02454 -0.01842 -0.00809
Cl18 -0.00066 -0.00185 0.00128
Cl19 0.00041 0.00102 0.00093
Cl20 -0.00197 0.00029 -0.00081
Cl21 -0.00028 -0.00011 0.00109
Cl22 -0.00520 -0.00704 -0.00011
Cl23 0.00062 -0.00170 -0.00104
Cl24 -0.00230 -0.00072 0.00091
Cl25 0.00179 0.00258 0.00143
Cl26 -0.00183 0.00217 0.00045
Cl27 -0.00200 -0.00017 -0.00090
Cl28 -0.00148 0.00035 0.00100
Cl29 0.00330 0.00300 -0.00089
Cl30 -0.00261 0.00496 0.00139
Cl31 0.00012 -0.00110 0.00166
Cl32 -0.00135 0.00135 -0.00211
Cl33 0.00052 -0.00051 0.00032
Cl34 0.00006 0.00170 -0.00212
Cl35 0.00045 -0.00083 -0.00194
Cl36 -0.00184 0.00103 0.00093
K1 0.00028 -0.00035 0.00024
K2 0.00175 -0.00192 0.00124
K3 0.00024 -0.00162 -0.00136
K4 0.00135 -0.00112 -0.00185
V1 0.00074 0.00031 -0.00294
V2 0.00107 -0.00012 0.00067
V3 -0.00438 -0.01360 0.00166
V4 -0.00429 0.00318 0.00689
V5 0.00169 -0.00126 -0.00005
V6 -0.00120 0.00004 0.00246
V7 0.05107 0.11432 -0.00219
V8 0.00198 -0.00175 -0.00733
V9 0.00200 -0.00055 -0.00199
V10 0.00130 -0.00054 0.00122
V11 -0.00436 -0.01403 0.00040
V12 -0.00144 -0.00244 -0.00136
Rb1 -0.00070 0.00085 -0.00139
Rb2 0.00085 0.00000 -0.00092
Rb3 0.00054 -0.00046 -0.00003
Rb4 0.00165 -0.00072 -0.00149
Tl1 0.00038 0.00078 0.00060
Tl2 0.00245 0.00090 0.00415
Tl3 -0.00048 0.00413 0.00213
Tl4 0.00134 -0.00328 0.00065

V7 moved by 0.00156 0.00347 0.01451; energy -139169.387774
Cl1 0.01183 0.00817 0.01527
Cl2 -0.00070 0.00143 0.00027
Cl3 0.00038 -0.00016 -0.00266
Cl4 -0.00134 0.00080 0.00040
Cl5 0.00407 -0.00355 0.00942
Cl6 -0.00075 0.00070 0.00332
Cl7 0.00129 -0.00088 0.00115
Cl8 -0.00101 0.00031 -0.00346
Cl9 0.00183 0.00073 0.00011
Cl10 -0.00195 -0.00168 -0.00096
Cl11 0.00142 0.00180 -0.00289
Cl12 -0.00053 0.00205 0.00176
Cl13 0.00213 -0.00236 0.01116
Cl14 -0.00833 0.00616 0.03453
Cl15 -0.00086 0.00140 -0.00127
Cl16 -0.00021 0.00003 0.00079
Cl17 0.01605 0.00921 0.01410
Cl18 -0.00013 0.00009 0.00330
Cl19 0.00039 0.00112 0.00028
Cl20 -0.00188 0.00003 -0.00173
Cl21 0.00077 -0.00131 -0.00044
Cl22 -0.01978 0.01242 0.05239
Cl23 -0.00006 -0.00125 -0.00292
Cl24 -0.00279 0.00034 0.00012
Cl25 0.00051 -0.00073 0.00234
Cl26 -0.00158 -0.00107 -0.00011
Cl27 -0.00211 -0.00012 -0.00128
Cl28 -0.00152 0.00045 0.00037
Cl29 0.00190 -0.00144 -0.00015
Cl30 -0.00179 0.00168 0.00212
Cl31 0.00029 -0.00128 0.00100
Cl32 -0.00117 0.00142 -0.00300
Cl33 -0.00009 0.00013 0.00043
Cl34 -0.00104 0.00200 0.00154
Cl35 0.00024 -0.00119 -0.00270
Cl36 -0.00217 0.00090 0.00182
K1 0.00032 -0.00067 0.00063
K2 0.00133 -0.00049 -0.00016
K3 0.00156 -0.00019 0.00121
K4 -0.00158 0.00207 -0.00141
V1 0.00055 0.00037 -0.00109
V2 0.00105 -0.00022 0.00188
V3 0.00033 0.00315 -0.00180
V4 -0.00497 -0.00527 -0.00582
V5 0.00165 -0.00154 0.00101
V6 -0.00076 0.00000 0.00478
V7 0.00090 -0.03434 -0.13311
V8 -0.00404 0.00689 -0.00453
V9 0.00191 -0.00025 -0.00132
V10 0.00138 -0.00060 0.00258
V11 0.00046 0.00278 -0.00369
V12 -0.00107 0.00082 -0.00261
Rb1 0.00086 0.00174 0.00372
Rb2 0.00057 0.00006 0.00180
Rb3 -0.00069 0.00060 -0.00140
Rb4 0.00174 -0.00025 -0.00011
Tl1 0.00053 -0.00397 -0.00456
Tl2 0.00380 -0.00319 0.00401
Tl3 0.00090 -0.00175 0.00454
Tl4 0.00195 -0.00211 0.00106

V7 moved by -0.00156 -0.00347 -0.01451; energy -139169.387858
Cl1 -0.01298 -0.00650 -0.01430
Cl2 -0.00068 0.00053 -0.00193
Cl3 0.00026 0.00081 -0.00037
Cl4 -0.00094 0.00067 0.00259
Cl5 -0.00196 0.00142 -0.01146
Cl6 0.00001 0.00039 -0.00017
Cl7 0.00109 -0.00047 0.00280
Cl8 -0.00210 -0.00034 -0.00153
Cl9 0.00048 -0.00009 0.00077
Cl10 -0.00132 0.00115 -0.00248
Cl11 0.00149 0.00052 0.00022
Cl12 -0.00045 0.00208 0.00237
Cl13 -0.00147 0.00167 -0.00957
Cl14 0.01064 -0.00660 -0.03641
Cl15 -0.00172 0.00095 0.00050
Cl16 -0.00008 0.00023 0.00244
Cl17 -0.01623 -0.00871 -0.01479
Cl18 -0.00204 -0.00025 -0.00100
Cl19 0.00074 0.00076 0.00197
Cl20 -0.00202 0.00047 -0.00003
Cl21 -0.00078 0.00102 0.00102
Cl22 0.01415 -0.00989 -0.04946
Cl23 0.00102 -0.00095 0.00053
Cl24 -0.00182 -0.00092 0.00217
Cl25 0.00095 0.00065 0.00046
Cl26 -0.00124 0.00144 -0.00109
Cl27 -0.00183 -0.00047 -0.00036
Cl28 -0.00140 0.00010 0.00184
Cl29 0.00200 0.00067 -0.00163
Cl30 -0.00149 0.00251 0.00012
Cl31 -0.00018 -0.00110 0.00240
Cl32 -0.00152 0.00188 -0.00092
Cl33 0.00087 -0.00120 0.00063
Cl34 -0.00118 0.00031 -0.00193
Cl35 0.00048 -0.00114 -0.00105
Cl36 -0.00137 0.00001 0.00141
K1 0.00042 0.00011 -0.00110
K2 0.00166 -0.00028 -0.00049
K3 0.00086 -0.00170 -0.00078
K4 0.00118 -0.00283 0.00116
V1 0.00119 -0.00014 -0.00404
V2 0.00094 0.00035 -0.00116
V3 0.00174 -0.00515 0.00555
V4 0.00418 0.00446 0.00751
V5 0.00154 -0.00090 -0.00153
V6 -0.00152 -0.00031 0.00054
V7 0.00113 0.03528 0.12627
V8 0.00022 -0.00730 0.00177
V9 0.00172 -0.00053 -0.00326
V10 0.00138 -0.00046 -0.00041
V11 0.00172 -0.00539 0.00407
V12 -0.00094 -0.00080 -0.00029
Rb1 -0.00281 -0.00056 -0.00218
Rb2 0.00114 -0.00031 -0.00362
Rb3 -0.00051 0.00073 0.00067
Rb4 0.00145 -0.00093 -0.00233
Tl1 0.00692 0.00037 0.00170
Tl2 0.00146 0.00401 -0.00116
Tl3 -0.00422 0.00297 -0.00106
Tl4 0.00178 -0.00231 0.00044

V8 moved by 0.01500 0.00006 0.00000; energy -139169.387890
Cl1 0.00034 0.00038 0.00032
Cl2 -0.00066 -0.00019 -0.00056
Cl3 0.00022 0.00028 -0.00151
Cl4 -0.00122 0.00077 0.00146
Cl5 0.00085 -0.00046 -0.00122
Cl6 -0.00047 -0.00073 0.00178
Cl7 0.00128 -0.00061 0.00223
Cl8 -0.00183 -0.00010 -0.00229
Cl9 0.00097 -0.00098 0.00139
Cl10 -0.00192 -0.00012 -0.00167
Cl11 0.00134 0.00126 -0.00151
Cl12 -0.00014 0.00151 0.00186
Cl13 0.01157 -0.00162 -0.01059
Cl14 0.01185 -0.00694 0.00305
Cl15 -0.00148 0.00130 -0.00061
Cl16 -0.00054 0.00010 0.00189
Cl17 -0.00209 0.00180 -0.00023
Cl18 0.03488 0.01222 0.01079
Cl19 0.00078 0.00091 0.00122
Cl20 -0.00191 0.00027 -0.00085
Cl21 0.01972 -0.00502 -0.02137
Cl22 -0.00328 0.00146 0.00037
Cl23 -0.00011 -0.00065 -0.00209
Cl24 -0.00171 -0.00030 0.00117
Cl25 0.00042 -0.00136 0.00221
Cl26 0.02621 0.00806 0.00884
Cl27 -0.00199 -0.00022 -0.00085
Cl28 -0.00167 0.00066 0.00149
Cl29 -0.00086 -0.00021 -0.00128
Cl30 0.01011 -0.00593 0.00479
Cl31 0.00003 -0.00134 0.00184
Cl32 -0.00145 0.00184 -0.00181
Cl33 0.00151 -0.00101 0.00005
Cl34 -0.00229 0.00160 0.00097
Cl35 -0.00055 -0.00106 -0.00255
Cl36 -0.00137 0.00020 0.00179
K1 0.00024 0.00014 -0.00015
K2 0.00270 -0.00237 -0.00073
K3 0.00591 -0.00147 -0.00114
K4 -0.00004 -0.00055 0.00020
V1 0.00096 0.00023 -0.00274
V2 0.00123 -0.00019 0.00042
V3 0.00161 -0.00087 0.00165
V4 -0.00415 0.00712 -0.00124
V5 0.00143 -0.00136 -0.00051
V6 -0.00063 -0.00017 0.00308
V7 0.00169 -0.00427 -0.00410
V8 -0.12168 -0.00590 0.01213
V9 0.00176 -0.00031 -0.00244
V10 0.00202 -0.00087 0.00120
V11 0.00885 -0.00058 -0.00572
V12 -0.00456 0.00763 -0.00365
Rb1 -0.00116 0.00049 0.00069
Rb2 -0.00035 0.00081 -0.00103
Rb3 -0.00015 -0.00051 0.00265
Rb4 -0.00014 -0.00055 0.00038
Tl1 0.00593 -0.00095 0.00076
Tl2 0.00280 0.00032 -0.00040
Tl3 -0.00067 0.00028 0.00184
Tl4 0.00189 -0.00187 0.00033

V8 moved by -0.01500 -0.00006 0.00000; energy -139169.387946
Cl1 -0.00200 0.00102 0.00058
Cl2 -0.00072 0.00215 -0.00109
Cl3 0.00042 0.00037 -0.00153
Cl4 -0.00106 0.00070 0.00152
Cl5 0.00121 -0.00152 -0.00089
Cl6 -0.00028 0.00184 0.00137
Cl7 0.00111 -0.00073 0.00172
Cl8 -0.00129 0.00007 -0.00270
Cl9 0.00135 0.00161 -0.00049
Cl10 -0.00133 -0.00039 -0.00177
Cl11 0.00158 0.00106 -0.00118
Cl12 -0.00084 0.00262 0.00227
Cl13 -0.01099 0.00093 0.01276
Cl14 -0.01091 0.00717 -0.00257
Cl15 -0.00110 0.00105 -0.00017
Cl16 0.00025 0.00017 0.00134
Cl17 0.00269 -0.00087 -0.00028
Cl18 -0.03478 -0.01092 -0.00753
Cl19 0.00035 0.00096 0.00103
Cl20 -0.00199 0.00023 -0.00091
Cl21 -0.01970 0.00459 0.02132
Cl22 -0.00054 0.00045 -0.00086
Cl23 0.00107 -0.00156 -0.00029
Cl24 -0.00290 -0.00028 0.00113
Cl25 0.00104 0.00129 0.00059
Cl26 -0.03131 -0.00890 -0.01073
Cl27 -0.00195 -0.00037 -0.00080
Cl28 -0.00126 -0.00012 0.00073
Cl29 0.00473 -0.00054 -0.00051
Cl30 -0.01347 0.01011 -0.00251
Cl31 0.00009 -0.00104 0.00156
Cl32 -0.00123 0.00147 -0.00211
Cl33 -0.00073 -0.00006 0.00102
Cl34 0.00006 0.00070 -0.00138
Cl35 0.00127 -0.00127 -0.00120
Cl36 -0.00217 0.00071 0.00144
K1 0.00049 -0.00070 -0.00032
K2 0.00029 0.00159 0.00007
K3 -0.00346 -0.00042 0.00154
K4 -0.00034 -0.00021 -0.00046
V1 0.00078 -0.00001 -0.00238
V2 0.00077 0.00033 0.00030
V3 0.00044 -0.00112 0.00212
V4 0.00335 -0.00795 0.00293
V5 0.00176 -0.00108 -0.00002
V6 -0.00164 -0.00014 0.00225
V7 -0.00039 0.00512 -0.00178
V8 0.11807 0.00515 -0.01501
V9 0.00187 -0.00046 -0.00214
V10 0.00074 -0.00020 0.00097
V11 -0.00669 -0.00206 0.00611
V12 0.00255 -0.00760 0.00071
Rb1 -0.00080 0.00068 0.00082
Rb2 0.00206 -0.00105 -0.00079
Rb3 -0.00105 0.00183 -0.00335
Rb4 0.00332 -0.00063 -0.00283
Tl1 0.00152 -0.00266 -0.00362
Tl2 0.00247 0.00051 0.00322
Tl3 -0.00261 0.00093 0.00165
Tl4 0.00184 -0.00255 0.00117

V8 moved by 0.00596 0.01376 0.00000; energy -139169.387862
Cl1 -0.00045 -0.00137 -0.00065
Cl2 -0.00175 -0.00175 -0.00085
Cl3 0.00031 0.00025 -0.00145
Cl4 -0.00112 0.00063 0.00165
Cl5 0.00197 -0.00390 -0.00132
Cl6 -0.00167 -0.00286 0.00150
Cl7 0.00127 -0.00053 0.00189
Cl8 -0.00162 -0.00012 -0.00250
Cl9 -0.00018 -0.00068 0.00221
Cl10 -0.00135 -0.00064 -0.00142
Cl11 0.00180 0.00046 -0.00065
Cl12 -0.00034 0.00132 0.00180
Cl13 0.00360 0.00756 0.00095
Cl14 -0.00194 0.02366 -0.00794
Cl15 -0.00140 0.00127 -0.00085
Cl16 -0.00006 0.00038 0.00146
Cl17 -0.00016 0.00217 -0.00033
Cl18 0.02498 0.01862 0.00843
Cl19 0.00063 0.00091 0.00092
Cl20 -0.00191 0.00023 -0.00074
Cl21 0.00328 0.00823 0.00064
Cl22 -0.00227 0.00093 -0.00105
Cl23 0.00060 -0.00056 -0.00122
Cl24 -0.00212 -0.00004 0.00074
Cl25 -0.00088 -0.00101 0.00267
Cl26 0.01703 0.01456 0.00758
Cl27 -0.00192 -0.00026 -0.00073
Cl28 -0.00150 0.00035 0.00107
Cl29 0.00122 0.00008 -0.00035
Cl30 -0.00487 0.02894 -0.00522
Cl31 -0.00004 -0.00133 0.00193
Cl32 -0.00135 0.00179 -0.00210
Cl33 0.00092 -0.00284 -0.00129
Cl34 -0.00133 0.00195 0.00060
Cl35 -0.00024 -0.00118 -0.00288
Cl36 -0.00184 0.00067 0.00223
K1 0.00066 0.00060 -0.00022
K2 0.00001 0.00060 0.00141
K3 0.00375 -0.00288 -0.00111
K4 -0.00030 0.00147 -0.00173
V1 0.00096 0.00014 -0.00244
V2 0.00083 0.00022 -0.00002
V3 0.00135 0.00158 0.00187
V4 0.00499 0.01244 0.00091
V5 0.00159 -0.00142 0.00010
V6 -0.00115 -0.00020 0.00255
V7 -0.00339 0.00203 0.00296
V8 -0.05428 -0.11432 -0.00340
V9 0.00168 -0.00018 -0.00263
V10 0.00168 -0.00075 0.00180
V11 0.00491 -0.00503 -0.00613
V12 0.00472 0.01287 -0.00117
Rb1 -0.00107 0.00077 0.00108
Rb2 0.00090 -0.00060 -0.00309
Rb3 -0.00150 -0.00203 -0.00054
Rb4 0.00126 -0.00086 0.00105
Tl1 0.00524 -0.00064 0.00100
Tl2 0.00269 0.00013 0.00156
Tl3 -0.00279 0.00227 0.00138
Tl4 0.00192 -0.00214 0.00012

V8 moved by -0.00596 -0.01376 0.00000; energy -139169.387891
Cl1 -0.00121 0.00276 0.00154
Cl2 0.00037 0.00371 -0.00078
Cl3 0.00033 0.00041 -0.00157
Cl4 -0.00118 0.00085 0.00134
Cl5 0.00008 0.00193 -0.00078
Cl6 0.00094 0.00396 0.00164
Cl7 0.00112 -0.00082 0.00204
Cl8 -0.00148 0.00008 -0.00250
Cl9 0.00248 0.00132 -0.00132
Cl10 -0.00191 0.00013 -0.00202
Cl11 0.00111 0.00187 -0.00203
Cl12 -0.00064 0.00281 0.00232
Cl13 -0.00278 -0.00842 0.00053
Cl14 0.00237 -0.02192 0.00800
Cl15 -0.00117 0.00108 0.00008
Cl16 -0.00024 -0.00012 0.00177
Cl17 0.00074 -0.00123 -0.00018
Cl18 -0.02523 -0.01778 -0.00538
Cl19 0.00050 0.00097 0.00132
Cl20 -0.00200 0.00027 -0.00101
Cl21 -0.00348 -0.00843 0.00030
Cl22 -0.00154 0.00098 0.00056
Cl23 0.00035 -0.00165 -0.00116
Cl24 -0.00248 -0.00054 0.00156
Cl25 0.00237 0.00093 0.00012
Cl26 -0.02148 -0.01494 -0.00924
Cl27 -0.00202 -0.00035 -0.00091
Cl28 -0.00142 0.00018 0.00112
Cl29 0.00267 -0.00085 -0.00142
Cl30 0.00210 -0.02671 0.00817
Cl31 0.00015 -0.00105 0.00148
Cl32 -0.00133 0.00153 -0.00180
Cl33 -0.00015 0.00179 0.00237
Cl34 -0.00089 0.00035 -0.00100
Cl35 0.00096 -0.00114 -0.00087
Cl36 -0.00170 0.00023 0.00100
K1 0.00007 -0.00116 -0.00025
K2 0.00299 -0.00138 -0.00207
K3 -0.00132 0.00098 0.00153
K4 -0.00008 -0.00224 0.00148
V1 0.00078 0.00008 -0.00268
V2 0.00116 -0.00008 0.00074
V3 0.00070 -0.00356 0.00191
V4 -0.00571 -0.01307 0.00078
V5 0.00161 -0.00102 -0.00063
V6 -0.00112 -0.00011 0.00277
V7 0.00467 -0.00120 -0.00884
V8 0.05021 0.11394 -0.00010
V9 0.00196 -0.00060 -0.00196
V10 0.00108 -0.00031 0.00037
V11 -0.00272 0.00241 0.00651
V12 -0.00681 -0.01302 -0.00174
Rb1 -0.00089 0.00040 0.00043
Rb2 0.00081 0.00035 0.00127
Rb3 0.00030 0.00336 -0.00018
Rb4 0.00192 -0.00031 -0.00349
Tl1 0.00221 -0.00296 -0.00386
Tl2 0.00258 0.00069 0.00126
Tl3 -0.00050 -0.00107 0.00212
Tl4 0.00181 -0.00228 0.00137

V8 moved by 0.00156 0.00347 0.01451; energy -139169.387767
Cl1 -0.00098 -0.00061 0.00092
Cl2 -0.00089 0.00024 0.00004
Cl3 0.00028 0.00052 -0.00220
Cl4 -0.00124 0.00087 0.00115
Cl5 0.00097 -0.00141 -0.00001
Cl6 -0.00049 -0.00045 0.00239
Cl7 0.00138 -0.00083 0.00082
Cl8 -0.00105 -0.00012 -0.00342
Cl9 0.00143 0.00101 0.00213
Cl10 -0.00178 -0.00012 -0.00177
Cl11 0.00131 0.00105 -0.00128
Cl12 -0.00054 0.00190 0.00121
Cl13 -0.00873 0.00607 0.03571
Cl14 0.00229 -0.00199 0.01086
Cl15 -0.00134 0.00108 -0.00134
Cl16 0.00033 0.00047 0.00038
Cl17 0.00083 0.00026 0.00139
Cl18 0.01583 0.00852 0.01555
Cl19 0.00039 0.00072 0.00011
Cl20 -0.00180 0.00045 -0.00154
Cl21 -0.01907 0.01094 0.05277
Cl22 -0.00132 -0.00004 -0.00103
Cl23 -0.00038 -0.00025 -0.00189
Cl24 -0.00278 -0.00042 -0.00050
Cl25 0.00076 0.00038 0.00238
Cl26 0.01092 0.00759 0.01423
Cl27 -0.00209 -0.00030 -0.00158
Cl28 -0.00138 -0.00034 -0.00013
Cl29 0.00155 -0.00001 0.00072
Cl30 0.00144 0.00023 0.01198
Cl31 0.00024 -0.00090 0.00101
Cl32 -0.00119 0.00125 -0.00302
Cl33 0.00026 -0.00225 0.00125
Cl34 -0.00038 0.00168 -0.00072
Cl35 0.00056 -0.00156 -0.00258
Cl36 -0.00184 0.00099 0.00035
K1 0.00047 0.00000 0.00005
K2 0.00006 0.00253 -0.00158
K3 -0.00050 -0.00262 -0.00193
K4 -0.00027 -0.00036 -0.00001
V1 0.00096 -0.00014 -0.00098
V2 0.00083 0.00044 0.00116
V3 0.00090 -0.00016 0.00087
V4 -0.00112 0.00382 -0.00274
V5 0.00208 -0.00110 0.00180
V6 -0.00140 -0.00056 0.00388
V7 -0.00141 0.00754 -0.00611
V8 -0.00279 -0.03644 -0.13402
V9 0.00202 -0.00058 -0.00103
V10 0.00094 -0.00014 0.00291
V11 -0.00348 -0.00625 -0.00624
V12 -0.00170 0.00423 -0.00508
Rb1 -0.00087 0.00090 0.00170
Rb2 0.00156 -0.00286 0.00115
Rb3 0.00213 -0.00134 0.00256
Rb4 0.00375 0.00060 0.00202
Tl1 0.00408 -0.00081 -0.00006
Tl2 0.00231 0.00053 0.00527
Tl3 -0.00182 0.00089 0.00034
Tl4 0.00177 -0.00272 0.00174

V8 moved by -0.00156 -0.00347 -0.01451; energy -139169.387810
Cl1 -0.00069 0.00201 -0.00002
Cl2 -0.00048 0.00172 -0.00169
Cl3 0.00037 0.00013 -0.00084
Cl4 -0.00104 0.00059 0.00183
Cl5 0.00109 -0.00058 -0.00210
Cl6 -0.00026 0.00156 0.00076
Cl7 0.00100 -0.00051 0.00313
Cl8 -0.00207 0.00009 -0.00157
Cl9 0.00088 -0.00037 -0.00125
Cl10 -0.00147 -0.00039 -0.00167
Cl11 0.00160 0.00127 -0.00140
Cl12 -0.00045 0.00223 0.00292
Cl13 0.00816 -0.00636 -0.03167
Cl14 -0.00127 0.00194 -0.01027
Cl15 -0.00124 0.00127 0.00057
Cl16 -0.00062 -0.00020 0.00285
Cl17 -0.00023 0.00067 -0.00190
Cl18 -0.01726 -0.00827 -0.01309
Cl19 0.00074 0.00115 0.00214
Cl20 -0.00210 0.00005 -0.00022
Cl21 0.02097 -0.01194 -0.05569
Cl22 -0.00250 0.00195 0.00053
Cl23 0.00134 -0.00196 -0.00049
Cl24 -0.00183 -0.00017 0.00280
Cl25 0.00070 -0.00045 0.00042
Cl26 -0.01425 -0.00747 -0.01548
Cl27 -0.00185 -0.00029 -0.00007
Cl28 -0.00154 0.00088 0.00234
Cl29 0.00234 -0.00075 -0.00251
Cl30 -0.00476 0.00409 -0.00979
Cl31 -0.00011 -0.00149 0.00240
Cl32 -0.00149 0.00206 -0.00089
Cl33 0.00053 0.00120 -0.00019
Cl34 -0.00184 0.00062 0.00031
Cl35 0.00016 -0.00077 -0.00118
Cl36 -0.00170 -0.00007 0.00288
K1 0.00026 -0.00056 -0.00051
K2 0.00294 -0.00331 0.00092
K3 0.00294 0.00073 0.00235
K4 -0.00011 -0.00040 -0.00025
V1 0.00077 0.00037 -0.00415
V2 0.00116 -0.00031 -0.00044
V3 0.00115 -0.00181 0.00290
V4 0.00032 -0.00465 0.00442
V5 0.00111 -0.00134 -0.00233
V6 -0.00086 0.00025 0.00144
V7 0.00268 -0.00668 0.00022
V8 -0.00197 0.03608 0.13229
V9 0.00161 -0.00019 -0.00355
V10 0.00183 -0.00093 -0.00074
V11 0.00564 0.00361 0.00660
V12 -0.00032 -0.00418 0.00219
Rb1 -0.00109 0.00027 -0.00020
Rb2 0.00016 0.00263 -0.00299
Rb3 -0.00329 0.00265 -0.00325
Rb4 -0.00057 -0.00179 -0.00449
Tl1 0.00338 -0.00279 -0.00281
Tl2 0.00296 0.00030 -0.00245
Tl3 -0.00146 0.00031 0.00316
Tl4 0.00196 -0.00170 -0.00025

V9 moved by 0.01500 0.00006 0.00000; energy -139169.387957
Cl1 -0.00090 0.00074 0.00043
Cl2 -0.00077 0.00095 -0.00082
Cl3 0.01186 -0.00725 -0.00465
Cl4 0.01001 -0.00040 0.01362
Cl5 0.00088 -0.00107 -0.00133
Cl6 -0.00026 0.00044 0.00134
Cl7 0.00108 -0.00206 0.00182
Cl8 -0.00411 0.00014 -0.00229
Cl9 0.00176 0.00030 0.00059
Cl10 -0.00271 -0.00015 -0.00125
Cl11 0.00026 0.00152 -0.00239
Cl12 -0.00048 0.00106 0.00111
Cl13 0.00019 -0.00010 0.00049
Cl14 0.00041 0.00016 0.00021
Cl15 -0.00134 -0.00001 -0.00056
Cl16 0.00110 -0.00029 0.00177
Cl17 0.00021 0.00071 -0.00054
Cl18 -0.00107 -0.00007 0.00112
Cl19 0.01264 -0.00836 -0.00334
Cl20 -0.00439 0.00139 -0.00075
Cl21 0.00015 -0.00033 0.00026
Cl22 -0.00212 0.00138 -0.00034
Cl23 -0.00013 -0.00052 -0.00180
Cl24 -0.00113 -0.00083 0.00165
Cl25 0.00048 -0.00009 0.00104
Cl26 -0.00146 0.00020 -0.00069
Cl27 0.02744 0.00878 -0.01064
Cl28 -0.00171 -0.00108 0.00039
Cl29 0.00188 -0.00041 -0.00091
Cl30 -0.00161 0.00209 0.00077
Cl31 0.03397 0.01027 -0.00908
Cl32 -0.00153 0.00241 -0.00163
Cl33 0.00083 -0.00083 0.00022
Cl34 -0.00191 0.00148 0.00002
Cl35 0.00012 -0.00109 -0.00190
Cl36 0.01467 -0.00276 0.02054
K1 0.00072 -0.00147 -0.00279
K2 0.00154 -0.00017 0.00000
K3 0.00104 -0.00106 0.00028
K4 -0.00113 0.00050 0.00001
V1 -0.00275 0.00773 -0.00034
V2 0.00863 0.00081 0.00626
V3 0.00149 -0.00087 0.00166
V4 -0.00034 -0.00041 0.00092
V5 -0.00209 0.00638 0.00184
V6 -0.00031 -0.00483 0.00383
V7 0.00082 0.00015 -0.00279
V8 -0.00197 -0.00033 -0.00114
V9 -0.11659 -0.00533 -0.01285
V10 0.00198 -0.00031 0.00125
V11 0.00144 -0.00160 0.00023
V12 -0.00106 0.00018 -0.00096
Rb1 -0.00034 0.00027 0.00059
Rb2 0.00214 0.00042 -0.00229
Rb3 -0.00205 0.00068 -0.00186
Rb4 0.00169 -0.00078 -0.00155
Tl1 0.00355 -0.00128 -0.00145
Tl2 0.00447 -0.00216 0.00208
Tl3 -0.00153 0.00052 0.00362
Tl4 0.00839 -0.00333 0.00298

V9 moved by -0.01500 -0.00006 0.00000; energy -139169.387903
Cl1 -0.00076 0.00066 0.00047
Cl2 -0.00061 0.00101 -0.00084
Cl3 -0.01120 0.00776 0.00159
Cl4 -0.01216 0.00177 -0.01017
Cl5 0.00118 -0.00091 -0.00079
Cl6 -0.00048 0.00067 0.00181
Cl7 0.00130 0.00072 0.00213
Cl8 0.00101 -0.00018 -0.00269
Cl9 0.00055 0.00034 0.00029
Cl10 -0.00054 -0.00035 -0.00218
Cl11 0.00266 0.00080 -0.00030
Cl12 -0.00050 0.00307 0.00302
Cl13 0.00052 -0.00071 0.00118
Cl14 0.00056 -0.00006 0.00029
Cl15 -0.00124 0.00236 -0.00022
Cl16 -0.00141 0.00056 0.00147
Cl17 0.00038 0.00023 0.00003
Cl18 -0.00110 -0.00010 0.00118
Cl19 -0.01143 0.01026 0.00563
Cl20 0.00049 -0.00087 -0.00102
Cl21 -0.00016 0.00004 0.00032
Cl22 -0.00170 0.00052 -0.00015
Cl23 0.00109 -0.00169 -0.00058
Cl24 -0.00348 0.00025 0.00065
Cl25 0.00098 0.00000 0.00176
Cl26 -0.00136 0.00017 -0.00051
Cl27 -0.02911 -0.00815 0.00832
Cl28 -0.00121 0.00162 0.00182
Cl29 0.00201 -0.00035 -0.00087
Cl30 -0.00167 0.00209 0.00148
Cl31 -0.03612 -0.01410 0.01352
Cl32 -0.00115 0.00090 -0.00228
Cl33 -0.00005 -0.00024 0.00085
Cl34 -0.00031 0.00082 -0.00042
Cl35 0.00060 -0.00124 -0.00185
Cl36 -0.01823 0.00377 -0.01785
K1 0.00002 0.00091 0.00233
K2 0.00146 -0.00061 -0.00066
K3 0.00139 -0.00083 0.00015
K4 0.00075 -0.00126 -0.00025
V1 0.00449 -0.00749 -0.00478
V2 -0.00662 -0.00067 -0.00551
V3 0.00057 -0.00110 0.00211
V4 -0.00046 -0.00040 0.00077
V5 0.00529 -0.00883 -0.00238
V6 -0.00198 0.00452 0.00150
V7 0.00047 0.00070 -0.00308
V8 -0.00186 -0.00007 -0.00163
V9 0.12005 0.00488 0.00799
V10 0.00079 -0.00074 0.00092
V11 0.00074 -0.00103 0.00014
V12 -0.00096 -0.00015 -0.00195
Rb1 -0.00163 0.00089 0.00092
Rb2 -0.00043 -0.00067 0.00047
Rb3 0.00085 0.00065 0.00113
Rb4 0.00149 -0.00040 -0.00090
Tl1 0.00391 -0.00232 -0.00141
Tl2 0.00081 0.00299 0.00075
Tl3 -0.00176 0.00068 -0.00014
Tl4 -0.00470 -0.00109 -0.00151

V9 moved by 0.00596 0.01376 0.00000; energy -139169.387858
Cl1 -0.00085 0.00062 0.00042
Cl2 -0.00067 0.00109 -0.00087
Cl3 -0.00184 0.02323 0.00642
Cl4 0.00211 0.00866 0.00149
Cl5 0.00108 -0.00092 -0.00114
Cl6 -0.00038 0.00057 0.00152
Cl7 -0.00012 -0.00403 0.00199
Cl8 -0.00228 0.00056 -0.00283
Cl9 0.00134 0.00048 0.00100
Cl10 -0.00166 0.00024 -0.00208
Cl11 0.00110 0.00193 -0.00204
Cl12 -0.00192 0.00143 0.00013
Cl13 0.00029 -0.00035 0.00098
Cl14 0.00048 0.00000 0.00037
Cl15 -0.00231 -0.00157 -0.00038
Cl16 0.00023 -0.00194 0.00273
Cl17 0.00025 0.00032 -0.00022
Cl18 -0.00114 -0.00031 0.00126
Cl19 -0.00370 0.03240 0.01000
Cl20 -0.00224 0.00208 -0.00072
Cl21 -0.00013 -0.00053 0.00032
Cl22 -0.00165 -0.00009 -0.00075
Cl23 0.00069 -0.00110 -0.00027
Cl24 -0.00204 -0.00209 0.00307
Cl25 0.00093 0.00016 0.00134
Cl26 -0.00143 0.00014 -0.00066
Cl27 0.01773 0.01486 -0.00914
Cl28 -0.00302 -0.00070 -0.00002
Cl29 0.00194 -0.00027 -0.00085
Cl30 -0.00160 0.00218 0.00108
Cl31 0.02429 0.01678 -0.00651
Cl32 -0.00047 -0.00110 -0.00159
Cl33 0.00031 -0.00024 -0.00005
Cl34 -0.00131 0.00165 0.00047
Cl35 0.00060 -0.00158 -0.00206
Cl36 0.00166 0.00848 0.00221
K1 -0.00054 -0.00288 -0.00006
K2 0.00158 -0.00045 0.00004
K3 0.00115 -0.00070 -0.00014
K4 -0.00002 -0.00073 0.00189
V1 0.00644 0.01298 -0.00241
V2 0.00484 -0.00356 0.00654
V3 0.00097 -0.00103 0.00214
V4 -0.00030 -0.00044 0.00061
V5 0.00702 0.01179 -0.00037
V6 -0.00510 0.00141 -0.00360
V7 0.00054 0.00055 -0.00279
V8 -0.00187 -0.00007 -0.00152
V9 -0.04927 -0.11849 -0.00307
V10 0.00182 0.00197 0.00103
V11 0.00118 -0.00141 -0.00016
V12 -0.00115 -0.00005 -0.00111
Rb1 -0.00215 0.00172 0.00117
Rb2 0.00184 0.00072 -0.00248
Rb3 -0.00086 0.00047 -0.00240
Rb4 0.00142 0.00101 0.00019
Tl1 0.00418 -0.00062 -0.00147
Tl2 0.00023 0.00138 -0.00131
Tl3 -0.00164 0.00035 0.00171
Tl4 0.00544 -0.00495 0.00296

V9 moved by -0.00596 -0.01376 0.00000; energy -139169.387847
Cl1 -0.00081 0.00078 0.00048
Cl2 -0.00072 0.00087 -0.00076
Cl3 0.00303 -0.02427 -0.00991
Cl4 -0.00450 -0.00713 0.00130
Cl5 0.00098 -0.00106 -0.00097
Cl6 -0.00035 0.00053 0.00162
Cl7 0.00251 0.00268 0.00194
Cl8 -0.00082 -0.00060 -0.00217
Cl9 0.00096 0.00016 -0.00011
Cl10 -0.00159 -0.00075 -0.00136
Cl11 0.00181 0.00040 -0.00065
Cl12 0.00096 0.00271 0.00400
Cl13 0.00043 -0.00046 0.00068
Cl14 0.00048 0.00010 0.00014
Cl15 -0.00025 0.00391 -0.00039
Cl16 -0.00054 0.00220 0.00049
Cl17 0.00032 0.00063 -0.00028
Cl18 -0.00103 0.00013 0.00103
Cl19 0.00423 -0.02852 -0.00698
Cl20 -0.00167 -0.00157 -0.00103
Cl21 0.00011 0.00024 0.00026
Cl22 -0.00217 0.00199 0.00026
Cl23 0.00026 -0.00112 -0.00212
Cl24 -0.00256 0.00149 -0.00076
Cl25 0.00055 -0.00025 0.00147
Cl26 -0.00141 0.00023 -0.00053
Cl27 -0.02004 -0.01469 0.00704
Cl28 0.00009 0.00124 0.00221
Cl29 0.00196 -0.00050 -0.00092
Cl30 -0.00168 0.00201 0.00114
Cl31 -0.02607 -0.02010 0.01070
Cl32 -0.00221 0.00441 -0.00231
Cl33 0.00045 -0.00082 0.00112
Cl34 -0.00090 0.00065 -0.00087
Cl35 0.00012 -0.00074 -0.00170
Cl36 -0.00505 -0.00763 0.00134
K1 0.00128 0.00231 -0.00039
K2 0.00142 -0.00032 -0.00070
K3 0.00128 -0.00118 0.00056
K4 -0.00036 -0.00003 -0.00215
V1 -0.00477 -0.01293 -0.00271
V2 -0.00286 0.00368 -0.00582
V3 0.00108 -0.00094 0.00163
V4 -0.00050 -0.00037 0.00106
V5 -0.00375 -0.01405 -0.00015
V6 0.00283 -0.00171 0.00892
V7 0.00075 0.00030 -0.00309
V8 -0.00197 -0.00033 -0.00125
V9 0.05317 0.11760 -0.00227
V10 0.00095 -0.00303 0.00114
V11 0.00100 -0.00122 0.00054
V12 -0.00087 0.00008 -0.00180
Rb1 0.00019 -0.00055 0.00034
Rb2 -0.00013 -0.00096 0.00066
Rb3 -0.00034 0.00085 0.00167
Rb4 0.00176 -0.00219 -0.00263
Tl1 0.00328 -0.00298 -0.00139
Tl2 0.00503 -0.00056 0.00414
Tl3 -0.00166 0.00086 0.00177
Tl4 -0.00171 0.00054 -0.00146

V9 moved by 0.00156 0.00347 0.01451; energy -139169.387781
Cl1 -0.00070 0.00053 -0.00006
Cl2 -0.00055 0.00077 -0.00166
Cl3 -0.00273 0.01405 0.01281
Cl4 0.00974 -0.00156 0.03769
Cl5 0.00060 -0.00133 -0.00205
Cl6 -0.00036 0.00035 0.00061
Cl7 0.00059 -0.00132 0.00271
Cl8 -0.00164 -0.00018 -0.00102
Cl9 0.00168 0.00054 -0.00096
Cl10 -0.00088 -0.00073 -0.00306
Cl11 0.00049 0.00108 -0.00208
Cl12 -0.00127 0.00084 0.00267
Cl13 0.00013 0.00019 0.00003
Cl14 0.00054 0.00021 -0.00041
Cl15 -0.00175 0.00055 0.00051
Cl16 0.00016 0.00042 0.00264
Cl17 0.00006 0.00100 -0.00115
Cl18 -0.00115 0.00027 0.00049
Cl19 -0.00481 0.01902 0.01634
Cl20 -0.00308 0.00103 0.00125
Cl21 0.00007 -0.00023 -0.00044
Cl22 -0.00188 0.00079 -0.00089
Cl23 -0.00005 -0.00006 -0.00153
Cl24 -0.00184 0.00016 0.00273
Cl25 0.00038 -0.00024 0.00041
Cl26 -0.00137 0.00012 -0.00128
Cl27 -0.00482 -0.00019 0.00952
Cl28 -0.00230 -0.00070 0.00159
Cl29 0.00189 -0.00028 -0.00152
Cl30 -0.00190 0.00208 -0.00002
Cl31 -0.00382 -0.00031 0.01264
Cl32 -0.00083 0.00119 -0.00036
Cl33 0.00061 -0.00102 -0.00124
Cl34 -0.00093 0.00142 -0.00010
Cl35 0.00054 -0.00142 -0.00203
Cl36 0.01423 -0.00335 0.05131
K1 -0.00225 0.00026 0.00211
K2 0.00162 -0.00001 0.00062
K3 0.00107 -0.00128 0.00090
K4 -0.00060 0.00189 0.00275
V1 0.00436 0.00235 -0.00626
V2 0.00772 0.00305 -0.00285
V3 0.00110 -0.00039 0.00344
V4 -0.00069 -0.00036 0.00227
V5 0.00512 0.00129 -0.00396
V6 -0.00090 -0.00676 -0.00345
V7 0.00071 0.00010 -0.00186
V8 -0.00205 -0.00046 -0.00008
V9 -0.02142 -0.02649 -0.13188
V10 0.00189 -0.00004 -0.00001
V11 0.00145 -0.00180 0.00128
V12 -0.00128 0.00053 0.00052
Rb1 -0.00157 0.00107 0.00007
Rb2 0.00091 -0.00051 -0.00067
Rb3 -0.00265 -0.00072 0.00152
Rb4 0.00156 0.00035 -0.00025
Tl1 0.00375 -0.00153 -0.00097
Tl2 0.00384 -0.00304 -0.00170
Tl3 -0.00123 0.00039 0.00561
Tl4 0.00649 -0.00163 -0.00127

V9 moved by -0.00156 -0.00347 -0.01451; energy -139169.387841
Cl1 -0.00096 0.00088 0.00096
Cl2 -0.00083 0.00119 0.00001
Cl3 0.00353 -0.01392 -0.01590
Cl4 -0.01075 0.00243 -0.03222
Cl5 0.00146 -0.00065 -0.00006
Cl6 -0.00038 0.00075 0.00254
Cl7 0.00180 -0.00003 0.00124
Cl8 -0.00148 0.00015 -0.00397
Cl9 0.00063 0.00010 0.00184
Cl10 -0.00238 0.00023 -0.00038
Cl11 0.00242 0.00125 -0.00060
Cl12 0.00030 0.00331 0.00145
Cl13 0.00058 -0.00100 0.00164
Cl14 0.00043 -0.00012 0.00091
Cl15 -0.00083 0.00179 -0.00128
Cl16 -0.00045 -0.00016 0.00059
Cl17 0.00053 -0.00006 0.00064
Cl18 -0.00102 -0.00044 0.00182
Cl19 0.00571 -0.01628 -0.01389
Cl20 -0.00083 -0.00053 -0.00301
Cl21 -0.00009 -0.00006 0.00103
Cl22 -0.00194 0.00111 0.00039
Cl23 0.00100 -0.00215 -0.00086
Cl24 -0.00277 -0.00075 -0.00044
Cl25 0.00108 0.00015 0.00239
Cl26 -0.00146 0.00024 0.00009
Cl27 0.00074 -0.00046 -0.01108
Cl28 -0.00063 0.00123 0.00062
Cl29 0.00200 -0.00049 -0.00027
Cl30 -0.00138 0.00210 0.00226
Cl31 0.00409 -0.00199 -0.00931
Cl32 -0.00185 0.00213 -0.00356
Cl33 0.00016 -0.00005 0.00230
Cl34 -0.00129 0.00088 -0.00030
Cl35 0.00019 -0.00090 -0.00172
Cl36 -0.01947 0.00505 -0.05159
K1 0.00295 -0.00082 -0.00256
K2 0.00138 -0.00077 -0.00128
K3 0.00136 -0.00061 -0.00048
K4 0.00022 -0.00267 -0.00303
V1 -0.00260 -0.00211 0.00115
V2 -0.00571 -0.00292 0.00356
V3 0.00096 -0.00158 0.00033
V4 -0.00011 -0.00045 -0.00059
V5 -0.00194 -0.00374 0.00342
V6 -0.00136 0.00644 0.00878
V7 0.00058 0.00074 -0.00402
V8 -0.00179 0.00006 -0.00270
V9 0.02558 0.02514 0.12816
V10 0.00088 -0.00103 0.00218
V11 0.00074 -0.00083 -0.00090
V12 -0.00074 -0.00050 -0.00343
Rb1 -0.00040 0.00010 0.00144
Rb2 0.00080 0.00026 -0.00116
Rb3 0.00145 0.00206 -0.00226
Rb4 0.00162 -0.00152 -0.00219
Tl1 0.00370 -0.00207 -0.00189
Tl2 0.00142 0.00387 0.00453
Tl3 -0.00206 0.00081 -0.00213
Tl4 -0.00277 -0.00278 0.00276

V10 moved by 0.01500 0.00006 0.00000; energy -139169.387961
Cl1 -0.00093 0.00082 0.00044
Cl2 -0.00093 0.00132 -0.00111
Cl3 0.00156 -0.00009 -0.00143
Cl4 -0.00112 -0.00047 0.00125
Cl5 0.00107 -0.00095 -0.00106
Cl6 -0.00044 0.00078 0.00136
Cl7 -0.00108 0.00057 0.00188
Cl8 0.01050 -0.00936 -0.00606
Cl9 0.00108 0.00049 0.00068
Cl10 -0.00141 -0.00039 -0.00169
Cl11 0.00263 0.00070 -0.00082
Cl12 -0.00118 0.00283 0.00142
Cl13 0.00018 -0.00042 0.00117
Cl14 0.00038 0.00009 0.00030
Cl15 0.00896 0.00044 0.00990
Cl16 0.01131 -0.00720 -0.00138
Cl17 0.00041 0.00031 -0.00041
Cl18 -0.00120 -0.00015 0.00099
Cl19 -0.00201 0.00101 0.00144
Cl20 -0.00208 -0.00116 -0.00104
Cl21 -0.00058 0.00021 0.00136
Cl22 -0.00131 0.00083 -0.00013
Cl23 0.00058 -0.00243 -0.00224
Cl24 -0.00373 -0.00001 -0.00001
Cl25 0.00063 0.00001 0.00144
Cl26 -0.00172 0.00018 -0.00081
Cl27 -0.00228 -0.00166 -0.00159
Cl28 0.02593 0.00826 -0.00831
Cl29 0.00196 -0.00039 -0.00132
Cl30 -0.00169 0.00206 0.00119
Cl31 -0.00010 -0.00061 0.00179
Cl32 0.03460 0.01471 -0.01225
Cl33 -0.00036 -0.00057 0.00128
Cl34 -0.00034 0.00095 -0.00025
Cl35 0.01808 -0.00518 0.01746
Cl36 -0.00232 0.00091 0.00150
K1 0.00157 -0.00211 0.00020
K2 -0.00021 -0.00042 -0.00180
K3 0.00015 0.00009 0.00038
K4 -0.00035 -0.00051 -0.00011
V1 0.00162 -0.00446 -0.00133
V2 -0.00270 0.00776 0.00244
V3 0.00100 -0.00120 0.00208
V4 -0.00016 -0.00073 0.00082
V5 0.00914 -0.00051 0.00584
V6 -0.00480 0.00736 0.00488
V7 0.00071 0.00048 -0.00296
V8 -0.00128 -0.00015 -0.00192
V9 0.00241 -0.00016 -0.00189
V10 -0.11554 -0.00605 -0.00917
V11 0.00110 -0.00116 0.00048
V12 -0.00052 -0.00033 -0.00167
Rb1 0.00024 0.00109 -0.00054
Rb2 0.00160 -0.00044 -0.00104
Rb3 -0.00055 0.00089 -0.00006
Rb4 0.00646 -0.00134 0.00008
Tl1 0.00380 -0.00186 0.00040
Tl2 0.00322 -0.00118 -0.00198
Tl3 -0.00199 0.00127 0.00171
Tl4 0.00208 -0.00276 0.00021

V10 moved by -0.01500 -0.00006 0.00000; energy -139169.387918
Cl1 -0.00074 0.00058 0.00046
Cl2 -0.00045 0.00064 -0.00055
Cl3 -0.00091 0.00074 -0.00161
Cl4 -0.00116 0.00193 0.00173
Cl5 0.00099 -0.00104 -0.00105
Cl6 -0.00030 0.00033 0.00179
Cl7 0.00347 -0.00193 0.00208
Cl8 -0.01370 0.00929 0.00102
Cl9 0.00123 0.00015 0.00021
Cl10 -0.00185 -0.00012 -0.00176
Cl11 0.00028 0.00163 -0.00186
Cl12 0.00020 0.00130 0.00270
Cl13 0.00053 -0.00039 0.00051
Cl14 0.00059 0.00000 0.00020
Cl15 -0.01166 0.00200 -0.01111
Cl16 -0.01162 0.00760 0.00463
Cl17 0.00018 0.00063 -0.00009
Cl18 -0.00097 -0.00002 0.00131
Cl19 0.00312 0.00088 0.00081
Cl20 -0.00182 0.00167 -0.00071
Cl21 0.00056 -0.00051 -0.00079
Cl22 -0.00251 0.00108 -0.00036
Cl23 0.00037 0.00022 -0.00015
Cl24 -0.00088 -0.00057 0.00232
Cl25 0.00083 -0.00009 0.00136
Cl26 -0.00110 0.00018 -0.00039
Cl27 -0.00165 0.00108 -0.00005
Cl28 -0.03114 -0.00894 0.01120
Cl29 0.00194 -0.00038 -0.00047
Cl30 -0.00159 0.00212 0.00105
Cl31 0.00022 -0.00176 0.00161
Cl32 -0.03506 -0.00996 0.00734
Cl33 0.00114 -0.00050 -0.00022
Cl34 -0.00188 0.00136 -0.00015
Cl35 -0.01739 0.00277 -0.02074
Cl36 -0.00122 0.00000 0.00173
K1 -0.00084 0.00154 -0.00066
K2 0.00321 -0.00035 0.00115
K3 0.00228 -0.00197 0.00004
K4 -0.00003 -0.00025 -0.00014
V1 0.00014 0.00469 -0.00379
V2 0.00468 -0.00762 -0.00170
V3 0.00106 -0.00077 0.00170
V4 -0.00063 -0.00008 0.00086
V5 -0.00597 -0.00194 -0.00639
V6 0.00253 -0.00768 0.00044
V7 0.00058 0.00036 -0.00292
V8 -0.00255 -0.00024 -0.00085
V9 0.00122 -0.00062 -0.00270
V10 0.11864 0.00468 0.01163
V11 0.00108 -0.00147 -0.00011
V12 -0.00149 0.00035 -0.00125
Rb1 -0.00219 0.00009 0.00204
Rb2 0.00013 0.00020 -0.00079
Rb3 -0.00064 0.00044 -0.00067
Rb4 -0.00326 0.00016 -0.00250
Tl1 0.00366 -0.00175 -0.00324
Tl2 0.00204 0.00200 0.00479
Tl3 -0.00130 -0.00006 0.00179
Tl4 0.00165 -0.00165 0.00130

V10 moved by 0.00596 0.01376 0.00000; energy -139169.387864
Cl1 -0.00081 0.00065 0.00049
Cl2 -0.00075 0.00099 -0.00086
Cl3 0.00071 -0.00172 -0.00036
Cl4 -0.00217 -0.00194 0.00150
Cl5 0.00096 -0.00119 -0.00101
Cl6 -0.00042 0.00037 0.00159
Cl7 0.00081 0.00116 0.00223
Cl8 -0.00498 0.02876 0.00335
Cl9 0.00128 -0.00044 -0.00037
Cl10 -0.00205 -0.00064 -0.00187
Cl11 0.00150 -0.00067 0.00063
Cl12 0.00009 0.00163 0.00300
Cl13 0.00037 -0.00035 0.00077
Cl14 0.00048 -0.00002 0.00018
Cl15 0.00210 0.00903 -0.00014
Cl16 -0.00273 0.02412 0.00989
Cl17 0.00026 0.00046 -0.00032
Cl18 -0.00102 0.00001 0.00102
Cl19 -0.00021 0.00132 0.00053
Cl20 -0.00329 -0.00305 -0.00083
Cl21 0.00013 0.00056 0.00008
Cl22 -0.00195 0.00137 -0.00007
Cl23 -0.00069 -0.00228 -0.00327
Cl24 -0.00219 0.00043 0.00045
Cl25 0.00077 -0.00007 0.00116
Cl26 -0.00126 0.00043 -0.00059
Cl27 -0.00342 -0.00132 -0.00195
Cl28 0.01692 0.01469 -0.00704
Cl29 0.00197 -0.00029 -0.00093
Cl30 -0.00163 0.00220 0.00114
Cl31 0.00097 -0.00402 0.00201
Cl32 0.02448 0.02059 -0.00969
Cl33 -0.00001 -0.00074 0.00142
Cl34 -0.00080 0.00139 -0.00027
Cl35 0.00363 0.00729 -0.00225
Cl36 -0.00184 0.00047 0.00157
K1 -0.00107 0.00055 -0.00181
K2 0.00117 -0.00055 -0.00235
K3 0.00137 -0.00135 0.00235
K4 -0.00024 -0.00021 -0.00048
V1 -0.00313 0.00175 -0.00899
V2 0.00613 0.01281 0.00036
V3 0.00105 -0.00086 0.00189
V4 -0.00054 -0.00028 0.00116
V5 0.00533 -0.00483 0.00587
V6 0.00439 0.01272 0.00273
V7 0.00070 0.00044 -0.00301
V8 -0.00197 -0.00027 -0.00117
V9 0.00224 0.00212 -0.00226
V10 -0.04971 -0.11716 0.00239
V11 0.00106 -0.00144 0.00040
V12 -0.00090 -0.00007 -0.00180
Rb1 -0.00004 0.00136 -0.00088
Rb2 -0.00027 0.00103 -0.00048
Rb3 -0.00053 0.00062 -0.00002
Rb4 0.00427 -0.00261 0.00004
Tl1 0.00369 -0.00191 -0.00141
Tl2 0.00154 -0.00281 0.00162
Tl3 -0.00118 0.00196 0.00179
Tl4 0.00143 -0.00018 0.00292

V10 moved by -0.00596 -0.01376 0.00000; energy -139169.387862
Cl1 -0.00085 0.00074 0.00040
Cl2 -0.00064 0.00096 -0.00078
Cl3 -0.00006 0.00236 -0.00266
Cl4 -0.00013 0.00343 0.00149
Cl5 0.00110 -0.00079 -0.00110
Cl6 -0.00031 0.00073 0.00155
Cl7 0.00158 -0.00251 0.00171
Cl8 0.00246 -0.03079 -0.00909
Cl9 0.00103 0.00108 0.00126
Cl10 -0.00120 0.00013 -0.00157
Cl11 0.00141 0.00301 -0.00332
Cl12 -0.00106 0.00250 0.00113
Cl13 0.00035 -0.00046 0.00090
Cl14 0.00048 0.00012 0.00033
Cl15 -0.00457 -0.00672 -0.00045
Cl16 0.00190 -0.02218 -0.00623
Cl17 0.00031 0.00048 -0.00018
Cl18 -0.00114 -0.00018 0.00126
Cl19 0.00132 0.00056 0.00171
Cl20 -0.00062 0.00355 -0.00091
Cl21 -0.00016 -0.00085 0.00049
Cl22 -0.00187 0.00053 -0.00042
Cl23 0.00163 0.00007 0.00087
Cl24 -0.00242 -0.00102 0.00185
Cl25 0.00071 -0.00001 0.00164
Cl26 -0.00158 -0.00006 -0.00060
Cl27 -0.00050 0.00072 0.00032
Cl28 -0.02147 -0.01491 0.00970
Cl29 0.00193 -0.00048 -0.00084
Cl30 -0.00165 0.00198 0.00108
Cl31 -0.00086 0.00165 0.00139
Cl32 -0.02529 -0.01631 0.00501
Cl33 0.00077 -0.00033 -0.00036
Cl34 -0.00141 0.00092 -0.00013
Cl35 -0.00306 -0.00955 -0.00184
Cl36 -0.00169 0.00043 0.00166
K1 0.00181 -0.00111 0.00135
K2 0.00182 -0.00022 0.00169
K3 0.00106 -0.00054 -0.00192
K4 -0.00015 -0.00055 0.00023
V1 0.00486 -0.00153 0.00386
V2 -0.00422 -0.01286 0.00035
V3 0.00101 -0.00111 0.00188
V4 -0.00026 -0.00053 0.00052
V5 -0.00213 0.00240 -0.00640
V6 -0.00659 -0.01285 0.00259
V7 0.00059 0.00041 -0.00286
V8 -0.00187 -0.00013 -0.00160
V9 0.00139 -0.00290 -0.00232
V10 0.05223 0.11617 0.00055
V11 0.00112 -0.00119 -0.00002
V12 -0.00112 0.00009 -0.00111
Rb1 -0.00192 -0.00018 0.00239
Rb2 0.00198 -0.00127 -0.00135
Rb3 -0.00067 0.00071 -0.00070
Rb4 -0.00109 0.00143 -0.00248
Tl1 0.00377 -0.00169 -0.00143
Tl2 0.00372 0.00364 0.00121
Tl3 -0.00212 -0.00076 0.00171
Tl4 0.00230 -0.00423 -0.00142

V10 moved by 0.00156 0.00347 0.01451; energy -139169.387834
Cl1 -0.00078 0.00091 -0.00027
Cl2 -0.00090 0.00167 -0.00199
Cl3 0.00069 0.00056 -0.00047
Cl4 -0.00140 0.00010 0.00240
Cl5 0.00099 -0.00062 -0.00175
Cl6 -0.00064 0.00115 0.00060
Cl7 0.00045 0.00029 0.00371
Cl8 -0.00629 0.01708 0.01108
Cl9 0.00127 0.00007 0.00012
Cl10 -0.00163 -0.00036 -0.00262
Cl11 0.00195 0.00193 0.00043
Cl12 -0.00095 0.00303 0.00166
Cl13 0.00052 -0.00066 -0.00034
Cl14 0.00062 -0.00012 -0.00028
Cl15 0.00745 -0.00019 0.03096
Cl16 -0.00310 0.01381 0.01592
Cl17 0.00028 0.00022 -0.00125
Cl18 -0.00149 -0.00042 0.00013
Cl19 0.00061 0.00079 0.00248
Cl20 -0.00257 -0.00034 -0.00012
Cl21 0.00117 -0.00068 -0.00084
Cl22 -0.00150 0.00124 -0.00162
Cl23 -0.00033 -0.00255 -0.00045
Cl24 -0.00276 -0.00029 0.00040
Cl25 0.00077 -0.00010 0.00054
Cl26 -0.00178 -0.00006 -0.00179
Cl27 -0.00270 -0.00127 -0.00033
Cl28 -0.00385 0.00038 0.01130
Cl29 0.00164 -0.00038 -0.00225
Cl30 -0.00173 0.00219 0.00043
Cl31 0.00066 -0.00218 0.00283
Cl32 -0.00537 0.00207 0.00856
Cl33 0.00002 -0.00021 0.00047
Cl34 -0.00094 0.00068 -0.00178
Cl35 0.02035 -0.00770 0.05352
Cl36 -0.00145 -0.00012 0.00145
K1 0.00122 -0.00265 -0.00239
K2 -0.00092 -0.00194 0.00172
K3 0.00070 0.00181 0.00336
K4 -0.00034 -0.00069 0.00065
V1 0.00086 -0.00626 -0.00868
V2 0.00421 0.00241 -0.00338
V3 0.00084 -0.00131 0.00346
V4 -0.00026 -0.00091 0.00192
V5 0.00800 0.00187 -0.00356
V6 0.00221 0.00217 -0.00108
V7 0.00037 0.00041 -0.00143
V8 -0.00182 0.00049 0.00032
V9 0.00208 0.00012 -0.00336
V10 -0.02231 -0.02428 -0.12863
V11 0.00097 -0.00072 0.00232
V12 -0.00053 -0.00050 -0.00018
Rb1 -0.00088 0.00015 0.00100
Rb2 0.00038 0.00035 -0.00174
Rb3 -0.00056 0.00107 0.00071
Rb4 0.00453 -0.00019 -0.00276
Tl1 0.00403 -0.00200 0.00254
Tl2 -0.00034 0.00110 0.00422
Tl3 -0.00170 0.00085 0.00221
Tl4 0.00199 -0.00129 0.00193

V10 moved by -0.00156 -0.00347 -0.01451; energy -139169.387808
Cl1 -0.00089 0.00049 0.00117
Cl2 -0.00048 0.00029 0.00033
Cl3 -0.00005 0.00009 -0.00257
Cl4 -0.00088 0.00137 0.00058
Cl5 0.00107 -0.00137 -0.00037
Cl6 -0.00010 -0.00004 0.00255
Cl7 0.00194 -0.00164 0.00024
Cl8 0.00338 -0.01792 -0.01623
Cl9 0.00104 0.00057 0.00077
Cl10 -0.00162 -0.00015 -0.00083
Cl11 0.00097 0.00039 -0.00311
Cl12 -0.00003 0.00110 0.00246
Cl13 0.00019 -0.00015 0.00201
Cl14 0.00034 0.00022 0.00078
Cl15 -0.01123 0.00310 -0.03411
Cl16 0.00265 -0.01306 -0.01265
Cl17 0.00031 0.00072 0.00075
Cl18 -0.00068 0.00025 0.00217
Cl19 0.00052 0.00108 -0.00023
Cl20 -0.00133 0.00085 -0.00164
Cl21 -0.00117 0.00039 0.00141
Cl22 -0.00232 0.00066 0.00113
Cl23 0.00128 0.00033 -0.00194
Cl24 -0.00186 -0.00029 0.00190
Cl25 0.00069 0.00002 0.00226
Cl26 -0.00104 0.00043 0.00059
Cl27 -0.00123 0.00068 -0.00132
Cl28 0.00107 0.00023 -0.00918
Cl29 0.00225 -0.00039 0.00046
Cl30 -0.00155 0.00199 0.00181
Cl31 -0.00055 -0.00020 0.00058
Cl32 0.00254 0.00117 -0.01240
Cl33 0.00076 -0.00085 0.00059
Cl34 -0.00128 0.00163 0.00138
Cl35 -0.01796 0.00449 -0.05362
Cl36 -0.00209 0.00104 0.00178
K1 -0.00047 0.00208 0.00193
K2 0.00390 0.00116 -0.00236
K3 0.00173 -0.00368 -0.00291
K4 -0.00005 -0.00008 -0.00090
V1 0.00087 0.00649 0.00356
V2 -0.00221 -0.00227 0.00411
V3 0.00121 -0.00066 0.00031
V4 -0.00053 0.00010 -0.00024
V5 -0.00483 -0.00431 0.00304
V6 -0.00450 -0.00249 0.00639
V7 0.00092 0.00044 -0.00445
V8 -0.00201 -0.00089 -0.00308
V9 0.00155 -0.00089 -0.00122
V10 0.02452 0.02387 0.12960
V11 0.00121 -0.00191 -0.00195
V12 -0.00148 0.00052 -0.00274
Rb1 -0.00107 0.00103 0.00051
Rb2 0.00134 -0.00060 -0.00008
Rb3 -0.00064 0.00025 -0.00143
Rb4 -0.00133 -0.00099 0.00031
Tl1 0.00342 -0.00160 -0.00538
Tl2 0.00564 -0.00028 -0.00140
Tl3 -0.00160 0.00035 0.00129
Tl4 0.00174 -0.00313 -0.00042

V11 moved by 0.01500 0.00006 0.00000; energy -139169.387970
Cl1 -0.00087 -0.00052 0.00067
Cl2 0.00059 0.00055 -0.00096
Cl3 0.00028 0.00036 -0.00148
Cl4 -0.00122 0.00073 0.00145
Cl5 0.00083 -0.00244 -0.00091
Cl6 -0.00053 0.00126 0.00123
Cl7 0.00105 -0.00073 0.00211
Cl8 -0.00137 0.00011 -0.00254
Cl9 0.00086 0.00038 0.00050
Cl10 -0.00159 -0.00129 -0.00069
Cl11 0.00165 0.00100 -0.00140
Cl12 -0.00048 0.00222 0.00209
Cl13 0.02860 0.00813 0.01000
Cl14 0.00015 -0.00133 0.00095
Cl15 -0.00137 0.00137 -0.00011
Cl16 -0.00016 0.00016 0.00166
Cl17 0.01248 -0.00892 0.00409
Cl18 -0.00368 0.00006 0.00098
Cl19 0.00052 0.00097 0.00125
Cl20 -0.00205 0.00015 -0.00071
Cl21 -0.00144 0.00026 0.00131
Cl22 -0.00080 0.00048 -0.00072
Cl23 0.00092 -0.00140 -0.00095
Cl24 -0.00261 -0.00021 0.00052
Cl25 0.01226 -0.00768 0.00434
Cl26 0.01023 -0.00123 -0.01400
Cl27 -0.00219 -0.00030 -0.00062
Cl28 -0.00156 0.00033 0.00117
Cl29 0.03393 0.00966 0.00881
Cl30 -0.00400 0.00336 0.00117
Cl31 0.00021 -0.00116 0.00184
Cl32 -0.00126 0.00163 -0.00194
Cl33 -0.00036 0.00035 0.00112
Cl34 0.01681 -0.00277 -0.01903
Cl35 0.00093 -0.00118 -0.00219
Cl36 -0.00204 0.00071 0.00067
K1 0.00018 -0.00037 -0.00032
K2 0.00299 0.00028 0.00109
K3 0.00161 -0.00231 0.00284
K4 0.00035 -0.00070 0.00005
V1 0.00094 0.00003 -0.00266
V2 0.00102 0.00004 0.00017
V3 -0.00248 0.00677 -0.00045
V4 0.00021 -0.00014 0.00064
V5 0.00196 -0.00143 -0.00025
V6 -0.00117 -0.00008 0.00245
V7 -0.00304 0.00797 -0.00497
V8 0.00587 0.00058 -0.00715
V9 0.00217 -0.00044 -0.00195
V10 0.00140 -0.00057 0.00097
V11 -0.11412 -0.00359 0.01278
V12 -0.00025 -0.00484 -0.00245
Rb1 -0.00104 0.00095 0.00084
Rb2 0.00094 0.00010 -0.00128
Rb3 0.00397 -0.00014 -0.00166
Rb4 0.00168 -0.00066 -0.00237
Tl1 0.00529 -0.00409 -0.00205
Tl2 0.00001 0.00039 0.00326
Tl3 -0.00135 0.00010 0.00238
Tl4 0.00016 -0.00091 0.00042

V11 moved by -0.01500 -0.00006 0.00000; energy -139169.387939
Cl1 -0.00080 0.00192 0.00023
Cl2 -0.00198 0.00141 -0.00070
Cl3 0.00037 0.00029 -0.00156
Cl4 -0.00107 0.00074 0.00153
Cl5 0.00124 0.00045 -0.00121
Cl6 -0.00021 -0.00016 0.00191
Cl7 0.00133 -0.00061 0.00184
Cl8 -0.00175 -0.00014 -0.00245
Cl9 0.00145 0.00026 0.00039
Cl10 -0.00166 0.00079 -0.00276
Cl11 0.00127 0.00132 -0.00129
Cl12 -0.00050 0.00191 0.00203
Cl13 -0.02570 -0.00776 -0.00765
Cl14 0.00082 0.00142 -0.00044
Cl15 -0.00120 0.00098 -0.00066
Cl16 -0.00013 0.00010 0.00158
Cl17 -0.01180 0.00988 -0.00464
Cl18 0.00152 -0.00024 0.00131
Cl19 0.00060 0.00090 0.00099
Cl20 -0.00185 0.00035 -0.00105
Cl21 0.00143 -0.00054 -0.00072
Cl22 -0.00301 0.00143 0.00022
Cl23 0.00003 -0.00081 -0.00144
Cl24 -0.00200 -0.00038 0.00178
Cl25 -0.01078 0.00747 -0.00152
Cl26 -0.01290 0.00148 0.01229
Cl27 -0.00175 -0.00030 -0.00102
Cl28 -0.00136 0.00021 0.00105
Cl29 -0.03217 -0.01180 -0.01161
Cl30 0.00071 0.00084 0.00108
Cl31 -0.00009 -0.00122 0.00156
Cl32 -0.00142 0.00168 -0.00198
Cl33 0.00114 -0.00142 -0.00006
Cl34 -0.01900 0.00517 0.01913
Cl35 -0.00021 -0.00115 -0.00156
Cl36 -0.00150 0.00021 0.00255
K1 0.00056 -0.00019 -0.00015
K2 0.00000 -0.00105 -0.00174
K3 0.00082 0.00044 -0.00243
K4 -0.00074 -0.00007 -0.00030
V1 0.00079 0.00020 -0.00247
V2 0.00097 0.00009 0.00055
V3 0.00453 -0.00874 0.00421
V4 -0.00100 -0.00066 0.00104
V5 0.00123 -0.00101 -0.00027
V6 -0.00109 -0.00023 0.00289
V7 0.00434 -0.00713 -0.00089
V8 -0.00968 -0.00097 0.00435
V9 0.00147 -0.00033 -0.00263
V10 0.00137 -0.00049 0.00120
V11 0.11596 0.00123 -0.01206
V12 -0.00179 0.00486 -0.00047
Rb1 -0.00092 0.00022 0.00067
Rb2 0.00077 -0.00034 -0.00054
Rb3 -0.00520 0.00147 0.00095
Rb4 0.00150 -0.00051 -0.00006
Tl1 0.00217 0.00050 -0.00080
Tl2 0.00526 0.00044 -0.00043
Tl3 -0.00194 0.00109 0.00113
Tl4 0.00357 -0.00351 0.00107

V11 moved by 0.00596 0.01376 0.00000; energy -139169.387854
Cl1 -0.00183 -0.00206 0.00048
Cl2 -0.00025 -0.00109 -0.00196
Cl3 0.00034 0.00022 -0.00139
Cl4 -0.00107 0.00068 0.00182
Cl5 -0.00032 -0.00430 -0.00107
Cl6 0.00048 -0.00216 0.00122
Cl7 0.00113 -0.00081 0.00196
Cl8 -0.00139 0.00037 -0.00255
Cl9 0.00141 -0.00004 0.00054
Cl10 -0.00276 -0.00109 0.00029
Cl11 0.00091 0.00076 -0.00112
Cl12 -0.00007 0.00110 0.00260
Cl13 0.01924 0.01436 0.00867
Cl14 -0.00101 -0.00090 0.00136
Cl15 -0.00135 0.00124 -0.00059
Cl16 -0.00010 0.00018 0.00166
Cl17 -0.00413 0.03252 -0.00862
Cl18 -0.00183 0.00041 0.00161
Cl19 0.00049 0.00110 0.00093
Cl20 -0.00216 0.00009 -0.00058
Cl21 -0.00047 0.00067 0.00084
Cl22 -0.00150 -0.00051 -0.00199
Cl23 0.00053 -0.00098 -0.00076
Cl24 -0.00235 -0.00010 0.00015
Cl25 -0.00158 0.02345 -0.00626
Cl26 0.00185 0.00803 -0.00071
Cl27 -0.00191 -0.00006 -0.00083
Cl28 -0.00154 0.00029 0.00092
Cl29 0.02454 0.01629 0.00630
Cl30 -0.00206 0.00383 0.00089
Cl31 0.00021 -0.00124 0.00189
Cl32 -0.00126 0.00156 -0.00218
Cl33 0.00108 -0.00112 -0.00040
Cl34 0.00204 0.00913 -0.00017
Cl35 0.00046 -0.00100 -0.00268
Cl36 -0.00165 0.00111 0.00191
K1 0.00027 -0.00008 0.00012
K2 0.00269 0.00075 0.00139
K3 0.00031 -0.00363 0.00017
K4 -0.00115 0.00078 -0.00057
V1 0.00073 0.00032 -0.00283
V2 0.00107 0.00007 0.00018
V3 0.00643 0.01198 0.00164
V4 -0.00001 0.00211 0.00092
V5 0.00183 -0.00145 0.00029
V6 -0.00123 -0.00002 0.00233
V7 0.00580 0.01326 -0.00293
V8 0.00186 -0.00391 -0.00745
V9 0.00170 -0.00039 -0.00259
V10 0.00153 -0.00073 0.00163
V11 -0.04624 -0.11913 0.00155
V12 -0.00504 0.00172 0.00482
Rb1 -0.00077 0.00139 0.00071
Rb2 0.00097 -0.00015 -0.00128
Rb3 0.00205 -0.00139 -0.00166
Rb4 0.00158 -0.00068 -0.00108
Tl1 0.00161 -0.00067 0.00097
Tl2 0.00200 -0.00012 0.00417
Tl3 -0.00200 0.00301 -0.00036
Tl4 0.00194 -0.00292 -0.00225

V11 moved by -0.00596 -0.01376 0.00000; energy -139169.387877
Cl1 0.00016 0.00346 0.00042
Cl2 -0.00114 0.00306 0.00033
Cl3 0.00030 0.00043 -0.00163
Cl4 -0.00122 0.00080 0.00116
Cl5 0.00238 0.00233 -0.00103
Cl6 -0.00120 0.00326 0.00192
Cl7 0.00126 -0.00053 0.00197
Cl8 -0.00172 -0.00041 -0.00245
Cl9 0.00090 0.00069 0.00035
Cl10 -0.00049 0.00059 -0.00374
Cl11 0.00200 0.00156 -0.00156
Cl12 -0.00090 0.00303 0.00153
Cl13 -0.01695 -0.01441 -0.00654
Cl14 0.00196 0.00100 -0.00085
Cl15 -0.00121 0.00111 -0.00019
Cl16 -0.00020 0.00008 0.00157
Cl17 0.00410 -0.02952 0.00733
Cl18 -0.00032 -0.00059 0.00067
Cl19 0.00063 0.00078 0.00131
Cl20 -0.00174 0.00042 -0.00117
Cl21 0.00045 -0.00094 -0.00025
Cl22 -0.00231 0.00241 0.00149
Cl23 0.00043 -0.00123 -0.00163
Cl24 -0.00225 -0.00048 0.00215
Cl25 0.00360 -0.02526 0.00956
Cl26 -0.00479 -0.00762 -0.00027
Cl27 -0.00203 -0.00054 -0.00081
Cl28 -0.00138 0.00025 0.00128
Cl29 -0.02241 -0.01797 -0.00884
Cl30 -0.00122 0.00035 0.00134
Cl31 -0.00010 -0.00114 0.00152
Cl32 -0.00141 0.00175 -0.00173
Cl33 -0.00032 0.00006 0.00147
Cl34 -0.00410 -0.00690 -0.00057
Cl35 0.00025 -0.00133 -0.00107
Cl36 -0.00189 -0.00020 0.00132
K1 0.00047 -0.00048 -0.00059
K2 0.00031 -0.00153 -0.00204
K3 0.00212 0.00174 0.00024
K4 0.00077 -0.00154 0.00032
V1 0.00101 -0.00009 -0.00230
V2 0.00092 0.00006 0.00054
V3 -0.00446 -0.01413 0.00212
V4 -0.00078 -0.00292 0.00077
V5 0.00137 -0.00099 -0.00081
V6 -0.00104 -0.00029 0.00300
V7 -0.00444 -0.01224 -0.00296
V8 -0.00570 0.00350 0.00468
V9 0.00194 -0.00038 -0.00199
V10 0.00123 -0.00033 0.00054
V11 0.04864 0.11637 -0.00046
V12 0.00303 -0.00168 -0.00774
Rb1 -0.00119 -0.00022 0.00080
Rb2 0.00075 -0.00009 -0.00054
Rb3 -0.00325 0.00273 0.00094
Rb4 0.00160 -0.00049 -0.00135
Tl1 0.00584 -0.00293 -0.00382
Tl2 0.00327 0.00094 -0.00133
Tl3 -0.00130 -0.00181 0.00386
Tl4 0.00179 -0.00149 0.00375

V11 moved by 0.00156 0.00347 0.01451; energy -139169.387793
Cl1 -0.00089 -0.00011 0.00143
Cl2 -0.00079 -0.00041 -0.00039
Cl3 0.00016 0.00047 -0.00193
Cl4 -0.00123 0.00091 0.00076
Cl5 0.00094 -0.00214 -0.00032
Cl6 -0.00044 -0.00045 0.00307
Cl7 0.00145 -0.00078 0.00130
Cl8 -0.00125 -0.00017 -0.00360
Cl9 0.00112 0.00039 0.00026
Cl10 -0.00138 0.00034 0.00028
Cl11 0.00128 0.00112 -0.00221
Cl12 -0.00077 0.00215 0.00194
Cl13 0.01258 0.00706 0.01507
Cl14 0.00053 0.00060 0.00128
Cl15 -0.00120 0.00069 -0.00131
Cl16 -0.00026 0.00020 0.00081
Cl17 0.00371 -0.00190 0.01077
Cl18 -0.00137 0.00062 0.00276
Cl19 0.00039 0.00090 0.00001
Cl20 -0.00146 0.00059 -0.00176
Cl21 0.00096 0.00040 -0.00021
Cl22 -0.00207 -0.00031 0.00068
Cl23 0.00019 -0.00045 -0.00282
Cl24 -0.00306 -0.00052 0.00095
Cl25 0.00265 -0.00228 0.01184
Cl26 -0.01015 0.00629 0.03438
Cl27 -0.00161 -0.00004 -0.00179
Cl28 -0.00155 0.00016 0.00024
Cl29 0.01747 0.00698 0.01377
Cl30 -0.00118 0.00194 0.00278
Cl31 -0.00011 -0.00101 0.00090
Cl32 -0.00120 0.00110 -0.00311
Cl33 0.00128 -0.00202 -0.00036
Cl34 -0.02082 0.01139 0.05332
Cl35 -0.00023 -0.00136 -0.00397
Cl36 -0.00239 0.00100 0.00107
K1 0.00047 0.00009 0.00091
K2 0.00193 0.00054 0.00089
K3 0.00342 -0.00296 0.00273
K4 -0.00014 -0.00003 -0.00124
V1 0.00097 0.00021 -0.00164
V2 0.00100 -0.00003 0.00187
V3 0.00032 0.00373 -0.00213
V4 -0.00067 0.00029 -0.00022
V5 0.00148 -0.00094 0.00121
V6 -0.00104 -0.00029 0.00415
V7 -0.00025 0.00437 -0.00677
V8 -0.00664 -0.00532 -0.00774
V9 0.00184 -0.00078 -0.00119
V10 0.00170 -0.00048 0.00330
V11 0.00118 -0.03517 -0.13314
V12 -0.00305 0.00767 -0.00443
Rb1 -0.00097 0.00080 0.00085
Rb2 0.00075 -0.00053 0.00002
Rb3 -0.00173 -0.00067 -0.00258
Rb4 0.00130 -0.00042 0.00164
Tl1 0.00166 0.00195 -0.00336
Tl2 0.00591 0.00179 0.00562
Tl3 -0.00186 0.00077 0.00201
Tl4 0.00311 -0.00593 0.00337

V11 moved by -0.00156 -0.00347 -0.01451; energy -139169.387797
Cl1 -0.00078 0.00150 -0.00054
Cl2 -0.00059 0.00238 -0.00124
Cl3 0.00048 0.00019 -0.00109
Cl4 -0.00107 0.00057 0.00223
Cl5 0.00112 0.00016 -0.00179
Cl6 -0.00029 0.00155 0.00007
Cl7 0.00093 -0.00056 0.00264
Cl8 -0.00185 0.00013 -0.00139
Cl9 0.00118 0.00025 0.00063
Cl10 -0.00188 -0.00085 -0.00372
Cl11 0.00163 0.00121 -0.00047
Cl12 -0.00021 0.00198 0.00218
Cl13 -0.01136 -0.00762 -0.01335
Cl14 0.00043 -0.00050 -0.00078
Cl15 -0.00136 0.00166 0.00053
Cl16 -0.00004 0.00006 0.00243
Cl17 -0.00309 0.00268 -0.01120
Cl18 -0.00080 -0.00079 -0.00047
Cl19 0.00073 0.00098 0.00223
Cl20 -0.00244 -0.00008 0.00001
Cl21 -0.00099 -0.00068 0.00079
Cl22 -0.00174 0.00221 -0.00116
Cl23 0.00076 -0.00177 0.00043
Cl24 -0.00154 -0.00006 0.00135
Cl25 -0.00122 0.00234 -0.00913
Cl26 0.00866 -0.00645 -0.03801
Cl27 -0.00233 -0.00056 0.00015
Cl28 -0.00137 0.00038 0.00196
Cl29 -0.01437 -0.00819 -0.01576
Cl30 -0.00211 0.00224 -0.00056
Cl31 0.00021 -0.00136 0.00250
Cl32 -0.00147 0.00221 -0.00081
Cl33 -0.00052 0.00095 0.00143
Cl34 0.01684 -0.00842 -0.05010
Cl35 0.00094 -0.00096 0.00023
Cl36 -0.00115 -0.00010 0.00216
K1 0.00027 -0.00065 -0.00138
K2 0.00106 -0.00132 -0.00154
K3 -0.00103 0.00109 -0.00233
K4 -0.00025 -0.00073 0.00099
V1 0.00077 0.00001 -0.00349
V2 0.00099 0.00017 -0.00115
V3 0.00174 -0.00569 0.00591
V4 -0.00012 -0.00110 0.00191
V5 0.00172 -0.00150 -0.00174
V6 -0.00123 -0.00001 0.00118
V7 0.00156 -0.00355 0.00087
V8 0.00280 0.00493 0.00497
V9 0.00181 0.00000 -0.00339
V10 0.00106 -0.00058 -0.00113
V11 0.00177 0.03258 0.13248
V12 0.00105 -0.00765 0.00152
Rb1 -0.00099 0.00037 0.00065
Rb2 0.00096 0.00029 -0.00184
Rb3 0.00052 0.00200 0.00185
Rb4 0.00188 -0.00075 -0.00407
Tl1 0.00579 -0.00554 0.00050
Tl2 -0.00063 -0.00096 -0.00275
Tl3 -0.00144 0.00044 0.00150
Tl4 0.00062 0.00150 -0.00186

V12 moved by 0.01500 0.00006 0.00000; energy -139169.387912
Cl1 -0.00118 -0.00066 0.00117
Cl2 0.02693 0.00899 0.00869
Cl3 0.00031 0.00037 -0.00149
Cl4 -0.00135 0.00105 0.00185
Cl5 -0.00168 -0.00079 -0.00126
Cl6 0.01142 -0.00828 0.00589
Cl7 0.00114 -0.00079 0.00210
Cl8 -0.00164 0.00019 -0.00237
Cl9 0.00244 -0.00026 -0.00006
Cl10 -0.00293 0.00014 -0.00067
Cl11 0.00046 0.00111 -0.00196
Cl12 -0.00006 0.00178 0.00225
Cl13 0.00162 -0.00086 0.00069
Cl14 0.00044 -0.00117 0.00047
Cl15 -0.00139 0.00115 -0.00047
Cl16 -0.00021 0.00017 0.00164
Cl17 0.00015 0.00119 -0.00060
Cl18 -0.00127 -0.00152 0.00128
Cl19 0.00062 0.00096 0.00147
Cl20 -0.00221 0.00013 -0.00066
Cl21 -0.00006 -0.00142 0.00134
Cl22 -0.00222 0.00103 -0.00021
Cl23 0.00027 -0.00062 -0.00100
Cl24 -0.00204 -0.00048 0.00109
Cl25 0.01189 -0.00116 -0.01010
Cl26 0.01000 -0.00706 0.00233
Cl27 -0.00212 -0.00020 -0.00080
Cl28 -0.00181 0.00029 0.00134
Cl29 -0.00039 0.00090 -0.00089
Cl30 0.03491 0.01449 0.01216
Cl31 0.00027 -0.00121 0.00182
Cl32 -0.00127 0.00172 -0.00193
Cl33 0.01823 -0.00419 -0.01960
Cl34 -0.00178 0.00195 0.00043
Cl35 -0.00022 -0.00070 -0.00291
Cl36 -0.00117 0.00044 0.00143
K1 -0.00132 -0.00028 0.00136
K2 0.00613 -0.00112 -0.00177
K3 0.00179 -0.00128 0.00032
K4 0.00019 -0.00173 0.00259
V1 0.00082 0.00021 -0.00275
V2 0.00156 -0.00021 0.00045
V3 0.00877 -0.00030 -0.00404
V4 -0.00396 0.00732 -0.00126
V5 0.00169 -0.00117 -0.00047
V6 -0.00097 -0.00033 0.00259
V7 0.00126 0.00064 -0.00312
V8 -0.00547 0.00767 -0.00357
V9 0.00177 -0.00052 -0.00253
V10 0.00187 -0.00063 0.00154
V11 0.00187 -0.00604 -0.00085
V12 -0.11960 -0.00514 0.00938
Rb1 -0.00090 0.00080 0.00045
Rb2 0.00076 0.00034 -0.00084
Rb3 0.00073 0.00127 0.00100
Rb4 0.00048 0.00025 -0.00133
Tl1 0.00400 -0.00223 -0.00077
Tl2 0.00229 0.00031 0.00133
Tl3 0.00026 -0.00215 0.00094
Tl4 0.00195 -0.00235 -0.00109

V12 moved by -0.01500 -0.00006 0.00000; energy -139169.387941
Cl1 -0.00049 0.00207 -0.00028
Cl2 -0.03059 -0.00824 -0.01104
Cl3 0.00033 0.00028 -0.00155
Cl4 -0.00093 0.00042 0.00113
Cl5 0.00373 -0.00118 -0.00086
Cl6 -0.01225 0.00937 -0.00269
Cl7 0.00125 -0.00055 0.00185
Cl8 -0.00148 -0.00022 -0.00262
Cl9 -0.00013 0.00090 0.00095
Cl10 -0.00034 -0.00066 -0.00278
Cl11 0.00246 0.00121 -0.00072
Cl12 -0.00092 0.00235 0.00187
Cl13 -0.00090 0.00004 0.00098
Cl14 0.00053 0.00126 0.00003
Cl15 -0.00119 0.00119 -0.00030
Cl16 -0.00008 0.00009 0.00159
Cl17 0.00045 -0.00025 0.00010
Cl18 -0.00091 0.00136 0.00102
Cl19 0.00051 0.00091 0.00078
Cl20 -0.00168 0.00038 -0.00110
Cl21 0.00006 0.00112 -0.00075
Cl22 -0.00160 0.00089 -0.00029
Cl23 0.00069 -0.00159 -0.00139
Cl24 -0.00257 -0.00010 0.00122
Cl25 -0.01057 0.00120 0.01338
Cl26 -0.01283 0.00755 -0.00355
Cl27 -0.00182 -0.00039 -0.00084
Cl28 -0.00111 0.00026 0.00087
Cl29 0.00429 -0.00168 -0.00091
Cl30 -0.03591 -0.00887 -0.00889
Cl31 -0.00015 -0.00118 0.00159
Cl32 -0.00141 0.00158 -0.00199
Cl33 -0.01747 0.00302 0.02015
Cl34 -0.00044 0.00036 -0.00083
Cl35 0.00094 -0.00163 -0.00083
Cl36 -0.00237 0.00047 0.00179
K1 0.00205 -0.00028 -0.00183
K2 -0.00311 0.00035 0.00109
K3 0.00065 -0.00060 0.00010
K4 -0.00057 0.00096 -0.00282
V1 0.00091 0.00002 -0.00238
V2 0.00043 0.00034 0.00027
V3 -0.00674 -0.00169 0.00784
V4 0.00315 -0.00812 0.00292
V5 0.00150 -0.00127 -0.00005
V6 -0.00129 0.00002 0.00274
V7 0.00002 0.00020 -0.00276
V8 0.00164 -0.00808 0.00082
V9 0.00187 -0.00025 -0.00205
V10 0.00090 -0.00044 0.00062
V11 0.00033 0.00341 0.00122
V12 0.11785 0.00487 -0.01260
Rb1 -0.00106 0.00037 0.00106
Rb2 0.00096 -0.00058 -0.00098
Rb3 -0.00193 0.00006 -0.00172
Rb4 0.00270 -0.00142 -0.00110
Tl1 0.00345 -0.00137 -0.00210
Tl2 0.00298 0.00052 0.00150
Tl3 -0.00355 0.00335 0.00254
Tl4 0.00178 -0.00208 0.00257

V12 moved by 0.00596 0.01376 0.00000; energy -139169.387848
Cl1 -0.00234 -0.00028 0.00156
Cl2 0.01782 0.01548 0.00742
Cl3 0.00037 0.00037 -0.00145
Cl4 -0.00127 0.00084 0.00133
Cl5 0.00016 -0.00043 -0.00058
Cl6 -0.00379 0.02972 -0.00581
Cl7 0.00106 -0.00078 0.00218
Cl8 -0.00150 0.00013 -0.00264
Cl9 0.00166 -0.00137 -0.00120
Cl10 -0.00201 0.00051 -0.00112
Cl11 0.00113 0.00128 -0.00249
Cl12 -0.00049 0.00225 0.00248
Cl13 0.00081 -0.00253 -0.00044
Cl14 -0.00052 -0.00274 0.00025
Cl15 -0.00120 0.00111 -0.00005
Cl16 -0.00014 0.00001 0.00174
Cl17 0.00114 -0.00225 -0.00063
Cl18 -0.00243 -0.00343 0.00110
Cl19 0.00055 0.00106 0.00111
Cl20 -0.00201 0.00011 -0.00090
Cl21 -0.00140 -0.00116 0.00219
Cl22 -0.00162 0.00058 -0.00010
Cl23 0.00101 -0.00228 -0.00069
Cl24 -0.00283 -0.00070 0.00136
Cl25 0.00412 0.00774 0.00129
Cl26 -0.00396 0.02464 -0.00906
Cl27 -0.00205 -0.00026 -0.00103
Cl28 -0.00136 0.00054 0.00104
Cl29 0.00154 0.00144 -0.00115
Cl30 0.02461 0.02053 0.00936
Cl31 0.00010 -0.00119 0.00153
Cl32 -0.00125 0.00160 -0.00189
Cl33 0.00359 0.00771 0.00130
Cl34 -0.00058 0.00066 -0.00121
Cl35 0.00049 -0.00044 -0.00165
Cl36 -0.00156 0.00053 0.00097
K1 -0.00003 -0.00060 0.00187
K2 0.00409 -0.00247 -0.00176
K3 0.00030 0.00026 -0.00021
K4 -0.00108 -0.00304 -0.00012
V1 0.00077 0.00021 -0.00289
V2 0.00124 -0.00017 0.00105
V3 0.00488 -0.00473 -0.00429
V4 0.00482 0.01244 0.00079
V5 0.00170 -0.00118 -0.00038
V6 -0.00128 0.00003 0.00238
V7 0.00103 0.00290 -0.00283
V8 0.00365 0.01294 -0.00139
V9 0.00195 -0.00057 -0.00188
V10 0.00126 -0.00052 0.00081
V11 -0.00306 0.00043 0.00663
V12 -0.05241 -0.11777 -0.00241
Rb1 -0.00088 0.00057 0.00039
Rb2 0.00111 0.00081 -0.00095
Rb3 0.00049 0.00171 0.00131
Rb4 0.00165 -0.00098 -0.00351
Tl1 0.00339 0.00060 -0.00368
Tl2 0.00253 0.00070 0.00189
Tl3 -0.00382 0.00178 0.00418
Tl4 0.00186 -0.00236 0.00092

V12 moved by -0.00596 -0.01376 0.00000; energy -139169.387859
Cl1 0.00069 0.00167 -0.00067
Cl2 -0.02082 -0.01428 -0.00952
Cl3 0.00027 0.00028 -0.00157
Cl4 -0.00103 0.00063 0.00166
Cl5 0.00188 -0.00154 -0.00153
Cl6 0.00365 -0.03063 0.00977
Cl7 0.00132 -0.00057 0.00176
Cl8 -0.00161 -0.00017 -0.00235
Cl9 0.00064 0.00203 0.00210
Cl10 -0.00124 -0.00102 -0.00232
Cl11 0.00178 0.00104 -0.00018
Cl12 -0.00049 0.00188 0.00164
Cl13 -0.00009 0.00171 0.00210
Cl14 0.00149 0.00284 0.00026
Cl15 -0.00136 0.00124 -0.00072
Cl16 -0.00016 0.00024 0.00150
Cl17 -0.00056 0.00320 0.00012
Cl18 0.00026 0.00326 0.00118
Cl19 0.00057 0.00083 0.00113
Cl20 -0.00189 0.00040 -0.00084
Cl21 0.00136 0.00087 -0.00160
Cl22 -0.00219 0.00133 -0.00039
Cl23 -0.00006 0.00007 -0.00169
Cl24 -0.00178 0.00012 0.00094
Cl25 -0.00254 -0.00787 0.00132
Cl26 0.00059 -0.02255 0.00739
Cl27 -0.00189 -0.00034 -0.00061
Cl28 -0.00156 0.00001 0.00116
Cl29 0.00236 -0.00222 -0.00063
Cl30 -0.02602 -0.01541 -0.00637
Cl31 0.00001 -0.00119 0.00187
Cl32 -0.00143 0.00171 -0.00201
Cl33 -0.00298 -0.00870 0.00011
Cl34 -0.00163 0.00165 0.00081
Cl35 0.00023 -0.00189 -0.00210
Cl36 -0.00198 0.00037 0.00226
K1 0.00077 0.00004 -0.00234
K2 -0.00109 0.00169 0.00109
K3 0.00213 -0.00215 0.00064
K4 0.00070 0.00228 -0.00012
V1 0.00097 0.00002 -0.00224
V2 0.00075 0.00031 -0.00032
V3 -0.00281 0.00277 0.00806
V4 -0.00570 -0.01344 0.00090
V5 0.00149 -0.00126 -0.00015
V6 -0.00100 -0.00034 0.00295
V7 0.00026 -0.00205 -0.00305
V8 -0.00740 -0.01316 -0.00137
V9 0.00169 -0.00021 -0.00270
V10 0.00150 -0.00055 0.00136
V11 0.00524 -0.00307 -0.00626
V12 0.05016 0.11791 -0.00128
Rb1 -0.00108 0.00060 0.00112
Rb2 0.00061 -0.00105 -0.00087
Rb3 -0.00169 -0.00038 -0.00204
Rb4 0.00154 -0.00020 0.00107
Tl1 0.00406 -0.00419 0.00081
Tl2 0.00274 0.00013 0.00094
Tl3 0.00054 -0.00058 -0.00069
Tl4 0.00187 -0.00206 0.00056

V12 moved by 0.00156 0.00347 0.01451; energy -139169.387774
Cl1 -0.00079 0.00118 0.00151
Cl2 0.01163 0.00843 0.01397
Cl3 0.00018 0.00036 -0.00225
Cl4 -0.00104 0.00017 0.00045
Cl5 0.00071 -0.00030 0.00057
Cl6 0.00306 -0.00190 0.01264
Cl7 0.00145 -0.00041 0.00136
Cl8 -0.00130 -0.00044 -0.00360
Cl9 0.00091 -0.00120 0.00120
Cl10 -0.00083 0.00023 -0.00215
Cl11 0.00138 0.00091 -0.00192
Cl12 -0.00072 0.00264 0.00071
Cl13 0.00031 -0.00177 0.00116
Cl14 0.00042 -0.00074 0.00117
Cl15 -0.00132 0.00136 -0.00106
Cl16 -0.00029 0.00028 0.00115
Cl17 0.00021 -0.00056 0.00125
Cl18 -0.00113 -0.00115 0.00188
Cl19 0.00063 0.00078 -0.00016
Cl20 -0.00144 0.00027 -0.00175
Cl21 0.00019 0.00051 0.00212
Cl22 -0.00198 0.00111 -0.00030
Cl23 0.00060 -0.00158 -0.00172
Cl24 -0.00253 -0.00033 0.00046
Cl25 -0.00843 0.00635 0.03662
Cl26 0.00048 -0.00205 0.00979
Cl27 -0.00199 -0.00042 -0.00163
Cl28 -0.00099 0.00056 -0.00006
Cl29 0.00236 -0.00048 0.00069
Cl30 0.01573 0.01052 0.01608
Cl31 -0.00013 -0.00132 0.00075
Cl32 -0.00126 0.00163 -0.00267
Cl33 -0.01589 0.00851 0.05247
Cl34 -0.00058 -0.00017 -0.00117
Cl35 -0.00053 -0.00046 -0.00266
Cl36 -0.00214 0.00014 -0.00013
K1 0.00245 0.00091 0.00282
K2 0.00005 -0.00185 -0.00250
K3 0.00126 -0.00055 -0.00076
K4 0.00208 -0.00234 0.00234
V1 0.00109 -0.00017 -0.00121
V2 0.00053 0.00041 0.00202
V3 -0.00352 -0.00600 -0.00454
V4 -0.00124 0.00371 -0.00304
V5 0.00170 -0.00140 0.00120
V6 -0.00121 0.00009 0.00360
V7 0.00040 0.00110 -0.00405
V8 -0.00265 0.00433 -0.00510
V9 0.00233 -0.00028 -0.00030
V10 0.00115 -0.00081 0.00238
V11 -0.00095 0.00616 -0.00275
V12 -0.00409 -0.03495 -0.13337
Rb1 -0.00108 0.00022 0.00145
Rb2 0.00092 0.00007 -0.00061
Rb3 -0.00013 0.00158 0.00078
Rb4 0.00219 -0.00321 0.00074
Tl1 0.00359 -0.00170 -0.00133
Tl2 0.00291 0.00090 0.00280
Tl3 -0.00424 0.00509 0.00003
Tl4 0.00154 -0.00196 0.00466

V12 moved by -0.00156 -0.00347 -0.01451; energy -139169.387814
Cl1 -0.00088 0.00023 -0.00061
Cl2 -0.01352 -0.00670 -0.01564
Cl3 0.00046 0.00030 -0.00078
Cl4 -0.00125 0.00130 0.00253
Cl5 0.00135 -0.00167 -0.00269
Cl6 -0.00382 0.00314 -0.00956
Cl7 0.00094 -0.00093 0.00259
Cl8 -0.00181 0.00041 -0.00139
Cl9 0.00141 0.00186 -0.00032
Cl10 -0.00243 -0.00075 -0.00129
Cl11 0.00153 0.00142 -0.00076
Cl12 -0.00025 0.00150 0.00341
Cl13 0.00041 0.00095 0.00051
Cl14 0.00055 0.00084 -0.00066
Cl15 -0.00125 0.00099 0.00029
Cl16 0.00000 -0.00002 0.00209
Cl17 0.00037 0.00150 -0.00175
Cl18 -0.00104 0.00098 0.00041
Cl19 0.00049 0.00110 0.00240
Cl20 -0.00246 0.00023 0.00000
Cl21 -0.00021 -0.00081 -0.00154
Cl22 -0.00184 0.00080 -0.00018
Cl23 0.00035 -0.00063 -0.00067
Cl24 -0.00208 -0.00026 0.00184
Cl25 0.00862 -0.00591 -0.03139
Cl26 -0.00327 0.00227 -0.01089
Cl27 -0.00195 -0.00018 -0.00001
Cl28 -0.00193 -0.00002 0.00227
Cl29 0.00154 -0.00030 -0.00246
Cl30 -0.01820 -0.00591 -0.01368
Cl31 0.00024 -0.00106 0.00266
Cl32 -0.00141 0.00168 -0.00125
Cl33 0.01842 -0.01027 -0.05502
Cl34 -0.00164 0.00248 0.00077
Cl35 0.00126 -0.00187 -0.00109
Cl36 -0.00140 0.00076 0.00335
K1 -0.00172 -0.00148 -0.00331
K2 0.00296 0.00107 0.00185
K3 0.00118 -0.00134 0.00119
K4 -0.00243 0.00156 -0.00256
V1 0.00065 0.00039 -0.00392
V2 0.00146 -0.00028 -0.00129
V3 0.00556 0.00402 0.00831
V4 0.00043 -0.00450 0.00474
V5 0.00150 -0.00104 -0.00173
V6 -0.00106 -0.00040 0.00173
V7 0.00089 -0.00025 -0.00183
V8 -0.00118 -0.00474 0.00232
V9 0.00131 -0.00050 -0.00428
V10 0.00161 -0.00026 -0.00022
V11 0.00312 -0.00878 0.00311
V12 0.00123 0.03498 0.13154
Rb1 -0.00088 0.00095 0.00005
Rb2 0.00080 -0.00031 -0.00121
Rb3 -0.00107 -0.00025 -0.00151
Rb4 0.00099 0.00205 -0.00320
Tl1 0.00386 -0.00190 -0.00154
Tl2 0.00236 -0.00007 0.00003
Tl3 0.00096 -0.00390 0.00346
Tl4 0.00220 -0.00246 -0.00318

Rb1 moved by 0.01500 0.00006 0.00000; energy -139169.388552
Cl1 0.00010 0.00053 -0.00061
Cl2 -0.00059 0.00089 -0.00084
Cl3 -0.00017 0.00033 -0.00101
Cl4 -0.00107 0.00107 0.00166
Cl5 0.00119 -0.00086 -0.00140
Cl6 -0.00048 0.00046 0.00176
Cl7 0.00388 -0.00158 0.00535
Cl8 -0.00175 -0.00041 -0.00261
Cl9 0.00104 0.00032 0.00047
Cl10 0.00028 -0.00334 0.00013
Cl11 0.00149 0.00118 -0.00137
Cl12 0.00885 0.00439 -0.00007
Cl13 0.00058 -0.00066 0.00066
Cl14 0.00074 0.00005 0.00011
Cl15 -0.00231 0.00133 -0.00051
Cl16 -0.00096 0.00004 0.00150
Cl17 -0.00002 0.00025 -0.00033
Cl18 -0.00103 0.00001 0.00126
Cl19 0.00101 0.00135 0.00108
Cl20 -0.00146 0.00054 -0.00086
Cl21 0.00000 -0.00013 0.00015
Cl22 0.00557 0.00343 0.00452
Cl23 0.00067 -0.00108 -0.00079
Cl24 0.00081 -0.00562 0.00020
Cl25 0.00091 -0.00020 0.00163
Cl26 -0.00139 0.00012 -0.00059
Cl27 -0.00196 0.00032 -0.00086
Cl28 -0.00184 0.00053 0.00087
Cl29 0.00202 -0.00027 -0.00100
Cl30 -0.00169 0.00212 0.00108
Cl31 -0.00064 -0.00167 0.00162
Cl32 0.00060 0.00323 -0.00512
Cl33 0.00034 -0.00048 0.00054
Cl34 -0.00140 0.00085 0.00000
Cl35 0.00029 -0.00126 -0.00175
Cl36 -0.00198 0.00007 0.00141
K1 0.00035 -0.00021 -0.00017
K2 0.00155 -0.00044 -0.00021
K3 0.00132 -0.00096 0.00021
K4 0.00168 -0.00087 0.00028
V1 0.00553 0.00107 -0.00065
V2 0.00107 -0.00021 0.00043
V3 -0.00004 -0.00042 0.00252
V4 -0.00028 -0.00043 0.00053
V5 0.00276 -0.00341 0.00074
V6 -0.00078 -0.00116 -0.00018
V7 -0.00082 0.00075 -0.00096
V8 -0.00210 -0.00022 -0.00125
V9 0.00247 -0.00193 -0.00259
V10 0.00261 -0.00003 0.00094
V11 0.00102 -0.00105 0.00014
V12 -0.00093 0.00009 -0.00159
Rb1 -0.03443 0.00098 -0.00310
Rb2 0.00073 0.00016 -0.00048
Rb3 -0.00033 -0.00001 -0.00058
Rb4 0.00107 -0.00065 -0.00105
Tl1 0.00680 -0.00267 -0.00270
Tl2 0.00155 0.00373 0.00127
Tl3 -0.00150 0.00053 0.00174
Tl4 0.00111 0.00153 0.00044

Rb1 moved by -0.01500 -0.00006 0.00000; energy -139169.388583
Cl1 -0.00178 0.00088 0.00150
Cl2 -0.00079 0.00107 -0.00083
Cl3 0.00071 0.00035 -0.00201
Cl4 -0.00120 0.00039 0.00131
Cl5 0.00087 -0.00113 -0.00072
Cl6 -0.00027 0.00065 0.00140
Cl7 -0.00139 0.00019 -0.00125
Cl8 -0.00139 0.00039 -0.00238
Cl9 0.00127 0.00032 0.00042
Cl10 -0.00351 0.00284 -0.00359
Cl11 0.00143 0.00114 -0.00132
Cl12 -0.00915 -0.00010 0.00408
Cl13 0.00012 -0.00015 0.00101
Cl14 0.00023 0.00003 0.00038
Cl15 -0.00028 0.00103 -0.00027
Cl16 0.00067 0.00023 0.00172
Cl17 0.00063 0.00068 -0.00017
Cl18 -0.00115 -0.00016 0.00105
Cl19 0.00013 0.00052 0.00117
Cl20 -0.00245 -0.00005 -0.00093
Cl21 0.00000 -0.00017 0.00044
Cl22 -0.00976 -0.00169 -0.00534
Cl23 0.00028 -0.00113 -0.00160
Cl24 -0.00538 0.00489 0.00209
Cl25 0.00053 0.00013 0.00117
Cl26 -0.00142 0.00024 -0.00061
Cl27 -0.00199 -0.00090 -0.00078
Cl28 -0.00108 0.00002 0.00135
Cl29 0.00188 -0.00050 -0.00080
Cl30 -0.00160 0.00206 0.00118
Cl31 0.00077 -0.00072 0.00178
Cl32 -0.00334 0.00001 0.00132
Cl33 0.00044 -0.00058 0.00053
Cl34 -0.00082 0.00146 -0.00041
Cl35 0.00044 -0.00107 -0.00200
Cl36 -0.00156 0.00083 0.00182
K1 0.00038 -0.00035 -0.00030
K2 0.00145 -0.00033 -0.00045
K3 0.00111 -0.00094 0.00022
K4 -0.00206 0.00012 -0.00055
V1 -0.00378 -0.00084 -0.00444
V2 0.00093 0.00032 0.00029
V3 0.00208 -0.00156 0.00127
V4 -0.00052 -0.00038 0.00116
V5 0.00042 0.00096 -0.00127
V6 -0.00145 0.00085 0.00553
V7 0.00212 0.00010 -0.00493
V8 -0.00173 -0.00018 -0.00152
V9 0.00116 0.00118 -0.00199
V10 0.00018 -0.00103 0.00124
V11 0.00115 -0.00158 0.00023
V12 -0.00108 -0.00006 -0.00133
Rb1 0.03214 0.00043 0.00479
Rb2 0.00098 -0.00040 -0.00134
Rb3 -0.00087 0.00133 -0.00015
Rb4 0.00210 -0.00053 -0.00139
Tl1 0.00066 -0.00094 -0.00017
Tl2 0.00375 -0.00290 0.00157
Tl3 -0.00179 0.00068 0.00175
Tl4 0.00259 -0.00594 0.00105

Rb1 moved by 0.00596 0.01376 0.00000; energy -139169.388530
Cl1 -0.00062 0.00141 0.00046
Cl2 -0.00080 0.00113 -0.00065
Cl3 0.00040 0.00094 -0.00166
Cl4 -0.00088 0.00065 0.00136
Cl5 0.00127 -0.00038 -0.00104
Cl6 -0.00040 0.00079 0.00154
Cl7 0.00161 0.00042 0.00202
Cl8 -0.00211 -0.00133 -0.00250
Cl9 0.00114 0.00034 0.00036
Cl10 -0.00486 0.00731 -0.00669
Cl11 0.00145 0.00100 -0.00160
Cl12 0.00558 0.00420 0.00069
Cl13 0.00031 -0.00078 0.00030
Cl14 0.00065 0.00009 0.00004
Cl15 -0.00156 0.00155 -0.00027
Cl16 -0.00041 0.00056 0.00153
Cl17 0.00011 0.00023 -0.00049
Cl18 -0.00107 -0.00007 0.00106
Cl19 0.00076 0.00022 0.00143
Cl20 -0.00153 0.00417 0.00359
Cl21 0.00004 -0.00013 0.00026
Cl22 0.00449 0.00362 0.00392
Cl23 0.00057 -0.00079 -0.00123
Cl24 -0.00625 0.00700 0.00290
Cl25 0.00048 -0.00033 0.00198
Cl26 -0.00146 0.00002 -0.00056
Cl27 -0.00160 -0.00104 -0.00086
Cl28 -0.00142 -0.00006 0.00130
Cl29 0.00191 -0.00075 -0.00067
Cl30 -0.00165 0.00191 0.00120
Cl31 -0.00046 -0.00138 0.00138
Cl32 0.00092 0.00453 -0.00590
Cl33 0.00036 -0.00056 0.00066
Cl34 -0.00167 -0.00026 -0.00025
Cl35 0.00030 -0.00130 -0.00158
Cl36 -0.00233 -0.00102 0.00157
K1 0.00043 -0.00003 -0.00025
K2 0.00148 -0.00033 -0.00042
K3 0.00122 -0.00095 0.00019
K4 -0.00008 -0.00092 -0.00037
V1 0.00192 -0.00123 -0.00105
V2 0.00087 0.00155 0.00092
V3 0.00137 -0.00152 -0.00019
V4 -0.00040 -0.00050 0.00093
V5 0.00046 -0.00044 -0.00187
V6 -0.00201 -0.00256 0.00280
V7 0.00009 0.00028 -0.00099
V8 -0.00207 0.00002 -0.00108
V9 0.00179 0.00025 -0.00222
V10 0.00233 0.00024 0.00043
V11 0.00139 -0.00055 0.00017
V12 -0.00077 -0.00006 -0.00185
Rb1 -0.01379 -0.03586 0.00089
Rb2 0.00104 -0.00037 -0.00050
Rb3 -0.00109 0.00157 -0.00025
Rb4 0.00136 -0.00059 -0.00163
Tl1 0.00419 -0.00251 -0.00127
Tl2 0.00536 0.00722 0.00158
Tl3 -0.00166 0.00051 0.00187
Tl4 0.00531 0.00484 0.00055

Rb1 moved by -0.00596 -0.01376 0.00000; energy -139169.388526
Cl1 -0.00106 0.00000 0.00045
Cl2 -0.00058 0.00083 -0.00102
Cl3 0.00025 -0.00029 -0.00138
Cl4 -0.00139 0.00081 0.00161
Cl5 0.00079 -0.00161 -0.00108
Cl6 -0.00035 0.00032 0.00161
Cl7 0.00076 -0.00175 0.00190
Cl8 -0.00101 0.00131 -0.00250
Cl9 0.00117 0.00029 0.00053
Cl10 0.00146 -0.00761 0.00303
Cl11 0.00147 0.00132 -0.00109
Cl12 -0.00632 -0.00006 0.00340
Cl13 0.00040 -0.00003 0.00138
Cl14 0.00032 -0.00001 0.00045
Cl15 -0.00102 0.00079 -0.00050
Cl16 0.00012 -0.00029 0.00170
Cl17 0.00049 0.00070 -0.00002
Cl18 -0.00112 -0.00009 0.00124
Cl19 0.00037 0.00165 0.00082
Cl20 -0.00239 -0.00354 -0.00517
Cl21 -0.00004 -0.00016 0.00033
Cl22 -0.00855 -0.00175 -0.00461
Cl23 0.00039 -0.00142 -0.00116
Cl24 0.00184 -0.00782 -0.00064
Cl25 0.00096 0.00026 0.00082
Cl26 -0.00135 0.00034 -0.00064
Cl27 -0.00234 0.00045 -0.00078
Cl28 -0.00150 0.00060 0.00092
Cl29 0.00198 -0.00002 -0.00112
Cl30 -0.00164 0.00227 0.00106
Cl31 0.00058 -0.00100 0.00202
Cl32 -0.00372 -0.00130 0.00217
Cl33 0.00042 -0.00050 0.00042
Cl34 -0.00053 0.00256 -0.00014
Cl35 0.00043 -0.00102 -0.00217
Cl36 -0.00124 0.00194 0.00167
K1 0.00030 -0.00053 -0.00021
K2 0.00152 -0.00044 -0.00024
K3 0.00120 -0.00095 0.00023
K4 -0.00030 0.00016 0.00012
V1 -0.00020 0.00145 -0.00407
V2 0.00112 -0.00143 -0.00019
V3 0.00067 -0.00046 0.00396
V4 -0.00039 -0.00032 0.00076
V5 0.00273 -0.00199 0.00134
V6 -0.00024 0.00224 0.00251
V7 0.00120 0.00058 -0.00489
V8 -0.00175 -0.00042 -0.00169
V9 0.00185 -0.00103 -0.00236
V10 0.00045 -0.00130 0.00175
V11 0.00078 -0.00208 0.00019
V12 -0.00123 0.00008 -0.00106
Rb1 0.01187 0.03702 0.00076
Rb2 0.00068 0.00012 -0.00132
Rb3 -0.00012 -0.00025 -0.00048
Rb4 0.00183 -0.00059 -0.00081
Tl1 0.00326 -0.00108 -0.00158
Tl2 -0.00014 -0.00655 0.00125
Tl3 -0.00163 0.00069 0.00161
Tl4 -0.00150 -0.00911 0.00094

Rb1 moved by 0.00156 0.00347 0.01451; energy -139169.388552
Cl1 -0.00196 0.00141 0.00366
Cl2 -0.00042 0.00130 -0.00164
Cl3 0.00058 0.00024 -0.00058
Cl4 -0.00068 0.00024 0.00107
Cl5 0.00044 -0.00068 -0.00196
Cl6 -0.00001 0.00075 0.00116
Cl7 0.00426 -0.00159 0.00752
Cl8 -0.00199 -0.00017 -0.00201
Cl9 0.00135 0.00014 -0.00063
Cl10 0.00028 -0.00422 0.00212
Cl11 0.00146 0.00102 -0.00236
Cl12 -0.00067 0.00212 0.00397
Cl13 0.00028 -0.00106 0.00068
Cl14 0.00051 -0.00039 -0.00073
Cl15 -0.00141 0.00149 0.00056
Cl16 0.00010 0.00018 0.00130
Cl17 -0.00015 0.00017 -0.00079
Cl18 -0.00104 -0.00051 0.00076
Cl19 0.00075 0.00111 0.00163
Cl20 -0.00192 0.00497 0.00625
Cl21 0.00005 -0.00019 -0.00062
Cl22 0.00455 0.00329 0.00514
Cl23 0.00061 -0.00128 -0.00267
Cl24 -0.00440 0.00351 0.00366
Cl25 0.00103 0.00033 0.00154
Cl26 -0.00140 0.00016 -0.00106
Cl27 -0.00179 -0.00057 -0.00020
Cl28 -0.00141 0.00039 0.00099
Cl29 0.00190 0.00005 -0.00125
Cl30 -0.00169 0.00216 0.00087
Cl31 -0.00018 -0.00171 0.00199
Cl32 -0.00319 0.00021 0.00238
Cl33 0.00050 -0.00048 -0.00016
Cl34 -0.00083 0.00053 0.00047
Cl35 0.00038 -0.00095 -0.00267
Cl36 -0.00187 0.00005 0.00236
K1 0.00044 -0.00027 0.00041
K2 0.00150 -0.00047 0.00048
K3 0.00108 -0.00089 0.00109
K4 0.00075 -0.00100 -0.00056
V1 0.00240 0.00058 -0.00393
V2 0.00078 0.00208 0.00118
V3 0.00097 -0.00327 0.00383
V4 -0.00154 0.00009 0.00339
V5 0.00169 -0.00298 -0.00227
V6 -0.00404 0.00056 0.00561
V7 0.00200 0.00198 -0.00005
V8 -0.00202 0.00022 -0.00044
V9 0.00165 0.00028 -0.00307
V10 0.00039 -0.00152 0.00158
V11 0.00124 -0.00120 0.00030
V12 -0.00124 -0.00026 -0.00076
Rb1 -0.00803 -0.00692 -0.03488
Rb2 0.00133 0.00012 0.00062
Rb3 -0.00047 0.00065 -0.00073
Rb4 0.00168 -0.00111 -0.00001
Tl1 0.00398 -0.00143 -0.00202
Tl2 0.00308 0.00241 -0.00140
Tl3 -0.00186 0.00087 0.00317
Tl4 0.00222 -0.00048 -0.00229

Rb1 moved by -0.00156 -0.00347 -0.01451; energy -139169.388530
Cl1 0.00038 -0.00004 -0.00312
Cl2 -0.00096 0.00066 -0.00002
Cl3 0.00006 0.00041 -0.00246
Cl4 -0.00158 0.00122 0.00191
Cl5 0.00163 -0.00131 -0.00016
Cl6 -0.00074 0.00037 0.00200
Cl7 -0.00167 0.00015 -0.00333
Cl8 -0.00114 0.00015 -0.00297
Cl9 0.00096 0.00049 0.00153
Cl10 -0.00356 0.00380 -0.00559
Cl11 0.00146 0.00130 -0.00033
Cl12 -0.00034 0.00200 0.00018
Cl13 0.00042 0.00026 0.00099
Cl14 0.00046 0.00047 0.00122
Cl15 -0.00117 0.00087 -0.00133
Cl16 -0.00038 0.00008 0.00193
Cl17 0.00077 0.00076 0.00028
Cl18 -0.00114 0.00036 0.00154
Cl19 0.00039 0.00076 0.00063
Cl20 -0.00200 -0.00409 -0.00761
Cl21 -0.00006 -0.00010 0.00121
Cl22 -0.00871 -0.00150 -0.00584
Cl23 0.00034 -0.00093 0.00027
Cl24 -0.00018 -0.00413 -0.00132
Cl25 0.00041 -0.00041 0.00125
Cl26 -0.00141 0.00020 -0.00015
Cl27 -0.00216 -0.00002 -0.00144
Cl28 -0.00151 0.00015 0.00123
Cl29 0.00199 -0.00082 -0.00054
Cl30 -0.00160 0.00203 0.00138
Cl31 0.00031 -0.00067 0.00143
Cl32 0.00038 0.00300 -0.00616
Cl33 0.00029 -0.00059 0.00123
Cl34 -0.00139 0.00178 -0.00088
Cl35 0.00035 -0.00137 -0.00108
Cl36 -0.00167 0.00086 0.00088
K1 0.00029 -0.00029 -0.00088
K2 0.00150 -0.00030 -0.00114
K3 0.00134 -0.00100 -0.00066
K4 -0.00114 0.00024 0.00031
V1 -0.00066 -0.00035 -0.00122
V2 0.00121 -0.00194 -0.00045
V3 0.00107 0.00133 -0.00005
V4 0.00075 -0.00091 -0.00172
V5 0.00149 0.00054 0.00172
V6 0.00173 -0.00087 -0.00025
V7 -0.00074 -0.00115 -0.00585
V8 -0.00181 -0.00062 -0.00233
V9 0.00198 -0.00105 -0.00153
V10 0.00239 0.00046 0.00059
V11 0.00093 -0.00143 0.00008
V12 -0.00077 0.00028 -0.00215
Rb1 0.00633 0.00801 0.03614
Rb2 0.00039 -0.00036 -0.00244
Rb3 -0.00073 0.00067 0.00001
Rb4 0.00150 -0.00007 -0.00242
Tl1 0.00347 -0.00217 -0.00082
Tl2 0.00221 -0.00156 0.00425
Tl3 -0.00144 0.00034 0.00032
Tl4 0.00151 -0.00397 0.00376

Rb2 moved by 0.01500 0.00006 0.00000; energy -139169.388571
Cl1 -0.00056 0.00071 0.00029
Cl2 -0.00045 0.00067 -0.00100
Cl3 -0.00050 0.00025 -0.00164
Cl4 -0.00223 0.00092 0.00136
Cl5 0.00111 -0.00091 -0.00092
Cl6 -0.00075 0.00035 0.00149
Cl7 0.00176 -0.00038 0.00192
Cl8 -0.00121 0.00039 -0.00267
Cl9 0.00987 0.00396 0.00550
Cl10 -0.00158 -0.00022 -0.00181
Cl11 0.00382 -0.00324 -0.00211
Cl12 -0.00029 0.00204 0.00247
Cl13 0.00047 -0.00050 0.00081
Cl14 0.00149 -0.00014 -0.00121
Cl15 -0.00124 0.00153 -0.00022
Cl16 -0.00072 0.00019 0.00212
Cl17 0.00020 0.00037 -0.00007
Cl18 -0.00093 0.00008 0.00076
Cl19 0.00046 0.00068 0.00106
Cl20 0.00082 -0.00056 0.00232
Cl21 0.00192 -0.00290 0.00171
Cl22 -0.00202 0.00096 -0.00023
Cl23 0.00959 0.00185 -0.00328
Cl24 -0.00225 -0.00027 0.00113
Cl25 0.00074 -0.00011 0.00138
Cl26 -0.00120 -0.00002 -0.00033
Cl27 -0.00234 -0.00006 -0.00107
Cl28 -0.00152 0.00089 0.00109
Cl29 0.00188 -0.00036 -0.00095
Cl30 -0.00156 0.00222 0.00100
Cl31 0.00217 0.00076 -0.00127
Cl32 -0.00213 0.00114 -0.00215
Cl33 0.00005 -0.00052 0.00055
Cl34 -0.00120 0.00120 -0.00022
Cl35 -0.00001 -0.00110 -0.00202
Cl36 -0.00167 0.00034 0.00176
K1 -0.00026 0.00241 -0.00036
K2 0.00184 -0.00111 -0.00058
K3 0.00324 -0.00147 0.00056
K4 -0.00009 -0.00039 -0.00012
V1 0.00121 -0.00098 -0.00540
V2 0.00222 -0.00211 0.00145
V3 0.00084 -0.00100 0.00202
V4 -0.00195 -0.00003 0.00310
V5 0.00167 -0.00146 -0.00022
V6 0.00354 0.00071 0.00474
V7 0.00073 0.00040 -0.00324
V8 -0.00311 0.00037 -0.00069
V9 0.00309 0.00013 -0.00250
V10 0.00213 -0.00208 0.00088
V11 0.00117 -0.00123 0.00005
V12 -0.00110 0.00033 -0.00146
Rb1 -0.00111 0.00084 0.00119
Rb2 -0.03365 -0.00252 -0.00479
Rb3 -0.00056 0.00061 -0.00023
Rb4 0.00098 0.00244 -0.00131
Tl1 0.00388 -0.00187 -0.00141
Tl2 0.00259 0.00050 0.00154
Tl3 0.00168 -0.00045 0.00036
Tl4 0.00103 -0.00223 0.00089

Rb2 moved by -0.01500 -0.00006 0.00000; energy -139169.388544
Cl1 -0.00111 0.00071 0.00060
Cl2 -0.00093 0.00129 -0.00067
Cl3 0.00115 0.00040 -0.00140
Cl4 -0.00004 0.00053 0.00162
Cl5 0.00095 -0.00108 -0.00120
Cl6 0.00000 0.00077 0.00166
Cl7 0.00064 -0.00094 0.00205
Cl8 -0.00193 -0.00040 -0.00231
Cl9 -0.00713 -0.00312 -0.00426
Cl10 -0.00168 -0.00029 -0.00164
Cl11 -0.00094 0.00569 -0.00056
Cl12 -0.00069 0.00208 0.00166
Cl13 0.00023 -0.00031 0.00087
Cl14 -0.00051 0.00023 0.00171
Cl15 -0.00134 0.00082 -0.00055
Cl16 0.00053 0.00004 0.00109
Cl17 0.00040 0.00056 -0.00044
Cl18 -0.00125 -0.00024 0.00155
Cl19 0.00068 0.00119 0.00120
Cl20 -0.00482 0.00112 -0.00423
Cl21 -0.00194 0.00258 -0.00109
Cl22 -0.00180 0.00095 -0.00027
Cl23 -0.00937 -0.00424 0.00102
Cl24 -0.00236 -0.00032 0.00118
Cl25 0.00070 0.00003 0.00142
Cl26 -0.00161 0.00038 -0.00087
Cl27 -0.00160 -0.00053 -0.00057
Cl28 -0.00140 -0.00035 0.00113
Cl29 0.00201 -0.00040 -0.00084
Cl30 -0.00173 0.00196 0.00126
Cl31 -0.00198 -0.00307 0.00455
Cl32 -0.00056 0.00218 -0.00176
Cl33 0.00073 -0.00055 0.00053
Cl34 -0.00102 0.00111 -0.00019
Cl35 0.00073 -0.00122 -0.00174
Cl36 -0.00187 0.00057 0.00148
K1 0.00097 -0.00298 -0.00011
K2 0.00115 0.00034 -0.00008
K3 -0.00081 -0.00043 -0.00011
K4 -0.00029 -0.00037 -0.00013
V1 0.00050 0.00121 0.00025
V2 -0.00022 0.00226 -0.00073
V3 0.00121 -0.00097 0.00176
V4 0.00115 -0.00079 -0.00141
V5 0.00151 -0.00096 -0.00030
V6 -0.00582 -0.00101 0.00056
V7 0.00056 0.00045 -0.00265
V8 -0.00071 -0.00077 -0.00210
V9 0.00052 -0.00090 -0.00209
V10 0.00065 0.00100 0.00129
V11 0.00100 -0.00140 0.00032
V12 -0.00090 -0.00031 -0.00145
Rb1 -0.00085 0.00033 0.00032
Rb2 0.03569 0.00203 0.00275
Rb3 -0.00064 0.00071 -0.00049
Rb4 0.00223 -0.00362 -0.00113
Tl1 0.00357 -0.00173 -0.00145
Tl2 0.00269 0.00032 0.00129
Tl3 -0.00499 0.00167 0.00314
Tl4 0.00270 -0.00219 0.00060

Rb2 moved by 0.00596 0.01376 0.00000; energy -139169.388528
Cl1 -0.00066 0.00076 0.00022
Cl2 -0.00078 0.00054 -0.00138
Cl3 0.00004 0.00076 -0.00162
Cl4 -0.00142 0.00112 0.00161
Cl5 0.00106 -0.00098 -0.00117
Cl6 -0.00059 0.00031 0.00130
Cl7 0.00190 0.00327 0.00585
Cl8 -0.00147 -0.00082 -0.00214
Cl9 0.00849 0.00393 0.00473
Cl10 -0.00151 -0.00022 -0.00172
Cl11 -0.00121 0.00804 0.00031
Cl12 -0.00042 0.00241 0.00201
Cl13 0.00023 -0.00024 0.00103
Cl14 0.00072 0.00075 0.00024
Cl15 -0.00102 0.00110 -0.00053
Cl16 -0.00009 0.00079 0.00146
Cl17 0.00028 0.00073 -0.00029
Cl18 -0.00083 0.00062 0.00116
Cl19 0.00026 0.00003 0.00104
Cl20 -0.00157 0.00141 -0.00087
Cl21 -0.00224 0.00620 -0.00291
Cl22 -0.00190 0.00096 -0.00031
Cl23 0.00646 0.00160 -0.00251
Cl24 -0.00238 -0.00045 0.00085
Cl25 0.00065 -0.00021 0.00147
Cl26 -0.00165 -0.00018 0.00001
Cl27 -0.00193 -0.00065 -0.00063
Cl28 -0.00107 -0.00053 0.00109
Cl29 0.00196 -0.00059 -0.00080
Cl30 -0.00170 0.00170 0.00140
Cl31 0.00263 0.00223 -0.00199
Cl32 -0.00190 0.00135 -0.00231
Cl33 0.00013 -0.00131 0.00056
Cl34 -0.00116 0.00105 -0.00008
Cl35 0.00011 -0.00195 -0.00189
Cl36 -0.00176 0.00027 0.00191
K1 0.00259 0.00519 -0.00030
K2 0.00102 0.00065 -0.00020
K3 0.00136 -0.00157 -0.00007
K4 -0.00019 -0.00036 -0.00013
V1 -0.00009 -0.00247 -0.00238
V2 -0.00018 0.00086 -0.00143
V3 0.00087 -0.00074 0.00221
V4 -0.00103 -0.00057 0.00305
V5 0.00141 0.00034 0.00029
V6 0.00000 -0.00152 0.00429
V7 0.00064 0.00031 -0.00286
V8 -0.00153 -0.00081 -0.00359
V9 0.00282 0.00044 -0.00295
V10 0.00138 0.00013 0.00118
V11 0.00132 -0.00140 -0.00025
V12 -0.00062 0.00088 -0.00149
Rb1 -0.00077 0.00033 0.00121
Rb2 -0.01491 -0.03589 -0.00217
Rb3 -0.00064 0.00072 -0.00046
Rb4 0.00413 0.00524 -0.00116
Tl1 0.00370 -0.00190 -0.00127
Tl2 0.00276 0.00075 0.00142
Tl3 -0.00116 -0.00027 0.00189
Tl4 0.00146 -0.00214 0.00011

Rb2 moved by -0.00596 -0.01376 0.00000; energy -139169.388521
Cl1 -0.00101 0.00065 0.00067
Cl2 -0.00060 0.00142 -0.00030
Cl3 0.00060 -0.00012 -0.00143
Cl4 -0.00086 0.00035 0.00136
Cl5 0.00101 -0.00100 -0.00094
Cl6 -0.00017 0.00081 0.00185
Cl7 0.00051 -0.00474 -0.00208
Cl8 -0.00166 0.00080 -0.00284
Cl9 -0.00591 -0.00324 -0.00362
Cl10 -0.00174 -0.00029 -0.00173
Cl11 0.00394 -0.00549 -0.00295
Cl12 -0.00056 0.00172 0.00212
Cl13 0.00047 -0.00057 0.00064
Cl14 0.00026 -0.00067 0.00023
Cl15 -0.00157 0.00125 -0.00024
Cl16 -0.00020 -0.00053 0.00177
Cl17 0.00033 0.00020 -0.00022
Cl18 -0.00135 -0.00078 0.00115
Cl19 0.00087 0.00184 0.00123
Cl20 -0.00230 -0.00091 -0.00086
Cl21 0.00236 -0.00668 0.00368
Cl22 -0.00192 0.00095 -0.00019
Cl23 -0.00577 -0.00382 0.00016
Cl24 -0.00223 -0.00014 0.00146
Cl25 0.00080 0.00014 0.00132
Cl26 -0.00115 0.00054 -0.00122
Cl27 -0.00201 0.00007 -0.00101
Cl28 -0.00186 0.00108 0.00113
Cl29 0.00194 -0.00018 -0.00100
Cl30 -0.00160 0.00248 0.00086
Cl31 -0.00238 -0.00454 0.00521
Cl32 -0.00079 0.00195 -0.00160
Cl33 0.00064 0.00025 0.00050
Cl34 -0.00107 0.00125 -0.00033
Cl35 0.00063 -0.00039 -0.00186
Cl36 -0.00178 0.00065 0.00133
K1 -0.00183 -0.00567 -0.00017
K2 0.00197 -0.00142 -0.00045
K3 0.00106 -0.00032 0.00049
K4 -0.00019 -0.00040 -0.00012
V1 0.00182 0.00270 -0.00273
V2 0.00217 -0.00074 0.00215
V3 0.00117 -0.00123 0.00157
V4 0.00023 -0.00026 -0.00136
V5 0.00178 -0.00277 -0.00083
V6 -0.00226 0.00121 0.00104
V7 0.00064 0.00054 -0.00303
V8 -0.00228 0.00042 0.00082
V9 0.00081 -0.00122 -0.00164
V10 0.00139 -0.00119 0.00099
V11 0.00085 -0.00123 0.00063
V12 -0.00138 -0.00086 -0.00141
Rb1 -0.00119 0.00084 0.00030
Rb2 0.01654 0.03566 0.00024
Rb3 -0.00056 0.00061 -0.00027
Rb4 -0.00100 -0.00654 -0.00127
Tl1 0.00375 -0.00171 -0.00158
Tl2 0.00252 0.00007 0.00141
Tl3 -0.00213 0.00146 0.00160
Tl4 0.00226 -0.00229 0.00138

Rb2 moved by 0.00156 0.00347 0.01451; energy -139169.388518
Cl1 -0.00080 0.00028 -0.00060
Cl2 -0.00072 0.00025 -0.00126
Cl3 0.00059 0.00038 -0.00183
Cl4 -0.00121 0.00101 0.00248
Cl5 0.00108 -0.00143 -0.00151
Cl6 -0.00088 0.00029 0.00094
Cl7 0.00156 0.00383 0.00834
Cl8 -0.00154 0.00021 -0.00223
Cl9 0.00843 0.00362 0.00595
Cl10 -0.00169 -0.00036 -0.00277
Cl11 -0.00002 0.00465 0.00140
Cl12 -0.00039 0.00196 0.00062
Cl13 0.00067 -0.00008 -0.00016
Cl14 -0.00110 0.00093 0.00549
Cl15 -0.00081 0.00068 -0.00082
Cl16 0.00019 0.00004 0.00260
Cl17 0.00068 0.00069 -0.00074
Cl18 -0.00171 0.00028 0.00018
Cl19 0.00033 0.00084 0.00126
Cl20 0.00120 -0.00053 0.00451
Cl21 0.00137 -0.00316 0.00344
Cl22 -0.00173 0.00087 -0.00142
Cl23 0.00028 -0.00095 0.00085
Cl24 -0.00231 -0.00043 0.00011
Cl25 0.00077 -0.00010 0.00072
Cl26 -0.00102 0.00053 -0.00071
Cl27 -0.00189 -0.00021 -0.00092
Cl28 -0.00123 -0.00006 0.00180
Cl29 0.00189 -0.00035 -0.00120
Cl30 -0.00170 0.00252 0.00072
Cl31 -0.00187 -0.00280 0.00565
Cl32 -0.00177 0.00112 -0.00187
Cl33 0.00041 -0.00089 0.00103
Cl34 -0.00122 0.00140 -0.00117
Cl35 0.00037 -0.00144 -0.00089
Cl36 -0.00165 0.00066 0.00086
K1 0.00083 0.00120 -0.00251
K2 0.00166 -0.00040 -0.00070
K3 0.00219 -0.00160 -0.00027
K4 -0.00031 -0.00032 0.00081
V1 -0.00212 0.00075 0.00029
V2 0.00110 -0.00164 -0.00182
V3 0.00088 -0.00049 0.00303
V4 0.00106 0.00120 0.00402
V5 0.00123 0.00085 0.00054
V6 0.00035 0.00022 0.00124
V7 -0.00056 0.00092 -0.00020
V8 -0.00193 -0.00262 0.00069
V9 0.00074 -0.00125 -0.00182
V10 0.00127 0.00014 0.00017
V11 0.00079 -0.00157 0.00110
V12 -0.00084 0.00016 -0.00116
Rb1 -0.00052 0.00078 0.00229
Rb2 -0.00701 -0.00883 -0.03759
Rb3 -0.00057 0.00058 0.00053
Rb4 0.00207 0.00098 -0.00365
Tl1 0.00357 -0.00161 0.00009
Tl2 0.00285 0.00034 0.00241
Tl3 -0.00137 0.00089 0.00116
Tl4 0.00210 -0.00293 0.00251

Rb2 moved by -0.00156 -0.00347 -0.01451; energy -139169.388541
Cl1 -0.00088 0.00114 0.00149
Cl2 -0.00066 0.00170 -0.00041
Cl3 0.00005 0.00026 -0.00122
Cl4 -0.00106 0.00045 0.00048
Cl5 0.00099 -0.00056 -0.00061
Cl6 0.00012 0.00082 0.00221
Cl7 0.00086 -0.00555 -0.00479
Cl8 -0.00159 -0.00023 -0.00276
Cl9 -0.00577 -0.00285 -0.00487
Cl10 -0.00157 -0.00015 -0.00068
Cl11 0.00290 -0.00229 -0.00411
Cl12 -0.00059 0.00217 0.00352
Cl13 0.00004 -0.00072 0.00184
Cl14 0.00195 -0.00080 -0.00454
Cl15 -0.00178 0.00168 0.00005
Cl16 -0.00047 0.00022 0.00062
Cl17 -0.00007 0.00024 0.00024
Cl18 -0.00047 -0.00043 0.00212
Cl19 0.00080 0.00102 0.00099
Cl20 -0.00530 0.00113 -0.00651
Cl21 -0.00135 0.00279 -0.00282
Cl22 -0.00209 0.00104 0.00092
Cl23 0.00071 -0.00124 -0.00325
Cl24 -0.00229 -0.00015 0.00220
Cl25 0.00067 0.00002 0.00208
Cl26 -0.00179 -0.00017 -0.00049
Cl27 -0.00206 -0.00037 -0.00072
Cl28 -0.00170 0.00060 0.00041
Cl29 0.00200 -0.00042 -0.00059
Cl30 -0.00159 0.00167 0.00154
Cl31 0.00211 0.00051 -0.00238
Cl32 -0.00091 0.00219 -0.00205
Cl33 0.00037 -0.00018 0.00005
Cl34 -0.00100 0.00090 0.00076
Cl35 0.00035 -0.00088 -0.00286
Cl36 -0.00189 0.00026 0.00237
K1 -0.00011 -0.00178 0.00203
K2 0.00133 -0.00037 0.00003
K3 0.00024 -0.00030 0.00069
K4 -0.00007 -0.00044 -0.00106
V1 0.00390 -0.00052 -0.00545
V2 0.00090 0.00177 0.00256
V3 0.00116 -0.00148 0.00075
V4 -0.00182 -0.00200 -0.00232
V5 0.00195 -0.00330 -0.00108
V6 -0.00262 -0.00054 0.00412
V7 0.00184 -0.00008 -0.00567
V8 -0.00189 0.00219 -0.00346
V9 0.00288 0.00048 -0.00277
V10 0.00151 -0.00121 0.00201
V11 0.00138 -0.00106 -0.00073
V12 -0.00116 -0.00014 -0.00176
Rb1 -0.00145 0.00039 -0.00079
Rb2 0.00848 0.00862 0.03593
Rb3 -0.00063 0.00075 -0.00126
Rb4 0.00112 -0.00213 0.00123
Tl1 0.00389 -0.00200 -0.00294
Tl2 0.00243 0.00048 0.00043
Tl3 -0.00192 0.00031 0.00232
Tl4 0.00163 -0.00150 -0.00102

Rb3 moved by 0.01500 0.00006 0.00000; energy -139169.388533
Cl1 -0.00084 0.00131 0.00051
Cl2 -0.00108 0.00121 -0.00059
Cl3 0.00052 0.00005 -0.00142
Cl4 -0.00090 0.00073 0.00162
Cl5 0.00141 -0.00060 -0.00088
Cl6 -0.00047 0.00013 0.00184
Cl7 0.00127 -0.00055 0.00206
Cl8 -0.00171 -0.00016 -0.00252
Cl9 0.00119 0.00036 0.00047
Cl10 0.00139 -0.00608 -0.00068
Cl11 0.00141 0.00119 -0.00136
Cl12 -0.00062 0.00169 0.00172
Cl13 -0.00045 -0.00022 0.00045
Cl14 0.00054 0.00042 0.00009
Cl15 -0.00118 0.00104 -0.00060
Cl16 -0.00013 0.00008 0.00160
Cl17 -0.00039 -0.00003 -0.00013
Cl18 -0.00067 0.00027 0.00113
Cl19 0.00065 0.00112 0.00136
Cl20 -0.00188 0.00034 -0.00100
Cl21 0.00025 -0.00012 -0.00013
Cl22 -0.00246 0.00108 -0.00023
Cl23 0.00043 -0.00109 -0.00115
Cl24 -0.00080 -0.00373 -0.00092
Cl25 -0.00035 0.00011 0.00152
Cl26 -0.00224 0.00010 -0.00049
Cl27 -0.00105 -0.00043 0.00006
Cl28 -0.00136 0.00018 0.00111
Cl29 0.00420 -0.00111 -0.00360
Cl30 0.00055 0.00421 0.00439
Cl31 -0.00027 -0.00141 0.00178
Cl32 -0.00138 0.00171 -0.00187
Cl33 0.00032 -0.00069 0.00040
Cl34 0.01105 0.00394 0.00205
Cl35 0.00033 -0.00116 -0.00172
Cl36 0.00578 0.00427 -0.00294
K1 0.00047 -0.00030 -0.00034
K2 0.00092 -0.00043 -0.00044
K3 0.00107 -0.00064 -0.00018
K4 -0.00067 0.00229 -0.00006
V1 0.00082 0.00034 -0.00248
V2 0.00113 0.00006 0.00065
V3 0.00222 -0.00311 0.00083
V4 -0.00035 -0.00073 0.00077
V5 0.00060 -0.00067 -0.00085
V6 -0.00126 -0.00019 0.00259
V7 0.00133 -0.00111 -0.00274
V8 -0.00145 -0.00139 0.00163
V9 0.00037 -0.00004 -0.00434
V10 0.00143 -0.00047 0.00111
V11 0.00568 -0.00042 -0.00171
V12 0.00033 0.00063 -0.00126
Rb1 -0.00071 -0.00006 0.00101
Rb2 0.00090 -0.00018 -0.00087
Rb3 -0.03739 -0.00047 0.00231
Rb4 0.00168 -0.00061 -0.00124
Tl1 0.00297 0.00205 -0.00110
Tl2 0.00568 -0.00041 0.00119
Tl3 -0.00170 0.00070 0.00160
Tl4 0.00489 -0.00300 0.00199

Rb3 moved by -0.01500 -0.00006 0.00000; energy -139169.388553
Cl1 -0.00084 0.00011 0.00039
Cl2 -0.00029 0.00075 -0.00107
Cl3 0.00012 0.00060 -0.00163
Cl4 -0.00138 0.00073 0.00135
Cl5 0.00066 -0.00139 -0.00124
Cl6 -0.00029 0.00098 0.00132
Cl7 0.00112 -0.00079 0.00189
Cl8 -0.00141 0.00014 -0.00247
Cl9 0.00112 0.00028 0.00042
Cl10 -0.00460 0.00542 -0.00275
Cl11 0.00150 0.00113 -0.00133
Cl12 -0.00036 0.00244 0.00240
Cl13 0.00106 -0.00056 0.00120
Cl14 0.00042 -0.00034 0.00041
Cl15 -0.00140 0.00131 -0.00017
Cl16 -0.00016 0.00018 0.00163
Cl17 0.00100 0.00095 -0.00037
Cl18 -0.00152 -0.00045 0.00121
Cl19 0.00049 0.00074 0.00089
Cl20 -0.00201 0.00017 -0.00076
Cl21 -0.00026 -0.00017 0.00072
Cl22 -0.00136 0.00082 -0.00028
Cl23 0.00052 -0.00112 -0.00125
Cl24 -0.00378 0.00317 0.00325
Cl25 0.00179 -0.00018 0.00128
Cl26 -0.00058 0.00027 -0.00070
Cl27 -0.00290 -0.00015 -0.00169
Cl28 -0.00156 0.00036 0.00111
Cl29 -0.00022 0.00031 0.00169
Cl30 -0.00390 -0.00010 -0.00227
Cl31 0.00041 -0.00098 0.00163
Cl32 -0.00131 0.00159 -0.00205
Cl33 0.00047 -0.00038 0.00067
Cl34 -0.01244 -0.00144 -0.00231
Cl35 0.00040 -0.00116 -0.00204
Cl36 -0.00971 -0.00356 0.00651
K1 0.00026 -0.00027 -0.00013
K2 0.00207 -0.00034 -0.00022
K3 0.00135 -0.00126 0.00061
K4 0.00031 -0.00305 -0.00019
V1 0.00091 -0.00011 -0.00265
V2 0.00086 0.00007 0.00006
V3 -0.00018 0.00113 0.00295
V4 -0.00044 -0.00010 0.00092
V5 0.00259 -0.00178 0.00031
V6 -0.00101 -0.00012 0.00275
V7 -0.00004 0.00197 -0.00314
V8 -0.00235 0.00099 -0.00443
V9 0.00327 -0.00073 -0.00024
V10 0.00134 -0.00059 0.00107
V11 -0.00348 -0.00221 0.00204
V12 -0.00232 -0.00061 -0.00166
Rb1 -0.00125 0.00123 0.00050
Rb2 0.00082 -0.00006 -0.00095
Rb3 0.03572 0.00203 -0.00328
Rb4 0.00150 -0.00056 -0.00120
Tl1 0.00445 -0.00564 -0.00176
Tl2 -0.00041 0.00126 0.00166
Tl3 -0.00160 0.00051 0.00189
Tl4 -0.00115 -0.00144 -0.00048

Rb3 moved by 0.00596 0.01376 0.00000; energy -139169.388503
Cl1 -0.00046 -0.00010 0.00049
Cl2 -0.00062 0.00061 -0.00105
Cl3 0.00021 -0.00012 -0.00105
Cl4 -0.00098 0.00073 0.00169
Cl5 0.00111 -0.00188 -0.00133
Cl6 -0.00059 -0.00071 0.00208
Cl7 0.00118 -0.00097 0.00175
Cl8 -0.00151 0.00027 -0.00254
Cl9 0.00107 0.00015 0.00074
Cl10 -0.00500 0.00773 -0.00356
Cl11 0.00144 0.00112 -0.00134
Cl12 -0.00037 0.00069 0.00147
Cl13 0.00037 0.00030 0.00098
Cl14 0.00075 0.00001 0.00038
Cl15 -0.00153 0.00093 -0.00101
Cl16 -0.00022 -0.00002 0.00161
Cl17 -0.00023 0.00028 0.00013
Cl18 -0.00073 0.00449 -0.00406
Cl19 0.00074 0.00157 0.00106
Cl20 -0.00193 0.00022 -0.00078
Cl21 0.00012 0.00022 0.00025
Cl22 -0.00327 0.00029 -0.00039
Cl23 0.00050 -0.00117 -0.00111
Cl24 -0.00550 0.00763 0.00651
Cl25 0.00048 0.00031 0.00128
Cl26 -0.00171 0.00061 -0.00054
Cl27 -0.00172 0.00045 -0.00078
Cl28 -0.00155 0.00046 0.00090
Cl29 0.00242 0.00083 -0.00095
Cl30 0.00095 0.00572 0.00513
Cl31 -0.00014 -0.00152 0.00193
Cl32 -0.00136 0.00152 -0.00197
Cl33 0.00036 -0.00074 0.00024
Cl34 0.00682 0.00344 0.00143
Cl35 0.00033 -0.00110 -0.00199
Cl36 0.00464 0.00432 -0.00232
K1 0.00040 -0.00028 -0.00023
K2 0.00123 -0.00035 0.00017
K3 0.00141 -0.00119 -0.00016
K4 0.00210 0.00510 -0.00014
V1 0.00126 0.00087 -0.00239
V2 0.00096 -0.00003 0.00029
V3 -0.00023 -0.00003 0.00373
V4 -0.00066 0.00100 0.00024
V5 0.00191 -0.00182 0.00171
V6 -0.00125 0.00010 0.00233
V7 0.00072 0.00101 -0.00319
V8 -0.00279 -0.00290 -0.00141
V9 0.00126 -0.00044 -0.00438
V10 0.00161 -0.00064 0.00149
V11 0.00218 -0.00270 -0.00133
V12 0.00008 0.00107 -0.00076
Rb1 -0.00149 0.00151 0.00063
Rb2 0.00083 -0.00007 -0.00099
Rb3 -0.01612 -0.03904 -0.00063
Rb4 0.00157 -0.00064 -0.00110
Tl1 0.00730 0.00550 -0.00113
Tl2 0.00300 -0.00067 0.00185
Tl3 -0.00152 0.00096 0.00164
Tl4 0.00219 -0.00287 0.00049

Rb3 moved by -0.00596 -0.01376 0.00000; energy -139169.388493
Cl1 -0.00121 0.00151 0.00041
Cl2 -0.00076 0.00135 -0.00062
Cl3 0.00043 0.00077 -0.00200
Cl4 -0.00129 0.00073 0.00128
Cl5 0.00096 -0.00011 -0.00078
Cl6 -0.00016 0.00181 0.00109
Cl7 0.00120 -0.00037 0.00220
Cl8 -0.00162 -0.00029 -0.00245
Cl9 0.00125 0.00049 0.00015
Cl10 0.00197 -0.00851 0.00017
Cl11 0.00148 0.00120 -0.00134
Cl12 -0.00060 0.00343 0.00264
Cl13 0.00033 -0.00111 0.00069
Cl14 0.00022 0.00008 0.00012
Cl15 -0.00105 0.00142 0.00023
Cl16 -0.00007 0.00028 0.00162
Cl17 0.00083 0.00066 -0.00063
Cl18 -0.00148 -0.00451 0.00616
Cl19 0.00040 0.00029 0.00119
Cl20 -0.00197 0.00028 -0.00098
Cl21 -0.00013 -0.00051 0.00034
Cl22 -0.00057 0.00163 -0.00011
Cl23 0.00046 -0.00104 -0.00128
Cl24 0.00075 -0.00801 -0.00399
Cl25 0.00097 -0.00039 0.00152
Cl26 -0.00110 -0.00025 -0.00066
Cl27 -0.00223 -0.00103 -0.00087
Cl28 -0.00137 0.00008 0.00132
Cl29 0.00146 -0.00160 -0.00082
Cl30 -0.00437 -0.00162 -0.00308
Cl31 0.00027 -0.00087 0.00148
Cl32 -0.00133 0.00179 -0.00194
Cl33 0.00042 -0.00032 0.00083
Cl34 -0.00875 -0.00113 -0.00178
Cl35 0.00040 -0.00123 -0.00176
Cl36 -0.00845 -0.00346 0.00577
K1 0.00033 -0.00028 -0.00024
K2 0.00176 -0.00041 -0.00083
K3 0.00101 -0.00071 0.00059
K4 -0.00252 -0.00594 -0.00012
V1 0.00047 -0.00064 -0.00273
V2 0.00104 0.00016 0.00043
V3 0.00228 -0.00193 0.00004
V4 -0.00013 -0.00183 0.00143
V5 0.00127 -0.00063 -0.00223
V6 -0.00101 -0.00041 0.00300
V7 0.00056 -0.00017 -0.00269
V8 -0.00103 0.00250 -0.00134
V9 0.00238 -0.00032 -0.00020
V10 0.00116 -0.00042 0.00068
V11 -0.00001 0.00007 0.00170
V12 -0.00208 -0.00103 -0.00216
Rb1 -0.00047 -0.00033 0.00088
Rb2 0.00089 -0.00017 -0.00083
Rb3 0.01492 0.04032 -0.00023
Rb4 0.00161 -0.00054 -0.00134
Tl1 0.00024 -0.00891 -0.00172
Tl2 0.00228 0.00150 0.00098
Tl3 -0.00178 0.00025 0.00185
Tl4 0.00154 -0.00155 0.00100

Rb3 moved by 0.00156 0.00347 0.01451; energy -139169.388532
Cl1 -0.00085 0.00062 0.00114
Cl2 -0.00072 0.00070 -0.00106
Cl3 0.00030 0.00078 -0.00165
Cl4 -0.00112 0.00114 0.00055
Cl5 0.00105 -0.00175 -0.00091
Cl6 -0.00023 -0.00010 0.00204
Cl7 0.00126 -0.00124 0.00148
Cl8 -0.00182 -0.00013 -0.00288
Cl9 0.00127 0.00045 -0.00032
Cl10 -0.00145 -0.00040 0.00002
Cl11 0.00130 0.00126 -0.00250
Cl12 -0.00064 0.00209 0.00251
Cl13 -0.00006 0.00007 0.00200
Cl14 0.00011 0.00055 0.00004
Cl15 -0.00168 0.00066 -0.00059
Cl16 -0.00016 0.00013 0.00112
Cl17 0.00031 0.00098 0.00020
Cl18 -0.00082 -0.00316 0.00650
Cl19 0.00121 0.00080 0.00039
Cl20 -0.00199 0.00067 -0.00125
Cl21 0.00000 -0.00003 -0.00111
Cl22 -0.00227 0.00070 0.00071
Cl23 0.00045 -0.00107 -0.00205
Cl24 -0.00589 0.00833 0.00801
Cl25 0.00064 -0.00013 0.00232
Cl26 -0.00183 0.00032 -0.00086
Cl27 -0.00083 -0.00063 0.00199
Cl28 -0.00177 0.00002 0.00012
Cl29 -0.00003 0.00080 0.00388
Cl30 0.00168 0.00577 0.00750
Cl31 0.00042 -0.00094 0.00135
Cl32 -0.00132 0.00155 -0.00230
Cl33 0.00038 -0.00082 -0.00043
Cl34 0.00329 0.00240 0.00245
Cl35 0.00029 -0.00120 -0.00291
Cl36 -0.00516 -0.00123 0.00494
K1 0.00040 -0.00031 0.00069
K2 0.00130 0.00021 0.00118
K3 0.00082 -0.00131 0.00142
K4 0.00045 0.00100 -0.00226
V1 0.00086 0.00031 -0.00233
V2 0.00208 -0.00043 0.00294
V3 0.00029 0.00116 0.00061
V4 -0.00023 -0.00171 0.00128
V5 0.00179 0.00080 0.00271
V6 -0.00110 -0.00048 0.00351
V7 0.00089 0.00011 -0.00395
V8 0.00075 -0.00232 0.00154
V9 0.00021 -0.00193 -0.00042
V10 0.00174 -0.00033 0.00217
V11 0.00012 -0.00248 -0.00207
V12 0.00058 0.00148 -0.00056
Rb1 -0.00132 0.00103 0.00032
Rb2 0.00098 -0.00026 -0.00001
Rb3 -0.00179 -0.01086 -0.03617
Rb4 0.00164 -0.00051 -0.00017
Tl1 0.00506 0.00013 -0.00448
Tl2 0.00118 0.00091 0.00086
Tl3 -0.00186 0.00075 0.00269
Tl4 0.00188 -0.00291 0.00006

Rb3 moved by -0.00156 -0.00347 -0.01451; energy -139169.388539
Cl1 -0.00082 0.00079 -0.00025
Cl2 -0.00065 0.00126 -0.00061
Cl3 0.00034 -0.00013 -0.00139
Cl4 -0.00115 0.00033 0.00242
Cl5 0.00102 -0.00024 -0.00122
Cl6 -0.00052 0.00122 0.00111
Cl7 0.00113 -0.00010 0.00248
Cl8 -0.00132 0.00011 -0.00210
Cl9 0.00104 0.00019 0.00121
Cl10 -0.00182 -0.00006 -0.00349
Cl11 0.00162 0.00106 -0.00019
Cl12 -0.00034 0.00204 0.00162
Cl13 0.00076 -0.00088 -0.00034
Cl14 0.00086 -0.00047 0.00045
Cl15 -0.00091 0.00168 -0.00018
Cl16 -0.00012 0.00013 0.00211
Cl17 0.00029 -0.00005 -0.00071
Cl18 -0.00137 0.00318 -0.00435
Cl19 -0.00006 0.00107 0.00186
Cl20 -0.00191 -0.00017 -0.00051
Cl21 0.00000 -0.00026 0.00170
Cl22 -0.00155 0.00122 -0.00121
Cl23 0.00051 -0.00113 -0.00034
Cl24 0.00111 -0.00853 -0.00547
Cl25 0.00081 0.00005 0.00047
Cl26 -0.00097 0.00003 -0.00034
Cl27 -0.00303 0.00000 -0.00331
Cl28 -0.00116 0.00053 0.00209
Cl29 0.00411 -0.00164 -0.00589
Cl30 -0.00527 -0.00184 -0.00564
Cl31 -0.00029 -0.00145 0.00206
Cl32 -0.00137 0.00176 -0.00161
Cl33 0.00040 -0.00024 0.00150
Cl34 -0.00546 -0.00009 -0.00289
Cl35 0.00043 -0.00113 -0.00084
Cl36 0.00155 0.00211 -0.00168
K1 0.00034 -0.00026 -0.00115
K2 0.00170 -0.00098 -0.00184
K3 0.00161 -0.00058 -0.00099
K4 -0.00082 -0.00174 0.00203
V1 0.00087 -0.00007 -0.00280
V2 -0.00008 0.00056 -0.00221
V3 0.00176 -0.00314 0.00319
V4 -0.00056 0.00089 0.00040
V5 0.00139 -0.00321 -0.00321
V6 -0.00116 0.00016 0.00181
V7 0.00039 0.00073 -0.00193
V8 -0.00462 0.00195 -0.00435
V9 0.00339 0.00114 -0.00417
V10 0.00104 -0.00074 0.00000
V11 0.00205 -0.00013 0.00247
V12 -0.00259 -0.00146 -0.00236
Rb1 -0.00064 0.00015 0.00118
Rb2 0.00074 0.00002 -0.00181
Rb3 0.00089 0.01194 0.03571
Rb4 0.00154 -0.00067 -0.00227
Tl1 0.00239 -0.00375 0.00161
Tl2 0.00409 -0.00009 0.00196
Tl3 -0.00143 0.00045 0.00081
Tl4 0.00185 -0.00151 0.00142

Rb4 moved by 0.01500 0.00006 0.00000; energy -139169.388590
Cl1 -0.00081 0.00061 0.00044
Cl2 -0.00048 0.00075 -0.00057
Cl3 -0.00008 0.00056 -0.00177
Cl4 -0.00120 0.00135 0.00146
Cl5 0.00105 -0.00096 -0.00104
Cl6 -0.00039 0.00065 0.00153
Cl7 0.00324 0.00122 -0.00118
Cl8 -0.00234 -0.00055 -0.00278
Cl9 0.00091 0.00012 0.00045
Cl10 -0.00168 -0.00024 -0.00174
Cl11 0.00113 0.00104 -0.00149
Cl12 -0.00054 0.00193 0.00222
Cl13 0.00067 -0.00040 0.00061
Cl14 0.00073 -0.00028 0.00005
Cl15 -0.00213 0.00111 -0.00053
Cl16 -0.00129 0.00035 0.00148
Cl17 0.00034 0.00060 -0.00015
Cl18 -0.00133 -0.00041 0.00084
Cl19 0.00113 0.00130 0.00113
Cl20 -0.00156 0.00068 -0.00104
Cl21 0.00831 0.00259 0.00463
Cl22 -0.00195 0.00096 -0.00039
Cl23 0.00335 -0.00524 -0.00211
Cl24 -0.00203 -0.00025 0.00157
Cl25 0.00083 -0.00012 0.00137
Cl26 -0.00033 0.00001 -0.00201
Cl27 -0.00192 0.00007 -0.00065
Cl28 -0.00217 0.00039 0.00162
Cl29 0.00181 -0.00042 -0.00073
Cl30 -0.00144 0.00232 0.00075
Cl31 -0.00008 -0.00143 0.00171
Cl32 0.00153 0.00063 0.00142
Cl33 0.00193 -0.00340 0.00215
Cl34 -0.00126 0.00118 -0.00023
Cl35 0.00915 0.00136 -0.00437
Cl36 -0.00166 0.00038 0.00158
K1 -0.00017 0.00263 -0.00031
K2 0.00346 -0.00101 -0.00004
K3 0.00319 -0.00161 -0.00068
K4 -0.00014 -0.00043 0.00000
V1 0.00218 0.00061 -0.00276
V2 0.00173 -0.00145 0.00012
V3 0.00108 -0.00091 0.00175
V4 -0.00050 0.00005 0.00091
V5 0.00194 -0.00239 -0.00315
V6 0.00010 -0.00232 0.00377
V7 0.00043 0.00045 -0.00277
V8 -0.00365 0.00019 0.00095
V9 0.00191 -0.00060 -0.00228
V10 0.00623 0.00028 0.00338
V11 0.00118 -0.00137 -0.00011
V12 -0.00211 0.00055 -0.00086
Rb1 -0.00149 0.00055 0.00091
Rb2 0.00022 0.00297 -0.00109
Rb3 -0.00051 0.00061 -0.00031
Rb4 -0.03180 -0.00146 -0.00440
Tl1 0.00393 -0.00181 -0.00140
Tl2 0.00239 0.00083 0.00205
Tl3 -0.00083 -0.00070 0.00121
Tl4 0.00182 -0.00208 0.00086

Rb4 moved by -0.01500 -0.00006 0.00000; energy -139169.388541
Cl1 -0.00086 0.00080 0.00046
Cl2 -0.00090 0.00121 -0.00110
Cl3 0.00072 0.00008 -0.00128
Cl4 -0.00106 0.00011 0.00151
Cl5 0.00102 -0.00102 -0.00108
Cl6 -0.00037 0.00045 0.00162
Cl7 -0.00080 -0.00249 0.00501
Cl8 -0.00080 0.00054 -0.00219
Cl9 0.00140 0.00052 0.00044
Cl10 -0.00157 -0.00028 -0.00171
Cl11 0.00179 0.00128 -0.00120
Cl12 -0.00044 0.00220 0.00191
Cl13 0.00004 -0.00041 0.00106
Cl14 0.00024 0.00036 0.00045
Cl15 -0.00045 0.00124 -0.00023
Cl16 0.00100 -0.00010 0.00175
Cl17 0.00027 0.00034 -0.00036
Cl18 -0.00085 0.00025 0.00147
Cl19 0.00001 0.00059 0.00115
Cl20 -0.00234 -0.00017 -0.00073
Cl21 -0.00791 -0.00272 -0.00372
Cl22 -0.00187 0.00095 -0.00011
Cl23 -0.00245 0.00318 -0.00026
Cl24 -0.00258 -0.00033 0.00074
Cl25 0.00061 0.00005 0.00142
Cl26 -0.00247 0.00035 0.00081
Cl27 -0.00202 -0.00065 -0.00098
Cl28 -0.00065 0.00012 0.00058
Cl29 0.00208 -0.00035 -0.00107
Cl30 -0.00185 0.00187 0.00151
Cl31 0.00021 -0.00095 0.00170
Cl32 -0.00433 0.00273 -0.00549
Cl33 -0.00115 0.00231 -0.00106
Cl34 -0.00096 0.00113 -0.00018
Cl35 -0.00914 -0.00386 0.00075
Cl36 -0.00188 0.00053 0.00165
K1 0.00094 -0.00319 -0.00016
K2 -0.00046 0.00023 -0.00060
K3 -0.00077 -0.00027 0.00112
K4 -0.00024 -0.00033 -0.00025
V1 -0.00046 -0.00038 -0.00238
V2 0.00026 0.00156 0.00059
V3 0.00096 -0.00106 0.00203
V4 -0.00029 -0.00087 0.00077
V5 0.00122 -0.00005 0.00260
V6 -0.00236 0.00202 0.00156
V7 0.00085 0.00040 -0.00311
V8 -0.00019 -0.00059 -0.00371
V9 0.00171 -0.00015 -0.00230
V10 -0.00348 -0.00134 -0.00125
V11 0.00100 -0.00127 0.00048
V12 0.00011 -0.00052 -0.00206
Rb1 -0.00046 0.00062 0.00060
Rb2 0.00147 -0.00321 -0.00074
Rb3 -0.00069 0.00072 -0.00042
Rb4 0.03535 0.00004 0.00179
Tl1 0.00353 -0.00179 -0.00146
Tl2 0.00289 0.00000 0.00079
Tl3 -0.00247 0.00191 0.00228
Tl4 0.00191 -0.00235 0.00063

Rb4 moved by 0.00596 0.01376 0.00000; energy -139169.388527
Cl1 -0.00089 0.00053 0.00047
Cl2 -0.00092 0.00060 -0.00028
Cl3 0.00034 -0.00001 -0.00131
Cl4 -0.00077 -0.00003 0.00151
Cl5 0.00097 -0.00119 -0.00106
Cl6 -0.00036 0.00016 0.00176
Cl7 0.00361 0.00263 -0.00189
Cl8 -0.00209 -0.00037 -0.00290
Cl9 0.00081 -0.00047 0.00031
Cl10 -0.00168 -0.00031 -0.00163
Cl11 0.00129 0.00033 -0.00136
Cl12 -0.00051 0.00189 0.00239
Cl13 0.00055 -0.00036 0.00058
Cl14 0.00045 -0.00039 -0.00034
Cl15 -0.00160 0.00163 -0.00047
Cl16 -0.00047 0.00056 0.00177
Cl17 0.00033 0.00042 -0.00027
Cl18 -0.00129 -0.00032 0.00089
Cl19 0.00122 0.00506 0.00478
Cl20 -0.00180 -0.00058 -0.00055
Cl21 0.00623 0.00270 0.00372
Cl22 -0.00191 0.00106 -0.00036
Cl23 -0.00253 0.00508 0.00018
Cl24 -0.00216 0.00005 0.00112
Cl25 0.00062 0.00010 0.00159
Cl26 -0.00113 0.00081 -0.00063
Cl27 -0.00169 -0.00038 -0.00092
Cl28 -0.00145 0.00089 0.00096
Cl29 0.00193 -0.00022 -0.00083
Cl30 -0.00139 0.00273 0.00113
Cl31 -0.00032 -0.00206 0.00180
Cl32 -0.00088 0.00277 -0.00189
Cl33 -0.00185 0.00680 -0.00354
Cl34 -0.00117 0.00111 -0.00028
Cl35 0.00624 0.00143 -0.00352
Cl36 -0.00188 0.00032 0.00139
K1 0.00275 0.00516 -0.00020
K2 0.00171 -0.00082 -0.00062
K3 0.00151 -0.00146 0.00034
K4 -0.00020 -0.00033 -0.00021
V1 0.00190 0.00086 -0.00326
V2 0.00098 0.00078 0.00038
V3 0.00125 -0.00100 0.00150
V4 -0.00010 0.00043 0.00090
V5 0.00063 -0.00381 -0.00010
V6 -0.00222 0.00055 0.00100
V7 0.00043 0.00062 -0.00258
V8 -0.00256 -0.00034 0.00074
V9 0.00168 0.00120 -0.00179
V10 0.00264 -0.00193 0.00287
V11 0.00106 -0.00140 0.00024
V12 -0.00067 -0.00049 -0.00361
Rb1 -0.00124 0.00059 0.00032
Rb2 0.00339 0.00585 -0.00093
Rb3 -0.00059 0.00060 -0.00026
Rb4 -0.01234 -0.03688 -0.00048
Tl1 0.00377 -0.00181 -0.00144
Tl2 0.00299 0.00008 0.00212
Tl3 -0.00250 0.00241 0.00210
Tl4 0.00193 -0.00186 0.00068

Rb4 moved by -0.00596 -0.01376 0.00000; energy -139169.388524
Cl1 -0.00079 0.00088 0.00043
Cl2 -0.00046 0.00136 -0.00139
Cl3 0.00030 0.00066 -0.00173
Cl4 -0.00150 0.00149 0.00146
Cl5 0.00110 -0.00079 -0.00105
Cl6 -0.00040 0.00095 0.00139
Cl7 -0.00112 -0.00390 0.00566
Cl8 -0.00103 0.00034 -0.00208
Cl9 0.00149 0.00111 0.00057
Cl10 -0.00158 -0.00021 -0.00182
Cl11 0.00164 0.00198 -0.00133
Cl12 -0.00047 0.00224 0.00174
Cl13 0.00016 -0.00045 0.00110
Cl14 0.00052 0.00048 0.00083
Cl15 -0.00099 0.00072 -0.00030
Cl16 0.00018 -0.00029 0.00147
Cl17 0.00027 0.00051 -0.00023
Cl18 -0.00089 0.00017 0.00142
Cl19 -0.00006 -0.00333 -0.00272
Cl20 -0.00209 0.00108 -0.00121
Cl21 -0.00601 -0.00296 -0.00296
Cl22 -0.00191 0.00086 -0.00014
Cl23 0.00331 -0.00709 -0.00253
Cl24 -0.00245 -0.00063 0.00119
Cl25 0.00083 -0.00018 0.00120
Cl26 -0.00167 -0.00046 -0.00060
Cl27 -0.00225 -0.00021 -0.00071
Cl28 -0.00147 -0.00035 0.00126
Cl29 0.00196 -0.00055 -0.00096
Cl30 -0.00190 0.00145 0.00113
Cl31 0.00045 -0.00032 0.00162
Cl32 -0.00179 0.00052 -0.00199
Cl33 0.00279 -0.00810 0.00483
Cl34 -0.00105 0.00119 -0.00013
Cl35 -0.00579 -0.00376 -0.00018
Cl36 -0.00166 0.00059 0.00185
K1 -0.00206 -0.00581 -0.00027
K2 0.00128 0.00006 -0.00004
K3 0.00092 -0.00044 0.00008
K4 -0.00018 -0.00043 -0.00004
V1 -0.00017 -0.00064 -0.00187
V2 0.00101 -0.00064 0.00035
V3 0.00080 -0.00097 0.00228
V4 -0.00069 -0.00125 0.00079
V5 0.00255 0.00137 -0.00041
V6 -0.00004 -0.00088 0.00433
V7 0.00085 0.00023 -0.00330
V8 -0.00126 -0.00007 -0.00351
V9 0.00195 -0.00197 -0.00280
V10 0.00014 0.00087 -0.00070
V11 0.00112 -0.00123 0.00012
V12 -0.00133 0.00053 0.00071
Rb1 -0.00072 0.00058 0.00119
Rb2 -0.00162 -0.00598 -0.00090
Rb3 -0.00061 0.00073 -0.00047
Rb4 0.01543 0.03576 -0.00206
Tl1 0.00368 -0.00179 -0.00141
Tl2 0.00229 0.00075 0.00072
Tl3 -0.00080 -0.00121 0.00139
Tl4 0.00180 -0.00256 0.00080

Rb4 moved by 0.00156 0.00347 0.01451; energy -139169.388518
Cl1 -0.00082 0.00069 -0.00007
Cl2 -0.00033 0.00132 -0.00096
Cl3 0.00039 0.00041 -0.00162
Cl4 -0.00089 0.00042 0.00229
Cl5 0.00103 -0.00090 -0.00134
Cl6 -0.00052 0.00115 0.00111
Cl7 -0.00059 -0.00227 0.00619
Cl8 -0.00195 -0.00050 -0.00248
Cl9 0.00110 0.00013 0.00089
Cl10 -0.00161 -0.00024 -0.00259
Cl11 0.00144 0.00085 -0.00032
Cl12 -0.00041 0.00210 0.00119
Cl13 0.00047 -0.00085 -0.00041
Cl14 0.00046 -0.00070 -0.00018
Cl15 -0.00104 0.00124 -0.00084
Cl16 -0.00024 0.00043 0.00250
Cl17 0.00046 -0.00006 -0.00080
Cl18 -0.00166 -0.00058 0.00051
Cl19 0.00076 0.00557 0.00694
Cl20 -0.00190 0.00055 -0.00057
Cl21 0.00643 0.00228 0.00519
Cl22 -0.00192 0.00106 -0.00124
Cl23 -0.00120 0.00241 0.00151
Cl24 -0.00216 -0.00021 -0.00026
Cl25 0.00102 0.00026 0.00040
Cl26 -0.00302 0.00107 0.00466
Cl27 -0.00147 -0.00081 -0.00108
Cl28 -0.00111 0.00015 0.00208
Cl29 0.00220 -0.00010 -0.00135
Cl30 -0.00212 0.00253 0.00026
Cl31 -0.00021 -0.00133 0.00188
Cl32 0.00186 0.00051 0.00364
Cl33 0.00175 -0.00415 0.00393
Cl34 -0.00122 0.00098 -0.00159
Cl35 0.00017 -0.00110 0.00025
Cl36 -0.00185 0.00019 0.00070
K1 0.00082 0.00111 -0.00250
K2 0.00242 -0.00107 -0.00082
K3 0.00104 -0.00063 -0.00016
K4 -0.00019 -0.00049 0.00075
V1 -0.00021 -0.00079 -0.00200
V2 0.00083 0.00071 -0.00061
V3 0.00075 -0.00128 0.00276
V4 -0.00015 -0.00023 0.00113
V5 -0.00141 -0.00047 0.00261
V6 -0.00099 -0.00185 0.00047
V7 0.00043 0.00083 -0.00181
V8 -0.00052 0.00150 0.00185
V9 0.00146 0.00164 -0.00156
V10 0.00296 -0.00010 -0.00030
V11 -0.00004 -0.00071 0.00303
V12 -0.00102 -0.00250 0.00055
Rb1 -0.00088 0.00009 0.00195
Rb2 0.00140 0.00147 -0.00337
Rb3 -0.00062 0.00078 0.00068
Rb4 -0.00514 -0.00758 -0.03766
Tl1 0.00348 -0.00170 -0.00002
Tl2 0.00348 0.00066 0.00368
Tl3 -0.00124 0.00034 0.00124
Tl4 0.00210 -0.00219 0.00173

Rb4 moved by -0.00156 -0.00347 -0.01451; energy -139169.388552
Cl1 -0.00085 0.00073 0.00097
Cl2 -0.00105 0.00064 -0.00070
Cl3 0.00025 0.00024 -0.00143
Cl4 -0.00139 0.00105 0.00068
Cl5 0.00104 -0.00108 -0.00078
Cl6 -0.00023 -0.00003 0.00205
Cl7 0.00310 0.00103 -0.00237
Cl8 -0.00117 0.00048 -0.00251
Cl9 0.00121 0.00051 0.00001
Cl10 -0.00164 -0.00027 -0.00086
Cl11 0.00148 0.00147 -0.00237
Cl12 -0.00057 0.00203 0.00294
Cl13 0.00024 0.00004 0.00208
Cl14 0.00051 0.00077 0.00068
Cl15 -0.00155 0.00111 0.00006
Cl16 -0.00004 -0.00016 0.00072
Cl17 0.00015 0.00099 0.00030
Cl18 -0.00053 0.00042 0.00180
Cl19 0.00040 -0.00408 -0.00507
Cl20 -0.00199 -0.00005 -0.00120
Cl21 -0.00612 -0.00248 -0.00443
Cl22 -0.00190 0.00085 0.00075
Cl23 0.00212 -0.00457 -0.00393
Cl24 -0.00245 -0.00037 0.00257
Cl25 0.00043 -0.00033 0.00240
Cl26 0.00009 -0.00067 -0.00541
Cl27 -0.00248 0.00022 -0.00056
Cl28 -0.00182 0.00039 0.00012
Cl29 0.00169 -0.00066 -0.00044
Cl30 -0.00117 0.00166 0.00200
Cl31 0.00034 -0.00105 0.00153
Cl32 -0.00477 0.00290 -0.00781
Cl33 -0.00094 0.00301 -0.00284
Cl34 -0.00100 0.00133 0.00118
Cl35 0.00059 -0.00121 -0.00402
Cl36 -0.00169 0.00072 0.00253
K1 -0.00008 -0.00165 0.00205
K2 0.00058 0.00030 0.00016
K3 0.00138 -0.00126 0.00057
K4 -0.00019 -0.00027 -0.00100
V1 0.00194 0.00102 -0.00313
V2 0.00116 -0.00058 0.00134
V3 0.00130 -0.00069 0.00101
V4 -0.00063 -0.00059 0.00055
V5 0.00465 -0.00198 -0.00317
V6 -0.00127 0.00154 0.00488
V7 0.00085 0.00002 -0.00407
V8 -0.00328 -0.00188 -0.00459
V9 0.00217 -0.00241 -0.00304
V10 -0.00020 -0.00097 0.00250
V11 0.00221 -0.00192 -0.00265
V12 -0.00098 0.00250 -0.00346
Rb1 -0.00108 0.00109 -0.00045
Rb2 0.00031 -0.00173 0.00154
Rb3 -0.00058 0.00054 -0.00141
Rb4 0.00812 0.00648 0.03539
Tl1 0.00398 -0.00190 -0.00283
Tl2 0.00179 0.00017 -0.00086
Tl3 -0.00206 0.00086 0.00224
Tl4 0.00163 -0.00224 -0.00024

Tl1 moved by 0.01500 0.00006 0.00000; energy -139169.388683
Cl1 -0.00297 0.00108 -0.00031
Cl2 -0.00071 0.00140 -0.00096
Cl3 0.00073 0.00004 -0.00187
Cl4 -0.00106 0.00060 0.00162
Cl5 0.00015 -0.00185 -0.00054
Cl6 0.00042 0.00119 0.00124
Cl7 0.00136 -0.00034 0.00259
Cl8 -0.00149 0.00013 -0.00252
Cl9 0.00150 0.00043 0.00000
Cl10 -0.00203 -0.00052 -0.00166
Cl11 0.00131 0.00113 -0.00112
Cl12 0.00066 0.00213 0.00294
Cl13 -0.00127 0.00011 0.00109
Cl14 -0.00077 0.00007 0.00061
Cl15 0.00005 0.00107 0.00028
Cl16 0.00009 0.00001 0.00170
Cl17 0.00139 0.00056 -0.00071
Cl18 -0.00052 0.00066 0.00213
Cl19 -0.00008 0.00050 0.00140
Cl20 -0.00193 0.00027 -0.00092
Cl21 -0.00019 -0.00033 0.00009
Cl22 0.00618 0.00458 0.00205
Cl23 0.00044 -0.00109 -0.00095
Cl24 0.00083 0.00057 0.00080
Cl25 0.00052 0.00082 0.00144
Cl26 -0.00202 0.00057 -0.00023
Cl27 -0.00164 -0.00083 -0.00057
Cl28 -0.00105 0.00022 0.00139
Cl29 0.00249 0.00011 -0.00064
Cl30 -0.00183 0.00180 0.00115
Cl31 0.00007 -0.00090 0.00185
Cl32 -0.00144 0.00158 -0.00216
Cl33 0.00055 -0.00067 0.00059
Cl34 0.00017 -0.00093 -0.00040
Cl35 0.00035 -0.00112 -0.00182
Cl36 -0.00233 0.00064 0.00165
K1 0.00044 -0.00033 -0.00032
K2 0.00144 -0.00021 -0.00054
K3 0.00033 -0.00104 -0.00003
K4 -0.00148 0.00300 0.00000
V1 -0.00091 0.00093 -0.00390
V2 0.00077 0.00019 0.00007
V3 0.00195 -0.00259 0.00205
V4 0.00028 -0.00195 0.00375
V5 -0.00097 -0.00055 -0.00386
V6 -0.00117 -0.00009 0.00270
V7 0.00710 0.00126 -0.00719
V8 0.00031 0.00050 -0.00143
V9 0.00163 0.00018 -0.00238
V10 0.00145 -0.00060 0.00140
V11 0.00265 -0.00431 -0.00139
V12 -0.00072 -0.00048 -0.00151
Rb1 0.00210 -0.00023 0.00090
Rb2 0.00101 -0.00021 -0.00107
Rb3 -0.00133 0.00486 0.00010
Rb4 0.00179 -0.00063 -0.00149
Tl1 -0.02168 -0.00717 -0.00157
Tl2 0.00786 -0.00125 0.00396
Tl3 -0.00210 0.00128 0.00084
Tl4 0.00330 -0.00424 0.00168

Tl1 moved by -0.01500 -0.00006 0.00000; energy -139169.388574
Cl1 0.00125 0.00033 0.00122
Cl2 -0.00068 0.00056 -0.00071
Cl3 -0.00008 0.00061 -0.00118
Cl4 -0.00121 0.00086 0.00134
Cl5 0.00192 -0.00016 -0.00156
Cl6 -0.00120 -0.00003 0.00187
Cl7 0.00102 -0.00101 0.00136
Cl8 -0.00164 -0.00015 -0.00247
Cl9 0.00081 0.00021 0.00089
Cl10 -0.00123 0.00000 -0.00179
Cl11 0.00160 0.00120 -0.00157
Cl12 -0.00168 0.00206 0.00124
Cl13 0.00198 -0.00090 0.00060
Cl14 0.00173 0.00002 -0.00010
Cl15 -0.00264 0.00127 -0.00102
Cl16 -0.00037 0.00025 0.00153
Cl17 -0.00071 0.00036 0.00013
Cl18 -0.00175 -0.00088 0.00007
Cl19 0.00122 0.00137 0.00085
Cl20 -0.00197 0.00023 -0.00085
Cl21 0.00019 0.00003 0.00050
Cl22 -0.00923 -0.00247 -0.00242
Cl23 0.00052 -0.00112 -0.00144
Cl24 -0.00577 -0.00127 0.00172
Cl25 0.00091 -0.00090 0.00136
Cl26 -0.00080 -0.00020 -0.00097
Cl27 -0.00231 0.00024 -0.00107
Cl28 -0.00188 0.00032 0.00083
Cl29 0.00140 -0.00088 -0.00115
Cl30 -0.00146 0.00239 0.00111
Cl31 0.00007 -0.00148 0.00156
Cl32 -0.00125 0.00173 -0.00176
Cl33 0.00023 -0.00039 0.00047
Cl34 -0.00233 0.00312 0.00001
Cl35 0.00038 -0.00120 -0.00193
Cl36 -0.00121 0.00028 0.00159
K1 0.00029 -0.00023 -0.00015
K2 0.00155 -0.00056 -0.00012
K3 0.00209 -0.00085 0.00046
K4 0.00104 -0.00376 -0.00026
V1 0.00263 -0.00071 -0.00126
V2 0.00123 -0.00006 0.00065
V3 0.00011 0.00065 0.00171
V4 -0.00101 0.00114 -0.00209
V5 0.00419 -0.00188 0.00335
V6 -0.00110 -0.00022 0.00264
V7 -0.00578 -0.00043 0.00122
V8 -0.00410 -0.00090 -0.00135
V9 0.00199 -0.00096 -0.00220
V10 0.00131 -0.00046 0.00076
V11 -0.00048 0.00165 0.00176
V12 -0.00127 0.00047 -0.00140
Rb1 -0.00404 0.00143 0.00064
Rb2 0.00071 -0.00003 -0.00075
Rb3 0.00016 -0.00354 -0.00084
Rb4 0.00139 -0.00055 -0.00095
Tl1 0.02862 0.00363 -0.00143
Tl2 -0.00258 0.00205 -0.00110
Tl3 -0.00121 -0.00007 0.00265
Tl4 0.00044 -0.00020 -0.00019

Tl1 moved by 0.00596 0.01376 0.00000; energy -139169.388552
Cl1 -0.00110 0.00136 0.00071
Cl2 -0.00030 0.00085 -0.00068
Cl3 -0.00002 -0.00019 -0.00227
Cl4 -0.00119 0.00050 0.00157
Cl5 0.00041 -0.00150 -0.00055
Cl6 0.00078 0.00305 -0.00020
Cl7 0.00157 0.00033 0.00191
Cl8 -0.00155 -0.00018 -0.00249
Cl9 0.00134 0.00077 0.00044
Cl10 -0.00190 -0.00136 -0.00171
Cl11 0.00140 0.00106 -0.00112
Cl12 -0.00139 0.00755 0.00396
Cl13 0.00000 0.00029 0.00072
Cl14 0.00001 0.00069 0.00042
Cl15 -0.00089 0.00225 -0.00028
Cl16 -0.00029 0.00040 0.00130
Cl17 0.00113 0.00210 -0.00036
Cl18 -0.00057 0.00217 0.00265
Cl19 0.00026 0.00047 0.00154
Cl20 -0.00206 -0.00002 -0.00085
Cl21 -0.00014 -0.00035 -0.00021
Cl22 0.00375 0.00468 0.00160
Cl23 0.00038 -0.00087 -0.00120
Cl24 0.00141 0.00209 -0.00021
Cl25 0.00121 -0.00113 0.00128
Cl26 -0.00137 -0.00029 -0.00089
Cl27 -0.00201 -0.00094 -0.00014
Cl28 -0.00122 0.00026 0.00138
Cl29 0.00206 -0.00140 -0.00126
Cl30 -0.00212 0.00097 0.00108
Cl31 0.00011 -0.00179 0.00143
Cl32 -0.00136 0.00205 -0.00191
Cl33 0.00031 -0.00077 0.00095
Cl34 -0.00144 0.00476 -0.00120
Cl35 0.00040 -0.00121 -0.00193
Cl36 -0.00227 -0.00041 0.00178
K1 0.00035 -0.00017 -0.00036
K2 0.00156 0.00000 -0.00039
K3 0.00080 -0.00101 0.00083
K4 0.00240 0.00599 -0.00047
V1 0.00156 -0.00089 0.00071
V2 0.00078 0.00043 -0.00014
V3 0.00107 -0.00001 0.00186
V4 -0.00157 -0.00382 0.00069
V5 0.00047 -0.00132 -0.00328
V6 -0.00085 -0.00030 0.00316
V7 0.00234 -0.00144 -0.00605
V8 -0.00026 0.00091 -0.00074
V9 0.00221 0.00082 -0.00235
V10 0.00136 -0.00065 0.00104
V11 -0.00040 -0.00045 0.00283
V12 -0.00129 0.00239 -0.00196
Rb1 -0.00055 -0.00012 0.00133
Rb2 0.00085 -0.00023 -0.00077
Rb3 0.00256 0.00791 -0.00008
Rb4 0.00166 -0.00061 -0.00123
Tl1 -0.01113 -0.03348 -0.00210
Tl2 0.00354 -0.00086 0.00127
Tl3 -0.00119 0.00012 0.00091
Tl4 0.00039 0.00054 0.00005

Tl1 moved by -0.00596 -0.01376 0.00000; energy -139169.388558
Cl1 -0.00058 0.00006 0.00018
Cl2 -0.00108 0.00111 -0.00098
Cl3 0.00066 0.00083 -0.00079
Cl4 -0.00108 0.00096 0.00140
Cl5 0.00165 -0.00049 -0.00157
Cl6 -0.00155 -0.00183 0.00322
Cl7 0.00081 -0.00167 0.00204
Cl8 -0.00158 0.00015 -0.00249
Cl9 0.00097 -0.00013 0.00045
Cl10 -0.00137 0.00085 -0.00174
Cl11 0.00151 0.00126 -0.00157
Cl12 0.00029 -0.00319 0.00035
Cl13 0.00071 -0.00110 0.00096
Cl14 0.00096 -0.00061 0.00007
Cl15 -0.00170 0.00011 -0.00048
Cl16 0.00000 -0.00014 0.00193
Cl17 -0.00051 -0.00118 -0.00016
Cl18 -0.00168 -0.00238 -0.00045
Cl19 0.00087 0.00140 0.00072
Cl20 -0.00184 0.00053 -0.00091
Cl21 0.00013 0.00005 0.00080
Cl22 -0.00724 -0.00273 -0.00204
Cl23 0.00057 -0.00134 -0.00119
Cl24 -0.00621 -0.00272 0.00265
Cl25 0.00023 0.00105 0.00152
Cl26 -0.00144 0.00064 -0.00031
Cl27 -0.00194 0.00036 -0.00151
Cl28 -0.00171 0.00028 0.00084
Cl29 0.00183 0.00064 -0.00053
Cl30 -0.00116 0.00321 0.00118
Cl31 0.00003 -0.00060 0.00198
Cl32 -0.00133 0.00126 -0.00200
Cl33 0.00047 -0.00029 0.00012
Cl34 -0.00065 -0.00265 0.00084
Cl35 0.00033 -0.00112 -0.00182
Cl36 -0.00126 0.00132 0.00145
K1 0.00038 -0.00039 -0.00011
K2 0.00143 -0.00077 -0.00027
K3 0.00163 -0.00088 -0.00040
K4 -0.00272 -0.00663 0.00021
V1 0.00017 0.00110 -0.00582
V2 0.00122 -0.00030 0.00087
V3 0.00098 -0.00198 0.00191
V4 0.00078 0.00300 0.00101
V5 0.00273 -0.00111 0.00276
V6 -0.00141 -0.00001 0.00218
V7 -0.00107 0.00229 0.00016
V8 -0.00357 -0.00130 -0.00203
V9 0.00142 -0.00159 -0.00222
V10 0.00140 -0.00041 0.00111
V11 0.00258 -0.00216 -0.00248
V12 -0.00071 -0.00237 -0.00096
Rb1 -0.00141 0.00129 0.00018
Rb2 0.00086 -0.00002 -0.00105
Rb3 -0.00385 -0.00678 -0.00066
Rb4 0.00152 -0.00057 -0.00120
Tl1 0.01851 0.02987 -0.00090
Tl2 0.00173 0.00169 0.00156
Tl3 -0.00210 0.00108 0.00258
Tl4 0.00334 -0.00497 0.00144

Tl1 moved by 0.00156 0.00347 0.01451; energy -139169.388590
Cl1 -0.00139 0.00125 0.00180
Cl2 -0.00123 0.00158 -0.00110
Cl3 -0.00040 -0.00037 -0.00211
Cl4 -0.00124 0.00074 0.00053
Cl5 0.00124 -0.00069 -0.00064
Cl6 -0.00069 0.00014 0.00393
Cl7 0.00206 -0.00079 0.00076
Cl8 -0.00159 0.00058 -0.00312
Cl9 0.00122 0.00047 -0.00132
Cl10 -0.00168 -0.00041 -0.00029
Cl11 0.00171 0.00147 -0.00272
Cl12 -0.00155 0.00628 0.00581
Cl13 0.00029 -0.00046 0.00215
Cl14 -0.00004 0.00035 -0.00005
Cl15 -0.00042 0.00114 0.00075
Cl16 -0.00060 -0.00027 0.00017
Cl17 0.00046 0.00103 0.00240
Cl18 -0.00082 0.00156 0.00469
Cl19 0.00105 0.00128 0.00059
Cl20 -0.00196 0.00007 -0.00131
Cl21 -0.00008 -0.00057 -0.00126
Cl22 0.00196 0.00277 0.00400
Cl23 0.00042 -0.00137 -0.00277
Cl24 -0.00395 -0.00066 0.00407
Cl25 0.00061 -0.00017 0.00253
Cl26 -0.00148 -0.00022 -0.00087
Cl27 -0.00197 0.00039 -0.00100
Cl28 -0.00136 0.00087 -0.00011
Cl29 0.00205 -0.00129 -0.00061
Cl30 -0.00158 0.00177 0.00146
Cl31 0.00022 -0.00209 0.00100
Cl32 -0.00176 0.00142 -0.00249
Cl33 0.00039 -0.00015 -0.00064
Cl34 0.00009 -0.00015 0.00337
Cl35 -0.00001 -0.00105 -0.00351
Cl36 -0.00206 0.00032 0.00230
K1 0.00055 -0.00048 0.00104
K2 0.00133 -0.00035 0.00060
K3 0.00096 -0.00021 0.00233
K4 0.00065 0.00095 -0.00318
V1 0.00140 0.00280 0.00193
V2 0.00102 -0.00049 0.00165
V3 0.00121 -0.00129 0.00045
V4 0.00258 -0.00292 0.00359
V5 -0.00057 -0.00345 0.00235
V6 -0.00054 0.00020 0.00432
V7 -0.00090 -0.00130 -0.00631
V8 0.00061 0.00171 -0.00047
V9 0.00190 -0.00011 -0.00184
V10 0.00315 -0.00132 0.00505
V11 0.00010 0.00167 -0.00165
V12 -0.00043 -0.00203 -0.00091
Rb1 -0.00209 0.00110 0.00026
Rb2 0.00088 0.00001 0.00060
Rb3 0.00053 0.00272 -0.00339
Rb4 0.00164 -0.00062 0.00018
Tl1 -0.00012 -0.01050 -0.02729
Tl2 0.00237 -0.00051 0.00033
Tl3 -0.00253 0.00008 0.00434
Tl4 0.00044 -0.00044 -0.00036

Tl1 moved by -0.00156 -0.00347 -0.01451; energy -139169.388633
Cl1 -0.00028 0.00016 -0.00092
Cl2 -0.00014 0.00037 -0.00057
Cl3 0.00104 0.00101 -0.00093
Cl4 -0.00102 0.00072 0.00245
Cl5 0.00082 -0.00130 -0.00149
Cl6 -0.00007 0.00107 -0.00088
Cl7 0.00034 -0.00055 0.00319
Cl8 -0.00155 -0.00059 -0.00186
Cl9 0.00110 0.00016 0.00222
Cl10 -0.00157 -0.00010 -0.00317
Cl11 0.00120 0.00085 0.00004
Cl12 0.00046 -0.00185 -0.00150
Cl13 0.00042 -0.00035 -0.00050
Cl14 0.00102 -0.00027 0.00055
Cl15 -0.00209 0.00117 -0.00126
Cl16 0.00031 0.00053 0.00306
Cl17 0.00024 -0.00014 -0.00307
Cl18 -0.00151 -0.00186 -0.00264
Cl19 0.00009 0.00058 0.00167
Cl20 -0.00194 0.00043 -0.00045
Cl21 0.00007 0.00028 0.00186
Cl22 -0.00563 -0.00084 -0.00452
Cl23 0.00053 -0.00084 0.00038
Cl24 -0.00076 0.00004 -0.00169
Cl25 0.00083 0.00009 0.00025
Cl26 -0.00133 0.00059 -0.00034
Cl27 -0.00197 -0.00097 -0.00064
Cl28 -0.00156 -0.00033 0.00233
Cl29 0.00184 0.00054 -0.00119
Cl30 -0.00171 0.00242 0.00080
Cl31 -0.00009 -0.00030 0.00241
Cl32 -0.00094 0.00188 -0.00141
Cl33 0.00040 -0.00091 0.00171
Cl34 -0.00227 0.00240 -0.00381
Cl35 0.00074 -0.00128 -0.00025
Cl36 -0.00148 0.00058 0.00094
K1 0.00019 -0.00008 -0.00151
K2 0.00167 -0.00042 -0.00126
K3 0.00147 -0.00169 -0.00192
K4 -0.00103 -0.00175 0.00292
V1 0.00032 -0.00251 -0.00702
V2 0.00098 0.00062 -0.00094
V3 0.00084 -0.00069 0.00335
V4 -0.00341 0.00215 -0.00193
V5 0.00370 0.00098 -0.00288
V6 -0.00171 -0.00051 0.00101
V7 0.00219 0.00217 0.00050
V8 -0.00447 -0.00214 -0.00230
V9 0.00173 -0.00065 -0.00275
V10 -0.00036 0.00025 -0.00285
V11 0.00208 -0.00432 0.00208
V12 -0.00158 0.00206 -0.00200
Rb1 0.00012 0.00007 0.00123
Rb2 0.00084 -0.00025 -0.00243
Rb3 -0.00171 -0.00136 0.00270
Rb4 0.00154 -0.00056 -0.00262
Tl1 0.00767 0.00674 0.02443
Tl2 0.00291 0.00134 0.00248
Tl3 -0.00076 0.00114 -0.00086
Tl4 0.00328 -0.00397 0.00183

Tl2 moved by 0.01500 0.00006 0.00000; energy -139169.388676
Cl1 -0.00060 0.00043 0.00077
Cl2 -0.00061 0.00087 -0.00088
Cl3 0.00015 0.00126 -0.00162
Cl4 -0.00181 0.00120 0.00099
Cl5 0.00110 -0.00082 -0.00138
Cl6 -0.00038 0.00056 0.00148
Cl7 0.00022 -0.00160 0.00158
Cl8 -0.00088 0.00053 -0.00383
Cl9 0.00109 0.00034 0.00034
Cl10 -0.00208 -0.00049 -0.00159
Cl11 0.00127 0.00101 -0.00116
Cl12 -0.00042 0.00178 0.00215
Cl13 0.00177 -0.00055 0.00037
Cl14 0.00063 -0.00011 0.00017
Cl15 -0.00325 0.00152 0.00025
Cl16 -0.00014 0.00052 0.00173
Cl17 0.00033 0.00093 -0.00068
Cl18 -0.00132 -0.00022 0.00118
Cl19 0.00168 0.00098 0.00205
Cl20 -0.00226 -0.00007 -0.00082
Cl21 -0.00012 -0.00015 0.00020
Cl22 -0.00150 0.00061 -0.00110
Cl23 0.00052 -0.00109 -0.00132
Cl24 0.00294 0.00151 -0.00076
Cl25 0.00117 -0.00053 0.00113
Cl26 -0.00096 0.00017 -0.00092
Cl27 -0.00361 0.00018 -0.00111
Cl28 -0.00275 0.00028 0.00075
Cl29 0.00156 -0.00086 -0.00140
Cl30 -0.00159 0.00220 0.00133
Cl31 0.00084 -0.00061 0.00159
Cl32 -0.00044 0.00196 -0.00187
Cl33 0.00036 -0.00046 0.00016
Cl34 0.00420 0.00272 0.00178
Cl35 0.00058 -0.00110 -0.00153
Cl36 0.00070 -0.00105 0.00086
K1 -0.00053 -0.00042 0.00012
K2 0.00170 -0.00041 -0.00018
K3 0.00133 -0.00103 0.00038
K4 0.00046 -0.00157 -0.00070
V1 0.00168 -0.00151 -0.00290
V2 0.00322 0.00066 0.00048
V3 0.00081 -0.00042 0.00196
V4 -0.00033 -0.00033 0.00079
V5 0.00810 -0.00019 0.00354
V6 -0.00083 -0.00056 0.00284
V7 -0.00097 0.00132 -0.00177
V8 -0.00175 -0.00021 -0.00173
V9 0.00365 -0.00380 -0.00043
V10 0.00200 -0.00199 -0.00170
V11 -0.00152 -0.00087 0.00374
V12 -0.00135 0.00005 -0.00114
Rb1 -0.00211 0.00409 0.00050
Rb2 0.00081 0.00003 -0.00072
Rb3 0.00244 -0.00028 -0.00198
Rb4 0.00134 -0.00010 -0.00044
Tl1 0.00896 -0.00307 -0.00198
Tl2 -0.02146 -0.00401 0.00032
Tl3 -0.00147 0.00048 0.00213
Tl4 -0.00056 0.00230 0.00001

Tl2 moved by -0.01500 -0.00006 0.00000; energy -139169.388599
Cl1 -0.00107 0.00099 0.00013
Cl2 -0.00077 0.00109 -0.00078
Cl3 0.00048 -0.00061 -0.00143
Cl4 -0.00047 0.00027 0.00198
Cl5 0.00097 -0.00117 -0.00074
Cl6 -0.00038 0.00054 0.00168
Cl7 0.00217 0.00025 0.00236
Cl8 -0.00233 -0.00062 -0.00105
Cl9 0.00122 0.00030 0.00056
Cl10 -0.00118 -0.00002 -0.00186
Cl11 0.00164 0.00131 -0.00153
Cl12 -0.00056 0.00234 0.00198
Cl13 -0.00106 -0.00027 0.00127
Cl14 0.00034 0.00019 0.00032
Cl15 0.00061 0.00083 -0.00103
Cl16 -0.00016 -0.00026 0.00150
Cl17 0.00027 0.00000 0.00018
Cl18 -0.00086 0.00006 0.00113
Cl19 -0.00046 0.00086 0.00029
Cl20 -0.00163 0.00058 -0.00095
Cl21 0.00011 -0.00014 0.00039
Cl22 -0.00237 0.00135 0.00055
Cl23 0.00044 -0.00111 -0.00106
Cl24 -0.00692 -0.00193 0.00295
Cl25 0.00027 0.00046 0.00166
Cl26 -0.00185 0.00018 -0.00028
Cl27 -0.00034 -0.00074 -0.00054
Cl28 -0.00018 0.00027 0.00146
Cl29 0.00233 0.00010 -0.00039
Cl30 -0.00170 0.00199 0.00093
Cl31 -0.00070 -0.00178 0.00182
Cl32 -0.00227 0.00139 -0.00201
Cl33 0.00042 -0.00061 0.00092
Cl34 -0.00677 -0.00054 -0.00244
Cl35 0.00014 -0.00122 -0.00222
Cl36 -0.00418 0.00185 0.00236
K1 0.00125 -0.00015 -0.00059
K2 0.00130 -0.00036 -0.00048
K3 0.00109 -0.00086 0.00005
K4 -0.00083 0.00080 0.00045
V1 0.00006 0.00177 -0.00222
V2 -0.00120 -0.00052 0.00025
V3 0.00124 -0.00155 0.00181
V4 -0.00046 -0.00049 0.00089
V5 -0.00487 -0.00226 -0.00398
V6 -0.00142 0.00020 0.00249
V7 0.00224 -0.00048 -0.00408
V8 -0.00208 -0.00019 -0.00103
V9 -0.00002 0.00300 -0.00414
V10 0.00082 0.00093 0.00389
V11 0.00372 -0.00176 -0.00339
V12 -0.00066 -0.00002 -0.00178
Rb1 0.00009 -0.00291 0.00102
Rb2 0.00091 -0.00027 -0.00110
Rb3 -0.00364 0.00158 0.00123
Rb4 0.00183 -0.00108 -0.00200
Tl1 -0.00148 -0.00050 -0.00090
Tl2 0.02639 0.00496 0.00267
Tl3 -0.00182 0.00072 0.00135
Tl4 0.00433 -0.00673 0.00150

Tl2 moved by 0.00596 0.01376 0.00000; energy -139169.388606
Cl1 -0.00116 0.00014 0.00111
Cl2 -0.00073 0.00074 -0.00084
Cl3 0.00084 -0.00077 -0.00136
Cl4 -0.00110 0.00033 0.00182
Cl5 0.00091 -0.00162 -0.00071
Cl6 -0.00036 0.00024 0.00167
Cl7 0.00050 -0.00126 0.00155
Cl8 -0.00064 0.00212 -0.00483
Cl9 0.00112 0.00025 0.00060
Cl10 -0.00254 -0.00144 -0.00238
Cl11 0.00129 0.00096 -0.00081
Cl12 -0.00014 0.00033 0.00207
Cl13 0.00075 0.00060 0.00089
Cl14 0.00033 0.00021 0.00051
Cl15 -0.00144 0.00172 -0.00063
Cl16 0.00026 -0.00005 0.00150
Cl17 0.00055 0.00139 -0.00011
Cl18 -0.00101 0.00020 0.00132
Cl19 0.00100 0.00273 0.00092
Cl20 -0.00274 -0.00101 -0.00044
Cl21 -0.00003 -0.00010 0.00020
Cl22 -0.00239 0.00484 -0.00124
Cl23 0.00044 -0.00142 -0.00159
Cl24 0.00168 0.00244 -0.00063
Cl25 0.00068 -0.00054 0.00057
Cl26 -0.00116 0.00028 -0.00091
Cl27 -0.00234 0.00048 -0.00066
Cl28 -0.00190 0.00090 0.00090
Cl29 0.00169 -0.00067 -0.00133
Cl30 -0.00163 0.00217 0.00091
Cl31 0.00031 -0.00215 0.00222
Cl32 -0.00015 0.00335 -0.00058
Cl33 0.00046 -0.00055 0.00044
Cl34 0.00416 0.00382 0.00278
Cl35 0.00049 -0.00071 -0.00199
Cl36 -0.00391 0.00521 0.00360
K1 -0.00001 -0.00033 -0.00074
K2 0.00154 -0.00037 -0.00032
K3 0.00121 -0.00105 0.00035
K4 -0.00088 0.00122 0.00027
V1 0.00084 0.00127 -0.00278
V2 0.00253 0.00092 -0.00034
V3 0.00137 0.00020 0.00220
V4 -0.00015 -0.00039 0.00035
V5 0.00337 -0.00307 0.00273
V6 -0.00134 0.00231 0.00306
V7 0.00137 -0.00030 -0.00578
V8 -0.00194 -0.00044 -0.00135
V9 0.00018 0.00027 -0.00504
V10 0.00018 -0.00371 0.00139
V11 0.00003 -0.00165 0.00303
V12 -0.00124 0.00036 -0.00094
Rb1 0.00163 0.00762 0.00088
Rb2 0.00092 0.00024 -0.00098
Rb3 -0.00016 -0.00046 -0.00027
Rb4 0.00187 -0.00090 -0.00060
Tl1 0.00429 -0.00294 -0.00221
Tl2 -0.01091 -0.02757 0.00046
Tl3 -0.00165 0.00076 0.00156
Tl4 0.00490 0.00486 0.00056

Tl2 moved by -0.00596 -0.01376 0.00000; energy -139169.388563
Cl1 -0.00051 0.00128 -0.00020
Cl2 -0.00065 0.00123 -0.00083
Cl3 -0.00020 0.00141 -0.00169
Cl4 -0.00117 0.00113 0.00115
Cl5 0.00116 -0.00036 -0.00141
Cl6 -0.00040 0.00087 0.00148
Cl7 0.00188 -0.00008 0.00240
Cl8 -0.00257 -0.00219 -0.00002
Cl9 0.00119 0.00039 0.00029
Cl10 -0.00071 0.00093 -0.00105
Cl11 0.00163 0.00135 -0.00187
Cl12 -0.00085 0.00381 0.00206
Cl13 -0.00005 -0.00141 0.00077
Cl14 0.00064 -0.00013 -0.00001
Cl15 -0.00115 0.00064 -0.00013
Cl16 -0.00054 0.00032 0.00173
Cl17 0.00006 -0.00046 -0.00039
Cl18 -0.00117 -0.00035 0.00099
Cl19 0.00016 -0.00087 0.00135
Cl20 -0.00115 0.00152 -0.00134
Cl21 0.00003 -0.00019 0.00039
Cl22 -0.00151 -0.00277 0.00062
Cl23 0.00051 -0.00078 -0.00081
Cl24 -0.00602 -0.00298 0.00289
Cl25 0.00076 0.00046 0.00223
Cl26 -0.00166 0.00007 -0.00029
Cl27 -0.00160 -0.00107 -0.00098
Cl28 -0.00102 -0.00036 0.00132
Cl29 0.00221 -0.00010 -0.00047
Cl30 -0.00166 0.00201 0.00135
Cl31 -0.00018 -0.00023 0.00118
Cl32 -0.00255 0.00005 -0.00322
Cl33 0.00033 -0.00052 0.00063
Cl34 -0.00660 -0.00154 -0.00336
Cl35 0.00023 -0.00161 -0.00176
Cl36 0.00055 -0.00452 -0.00042
K1 0.00074 -0.00023 0.00026
K2 0.00146 -0.00040 -0.00034
K3 0.00121 -0.00084 0.00008
K4 0.00050 -0.00198 -0.00052
V1 0.00089 -0.00106 -0.00234
V2 -0.00054 -0.00078 0.00107
V3 0.00067 -0.00218 0.00157
V4 -0.00064 -0.00044 0.00133
V5 -0.00019 0.00062 -0.00324
V6 -0.00093 -0.00263 0.00228
V7 -0.00009 0.00113 -0.00010
V8 -0.00190 0.00005 -0.00141
V9 0.00345 -0.00101 0.00047
V10 0.00260 0.00264 0.00076
V11 0.00216 -0.00097 -0.00266
V12 -0.00076 -0.00033 -0.00198
Rb1 -0.00353 -0.00630 0.00063
Rb2 0.00080 -0.00049 -0.00084
Rb3 -0.00105 0.00179 -0.00046
Rb4 0.00131 -0.00029 -0.00184
Tl1 0.00316 -0.00067 -0.00065
Tl2 0.01612 0.02842 0.00252
Tl3 -0.00164 0.00044 0.00193
Tl4 -0.00123 -0.00943 0.00093

Tl2 moved by 0.00156 0.00347 0.01451; energy -139169.388642
Cl1 -0.00040 0.00117 0.00031
Cl2 -0.00065 0.00096 -0.00151
Cl3 0.00065 -0.00006 -0.00050
Cl4 -0.00114 0.00103 0.00119
Cl5 0.00084 -0.00052 -0.00175
Cl6 -0.00031 0.00059 0.00102
Cl7 0.00058 -0.00140 0.00222
Cl8 -0.00145 -0.00014 0.00054
Cl9 0.00131 0.00037 -0.00058
Cl10 -0.00152 -0.00059 -0.00107
Cl11 0.00172 0.00155 -0.00269
Cl12 -0.00048 0.00189 0.00352
Cl13 -0.00014 0.00005 0.00141
Cl14 0.00080 0.00051 -0.00093
Cl15 -0.00089 0.00092 0.00103
Cl16 0.00061 -0.00054 0.00128
Cl17 -0.00049 0.00129 -0.00140
Cl18 -0.00071 0.00032 0.00062
Cl19 0.00105 0.00127 0.00466
Cl20 -0.00254 -0.00008 -0.00026
Cl21 0.00036 -0.00043 -0.00134
Cl22 -0.00193 0.00007 0.00200
Cl23 0.00040 -0.00164 -0.00275
Cl24 -0.00370 -0.00053 0.00471
Cl25 0.00067 -0.00095 0.00116
Cl26 -0.00137 -0.00040 -0.00200
Cl27 -0.00225 0.00019 0.00039
Cl28 -0.00124 0.00024 0.00070
Cl29 0.00137 -0.00097 -0.00170
Cl30 -0.00162 0.00148 0.00056
Cl31 0.00034 -0.00080 0.00247
Cl32 -0.00025 0.00253 0.00106
Cl33 0.00041 -0.00052 -0.00082
Cl34 0.00369 0.00305 0.00439
Cl35 0.00049 -0.00115 -0.00377
Cl36 -0.00304 0.00342 0.00566
K1 0.00041 -0.00108 0.00154
K2 0.00132 -0.00031 0.00097
K3 0.00111 -0.00080 0.00159
K4 0.00005 -0.00053 -0.00055
V1 0.00068 0.00099 -0.00404
V2 -0.00068 -0.00148 0.00097
V3 0.00119 -0.00072 0.00221
V4 -0.00078 -0.00085 0.00193
V5 0.00420 -0.00027 -0.00222
V6 -0.00167 0.00310 0.00354
V7 0.00062 -0.00252 -0.00037
V8 -0.00366 0.00065 0.00243
V9 0.00206 -0.00340 -0.00544
V10 -0.00223 0.00030 0.00394
V11 0.00256 0.00071 0.00438
V12 -0.00115 0.00063 -0.00006
Rb1 -0.00048 0.00257 -0.00209
Rb2 0.00100 -0.00008 0.00006
Rb3 -0.00072 0.00094 -0.00100
Rb4 0.00227 -0.00019 0.00104
Tl1 0.00633 -0.00330 -0.00266
Tl2 -0.00190 -0.00722 -0.02403
Tl3 -0.00186 0.00054 0.00355
Tl4 0.00218 0.00013 -0.00352

Tl2 moved by -0.00156 -0.00347 -0.01451; energy -139169.388590
Cl1 -0.00127 0.00024 0.00058
Cl2 -0.00072 0.00100 -0.00016
Cl3 0.00000 0.00070 -0.00253
Cl4 -0.00113 0.00043 0.00179
Cl5 0.00123 -0.00146 -0.00038
Cl6 -0.00045 0.00052 0.00212
Cl7 0.00179 0.00005 0.00175
Cl8 -0.00175 0.00005 -0.00541
Cl9 0.00101 0.00026 0.00147
Cl10 -0.00174 0.00008 -0.00239
Cl11 0.00119 0.00076 0.00001
Cl12 -0.00050 0.00223 0.00061
Cl13 0.00091 -0.00088 0.00002
Cl14 0.00017 -0.00043 0.00143
Cl15 -0.00170 0.00144 -0.00178
Cl16 -0.00089 0.00080 0.00195
Cl17 0.00111 -0.00037 0.00089
Cl18 -0.00149 -0.00048 0.00168
Cl19 0.00020 0.00055 -0.00222
Cl20 -0.00136 0.00058 -0.00150
Cl21 -0.00036 0.00013 0.00193
Cl22 -0.00192 0.00193 -0.00257
Cl23 0.00056 -0.00057 0.00036
Cl24 -0.00083 -0.00005 -0.00237
Cl25 0.00077 0.00088 0.00163
Cl26 -0.00144 0.00077 0.00080
Cl27 -0.00169 -0.00078 -0.00202
Cl28 -0.00167 0.00030 0.00152
Cl29 0.00253 0.00021 -0.00010
Cl30 -0.00167 0.00272 0.00170
Cl31 -0.00021 -0.00158 0.00094
Cl32 -0.00244 0.00096 -0.00475
Cl33 0.00037 -0.00055 0.00188
Cl34 -0.00622 -0.00085 -0.00500
Cl35 0.00025 -0.00118 0.00001
Cl36 -0.00043 -0.00263 -0.00241
K1 0.00032 0.00051 -0.00200
K2 0.00167 -0.00047 -0.00163
K3 0.00132 -0.00109 -0.00117
K4 -0.00043 -0.00023 0.00031
V1 0.00105 -0.00077 -0.00111
V2 0.00267 0.00160 -0.00025
V3 0.00085 -0.00126 0.00158
V4 -0.00001 0.00003 -0.00024
V5 -0.00099 -0.00215 0.00162
V6 -0.00060 -0.00337 0.00180
V7 0.00064 0.00343 -0.00550
V8 -0.00015 -0.00106 -0.00523
V9 0.00156 0.00261 0.00080
V10 0.00494 -0.00136 -0.00175
V11 -0.00043 -0.00337 -0.00404
V12 -0.00085 -0.00061 -0.00285
Rb1 -0.00148 -0.00143 0.00357
Rb2 0.00072 -0.00016 -0.00188
Rb3 -0.00049 0.00039 0.00029
Rb4 0.00092 -0.00098 -0.00346
Tl1 0.00111 -0.00030 -0.00017
Tl2 0.00735 0.00812 0.02688
Tl3 -0.00144 0.00067 -0.00005
Tl4 0.00159 -0.00453 0.00502

Tl3 moved by 0.01500 0.00006 0.00000; energy -139169.388594
Cl1 -0.00212 0.00072 0.00082
Cl2 -0.00242 0.00148 -0.00051
Cl3 0.00055 0.00018 -0.00143
Cl4 0.00036 0.00054 0.00207
Cl5 0.00202 0.00017 0.00048
Cl6 0.00089 0.00039 0.00095
Cl7 0.00113 -0.00067 0.00204
Cl8 -0.00201 -0.00059 -0.00173
Cl9 0.00789 0.00254 0.00319
Cl10 -0.00182 -0.00043 -0.00189
Cl11 0.00684 0.00294 -0.00252
Cl12 -0.00057 0.00214 0.00236
Cl13 0.00032 0.00003 0.00077
Cl14 -0.00154 0.00042 -0.00045
Cl15 -0.00120 0.00104 -0.00020
Cl16 0.00029 -0.00019 0.00128
Cl17 0.00105 0.00097 -0.00049
Cl18 -0.00198 -0.00095 0.00170
Cl19 0.00062 0.00105 0.00091
Cl20 -0.00179 0.00059 -0.00017
Cl21 -0.00035 -0.00024 0.00034
Cl22 -0.00152 0.00105 -0.00066
Cl23 0.00210 -0.00202 -0.00078
Cl24 -0.00251 -0.00033 0.00140
Cl25 0.00005 0.00038 0.00190
Cl26 -0.00165 0.00113 -0.00051
Cl27 -0.00151 -0.00032 -0.00050
Cl28 -0.00098 -0.00031 0.00130
Cl29 0.00177 -0.00067 -0.00085
Cl30 -0.00106 0.00266 0.00150
Cl31 -0.00010 -0.00122 0.00152
Cl32 -0.00124 0.00193 -0.00164
Cl33 0.00290 -0.00335 0.00167
Cl34 -0.00093 0.00101 -0.00007
Cl35 0.00006 -0.00150 -0.00202
Cl36 -0.00189 0.00053 0.00169
K1 0.00363 -0.00127 0.00129
K2 0.00033 0.00338 0.00020
K3 -0.00012 0.00244 0.00049
K4 -0.00107 -0.00047 -0.00044
V1 0.00085 0.00020 -0.00256
V2 -0.00194 0.00073 -0.00363
V3 0.00329 -0.00029 0.00182
V4 0.00609 0.00048 -0.00339
V5 0.00133 -0.00116 -0.00053
V6 -0.00299 0.00082 0.00127
V7 0.00131 -0.00116 0.00001
V8 -0.00094 -0.00188 -0.00127
V9 0.00193 -0.00042 -0.00186
V10 0.00104 0.00013 0.00091
V11 0.00137 -0.00179 0.00006
V12 0.00091 -0.00317 -0.00357
Rb1 -0.00084 0.00051 0.00054
Rb2 0.00419 -0.00105 -0.00078
Rb3 -0.00065 0.00082 -0.00062
Rb4 0.00240 -0.00186 -0.00058
Tl1 0.00329 -0.00112 -0.00247
Tl2 0.00282 0.00034 0.00120
Tl3 -0.02803 -0.00299 0.00217
Tl4 0.00218 -0.00229 0.00027

Tl3 moved by -0.01500 -0.00006 0.00000; energy -139169.388641
Cl1 0.00046 0.00069 0.00006
Cl2 0.00105 0.00046 -0.00117
Cl3 0.00009 0.00047 -0.00162
Cl4 -0.00263 0.00093 0.00087
Cl5 0.00014 -0.00208 -0.00247
Cl6 -0.00172 0.00075 0.00228
Cl7 0.00126 -0.00067 0.00192
Cl8 -0.00113 0.00057 -0.00325
Cl9 -0.00629 -0.00207 -0.00245
Cl10 -0.00143 -0.00008 -0.00156
Cl11 -0.00356 -0.00048 -0.00040
Cl12 -0.00041 0.00200 0.00177
Cl13 0.00040 -0.00084 0.00090
Cl14 0.00256 -0.00033 0.00093
Cl15 -0.00139 0.00131 -0.00057
Cl16 -0.00058 0.00045 0.00196
Cl17 -0.00042 -0.00008 0.00003
Cl18 -0.00021 0.00081 0.00059
Cl19 0.00052 0.00082 0.00135
Cl20 -0.00209 -0.00007 -0.00160
Cl21 0.00035 -0.00004 0.00025
Cl22 -0.00229 0.00086 0.00016
Cl23 -0.00112 -0.00024 -0.00167
Cl24 -0.00210 -0.00025 0.00091
Cl25 0.00139 -0.00047 0.00089
Cl26 -0.00115 -0.00078 -0.00069
Cl27 -0.00243 -0.00026 -0.00114
Cl28 -0.00194 0.00085 0.00092
Cl29 0.00212 -0.00010 -0.00095
Cl30 -0.00223 0.00153 0.00076
Cl31 0.00023 -0.00116 0.00190
Cl32 -0.00145 0.00137 -0.00228
Cl33 -0.00218 0.00241 -0.00062
Cl34 -0.00130 0.00129 -0.00033
Cl35 0.00066 -0.00084 -0.00173
Cl36 -0.00165 0.00039 0.00154
K1 -0.00290 0.00073 -0.00178
K2 0.00264 -0.00416 -0.00085
K3 0.00260 -0.00433 -0.00005
K4 0.00070 -0.00029 0.00019
V1 0.00088 0.00003 -0.00258
V2 0.00390 -0.00060 0.00433
V3 -0.00128 -0.00168 0.00197
V4 -0.00692 -0.00129 0.00516
V5 0.00186 -0.00129 0.00000
V6 0.00074 -0.00113 0.00409
V7 -0.00008 0.00201 -0.00587
V8 -0.00290 0.00145 -0.00149
V9 0.00171 -0.00035 -0.00271
V10 0.00173 -0.00119 0.00126
V11 0.00079 -0.00080 0.00031
V12 -0.00291 0.00323 0.00066
Rb1 -0.00113 0.00067 0.00097
Rb2 -0.00249 0.00079 -0.00107
Rb3 -0.00055 0.00050 -0.00011
Rb4 0.00077 0.00069 -0.00186
Tl1 0.00418 -0.00249 -0.00039
Tl2 0.00246 0.00050 0.00163
Tl3 0.02516 0.00405 0.00149
Tl4 0.00155 -0.00213 0.00121

Tl3 moved by 0.00596 0.01376 0.00000; energy -139169.388543
Cl1 -0.00132 0.00138 0.00061
Cl2 -0.00096 0.00174 -0.00102
Cl3 0.00016 0.00060 -0.00189
Cl4 -0.00071 0.00186 0.00147
Cl5 0.00202 0.00174 0.00100
Cl6 0.00040 0.00228 0.00142
Cl7 0.00118 -0.00097 0.00188
Cl8 -0.00190 -0.00050 -0.00194
Cl9 0.00590 0.00345 0.00253
Cl10 -0.00179 -0.00046 -0.00229
Cl11 0.00641 0.00440 -0.00327
Cl12 -0.00060 0.00230 0.00200
Cl13 0.00074 -0.00055 0.00101
Cl14 0.00030 0.00067 0.00060
Cl15 -0.00136 0.00090 -0.00030
Cl16 -0.00053 -0.00043 0.00087
Cl17 0.00139 0.00285 -0.00197
Cl18 -0.00175 -0.00060 0.00170
Cl19 0.00057 0.00093 0.00135
Cl20 -0.00152 0.00137 -0.00097
Cl21 -0.00030 -0.00134 0.00035
Cl22 -0.00170 0.00139 -0.00025
Cl23 -0.00109 0.00546 0.00120
Cl24 -0.00237 -0.00041 0.00135
Cl25 0.00080 -0.00052 0.00103
Cl26 -0.00090 -0.00102 -0.00073
Cl27 -0.00172 -0.00027 -0.00053
Cl28 -0.00155 -0.00040 0.00187
Cl29 0.00150 -0.00152 -0.00089
Cl30 -0.00156 0.00093 0.00069
Cl31 0.00006 -0.00088 0.00158
Cl32 -0.00144 0.00096 -0.00241
Cl33 -0.00114 0.00509 -0.00155
Cl34 -0.00117 0.00091 0.00022
Cl35 0.00008 -0.00241 -0.00175
Cl36 -0.00174 0.00041 0.00155
K1 0.00083 -0.00127 -0.00044
K2 0.00442 0.00630 -0.00007
K3 0.00385 0.00539 -0.00013
K4 -0.00060 -0.00044 0.00055
V1 0.00113 0.00001 -0.00203
V2 -0.00024 -0.00017 -0.00296
V3 0.00271 0.00017 0.00265
V4 0.00131 -0.00239 -0.00228
V5 0.00138 -0.00077 -0.00083
V6 -0.00031 -0.00117 0.00625
V7 -0.00055 -0.00309 -0.00317
V8 -0.00183 0.00094 -0.00146
V9 0.00180 -0.00063 -0.00225
V10 0.00185 0.00083 0.00092
V11 0.00074 0.00109 -0.00028
V12 -0.00277 0.00100 0.00170
Rb1 -0.00099 0.00050 0.00094
Rb2 0.00122 -0.00093 -0.00036
Rb3 -0.00053 0.00104 -0.00041
Rb4 0.00071 0.00124 -0.00164
Tl1 0.00417 -0.00227 -0.00223
Tl2 0.00260 0.00059 0.00123
Tl3 -0.01529 -0.03306 0.00098
Tl4 0.00199 -0.00225 0.00080

Tl3 moved by -0.00596 -0.01376 0.00000; energy -139169.388546
Cl1 -0.00036 0.00003 0.00029
Cl2 -0.00042 0.00022 -0.00065
Cl3 0.00048 0.00004 -0.00116
Cl4 -0.00155 -0.00040 0.00150
Cl5 0.00013 -0.00366 -0.00299
Cl6 -0.00118 -0.00116 0.00174
Cl7 0.00120 -0.00037 0.00207
Cl8 -0.00123 0.00048 -0.00304
Cl9 -0.00388 -0.00285 -0.00170
Cl10 -0.00147 -0.00005 -0.00117
Cl11 -0.00327 -0.00202 0.00042
Cl12 -0.00038 0.00183 0.00213
Cl13 -0.00004 -0.00026 0.00067
Cl14 0.00068 -0.00059 -0.00010
Cl15 -0.00123 0.00145 -0.00047
Cl16 0.00025 0.00069 0.00237
Cl17 -0.00077 -0.00203 0.00159
Cl18 -0.00043 0.00044 0.00061
Cl19 0.00056 0.00094 0.00090
Cl20 -0.00237 -0.00086 -0.00079
Cl21 0.00030 0.00104 0.00024
Cl22 -0.00212 0.00052 -0.00025
Cl23 0.00217 -0.00790 -0.00379
Cl24 -0.00224 -0.00018 0.00096
Cl25 0.00064 0.00045 0.00176
Cl26 -0.00191 0.00138 -0.00048
Cl27 -0.00223 -0.00031 -0.00111
Cl28 -0.00137 0.00094 0.00035
Cl29 0.00239 0.00076 -0.00091
Cl30 -0.00172 0.00325 0.00157
Cl31 0.00007 -0.00151 0.00183
Cl32 -0.00125 0.00234 -0.00151
Cl33 0.00175 -0.00592 0.00257
Cl34 -0.00105 0.00139 -0.00063
Cl35 0.00064 0.00008 -0.00200
Cl36 -0.00180 0.00051 0.00168
K1 -0.00009 0.00071 -0.00003
K2 -0.00136 -0.00692 -0.00058
K3 -0.00149 -0.00742 0.00056
K4 0.00021 -0.00032 -0.00080
V1 0.00060 0.00023 -0.00310
V2 0.00222 0.00028 0.00367
V3 -0.00066 -0.00215 0.00113
V4 -0.00209 0.00158 0.00398
V5 0.00180 -0.00167 0.00029
V6 -0.00196 0.00088 -0.00093
V7 0.00183 0.00394 -0.00273
V8 -0.00200 -0.00133 -0.00131
V9 0.00185 -0.00015 -0.00231
V10 0.00092 -0.00189 0.00124
V11 0.00143 -0.00372 0.00066
V12 0.00077 -0.00100 -0.00459
Rb1 -0.00097 0.00068 0.00057
Rb2 0.00049 0.00069 -0.00146
Rb3 -0.00067 0.00028 -0.00032
Rb4 0.00247 -0.00241 -0.00080
Tl1 0.00328 -0.00133 -0.00063
Tl2 0.00268 0.00024 0.00160
Tl3 0.01203 0.03426 0.00270
Tl4 0.00174 -0.00218 0.00069

Tl3 moved by 0.00156 0.00347 0.01451; energy -139169.388614
Cl1 -0.00135 0.00105 0.00012
Cl2 -0.00068 0.00094 0.00032
Cl3 -0.00013 -0.00005 -0.00294
Cl4 -0.00035 0.00072 0.00250
Cl5 0.00188 0.00129 0.00307
Cl6 -0.00072 0.00145 0.00476
Cl7 0.00125 -0.00086 0.00149
Cl8 -0.00094 0.00034 -0.00331
Cl9 0.00485 0.00197 0.00486
Cl10 -0.00191 -0.00071 -0.00340
Cl11 -0.00058 0.00068 0.00178
Cl12 -0.00051 0.00179 0.00059
Cl13 -0.00013 0.00016 0.00039
Cl14 -0.00002 0.00061 0.00166
Cl15 -0.00139 0.00115 -0.00132
Cl16 -0.00088 -0.00057 0.00103
Cl17 0.00005 -0.00027 0.00236
Cl18 -0.00087 0.00026 0.00155
Cl19 0.00036 0.00164 0.00051
Cl20 -0.00092 0.00027 -0.00227
Cl21 -0.00021 -0.00040 0.00164
Cl22 -0.00193 0.00133 -0.00215
Cl23 -0.00133 0.00453 0.00329
Cl24 -0.00203 -0.00002 -0.00010
Cl25 0.00072 -0.00052 0.00090
Cl26 -0.00145 -0.00005 0.00037
Cl27 -0.00187 0.00031 -0.00200
Cl28 -0.00153 0.00095 0.00094
Cl29 0.00196 -0.00080 -0.00060
Cl30 -0.00153 0.00105 0.00136
Cl31 -0.00045 -0.00144 0.00091
Cl32 -0.00129 0.00057 -0.00288
Cl33 0.00131 -0.00176 0.00370
Cl34 -0.00142 0.00164 -0.00157
Cl35 0.00024 -0.00145 -0.00118
Cl36 -0.00214 0.00059 0.00019
K1 0.00040 -0.00106 -0.00095
K2 0.00257 0.00139 -0.00328
K3 0.00218 0.00049 -0.00283
K4 -0.00042 0.00034 0.00204
V1 0.00143 0.00044 -0.00096
V2 -0.00120 -0.00226 0.00316
V3 0.00362 0.00103 0.00302
V4 -0.00204 -0.00221 -0.00261
V5 0.00168 -0.00169 0.00092
V6 -0.00054 0.00247 0.00733
V7 0.00365 -0.00232 -0.00009
V8 -0.00179 -0.00035 -0.00273
V9 0.00363 -0.00126 0.00157
V10 0.00147 -0.00013 0.00150
V11 0.00161 -0.00320 0.00085
V12 -0.00222 0.00317 -0.00303
Rb1 -0.00099 0.00070 0.00219
Rb2 -0.00038 0.00041 -0.00138
Rb3 -0.00073 0.00071 0.00059
Rb4 0.00086 0.00045 -0.00191
Tl1 0.00296 -0.00242 0.00119
Tl2 0.00301 0.00010 0.00321
Tl3 -0.00492 -0.00887 -0.02708
Tl4 0.00210 -0.00235 0.00271

Tl3 moved by -0.00156 -0.00347 -0.01451; energy -139169.388564
Cl1 -0.00033 0.00037 0.00078
Cl2 -0.00071 0.00102 -0.00197
Cl3 0.00077 0.00070 -0.00010
Cl4 -0.00200 0.00078 0.00020
Cl5 0.00036 -0.00312 -0.00491
Cl6 -0.00014 -0.00029 -0.00144
Cl7 0.00114 -0.00048 0.00246
Cl8 -0.00220 -0.00036 -0.00168
Cl9 -0.00270 -0.00135 -0.00394
Cl10 -0.00135 0.00020 -0.00005
Cl11 0.00359 0.00167 -0.00454
Cl12 -0.00047 0.00234 0.00354
Cl13 0.00083 -0.00097 0.00129
Cl14 0.00098 -0.00052 -0.00115
Cl15 -0.00120 0.00120 0.00054
Cl16 0.00060 0.00084 0.00220
Cl17 0.00056 0.00111 -0.00276
Cl18 -0.00131 -0.00042 0.00077
Cl19 0.00078 0.00022 0.00174
Cl20 -0.00298 0.00023 0.00050
Cl21 0.00020 0.00011 -0.00104
Cl22 -0.00189 0.00059 0.00164
Cl23 0.00242 -0.00708 -0.00589
Cl24 -0.00257 -0.00056 0.00240
Cl25 0.00072 0.00044 0.00190
Cl26 -0.00137 0.00042 -0.00156
Cl27 -0.00208 -0.00090 0.00036
Cl28 -0.00140 -0.00041 0.00127
Cl29 0.00193 0.00003 -0.00119
Cl30 -0.00175 0.00312 0.00091
Cl31 0.00059 -0.00095 0.00249
Cl32 -0.00140 0.00274 -0.00104
Cl33 -0.00057 0.00075 -0.00260
Cl34 -0.00081 0.00066 0.00116
Cl35 0.00048 -0.00087 -0.00258
Cl36 -0.00140 0.00032 0.00304
K1 0.00033 0.00049 0.00050
K2 0.00040 -0.00219 0.00259
K3 0.00024 -0.00235 0.00326
K4 0.00004 -0.00109 -0.00228
V1 0.00029 -0.00021 -0.00416
V2 0.00325 0.00241 -0.00243
V3 -0.00154 -0.00297 0.00076
V4 0.00125 0.00136 0.00423
V5 0.00151 -0.00075 -0.00144
V6 -0.00171 -0.00283 -0.00204
V7 -0.00232 0.00312 -0.00577
V8 -0.00203 -0.00005 -0.00006
V9 -0.00001 0.00050 -0.00619
V10 0.00131 -0.00094 0.00068
V11 0.00056 0.00057 -0.00049
V12 0.00022 -0.00313 0.00005
Rb1 -0.00097 0.00047 -0.00068
Rb2 0.00211 -0.00065 -0.00043
Rb3 -0.00048 0.00062 -0.00132
Rb4 0.00233 -0.00165 -0.00052
Tl1 0.00449 -0.00119 -0.00403
Tl2 0.00227 0.00073 -0.00038
Tl3 0.00151 0.01024 0.03059
Tl4 0.00163 -0.00208 -0.00122

Tl4 moved by 0.01500 0.00006 0.00000; energy -139169.388671
Cl1 -0.00047 0.00013 0.00023
Cl2 -0.00023 0.00094 -0.00115
Cl3 -0.00133 0.00076 -0.00177
Cl4 -0.00243 0.00071 0.00110
Cl5 0.00061 -0.00165 -0.00169
Cl6 -0.00032 0.00068 0.00170
Cl7 0.00176 -0.00010 0.00167
Cl8 -0.00074 0.00059 -0.00203
Cl9 0.00109 0.00031 0.00010
Cl10 0.00179 0.00051 -0.00181
Cl11 0.00168 0.00119 -0.00094
Cl12 0.00114 0.00114 0.00172
Cl13 0.00073 -0.00068 0.00120
Cl14 0.00054 -0.00009 0.00021
Cl15 -0.00138 0.00207 -0.00050
Cl16 -0.00076 0.00056 0.00118
Cl17 0.00029 0.00078 -0.00040
Cl18 -0.00102 -0.00001 0.00122
Cl19 -0.00026 0.00005 0.00081
Cl20 -0.00146 0.00084 -0.00163
Cl21 -0.00004 -0.00010 0.00020
Cl22 -0.00208 0.00030 0.00031
Cl23 0.00033 -0.00129 -0.00106
Cl24 -0.00276 -0.00045 0.00109
Cl25 0.00218 -0.00019 0.00079
Cl26 -0.00121 0.00006 -0.00070
Cl27 -0.00400 0.00006 -0.00004
Cl28 -0.00148 0.00072 0.00122
Cl29 0.00214 0.00000 -0.00150
Cl30 -0.00183 0.00208 0.00132
Cl31 0.00118 -0.00114 0.00257
Cl32 -0.00149 0.00117 -0.00226
Cl33 0.00029 -0.00049 0.00044
Cl34 0.00015 0.00139 -0.00080
Cl35 0.00039 -0.00107 -0.00202
Cl36 0.00602 0.00141 -0.00132
K1 0.00010 0.00020 0.00048
K2 0.00165 -0.00047 -0.00015
K3 0.00132 -0.00105 0.00048
K4 0.00276 -0.00129 -0.00162
V1 0.00258 -0.00299 -0.00077
V2 0.00161 -0.00137 -0.00253
V3 -0.00173 -0.00033 0.00559
V4 -0.00072 -0.00029 0.00113
V5 0.00249 -0.00304 -0.00041
V6 0.00103 0.00062 0.00274
V7 0.00051 0.00106 -0.00299
V8 -0.00189 -0.00015 -0.00150
V9 0.00837 0.00066 0.00159
V10 0.00161 -0.00111 0.00133
V11 -0.00062 -0.00050 0.00146
V12 -0.00092 -0.00003 -0.00179
Rb1 -0.00171 0.00465 0.00024
Rb2 0.00002 -0.00019 -0.00056
Rb3 0.00242 -0.00028 -0.00046
Rb4 0.00154 -0.00049 -0.00100
Tl1 0.00516 -0.00402 -0.00252
Tl2 0.00016 0.00485 0.00094
Tl3 -0.00133 0.00060 0.00195
Tl4 -0.02139 -0.00621 0.00091

Tl4 moved by -0.01500 -0.00006 0.00000; energy -139169.388618
Cl1 -0.00121 0.00128 0.00067
Cl2 -0.00115 0.00102 -0.00052
Cl3 0.00197 -0.00009 -0.00129
Cl4 0.00015 0.00076 0.00185
Cl5 0.00146 -0.00034 -0.00043
Cl6 -0.00043 0.00043 0.00146
Cl7 0.00063 -0.00125 0.00228
Cl8 -0.00241 -0.00056 -0.00293
Cl9 0.00122 0.00033 0.00079
Cl10 -0.00535 -0.00112 -0.00183
Cl11 0.00123 0.00113 -0.00174
Cl12 -0.00205 0.00289 0.00240
Cl13 -0.00002 -0.00013 0.00047
Cl14 0.00044 0.00017 0.00029
Cl15 -0.00121 0.00028 -0.00028
Cl16 0.00047 -0.00029 0.00205
Cl17 0.00033 0.00016 -0.00011
Cl18 -0.00116 -0.00015 0.00109
Cl19 0.00141 0.00180 0.00143
Cl20 -0.00251 -0.00039 -0.00003
Cl21 0.00004 -0.00019 0.00039
Cl22 -0.00174 0.00162 -0.00081
Cl23 0.00062 -0.00092 -0.00133
Cl24 -0.00184 -0.00014 0.00122
Cl25 -0.00073 0.00011 0.00197
Cl26 -0.00159 0.00030 -0.00051
Cl27 0.00000 -0.00065 -0.00162
Cl28 -0.00145 -0.00018 0.00100
Cl29 0.00175 -0.00077 -0.00029
Cl30 -0.00145 0.00211 0.00094
Cl31 -0.00096 -0.00126 0.00091
Cl32 -0.00120 0.00214 -0.00166
Cl33 0.00050 -0.00058 0.00062
Cl34 -0.00240 0.00097 0.00035
Cl35 0.00034 -0.00125 -0.00173
Cl36 -0.00886 -0.00036 0.00442
K1 0.00062 -0.00076 -0.00095
K2 0.00134 -0.00030 -0.00051
K3 0.00111 -0.00084 -0.00005
K4 -0.00314 0.00050 0.00134
V1 -0.00085 0.00319 -0.00435
V2 0.00043 0.00150 0.00328
V3 0.00380 -0.00163 -0.00183
V4 -0.00007 -0.00053 0.00055
V5 0.00070 0.00063 -0.00010
V6 -0.00327 -0.00093 0.00261
V7 0.00077 -0.00022 -0.00289
V8 -0.00194 -0.00025 -0.00127
V9 -0.00470 -0.00145 -0.00609
V10 0.00118 0.00001 0.00084
V11 0.00279 -0.00214 -0.00106
V12 -0.00110 0.00006 -0.00111
Rb1 -0.00022 -0.00348 0.00128
Rb2 0.00169 -0.00005 -0.00126
Rb3 -0.00361 0.00163 -0.00030
Rb4 0.00164 -0.00068 -0.00144
Tl1 0.00230 0.00041 -0.00034
Tl2 0.00504 -0.00401 0.00190
Tl3 -0.00196 0.00060 0.00154
Tl4 0.02466 0.00186 0.00071

Tl4 moved by 0.00596 0.01376 0.00000; energy -139169.388565
Cl1 -0.00090 0.00005 -0.00017
Cl2 -0.00043 0.00103 -0.00114
Cl3 0.00002 0.00093 -0.00134
Cl4 -0.00158 0.00133 0.00132
Cl5 0.00073 -0.00147 -0.00147
Cl6 -0.00035 0.00043 0.00159
Cl7 0.00127 -0.00177 0.00233
Cl8 -0.00076 0.00195 -0.00022
Cl9 0.00120 0.00033 0.00042
Cl10 0.00167 0.00207 -0.00080
Cl11 0.00160 0.00161 -0.00140
Cl12 -0.00068 0.00508 0.00317
Cl13 0.00003 -0.00082 0.00166
Cl14 0.00040 -0.00018 0.00032
Cl15 -0.00079 0.00009 -0.00031
Cl16 -0.00006 -0.00035 0.00191
Cl17 0.00036 -0.00006 0.00006
Cl18 -0.00120 -0.00036 0.00115
Cl19 -0.00013 0.00066 0.00059
Cl20 -0.00159 0.00231 -0.00208
Cl21 -0.00004 -0.00022 0.00044
Cl22 -0.00189 -0.00064 0.00027
Cl23 0.00035 -0.00134 -0.00074
Cl24 -0.00368 -0.00135 0.00126
Cl25 0.00116 0.00092 0.00130
Cl26 -0.00154 0.00039 -0.00036
Cl27 -0.00222 0.00043 -0.00107
Cl28 -0.00114 0.00021 0.00096
Cl29 0.00228 0.00053 -0.00092
Cl30 -0.00166 0.00235 0.00121
Cl31 0.00084 0.00037 0.00184
Cl32 -0.00164 0.00014 -0.00242
Cl33 0.00037 -0.00048 0.00043
Cl34 -0.00308 0.00632 -0.00316
Cl35 0.00035 -0.00140 -0.00230
Cl36 0.00402 0.00245 -0.00053
K1 0.00060 -0.00066 0.00030
K2 0.00150 -0.00050 -0.00017
K3 0.00119 -0.00085 0.00011
K4 0.00024 -0.00108 0.00005
V1 -0.00063 0.00113 -0.00527
V2 -0.00001 -0.00316 0.00049
V3 -0.00010 -0.00101 0.00491
V4 -0.00060 -0.00014 0.00119
V5 0.00178 -0.00038 -0.00001
V6 0.00042 0.00117 0.00198
V7 0.00111 0.00152 -0.00313
V8 -0.00159 -0.00025 -0.00194
V9 0.00339 -0.00227 0.00044
V10 0.00095 0.00149 0.00157
V11 0.00161 -0.00223 -0.00267
V12 -0.00109 -0.00009 -0.00131
Rb1 0.00209 0.00761 0.00052
Rb2 0.00051 -0.00007 -0.00147
Rb3 -0.00011 -0.00007 -0.00090
Rb4 0.00170 -0.00025 -0.00119
Tl1 0.00243 0.00087 -0.00084
Tl2 0.00582 0.00760 0.00171
Tl3 -0.00160 0.00060 0.00171
Tl4 -0.01090 -0.03047 0.00212

Tl4 moved by -0.00596 -0.01376 0.00000; energy -139169.388604
Cl1 -0.00078 0.00136 0.00108
Cl2 -0.00094 0.00093 -0.00053
Cl3 0.00063 -0.00029 -0.00172
Cl4 -0.00069 0.00013 0.00165
Cl5 0.00133 -0.00052 -0.00064
Cl6 -0.00041 0.00067 0.00157
Cl7 0.00111 0.00043 0.00162
Cl8 -0.00238 -0.00187 -0.00463
Cl9 0.00111 0.00031 0.00047
Cl10 -0.00510 -0.00263 -0.00278
Cl11 0.00131 0.00071 -0.00129
Cl12 -0.00017 -0.00114 0.00092
Cl13 0.00067 0.00002 0.00002
Cl14 0.00057 0.00027 0.00018
Cl15 -0.00179 0.00226 -0.00046
Cl16 -0.00022 0.00061 0.00132
Cl17 0.00025 0.00100 -0.00057
Cl18 -0.00098 0.00020 0.00116
Cl19 0.00126 0.00122 0.00167
Cl20 -0.00238 -0.00186 0.00042
Cl21 0.00004 -0.00008 0.00015
Cl22 -0.00192 0.00254 -0.00076
Cl23 0.00060 -0.00086 -0.00165
Cl24 -0.00095 0.00077 0.00104
Cl25 0.00028 -0.00099 0.00148
Cl26 -0.00127 -0.00002 -0.00085
Cl27 -0.00174 -0.00100 -0.00056
Cl28 -0.00179 0.00033 0.00126
Cl29 0.00161 -0.00129 -0.00087
Cl30 -0.00163 0.00184 0.00105
Cl31 -0.00068 -0.00277 0.00158
Cl32 -0.00105 0.00316 -0.00151
Cl33 0.00041 -0.00058 0.00064
Cl34 0.00074 -0.00381 0.00257
Cl35 0.00037 -0.00093 -0.00146
Cl36 -0.00727 -0.00152 0.00371
K1 0.00013 0.00009 -0.00077
K2 0.00149 -0.00027 -0.00049
K3 0.00124 -0.00104 0.00032
K4 -0.00063 0.00033 -0.00030
V1 0.00236 -0.00087 0.00016
V2 0.00201 0.00329 0.00021
V3 0.00216 -0.00095 -0.00115
V4 -0.00018 -0.00068 0.00048
V5 0.00142 -0.00208 -0.00051
V6 -0.00269 -0.00148 0.00336
V7 0.00017 -0.00067 -0.00276
V8 -0.00223 -0.00016 -0.00084
V9 0.00023 0.00149 -0.00502
V10 0.00182 -0.00256 0.00061
V11 0.00057 -0.00042 0.00303
V12 -0.00092 0.00012 -0.00158
Rb1 -0.00412 -0.00660 0.00099
Rb2 0.00121 -0.00017 -0.00036
Rb3 -0.00109 0.00140 0.00017
Rb4 0.00149 -0.00092 -0.00124
Tl1 0.00502 -0.00448 -0.00202
Tl2 -0.00047 -0.00662 0.00113
Tl3 -0.00170 0.00060 0.00178
Tl4 0.01459 0.02606 -0.00047

Tl4 moved by 0.00156 0.00347 0.01451; energy -139169.388633
Cl1 -0.00086 -0.00030 -0.00003
Cl2 -0.00065 0.00036 -0.00223
Cl3 0.00011 0.00074 -0.00031
Cl4 -0.00096 0.00070 0.00086
Cl5 0.00027 -0.00179 -0.00199
Cl6 -0.00017 -0.00019 0.00088
Cl7 0.00119 -0.00025 0.00242
Cl8 -0.00092 0.00064 0.00125
Cl9 0.00121 0.00022 -0.00088
Cl10 0.00120 0.00100 0.00133
Cl11 0.00180 0.00125 -0.00335
Cl12 -0.00148 0.00494 0.00623
Cl13 0.00079 0.00010 0.00102
Cl14 0.00049 0.00000 -0.00043
Cl15 -0.00099 0.00082 0.00074
Cl16 -0.00010 0.00038 0.00150
Cl17 0.00016 0.00128 -0.00086
Cl18 -0.00111 0.00002 0.00080
Cl19 0.00017 0.00017 0.00155
Cl20 -0.00167 -0.00010 0.00141
Cl21 0.00015 -0.00006 -0.00081
Cl22 -0.00169 0.00027 0.00067
Cl23 0.00062 -0.00105 -0.00254
Cl24 -0.00271 -0.00068 0.00246
Cl25 0.00016 0.00053 0.00226
Cl26 -0.00104 0.00067 -0.00177
Cl27 -0.00161 -0.00048 0.00036
Cl28 -0.00073 -0.00034 0.00076
Cl29 0.00130 0.00023 -0.00207
Cl30 -0.00129 0.00252 0.00057
Cl31 0.00045 -0.00079 0.00505
Cl32 -0.00164 0.00164 -0.00158
Cl33 0.00075 -0.00080 -0.00102
Cl34 -0.00003 0.00003 0.00272
Cl35 0.00020 -0.00147 -0.00340
Cl36 -0.00259 0.00030 0.00481
K1 0.00101 0.00009 0.00193
K2 0.00142 -0.00023 0.00107
K3 0.00119 -0.00109 0.00142
K4 -0.00009 0.00000 -0.00074
V1 0.00116 -0.00264 -0.00575
V2 -0.00247 0.00094 0.00330
V3 0.00254 0.00125 0.00611
V4 -0.00063 0.00021 0.00227
V5 0.00145 -0.00051 -0.00151
V6 -0.00275 -0.00152 0.00338
V7 0.00090 0.00075 -0.00270
V8 -0.00224 -0.00069 -0.00037
V9 0.00441 0.00054 -0.00420
V10 0.00074 0.00252 0.00184
V11 0.00090 -0.00454 0.00285
V12 -0.00279 0.00094 0.00244
Rb1 -0.00049 0.00233 -0.00227
Rb2 0.00091 -0.00085 0.00088
Rb3 0.00073 -0.00032 -0.00111
Rb4 0.00173 -0.00061 -0.00021
Tl1 0.00431 -0.00226 -0.00220
Tl2 0.00270 0.00232 -0.00275
Tl3 -0.00209 0.00085 0.00369
Tl4 -0.00129 -0.00803 -0.02374

Tl4 moved by -0.00156 -0.00347 -0.01451; energy -139169.388621
Cl1 -0.00081 0.00172 0.00092
Cl2 -0.00073 0.00160 0.00057
Cl3 0.00054 -0.00009 -0.00272
Cl4 -0.00130 0.00076 0.00212
Cl5 0.00180 -0.00020 -0.00014
Cl6 -0.00058 0.00131 0.00226
Cl7 0.00119 -0.00109 0.00154
Cl8 -0.00221 -0.00047 -0.00599
Cl9 0.00110 0.00042 0.00177
Cl10 -0.00470 -0.00160 -0.00495
Cl11 0.00112 0.00107 0.00065
Cl12 0.00059 -0.00093 -0.00209
Cl13 -0.00008 -0.00091 0.00064
Cl14 0.00048 0.00008 0.00092
Cl15 -0.00159 0.00153 -0.00150
Cl16 -0.00018 -0.00011 0.00174
Cl17 0.00045 -0.00035 0.00034
Cl18 -0.00108 -0.00018 0.00150
Cl19 0.00096 0.00169 0.00072
Cl20 -0.00228 0.00055 -0.00308
Cl21 -0.00015 -0.00023 0.00140
Cl22 -0.00212 0.00165 -0.00118
Cl23 0.00033 -0.00116 0.00015
Cl24 -0.00189 0.00009 -0.00015
Cl25 0.00136 -0.00064 0.00026
Cl26 -0.00177 -0.00032 0.00057
Cl27 -0.00233 -0.00011 -0.00198
Cl28 -0.00218 0.00087 0.00146
Cl29 0.00260 -0.00101 0.00028
Cl30 -0.00201 0.00166 0.00168
Cl31 -0.00022 -0.00164 -0.00148
Cl32 -0.00106 0.00166 -0.00232
Cl33 0.00003 -0.00027 0.00210
Cl34 -0.00222 0.00237 -0.00320
Cl35 0.00052 -0.00086 -0.00035
Cl36 -0.00090 0.00062 -0.00155
K1 -0.00027 -0.00065 -0.00238
K2 0.00157 -0.00054 -0.00173
K3 0.00123 -0.00081 -0.00099
K4 -0.00029 -0.00076 0.00051
V1 0.00056 0.00285 0.00057
V2 0.00440 -0.00081 -0.00256
V3 -0.00054 -0.00326 -0.00237
V4 -0.00017 -0.00103 -0.00058
V5 0.00173 -0.00193 0.00096
V6 0.00048 0.00120 0.00195
V7 0.00038 0.00010 -0.00317
V8 -0.00158 0.00029 -0.00240
V9 -0.00077 -0.00129 -0.00045
V10 0.00203 -0.00354 0.00033
V11 0.00125 0.00197 -0.00247
V12 0.00080 -0.00092 -0.00539
Rb1 -0.00145 -0.00113 0.00379
Rb2 0.00080 0.00060 -0.00270
Rb3 -0.00194 0.00165 0.00039
Rb4 0.00145 -0.00056 -0.00223
Tl1 0.00314 -0.00134 -0.00064
Tl2 0.00258 -0.00154 0.00554
Tl3 -0.00121 0.00035 -0.00020
Tl4 0.00512 0.00360 0.02526
```

The force constants are Φ(iα, jβ) = −ΔF(jβ)/Δu(iα), with the forces at rest taken off. In the first cell the force on Cl1 changes by -0.07174 eV/Å along its shift, so its spring that way is 0.07174/0.015 = 4.783 eV/Å² from this one sense. The two senses are averaged, and symmetry supplies the other atoms.

An exact Φ is symmetric, and each row sums to zero over the atoms, since moving the whole crystal costs nothing. The raw one is asymmetric by 0.00037 eV/Å² in root mean square and 0.0045 at most, and its sums miss zero by up to 0.0003. Both faults were taken out. That repair, weighted by the masses and applied to a mode's eigenvector, measures the mode's noise, which is taken as no less than the root-mean-square asymmetry divided by the mode's mean mass, weighted by the squared displacements. For the lowest mode its size is 2.43e-05 eV/Å²/amu, which is worth 521.47 × √2.43e-05 = 2.6 cm⁻¹. A mode whose frequency is under its own noise can't be told from zero.

Each site's own block of Φ gives the springs that hold it when all other atoms stand still, and the frequencies at which it would rattle alone:

| Site | Atoms | Principal springs (eV/Å²) | Lone frequencies (cm⁻¹) |
| --- | --- | --- | --- |
| Cl1 | 1 | 4.35 4.87 5.42 | 183 193 204 |
| Cl2 | 1 | 4.50 4.99 5.42 | 186 196 204 |
| Cl3 | 1 | 4.46 5.02 5.17 | 185 196 199 |
| Cl4 | 1 | 4.49 4.99 5.36 | 186 196 203 |
| Cl5 | 1 | 2.29 5.12 5.50 | 132 198 205 |
| Cl6 | 1 | 2.30 5.08 5.34 | 133 197 202 |
| Cl7 | 1 | 2.60 5.27 5.62 | 141 201 208 |
| Cl8 | 1 | 2.31 5.05 5.38 | 133 197 203 |
| Cl9 | 1 | 2.34 2.87 5.82 | 134 148 211 |
| Cl10 | 1 | 2.26 3.08 5.94 | 132 154 214 |
| Cl11 | 1 | 2.50 2.72 5.86 | 138 144 212 |
| Cl12 | 1 | 2.34 2.56 5.71 | 134 140 209 |
| Cl13 | 1 | 4.30 4.85 5.25 | 182 193 201 |
| Cl14 | 1 | 4.32 4.88 5.59 | 182 193 207 |
| Cl15 | 1 | 4.35 4.90 5.11 | 183 194 198 |
| Cl16 | 1 | 4.46 5.05 5.29 | 185 197 201 |
| Cl17 | 1 | 2.26 5.16 5.44 | 132 199 204 |
| Cl18 | 1 | 2.43 5.26 5.73 | 137 201 210 |
| Cl19 | 1 | 2.37 4.96 5.55 | 135 195 206 |
| Cl20 | 1 | 2.53 5.08 5.58 | 139 197 207 |
| Cl21 | 1 | 2.67 2.83 6.13 | 143 147 217 |
| Cl22 | 1 | 2.27 2.78 5.71 | 132 146 209 |
| Cl23 | 1 | 2.62 2.84 5.94 | 142 148 213 |
| Cl24 | 1 | 2.28 3.05 5.85 | 132 153 212 |
| Cl25 | 1 | 4.44 4.92 5.31 | 185 194 202 |
| Cl26 | 1 | 4.45 4.93 5.67 | 185 194 209 |
| Cl27 | 1 | 4.46 4.94 5.29 | 185 195 201 |
| Cl28 | 1 | 4.49 5.02 5.36 | 186 196 203 |
| Cl29 | 1 | 2.38 4.99 5.29 | 135 196 201 |
| Cl30 | 1 | 2.34 5.05 5.61 | 134 197 207 |
| Cl31 | 1 | 2.33 4.93 5.56 | 134 194 207 |
| Cl32 | 1 | 2.53 5.08 5.48 | 139 197 205 |
| Cl33 | 1 | 2.35 2.94 5.90 | 134 150 213 |
| Cl34 | 1 | 2.36 2.71 5.72 | 135 144 209 |
| Cl35 | 1 | 2.38 2.67 5.88 | 135 143 212 |
| Cl36 | 1 | 2.31 2.76 5.61 | 133 146 207 |
| K1 | 1 | 1.35 1.76 2.00 | 97 111 118 |
| K2 | 1 | 1.51 1.98 2.27 | 102 117 126 |
| K3 | 1 | 1.50 1.98 2.35 | 102 117 128 |
| K4 | 1 | 1.46 1.84 2.14 | 101 113 122 |
| V1 | 1 | 7.18 8.39 9.46 | 196 212 225 |
| V2 | 1 | 7.31 8.56 9.41 | 198 214 224 |
| V3 | 1 | 7.20 8.40 9.68 | 196 212 227 |
| V4 | 1 | 7.26 8.56 9.44 | 197 214 225 |
| V5 | 1 | 7.19 8.41 9.68 | 196 212 227 |
| V6 | 1 | 7.33 8.50 9.58 | 198 213 226 |
| V7 | 1 | 7.10 8.31 9.46 | 195 211 225 |
| V8 | 1 | 7.18 8.40 9.71 | 196 212 228 |
| V9 | 1 | 7.39 8.58 9.31 | 199 214 223 |
| V10 | 1 | 7.27 8.49 9.29 | 197 213 223 |
| V11 | 1 | 7.26 8.50 9.58 | 197 213 226 |
| V12 | 1 | 7.39 8.57 9.51 | 199 214 225 |
| Rb1 | 1 | 2.04 2.52 2.76 | 81 90 94 |
| Rb2 | 1 | 2.10 2.55 2.71 | 82 90 93 |
| Rb3 | 1 | 2.25 2.64 2.88 | 85 92 96 |
| Rb4 | 1 | 2.11 2.53 2.75 | 82 90 94 |
| Tl1 | 1 | 1.49 1.77 2.34 | 44 49 56 |
| Tl2 | 1 | 1.41 1.73 2.10 | 43 48 53 |
| Tl3 | 1 | 1.69 1.97 2.43 | 47 51 57 |
| Tl4 | 1 | 1.40 1.70 2.09 | 43 48 53 |

### The modes

Dividing Φ by the square roots of the two masses gives the dynamical matrix, whose eigenvalues are the squared frequencies. Three are the crystal's rigid translations, which leaves 177 optical modes. The matrix was first split by the point group's representations, so that each mode has a label however close two frequencies lie. By symmetry the optical modes are 177A, allowed in both Raman and infrared spectra.

For the highest mode the eigenvalue is 0.3515 eV/Å²/amu, and 521.47 × √0.3515 = 309.2 cm⁻¹. These are transverse frequencies, without the field of a long polar wave. The number of atoms that take part is the inverse of the sum of the squares of their shares of the kinetic energy.

| Mode | cm⁻¹ | THz | Symmetry | Allowed in | Atoms taking part | Kinetic energy and motion |
| --- | --- | --- | --- | --- | --- | --- |
| 1 | 33.4 | 1.00 | A | Raman and infrared | 4.2 | Tl 86% |
| 2 | 34.6 | 1.04 | A | Raman and infrared | 2.3 | Tl 96% |
| 3 | 37.1 | 1.11 | A | Raman and infrared | 5.4 | Tl 76% |
| 4 | 38.4 | 1.15 | A | Raman and infrared | 6.1 | Tl 66%, Cl 20% |
| 5 | 40.3 | 1.21 | A | Raman and infrared | 2.4 | Tl 93% |
| 6 | 42.8 | 1.28 | A | Raman and infrared | 3.4 | Tl 80% |
| 7 | 43.4 | 1.30 | A | Raman and infrared | 11.5 | Tl 40%, Cl 32%, V 20% |
| 8 | 43.8 | 1.31 | A | Raman and infrared | 5.7 | Tl 69%, Cl 16% |
| 9 | 44.8 | 1.34 | A | Raman and infrared | 9.6 | Tl 54%, Cl 25% |
| 10 | 47.0 | 1.41 | A | Raman and infrared | 3.3 | Tl 77% |
| 11 | 47.8 | 1.43 | A | Raman and infrared | 6.4 | Tl 68%, Cl 15% |
| 12 | 48.2 | 1.45 | A | Raman and infrared | 6.7 | Tl 64%, Cl 16% |
| 13 | 50.6 | 1.52 | A | Raman and infrared | 7.6 | Tl 69%, Cl 16% |
| 14 | 53.1 | 1.59 | A | Raman and infrared | 7.7 | Tl 65%, Cl 17% |
| 15 | 57.2 | 1.71 | A | Raman and infrared | 8.7 | Rb 50%, Cl 26% |
| 16 | 63.3 | 1.90 | A | Raman and infrared | 9.1 | Rb 53%, Cl 28% |
| 17 | 64.0 | 1.92 | A | Raman and infrared | 10.7 | Rb 51%, Cl 26% |
| 18 | 65.8 | 1.97 | A | Raman and infrared | 26.6 | Cl 42%, Rb 30%, V 19% |
| 19 | 66.8 | 2.00 | A | Raman and infrared | 10.0 | Rb 48%, Cl 29% |
| 20 | 67.8 | 2.03 | A | Raman and infrared | 13.8 | Rb 50%, Cl 30% |
| 21 | 68.1 | 2.04 | A | Raman and infrared | 13.9 | Rb 39%, Cl 32%, V 16% |
| 22 | 71.0 | 2.13 | A | Raman and infrared | 15.0 | Rb 44%, Cl 30% |
| 23 | 71.7 | 2.15 | A | Raman and infrared | 21.2 | Cl 37%, Rb 35%, V 16% |
| 24 | 73.3 | 2.20 | A | Raman and infrared | 13.9 | Rb 39%, Cl 28%, K 17% |
| 25 | 74.8 | 2.24 | A | Raman and infrared | 8.5 | Rb 53%, Cl 27% |
| 26 | 75.7 | 2.27 | A | Raman and infrared | 8.8 | Rb 42%, Cl 29% |
| 27 | 76.2 | 2.28 | A | Raman and infrared | 15.9 | Cl 38%, Rb 24%, K 20% |
| 28 | 79.4 | 2.38 | A | Raman and infrared | 21.7 | Cl 43%, K 26%, V 19% |
| 29 | 80.2 | 2.41 | A | Raman and infrared | 16.4 | Cl 33%, Rb 26%, K 25% |
| 30 | 81.2 | 2.43 | A | Raman and infrared | 23.7 | Cl 40%, Rb 25%, V 19% |
| 31 | 82.4 | 2.47 | A | Raman and infrared | 31.1 | Cl 46%, V 20%, K 18% |
| 32 | 83.5 | 2.50 | A | Raman and infrared | 19.0 | Cl 39%, Rb 23%, K 19% |
| 33 | 85.1 | 2.55 | A | Raman and infrared | 20.6 | Cl 35%, Rb 30%, K 18% |
| 34 | 86.8 | 2.60 | A | Raman and infrared | 26.7 | Cl 46%, V 22%, K 20% |
| 35 | 88.5 | 2.65 | A | Raman and infrared | 24.5 | Cl 41%, Rb 20%, K 19% |
| 36 | 89.2 | 2.68 | A | Raman and infrared | 17.9 | K 37%, Cl 34% |
| 37 | 91.1 | 2.73 | A | Raman and infrared | 22.3 | Cl 43%, K 28%, V 20% |
| 38 | 91.3 | 2.74 | A | Raman and infrared | 33.0 | Cl 45%, V 20%, K 20% |
| 39 | 92.4 | 2.77 | A | Raman and infrared | 19.1 | Cl 32%, K 27%, Rb 26% |
| 40 | 93.7 | 2.81 | A | Raman and infrared | 35.8 | Cl 51%, V 30% |
| 41 | 94.6 | 2.84 | A | Raman and infrared | 26.1 | Cl 53%, V 37% |
| 42 | 94.9 | 2.84 | A | Raman and infrared | 30.5 | Cl 47%, V 26% |
| 43 | 97.1 | 2.91 | A | Raman and infrared | 26.0 | Cl 40%, Rb 25%, V 20% |
| 44 | 97.9 | 2.94 | A | Raman and infrared | 23.0 | Cl 36%, Rb 23%, K 20% |
| 45 | 100.2 | 3.00 | A | Raman and infrared | 18.2 | K 37%, Cl 37% |
| 46 | 101.0 | 3.03 | A | Raman and infrared | 17.0 | Cl 43%, K 34% |
| 47 | 101.9 | 3.05 | A | Raman and infrared | 28.0 | Cl 41%, K 23%, V 20% |
| 48 | 105.0 | 3.15 | A | Raman and infrared | 26.4 | Cl 47%, K 22%, V 19% |
| 49 | 106.3 | 3.19 | A | Raman and infrared | 24.9 | Cl 53%, V 21%, K 20% |
| 50 | 107.7 | 3.23 | A | Raman and infrared | 35.6 | Cl 53%, V 27% |
| 51 | 108.0 | 3.24 | A | Raman and infrared | 32.1 | Cl 54%, V 24%, K 16% |
| 52 | 109.3 | 3.28 | A | Raman and infrared | 32.8 | Cl 54%, V 28% |
| 53 | 111.1 | 3.33 | A | Raman and infrared | 36.6 | Cl 58%, V 23% |
| 54 | 111.7 | 3.35 | A | Raman and infrared | 31.7 | Cl 61%, V 25% |
| 55 | 113.4 | 3.40 | A | Raman and infrared | 26.2 | Cl 46%, K 28%, V 17% |
| 56 | 114.1 | 3.42 | A | Raman and infrared | 30.7 | Cl 49%, V 23%, K 18% |
| 57 | 115.3 | 3.46 | A | Raman and infrared | 24.3 | Cl 44%, K 25%, V 24% |
| 58 | 118.0 | 3.54 | A | Raman and infrared | 22.0 | Cl 49%, K 28%, V 16% |
| 59 | 119.9 | 3.59 | A | Raman and infrared | 33.7 | Cl 51%, K 22%, V 19% |
| 60 | 121.0 | 3.63 | A | Raman and infrared | 25.2 | Cl 64%, K 20% |
| 61 | 122.5 | 3.67 | A | Raman and infrared | 25.2 | Cl 66%, K 17% |
| 62 | 124.5 | 3.73 | A | Raman and infrared | 14.9 | Cl 89% |
| 63 | 125.2 | 3.75 | A | Raman and infrared | 16.6 | Cl 71% |
| 64 | 125.8 | 3.77 | A | Raman and infrared | 23.0 | Cl 77% |
| 65 | 126.6 | 3.80 | A | Raman and infrared | 22.6 | Cl 81% |
| 66 | 129.1 | 3.87 | A | Raman and infrared | 24.5 | Cl 72% |
| 67 | 129.9 | 3.90 | A | Raman and infrared | 20.3 | Cl 83% |
| 68 | 131.4 | 3.94 | A | Raman and infrared | 21.9 | Cl 77% |
| 69 | 132.4 | 3.97 | A | Raman and infrared | 22.2 | Cl 70%, K 18% |
| 70 | 133.4 | 4.00 | A | Raman and infrared | 22.4 | Cl 72%, K 16% |
| 71 | 134.3 | 4.03 | A | Raman and infrared | 22.4 | Cl 75% |
| 72 | 134.7 | 4.04 | A | Raman and infrared | 20.5 | Cl 77% |
| 73 | 136.4 | 4.09 | A | Raman and infrared | 23.4 | Cl 79% |
| 74 | 137.8 | 4.13 | A | Raman and infrared | 21.7 | Cl 73% |
| 75 | 139.4 | 4.18 | A | Raman and infrared | 26.9 | Cl 70% |
| 76 | 139.9 | 4.20 | A | Raman and infrared | 30.4 | Cl 64%, V 20% |
| 77 | 141.1 | 4.23 | A | Raman and infrared | 27.9 | Cl 70%, V 19% |
| 78 | 142.1 | 4.26 | A | Raman and infrared | 29.0 | Cl 69%, V 19% |
| 79 | 142.4 | 4.27 | A | Raman and infrared | 21.5 | Cl 68%, K 16% |
| 80 | 143.5 | 4.30 | A | Raman and infrared | 30.5 | Cl 64%, V 17% |
| 81 | 144.8 | 4.34 | A | Raman and infrared | 23.8 | Cl 69%, V 16% |
| 82 | 148.1 | 4.44 | A | Raman and infrared | 17.9 | Cl 79% |
| 83 | 148.5 | 4.45 | A | Raman and infrared | 22.2 | Cl 74%, V 16% |
| 84 | 149.8 | 4.49 | A | Raman and infrared | 23.0 | Cl 79% |
| 85 | 151.1 | 4.53 | A | Raman and infrared | 25.1 | Cl 79% |
| 86 | 152.2 | 4.56 | A | Raman and infrared | 21.1 | Cl 78%, V 16% |
| 87 | 152.8 | 4.58 | A | Raman and infrared | 27.6 | Cl 76%, V 17% |
| 88 | 154.8 | 4.64 | A | Raman and infrared | 14.9 | Cl 77% |
| 89 | 155.2 | 4.65 | A | Raman and infrared | 24.0 | Cl 80%, V 15% |
| 90 | 156.3 | 4.68 | A | Raman and infrared | 19.7 | Cl 80% |
| 91 | 156.8 | 4.70 | A | Raman and infrared | 22.6 | Cl 77% |
| 92 | 158.3 | 4.75 | A | Raman and infrared | 25.7 | Cl 79% |
| 93 | 159.9 | 4.79 | A | Raman and infrared | 20.2 | Cl 81% |
| 94 | 162.6 | 4.88 | A | Raman and infrared | 18.0 | Cl 75% |
| 95 | 164.4 | 4.93 | A | Raman and infrared | 20.3 | Cl 87% |
| 96 | 164.4 | 4.93 | A | Raman and infrared | 22.8 | Cl 79% |
| 97 | 165.7 | 4.97 | A | Raman and infrared | 25.9 | Cl 87% |
| 98 | 166.5 | 4.99 | A | Raman and infrared | 20.4 | Cl 79% |
| 99 | 170.7 | 5.12 | A | Raman and infrared | 37.1 | Cl 71%, V 21% |
| 100 | 171.1 | 5.13 | A | Raman and infrared | 28.1 | Cl 74%, V 19% |
| 101 | 171.4 | 5.14 | A | Raman and infrared | 17.6 | Cl 81% |
| 102 | 172.6 | 5.17 | A | Raman and infrared | 15.5 | Cl 83% |
| 103 | 173.1 | 5.19 | A | Raman and infrared | 29.4 | Cl 77% |
| 104 | 174.4 | 5.23 | A | Raman and infrared | 21.8 | Cl 82% |
| 105 | 174.8 | 5.24 | A | Raman and infrared | 21.3 | Cl 87% |
| 106 | 177.9 | 5.33 | A | Raman and infrared | 6.2 | Cl 98%; stretches V–Cl |
| 107 | 178.8 | 5.36 | A | Raman and infrared | 6.5 | Cl 98%; stretches V–Cl |
| 108 | 179.4 | 5.38 | A | Raman and infrared | 6.4 | Cl 98%; stretches V–Cl |
| 109 | 180.0 | 5.40 | A | Raman and infrared | 6.4 | Cl 99%; stretches V–Cl |
| 110 | 182.0 | 5.46 | A | Raman and infrared | 13.8 | Cl 95% |
| 111 | 183.0 | 5.49 | A | Raman and infrared | 22.6 | Cl 96% |
| 112 | 183.2 | 5.49 | A | Raman and infrared | 19.6 | Cl 96%; stretches V–Cl |
| 113 | 184.2 | 5.52 | A | Raman and infrared | 12.5 | Cl 96%; stretches V–Cl |
| 114 | 187.2 | 5.61 | A | Raman and infrared | 16.6 | Cl 98%; stretches V–Cl |
| 115 | 187.5 | 5.62 | A | Raman and infrared | 16.4 | Cl 98%; stretches V–Cl |
| 116 | 188.5 | 5.65 | A | Raman and infrared | 21.0 | Cl 97%; stretches V–Cl |
| 117 | 188.9 | 5.66 | A | Raman and infrared | 21.1 | Cl 97%; stretches V–Cl |
| 118 | 196.3 | 5.89 | A | Raman and infrared | 18.6 | Cl 95% |
| 119 | 197.4 | 5.92 | A | Raman and infrared | 20.0 | Cl 96% |
| 120 | 198.9 | 5.96 | A | Raman and infrared | 21.3 | Cl 98%; stretches V–Cl |
| 121 | 199.7 | 5.99 | A | Raman and infrared | 19.2 | Cl 96% |
| 122 | 200.6 | 6.01 | A | Raman and infrared | 18.8 | Cl 97%; stretches V–Cl |
| 123 | 200.8 | 6.02 | A | Raman and infrared | 17.3 | Cl 96% |
| 124 | 202.6 | 6.07 | A | Raman and infrared | 15.3 | Cl 98%; stretches V–Cl |
| 125 | 203.3 | 6.09 | A | Raman and infrared | 17.1 | Cl 97%; stretches V–Cl |
| 126 | 203.8 | 6.11 | A | Raman and infrared | 23.7 | Cl 97%; stretches V–Cl |
| 127 | 204.5 | 6.13 | A | Raman and infrared | 20.5 | Cl 97%; stretches V–Cl |
| 128 | 208.1 | 6.24 | A | Raman and infrared | 18.1 | Cl 97%; stretches V–Cl |
| 129 | 210.1 | 6.30 | A | Raman and infrared | 32.0 | Cl 98%; stretches V–Cl |
| 130 | 225.0 | 6.75 | A | Raman and infrared | 10.5 | Cl 94%; stretches V–Cl |
| 131 | 225.2 | 6.75 | A | Raman and infrared | 15.9 | Cl 92%; stretches V–Cl |
| 132 | 225.4 | 6.76 | A | Raman and infrared | 16.3 | Cl 91%; stretches V–Cl |
| 133 | 226.2 | 6.78 | A | Raman and infrared | 9.5 | Cl 92%; stretches V–Cl |
| 134 | 226.9 | 6.80 | A | Raman and infrared | 14.0 | Cl 86%; stretches V–Cl |
| 135 | 227.3 | 6.81 | A | Raman and infrared | 13.9 | Cl 85%; stretches V–Cl |
| 136 | 227.9 | 6.83 | A | Raman and infrared | 13.7 | Cl 83%, V 16%; stretches V–Cl |
| 137 | 228.3 | 6.85 | A | Raman and infrared | 13.8 | Cl 88%; stretches V–Cl |
| 138 | 229.7 | 6.89 | A | Raman and infrared | 11.9 | Cl 95%; stretches V–Cl |
| 139 | 230.9 | 6.92 | A | Raman and infrared | 11.5 | Cl 96%; stretches V–Cl |
| 140 | 233.0 | 6.98 | A | Raman and infrared | 28.9 | Cl 94%; stretches V–Cl |
| 141 | 233.6 | 7.00 | A | Raman and infrared | 10.1 | Cl 56%, V 44%; stretches V–Cl |
| 142 | 233.8 | 7.01 | A | Raman and infrared | 13.7 | Cl 57%, V 43%; stretches V–Cl |
| 143 | 234.6 | 7.03 | A | Raman and infrared | 29.2 | Cl 94%; stretches V–Cl |
| 144 | 236.0 | 7.07 | A | Raman and infrared | 8.9 | Cl 58%, V 42%; stretches V–Cl |
| 145 | 236.4 | 7.09 | A | Raman and infrared | 9.4 | Cl 51%, V 49%; stretches V–Cl |
| 146 | 238.3 | 7.14 | A | Raman and infrared | 11.1 | Cl 58%, V 42%; stretches V–Cl |
| 147 | 240.7 | 7.22 | A | Raman and infrared | 7.8 | Cl 57%, V 43%; stretches V–Cl |
| 148 | 241.2 | 7.23 | A | Raman and infrared | 9.7 | Cl 55%, V 45%; stretches V–Cl |
| 149 | 242.4 | 7.27 | A | Raman and infrared | 10.2 | Cl 60%, V 40%; stretches V–Cl |
| 150 | 244.3 | 7.32 | A | Raman and infrared | 12.8 | V 54%, Cl 45%; stretches V–Cl |
| 151 | 245.8 | 7.37 | A | Raman and infrared | 9.8 | Cl 53%, V 47%; stretches V–Cl |
| 152 | 248.4 | 7.45 | A | Raman and infrared | 21.3 | Cl 52%, V 48%; stretches V–Cl |
| 153 | 248.5 | 7.45 | A | Raman and infrared | 23.1 | Cl 52%, V 48%; stretches V–Cl |
| 154 | 256.2 | 7.68 | A | Raman and infrared | 25.3 | V 58%, Cl 42%; stretches V–Cl |
| 155 | 257.1 | 7.71 | A | Raman and infrared | 20.0 | V 55%, Cl 45%; stretches V–Cl |
| 156 | 258.7 | 7.76 | A | Raman and infrared | 21.0 | V 54%, Cl 46%; stretches V–Cl |
| 157 | 259.4 | 7.78 | A | Raman and infrared | 23.4 | V 54%, Cl 46%; stretches V–Cl |
| 158 | 260.1 | 7.80 | A | Raman and infrared | 22.6 | V 55%, Cl 45%; stretches V–Cl |
| 159 | 263.1 | 7.89 | A | Raman and infrared | 26.8 | V 56%, Cl 43%; stretches V–Cl |
| 160 | 263.7 | 7.91 | A | Raman and infrared | 13.3 | V 52%, Cl 48%; stretches V–Cl |
| 161 | 265.0 | 7.95 | A | Raman and infrared | 14.1 | V 51%, Cl 48%; stretches V–Cl |
| 162 | 265.9 | 7.97 | A | Raman and infrared | 17.8 | V 52%, Cl 48%; stretches V–Cl |
| 163 | 266.8 | 8.00 | A | Raman and infrared | 14.0 | V 53%, Cl 47%; stretches V–Cl |
| 164 | 268.6 | 8.05 | A | Raman and infrared | 20.3 | V 51%, Cl 49%; stretches V–Cl |
| 165 | 269.3 | 8.07 | A | Raman and infrared | 18.5 | V 51%, Cl 49%; stretches V–Cl |
| 166 | 279.4 | 8.38 | A | Raman and infrared | 10.5 | V 59%, Cl 41%; stretches V–Cl |
| 167 | 280.6 | 8.41 | A | Raman and infrared | 16.4 | V 61%, Cl 39%; stretches V–Cl |
| 168 | 282.3 | 8.46 | A | Raman and infrared | 6.0 | V 59%, Cl 41%; stretches V–Cl |
| 169 | 282.4 | 8.46 | A | Raman and infrared | 12.2 | V 59%, Cl 41%; stretches V–Cl |
| 170 | 282.7 | 8.48 | A | Raman and infrared | 10.0 | V 60%, Cl 40%; stretches V–Cl |
| 171 | 284.5 | 8.53 | A | Raman and infrared | 14.8 | V 58%, Cl 42%; stretches V–Cl |
| 172 | 286.0 | 8.57 | A | Raman and infrared | 18.8 | V 58%, Cl 42%; stretches V–Cl |
| 173 | 287.5 | 8.62 | A | Raman and infrared | 20.4 | V 57%, Cl 43%; stretches V–Cl |
| 174 | 288.8 | 8.66 | A | Raman and infrared | 17.0 | V 57%, Cl 43%; stretches V–Cl |
| 175 | 288.9 | 8.66 | A | Raman and infrared | 17.5 | V 57%, Cl 43%; stretches V–Cl |
| 176 | 295.7 | 8.87 | A | Raman and infrared | 24.4 | V 54%, Cl 46%; stretches V–Cl |
| 177 | 309.2 | 9.27 | A | Raman and infrared | 28.7 | V 59%, Cl 41%; stretches V–Cl |

The eigenvectors of the lowest and highest modes follow, weighted by mass and of unit length, with one partner of any degenerate set:

| Atom | 33 cm⁻¹ (A) | 35 cm⁻¹ (A) | 37 cm⁻¹ (A) | 296 cm⁻¹ (A) | 309 cm⁻¹ (A) |
| --- | --- | --- | --- | --- | --- |
| Cl1 | 0.023 -0.022 0.001 | -0.014 -0.002 0.001 | 0.026 0.039 0.001 | 0.001 0.004 0.041 | -0.004 -0.002 0.114 |
| Cl2 | 0.047 -0.028 0.000 | -0.014 0.007 0.003 | 0.039 0.050 -0.002 | -0.001 0.007 -0.089 | 0.000 -0.002 0.128 |
| Cl3 | 0.003 0.001 0.001 | 0.015 0.014 0.004 | -0.013 0.005 -0.001 | -0.005 -0.004 0.064 | 0.008 0.003 -0.116 |
| Cl4 | 0.026 -0.013 -0.001 | 0.001 0.019 0.003 | 0.001 0.021 -0.003 | 0.014 -0.009 -0.032 | 0.001 -0.003 -0.112 |
| Cl5 | 0.035 -0.014 -0.003 | -0.011 0.005 0.001 | 0.031 0.046 0.005 | 0.066 -0.016 0.018 | 0.034 -0.011 0.062 |
| Cl6 | 0.045 -0.025 0.011 | -0.017 -0.001 0.004 | 0.040 0.050 0.005 | -0.053 0.037 -0.021 | 0.025 -0.021 0.065 |
| Cl7 | 0.007 -0.003 0.008 | 0.012 0.018 -0.010 | -0.010 0.016 0.003 | -0.059 0.030 0.015 | 0.030 -0.009 -0.059 |
| Cl8 | 0.014 -0.003 -0.004 | 0.004 0.006 0.003 | -0.009 0.011 -0.007 | 0.065 -0.022 -0.024 | 0.037 -0.020 -0.062 |
| Cl9 | 0.081 -0.031 0.020 | -0.027 0.015 -0.007 | 0.069 0.078 0.011 | -0.062 0.035 0.135 | -0.034 0.013 0.107 |
| Cl10 | 0.016 -0.002 -0.015 | 0.024 0.005 0.013 | -0.014 -0.031 -0.006 | 0.099 -0.041 -0.198 | -0.051 0.021 0.137 |
| Cl11 | 0.063 -0.019 -0.022 | -0.019 0.019 0.004 | 0.045 0.070 -0.019 | 0.077 -0.032 0.149 | -0.040 0.012 -0.117 |
| Cl12 | -0.020 0.032 0.026 | 0.056 -0.056 -0.023 | -0.037 -0.045 -0.003 | -0.060 0.023 -0.126 | -0.034 0.020 -0.105 |
| Cl13 | 0.007 -0.013 0.005 | -0.011 0.006 0.003 | 0.018 0.036 0.001 | -0.010 0.001 0.072 | -0.002 0.002 0.115 |
| Cl14 | 0.037 -0.021 0.007 | -0.019 0.006 -0.002 | 0.040 0.060 0.004 | -0.001 0.002 -0.038 | -0.006 0.000 0.116 |
| Cl15 | -0.005 -0.001 0.000 | 0.008 -0.009 0.000 | -0.015 0.005 0.003 | -0.001 0.002 0.022 | 0.001 0.002 -0.100 |
| Cl16 | 0.024 -0.008 0.004 | 0.003 0.009 0.007 | -0.003 0.023 0.001 | 0.011 0.000 -0.056 | 0.009 0.004 -0.118 |
| Cl17 | 0.014 -0.014 -0.007 | -0.012 -0.004 0.005 | 0.028 0.043 -0.010 | 0.057 -0.036 0.022 | 0.025 -0.020 0.064 |
| Cl18 | 0.027 -0.028 0.012 | -0.017 0.002 -0.010 | 0.029 0.041 0.007 | -0.073 0.032 -0.026 | 0.037 -0.020 0.065 |
| Cl19 | -0.006 -0.002 -0.001 | -0.015 0.013 -0.003 | -0.010 0.008 0.015 | -0.051 0.029 0.011 | 0.015 -0.023 -0.060 |
| Cl20 | 0.024 -0.009 -0.004 | 0.004 0.013 0.002 | -0.005 0.009 -0.009 | 0.062 -0.031 -0.019 | 0.034 -0.016 -0.063 |
| Cl21 | 0.044 -0.029 0.019 | -0.017 0.016 -0.004 | 0.037 0.075 0.002 | -0.106 0.046 0.213 | -0.050 0.024 0.139 |
| Cl22 | -0.044 0.007 -0.023 | -0.020 0.011 -0.003 | -0.027 -0.030 -0.008 | 0.056 -0.032 -0.118 | -0.036 0.017 0.108 |
| Cl23 | 0.059 -0.047 -0.024 | -0.015 0.024 0.015 | 0.031 0.078 -0.001 | 0.077 -0.036 0.159 | -0.042 0.023 -0.130 |
| Cl24 | -0.053 -0.005 0.020 | -0.035 -0.003 -0.001 | -0.041 -0.042 0.010 | -0.079 0.036 -0.170 | -0.047 0.017 -0.123 |
| Cl25 | 0.024 -0.008 0.000 | 0.002 -0.006 -0.002 | 0.026 0.039 -0.005 | 0.007 -0.004 0.041 | 0.000 0.002 0.116 |
| Cl26 | 0.037 -0.030 0.001 | -0.015 0.003 0.000 | 0.032 0.052 -0.002 | -0.012 -0.002 -0.054 | -0.002 0.005 0.128 |
| Cl27 | 0.002 -0.001 0.000 | 0.002 0.016 -0.001 | -0.017 0.007 -0.004 | -0.003 0.006 0.053 | 0.000 -0.009 -0.112 |
| Cl28 | 0.015 -0.013 -0.002 | -0.006 0.015 -0.006 | -0.003 0.018 0.000 | 0.005 -0.004 -0.084 | 0.003 -0.006 -0.126 |
| Cl29 | 0.022 -0.024 -0.011 | -0.006 0.004 0.006 | 0.024 0.038 -0.001 | 0.054 -0.024 0.009 | 0.025 -0.006 0.058 |
| Cl30 | 0.035 -0.019 0.015 | -0.011 0.007 -0.005 | 0.030 0.047 -0.006 | -0.066 0.015 -0.017 | 0.033 0.000 0.059 |
| Cl31 | 0.007 -0.003 0.013 | 0.023 -0.006 0.002 | -0.013 0.011 -0.010 | -0.055 0.012 0.015 | 0.024 0.002 -0.057 |
| Cl32 | 0.015 -0.011 -0.002 | -0.002 0.019 0.009 | -0.010 0.011 0.010 | 0.062 -0.026 -0.021 | 0.034 -0.009 -0.061 |
| Cl33 | 0.073 -0.056 0.025 | -0.020 0.023 -0.008 | 0.046 0.079 -0.005 | -0.078 0.026 0.159 | -0.036 0.015 0.114 |
| Cl34 | -0.045 0.029 -0.039 | 0.014 -0.055 0.021 | -0.026 -0.045 -0.010 | 0.070 -0.024 -0.135 | -0.041 0.017 0.114 |
| Cl35 | 0.038 -0.026 -0.011 | -0.006 0.017 0.010 | 0.024 0.058 -0.002 | 0.069 -0.029 0.132 | -0.031 0.015 -0.111 |
| Cl36 | -0.028 0.028 0.020 | 0.027 0.029 -0.002 | -0.041 -0.043 0.002 | -0.051 0.025 -0.112 | -0.028 0.010 -0.091 |
| K1 | 0.081 -0.034 0.008 | -0.022 0.026 -0.001 | 0.052 0.067 0.001 | 0.011 -0.005 -0.019 | 0.002 0.000 0.022 |
| K2 | 0.047 -0.030 -0.002 | -0.012 0.018 0.001 | 0.048 0.096 -0.001 | -0.014 0.008 -0.021 | 0.001 0.000 -0.018 |
| K3 | 0.052 -0.033 0.000 | -0.015 0.016 0.004 | 0.046 0.096 -0.001 | -0.013 0.004 -0.018 | 0.001 -0.002 -0.019 |
| K4 | 0.002 0.019 0.021 | 0.029 0.008 -0.013 | -0.023 -0.029 0.005 | 0.011 -0.002 0.020 | 0.001 -0.002 -0.021 |
| V1 | 0.006 0.002 0.015 | 0.035 -0.012 0.002 | -0.015 0.007 0.000 | 0.125 -0.036 0.121 | -0.003 -0.023 0.208 |
| V2 | 0.025 -0.014 -0.008 | 0.000 0.018 -0.009 | -0.003 0.022 -0.013 | -0.146 0.074 -0.130 | 0.002 0.013 0.218 |
| V3 | 0.039 -0.018 -0.007 | -0.011 0.004 0.010 | 0.036 0.044 -0.006 | -0.171 0.060 0.205 | 0.018 -0.016 -0.244 |
| V4 | 0.059 -0.030 0.000 | -0.025 0.007 -0.001 | 0.056 0.062 0.005 | 0.127 -0.087 -0.108 | 0.006 0.018 -0.213 |
| V5 | -0.014 -0.007 0.004 | -0.021 0.007 -0.012 | -0.021 0.011 0.004 | 0.141 -0.081 0.179 | 0.026 0.005 0.228 |
| V6 | 0.031 -0.011 -0.008 | 0.003 0.024 0.011 | -0.004 0.022 0.002 | -0.148 0.063 -0.152 | 0.001 -0.011 0.233 |
| V7 | 0.009 -0.020 0.003 | -0.014 0.003 -0.004 | 0.027 0.045 0.006 | -0.120 0.057 0.100 | 0.010 0.002 -0.210 |
| V8 | 0.034 -0.030 0.014 | -0.024 0.008 -0.002 | 0.034 0.065 0.002 | 0.187 -0.059 -0.204 | 0.013 -0.020 -0.238 |
| V9 | -0.004 0.007 0.003 | 0.021 0.028 0.002 | -0.018 0.008 -0.001 | 0.116 -0.049 0.086 | -0.001 0.008 0.194 |
| V10 | 0.018 -0.011 0.002 | -0.002 0.008 0.011 | -0.006 0.020 0.003 | -0.136 0.049 -0.094 | -0.014 0.002 0.206 |
| V11 | 0.011 -0.012 -0.012 | -0.003 -0.006 0.008 | 0.025 0.048 -0.009 | -0.131 0.067 0.127 | 0.010 -0.003 -0.227 |
| V12 | 0.056 -0.036 0.007 | -0.014 0.004 -0.002 | 0.044 0.059 -0.005 | 0.153 -0.058 -0.128 | -0.003 -0.005 -0.222 |
| Rb1 | -0.031 0.015 -0.003 | 0.014 0.021 -0.005 | -0.109 -0.159 0.003 | -0.005 0.003 0.012 | 0.002 -0.001 0.010 |
| Rb2 | 0.111 -0.045 0.021 | -0.041 0.031 -0.001 | 0.082 0.115 0.011 | 0.007 -0.004 -0.012 | 0.002 -0.002 0.013 |
| Rb3 | -0.029 -0.015 0.036 | 0.017 -0.011 0.011 | -0.055 -0.032 0.010 | 0.004 -0.003 0.015 | 0.001 0.000 -0.012 |
| Rb4 | 0.092 -0.089 0.019 | -0.013 0.040 -0.015 | 0.035 0.125 0.008 | 0.008 -0.002 -0.013 | 0.002 -0.001 0.012 |
| Tl1 | -0.503 0.220 0.045 | 0.000 -0.233 -0.084 | -0.039 -0.151 0.013 | 0.007 -0.003 0.008 | 0.002 0.000 -0.011 |
| Tl2 | -0.474 0.238 -0.096 | -0.441 0.260 0.017 | -0.249 -0.429 0.093 | -0.007 0.001 0.010 | 0.001 0.000 0.011 |
| Tl3 | 0.437 -0.225 -0.011 | -0.146 0.107 0.005 | 0.308 0.325 -0.002 | -0.008 0.004 -0.009 | 0.001 0.000 -0.011 |
| Tl4 | -0.041 0.157 -0.019 | 0.693 -0.346 0.054 | -0.254 -0.451 -0.108 | -0.008 0.002 0.009 | 0.002 0.000 0.010 |

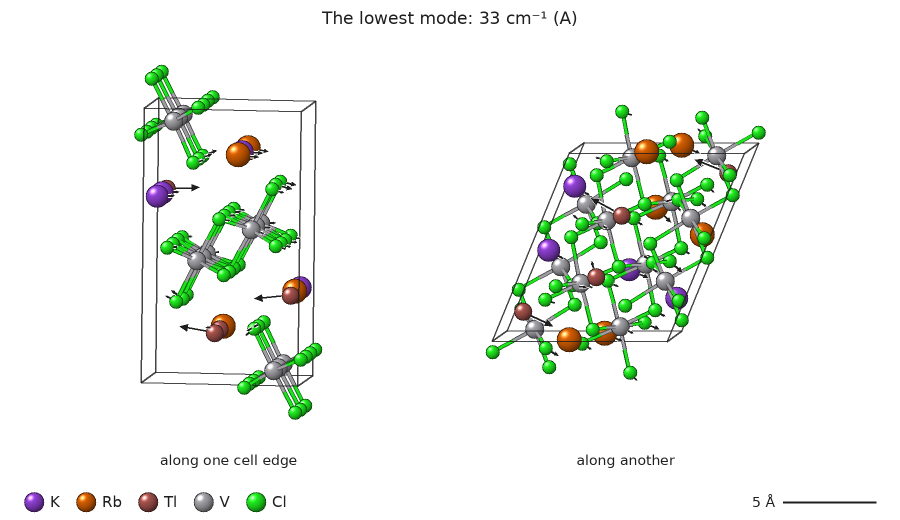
The lowest mode of polymorph S1289 of KRbTlV3Cl9, at 33 cm⁻¹ (A). Its kinetic energy and motion: Tl 86%. The arrows give the atoms' displacements, much enlarged and seen along two edges of the cell. Those under 15% of the largest are left out.

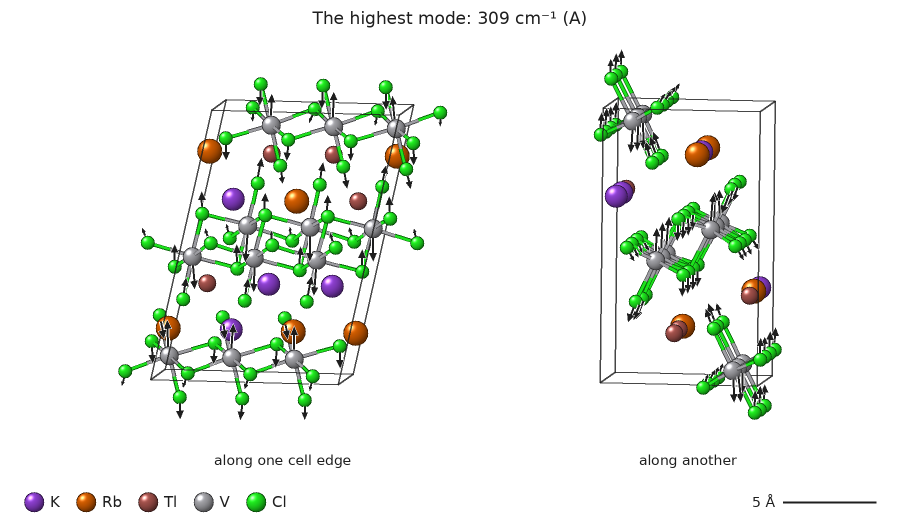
The highest mode of polymorph S1289 of KRbTlV3Cl9, at 309 cm⁻¹ (A). Its kinetic energy and motion: V 59%, Cl 41%; stretches V–Cl. The arrows give the atoms' displacements, much enlarged and seen along two edges of the cell. Those under 15% of the largest are left out.

### Convergence and error bars

To test the settings, a mode was frozen in, by 0.03 Å for the atom that moves most, in both senses. The table has its normal coordinate Q in Å √amu, and the returned forces projected on it, in eV/(Å √amu). The frequency is 521.47 times the root of (F₋ − F₊)/2Q.

| Mode | k-mesh | Cutoff (eV) | Q | F₊ | F₋ | cm⁻¹ |
| --- | --- | --- | --- | --- | --- | --- |
| 244 cm⁻¹ (A) | 3×3×2 | 500 | 0.52437 | -0.115109 | 0.115732 | 244.65 |
| 244 cm⁻¹ (A) | 4×4×3 | 500 | 0.52437 | -0.115108 | 0.115731 | 244.65 |
| 244 cm⁻¹ (A) | 3×3×2 | 650 | 0.52437 | -0.115207 | 0.115820 | 244.75 |
| 309 cm⁻¹ (A) | 3×3×2 | 500 | 0.87325 | -0.308299 | 0.307149 | 309.56 |
| 309 cm⁻¹ (A) | 4×4×3 | 500 | 0.87325 | -0.308299 | 0.307149 | 309.56 |
| 309 cm⁻¹ (A) | 3×3×2 | 650 | 0.87325 | -0.308401 | 0.307259 | 309.61 |

So the mode at 244 cm⁻¹ (A) moves by 0.00 for the finer mesh, 0.10 for the higher cutoff, 0.38 for freezing the mode in place of single atoms and 0.04 for the noise in the force constants, which add in quadrature to ±0.4 cm⁻¹.

So the mode at 309 cm⁻¹ (A) moves by 0.00 for the finer mesh, 0.05 for the higher cutoff, 0.40 for freezing the mode in place of single atoms and 0.04 for the noise in the force constants, which add in quadrature to ±0.5 cm⁻¹.

The error bars are numerical, and rounded up. They leave out the functional's own error, which is usually the larger, and all effects of temperature.

### Against the learned potential

The search kept no frequencies for this cell, so they can't be compared.

```
Our DFT code, r²SCAN+rVV10+U with spin, the search for a lower electronic state: 60 atoms (P1 at rest), 2×2×2 k-points, 500 eV, 79 s on one NVIDIA GB200 GPU
Our DFT code, r²SCAN+rVV10+U with spin, a relaxation of the cell and the atoms: 60 atoms (P1 at rest), 3×3×2 k-points, 500 eV, 80 s on one NVIDIA GB200 GPU
Our DFT code, r²SCAN+rVV10+U with spin, the forces and stress at rest: 60 atoms (P1 at rest), 3×3×2 k-points, 500 eV, 16 s on one NVIDIA GB200 GPU
Our DFT code, r²SCAN+rVV10+U with spin, the forces of a displaced cell: 60 atoms (P1 at rest), 3×3×2 k-points, 500 eV, 18 s (median of 360 runs) on one NVIDIA GB200 GPU
Our DFT code, r²SCAN+rVV10+U with spin, the forces of a frozen mode: 60 atoms (P1 at rest), 3×3×2 k-points, 500 eV, 18 s (median of 4 runs) on one NVIDIA GB200 GPU
Our DFT code, r²SCAN+rVV10+U with spin, the forces of a frozen mode: 60 atoms (P1 at rest), 4×4×3 k-points, 500 eV, 39 s (median of 4 runs) on one NVIDIA GB200 GPU
Our DFT code, r²SCAN+rVV10+U with spin, the forces of a frozen mode: 60 atoms (P1 at rest), 3×3×2 k-points, 650 eV, 26 s (median of 4 runs) on one NVIDIA GB200 GPU
```

### Limits

Only Γ was calculated, so these modes say nothing of distortions that enlarge the cell. They are harmonic, at 0 K.

## Permittivity and Born charges: polymorph S1289 of KRbTlV3Cl9

### The electrons' response

A steady field polarises the electrons while the nuclei stay where they are. Density-functional perturbation theory gives that response, local fields included, here in HSE06 in our DFT code, starting from a mesh of 3×2×2 k-points. The cell is the one that was relaxed for the vibrations, in r²SCAN+rVV10 with a Hubbard U of 3.67 eV on V, and the axes are its Cartesian ones. The gap in this run is 3.89 eV.

It printed the following, with the sites numbered from 0 in the order Cl1, Cl2, Cl3, Cl4, Cl5, Cl6, Cl7, Cl8, Cl9, Cl10, Cl11, Cl12, Cl13, Cl14, Cl15, Cl16, Cl17, Cl18, Cl19, Cl20, Cl21, Cl22, Cl23, Cl24, Cl25, Cl26, Cl27, Cl28, Cl29, Cl30, Cl31, Cl32, Cl33, Cl34, Cl35, Cl36, K1, K2, K3, K4, V1, V2, V3, V4, V5, V6, V7, V8, V9, V10, V11, V12, Rb1, Rb2, Rb3, Rb4, Tl1, Tl2, Tl3, Tl4.

```
  ε∞ (high-frequency dielectric tensor):
        3.219727     0.033054    -0.002292
        0.033053     3.284978    -0.000893
       -0.002292    -0.000893     3.156496
  Born effective charges Z* (e; rows j = field, columns β = displacement):
    site 0:
        -1.02490   -0.05564    0.11716
        -0.05243   -1.05214   -0.03252
         0.10417   -0.03674   -0.85074
    site 1:
        -0.94493   -0.04696    0.11554
        -0.04120   -1.03462   -0.05768
         0.10036   -0.05302   -0.87215
    site 2:
        -0.95758   -0.03779   -0.11955
        -0.05291   -1.06216    0.04159
        -0.12222    0.03280   -0.83428
    site 3:
        -0.95291   -0.04884   -0.17946
        -0.05165   -1.02470    0.08072
        -0.15914    0.07115   -1.06402
    site 4:
        -1.14299   -0.24109   -0.33333
        -0.23665   -1.34403    0.01200
        -0.32312   -0.01343   -0.89901
    site 5:
        -1.05863   -0.08225   -0.11915
        -0.06217   -1.41105    0.20370
        -0.06901    0.18288   -1.02984
    site 6:
        -1.03828   -0.15048    0.20053
        -0.15036   -1.33231   -0.08921
         0.17726   -0.07825   -0.78215
    site 7:
        -1.11059   -0.19361    0.34660
        -0.18500   -1.43500   -0.12639
         0.33982   -0.11473   -1.00430
    site 8:
        -1.44171   -0.00503    0.12353
        -0.07491   -0.80836   -0.08050
         0.15120   -0.08468   -1.31363
    site 9:
        -1.23359   -0.01084   -0.02836
        -0.04348   -0.93465   -0.19726
         0.00560   -0.14196   -1.38770
    site 10:
        -1.23596   -0.01639    0.05874
        -0.04964   -0.86143    0.19560
         0.03746    0.16765   -1.50715
    site 11:
        -1.05047    0.33049   -0.06375
         0.44633   -1.45075   -0.22384
        -0.06386   -0.14731   -1.32062
    site 12:
        -0.95340   -0.02797    0.15966
        -0.03862   -1.01499   -0.04897
         0.15432   -0.05215   -1.01438
    site 13:
        -1.02055   -0.04109    0.11984
        -0.04575   -1.03211   -0.02976
         0.10551   -0.02962   -0.88823
    site 14:
        -0.99526   -0.02667   -0.14263
        -0.02307   -1.06057    0.06455
        -0.14053    0.05896   -1.01853
    site 15:
        -0.94799   -0.05151   -0.12033
        -0.05751   -1.07049    0.03978
        -0.10845    0.02771   -0.88138
    site 16:
        -1.06282   -0.06049   -0.12579
        -0.05671   -1.40371    0.20525
        -0.08310    0.21534   -1.01726
    site 17:
        -1.11754   -0.22308   -0.29630
        -0.22359   -1.32296    0.01513
        -0.29080    0.01232   -0.87544
    site 18:
        -1.11935   -0.12228    0.08865
        -0.10479   -1.29233   -0.04789
         0.03359   -0.01242   -0.89767
    site 19:
        -1.11930   -0.20427    0.30872
        -0.22380   -1.32954   -0.00193
         0.29504    0.00485   -0.88798
    site 20:
        -1.04433    0.07129    0.17128
         0.07334   -0.91270   -0.08932
         0.20465   -0.09982   -1.38770
    site 21:
        -1.47980    0.06182    0.07056
         0.03923   -1.01352    0.12052
         0.07877    0.07773   -1.30226
    site 22:
        -0.99687    0.16401   -0.08655
         0.19257   -1.11747   -0.18298
        -0.08157   -0.15600   -1.52157
    site 23:
        -1.66357   -0.09088    0.07692
        -0.19801   -0.85316    0.17479
         0.04500    0.13845   -1.29254
    site 24:
        -0.92482   -0.04451    0.16469
        -0.03849   -1.07353   -0.10962
         0.15261   -0.09023   -1.02080
    site 25:
        -0.93087   -0.04773    0.13153
        -0.05014   -1.08673   -0.07111
         0.11764   -0.05775   -0.89256
    site 26:
        -1.01839   -0.04060   -0.09677
        -0.03034   -1.04304    0.05211
        -0.09669    0.06440   -0.83859
    site 27:
        -0.95457   -0.05099   -0.10795
        -0.04350   -1.04295    0.05766
        -0.09049    0.05607   -0.88181
    site 28:
        -1.04270   -0.14995   -0.23096
        -0.15497   -1.34768    0.07859
        -0.18796    0.05385   -0.78670
    site 29:
        -1.03523   -0.15134   -0.20097
        -0.17084   -1.35528    0.06350
        -0.16948    0.04998   -0.76348
    site 30:
        -1.09436   -0.09394    0.10079
        -0.10417   -1.31388   -0.02898
         0.03423   -0.01669   -0.89345
    site 31:
        -1.02209   -0.12668    0.20821
        -0.12043   -1.46785   -0.23531
         0.17539   -0.23664   -0.88413
    site 32:
        -1.06775    0.26899    0.15089
         0.33949   -1.19877   -0.02357
         0.17324   -0.04625   -1.32459
    site 33:
        -1.28112    0.24903   -0.17040
         0.31584   -1.38532    0.11828
        -0.13400    0.08017   -1.42222
    site 34:
        -1.03283    0.06518   -0.18227
         0.06596   -0.90498    0.06928
        -0.19497    0.07852   -1.42904
    site 35:
        -1.48114    0.15544   -0.11884
         0.14240   -1.13352    0.06033
        -0.14038    0.06129   -1.15636
    site 36:
         1.33519   -0.09089    0.01923
        -0.08345    1.11996   -0.01511
         0.09979   -0.05836    1.43351
    site 37:
         1.26953   -0.02422    0.03382
        -0.02831    1.23089   -0.01042
        -0.09036    0.04271    1.35649
    site 38:
         1.25358   -0.02816    0.02997
        -0.02735    1.21334   -0.00549
        -0.09088    0.04567    1.37682
    site 39:
         1.31437   -0.06088   -0.01735
        -0.05841    1.26201    0.03275
        -0.06346    0.03474    1.29436
    site 40:
         1.69561    0.17077    0.23131
         0.22191    2.13458   -0.09513
         0.24830   -0.10465    1.61000
    site 41:
         1.71402    0.20908    0.13654
         0.19026    2.06186   -0.12364
         0.11620   -0.14948    1.71141
    site 42:
         1.71349    0.23198   -0.17943
         0.23517    2.17330    0.14252
        -0.16318    0.16671    1.62034
    site 43:
         1.80186    0.19784   -0.26872
         0.16903    2.00300    0.03418
        -0.22285    0.04028    1.62448
    site 44:
         1.74019    0.21162    0.24458
         0.18855    2.09470   -0.10383
         0.25358   -0.10999    1.58166
    site 45:
         1.72117    0.24868    0.21864
         0.27478    2.14637   -0.01951
         0.18134   -0.03297    1.68555
    site 46:
         1.79949    0.21135   -0.26406
         0.21232    1.99461   -0.03166
        -0.23541    0.01258    1.63342
    site 47:
         1.77659    0.20304   -0.25525
         0.23971    2.15195    0.09497
        -0.23926    0.14815    1.64260
    site 48:
         1.82171    0.19199    0.34500
         0.16665    2.10102   -0.14376
         0.32260   -0.14169    1.56855
    site 49:
         1.71997    0.17864    0.19385
         0.17493    2.13499   -0.09487
         0.20104   -0.03484    1.71668
    site 50:
         1.64330    0.17738   -0.16590
         0.17436    2.15473    0.15115
        -0.20943    0.08466    1.65467
    site 51:
         1.72678    0.16122   -0.25880
         0.15306    2.21049    0.20755
        -0.25580    0.12339    1.63564
    site 52:
         1.33070   -0.00844   -0.01737
        -0.01591    1.30366    0.02570
         0.04624   -0.02124    1.27902
    site 53:
         1.36213   -0.11643   -0.00434
        -0.11799    1.12656    0.01014
         0.06912   -0.03473    1.45215
    site 54:
         1.39604   -0.07301   -0.01740
        -0.07038    1.19861   -0.00523
        -0.04870    0.03276    1.29201
    site 55:
         1.33541   -0.11184    0.00321
        -0.11893    1.18649   -0.00558
         0.09443   -0.02268    1.45453
    site 56:
         2.10844   -0.25125   -0.12708
        -0.26528    1.62172    0.05900
        -0.20995    0.06974    1.87654
    site 57:
         2.06326   -0.15295    0.12557
        -0.12908    1.59636   -0.02794
         0.24306   -0.09885    1.82019
    site 58:
         1.98089   -0.21129   -0.07421
        -0.20665    1.57935    0.02927
        -0.30705    0.14037    1.99668
    site 59:
         1.97544   -0.18761    0.07768
        -0.20901    1.72772   -0.08162
         0.23054   -0.09866    1.82696
  Z* charge neutrality: 2.669e-3 e pre-enforcement
```

The principal values of the electronic permittivity ε∞ are 3.156, 3.206 and 3.299, with a mean of 3.220. Their square roots, 1.777, 1.791 and 1.816, are the refractive indices well below the gap and above the vibrations.

The log of the vibrations tells of the spins and the U.

With spin, this code has no perturbation theory for an electric field in r²SCAN, so that is in the hybrid HSE06, without a U, on the same structure and in the same spin order.

### Born charges

A Born charge Z*(αβ) is the dipole along α that appears for each Å that the atom moves along β, which is also the force along β in a field along α. The charges have to sum to zero over the cell. Our DFT code's raw ones missed that by 0.0027 e, which it took off itself. The printed tensors come to the following in e, for one atom of each site:

| Site | Atoms | Mean | Principal values of the symmetric part |
| --- | --- | --- | --- |
| Cl1 | 1 | -0.976 | -1.10 -1.04 -0.79 |
| Cl2 | 1 | -0.951 | -1.05 -1.02 -0.78 |
| Cl3 | 1 | -0.951 | -1.08 -1.02 -0.75 |
| Cl4 | 1 | -1.014 | -1.19 -1.05 -0.80 |
| Cl5 | 1 | -1.129 | -1.56 -1.18 -0.64 |
| Cl6 | 1 | -1.167 | -1.49 -1.13 -0.88 |
| Cl7 | 1 | -1.051 | -1.40 -1.11 -0.65 |
| Cl8 | 1 | -1.183 | -1.53 -1.37 -0.65 |
| Cl9 | 1 | -1.188 | -1.53 -1.25 -0.79 |
| Cl10 | 1 | -1.185 | -1.45 -1.23 -0.88 |
| Cl11 | 1 | -1.202 | -1.56 -1.23 -0.81 |
| Cl12 | 1 | -1.274 | -1.73 -1.32 -0.77 |
| Cl13 | 1 | -0.994 | -1.15 -1.03 -0.81 |
| Cl14 | 1 | -0.980 | -1.09 -1.03 -0.81 |
| Cl15 | 1 | -1.025 | -1.16 -1.07 -0.85 |
| Cl16 | 1 | -0.967 | -1.09 -1.02 -0.78 |
| Cl17 | 1 | -1.161 | -1.50 -1.13 -0.86 |
| Cl18 | 1 | -1.105 | -1.51 -1.16 -0.65 |
| Cl19 | 1 | -1.103 | -1.35 -1.09 -0.87 |
| Cl20 | 1 | -1.112 | -1.51 -1.17 -0.66 |
| Cl21 | 1 | -1.115 | -1.49 -0.97 -0.88 |
| Cl22 | 1 | -1.265 | -1.51 -1.32 -0.97 |
| Cl23 | 1 | -1.212 | -1.58 -1.22 -0.83 |
| Cl24 | 1 | -1.270 | -1.71 -1.31 -0.79 |
| Cl25 | 1 | -1.006 | -1.18 -1.07 -0.78 |
| Cl26 | 1 | -0.970 | -1.11 -1.04 -0.77 |
| Cl27 | 1 | -0.967 | -1.07 -1.05 -0.78 |
| Cl28 | 1 | -0.960 | -1.07 -1.02 -0.79 |
| Cl29 | 1 | -1.059 | -1.41 -1.12 -0.64 |
| Cl30 | 1 | -1.051 | -1.42 -1.08 -0.65 |
| Cl31 | 1 | -1.101 | -1.35 -1.08 -0.87 |
| Cl32 | 1 | -1.125 | -1.56 -1.15 -0.66 |
| Cl33 | 1 | -1.197 | -1.53 -1.26 -0.80 |
| Cl34 | 1 | -1.363 | -1.72 -1.33 -1.04 |
| Cl35 | 1 | -1.122 | -1.52 -0.97 -0.88 |
| Cl36 | 1 | -1.257 | -1.58 -1.11 -1.07 |
| K1 | 1 | 1.296 | 1.09 1.32 1.48 |
| K2 | 1 | 1.286 | 1.22 1.27 1.37 |
| K3 | 1 | 1.281 | 1.20 1.26 1.39 |
| K4 | 1 | 1.290 | 1.22 1.26 1.38 |
| V1 | 1 | 1.813 | 1.36 1.87 2.21 |
| V2 | 1 | 1.829 | 1.49 1.83 2.17 |
| V3 | 1 | 1.836 | 1.40 1.83 2.28 |
| V4 | 1 | 1.810 | 1.42 1.88 2.13 |
| V5 | 1 | 1.806 | 1.34 1.89 2.18 |
| V6 | 1 | 1.851 | 1.44 1.83 2.28 |
| V7 | 1 | 1.809 | 1.43 1.83 2.17 |
| V8 | 1 | 1.857 | 1.38 1.93 2.25 |
| V9 | 1 | 1.830 | 1.28 2.02 2.19 |
| V10 | 1 | 1.857 | 1.48 1.90 2.20 |
| V11 | 1 | 1.818 | 1.40 1.83 2.22 |
| V12 | 1 | 1.858 | 1.36 1.94 2.27 |
| Rb1 | 1 | 1.304 | 1.27 1.30 1.34 |
| Rb2 | 1 | 1.314 | 1.08 1.39 1.47 |
| Rb3 | 1 | 1.296 | 1.18 1.28 1.43 |
| Rb4 | 1 | 1.325 | 1.12 1.37 1.48 |
| Tl1 | 1 | 1.869 | 1.51 1.80 2.30 |
| Tl2 | 1 | 1.827 | 1.56 1.72 2.20 |
| Tl3 | 1 | 1.852 | 1.49 1.82 2.25 |
| Tl4 | 1 | 1.843 | 1.62 1.74 2.18 |

The mean Born charges are -1.10 on Cl (nominally -1), +1.29 on K (nominally +1), +1.83 on V (nominally +2), +1.31 on Rb (nominally +1) and +1.85 on Tl (nominally +1). A Born charge differs from the ion's own charge because electrons shift along the bonds as their lengths change. The nominal charges are only those assumed for the formula, and needn't be the ions' own.

### The lattice's part

In a slow field the ions move too, along the modes that were calculated for the vibrations at Γ. A mode with the mass-weighted eigenvector e has the dipole p(α) = Σ Z*(αβ) e(β)/√m, summed over the atoms, and adds 4π(e²/4πε₀) p(α) p(β)/(V ω²) to the permittivity, where e²/4πε₀ = 14.400 eV Å.

For the mode that adds most, at 244 cm⁻¹ (A), |p|² is 0.91590 e²/amu, ω² is 0.21943 eV/Å²/amu and V is 1466.71 Å³. So it adds 4π × 14.400 × 0.91590/(1466.71 × 0.21943) = 0.515 to the trace, or 0.172 to the mean. All the real modes that carry a dipole follow.

| cm⁻¹ | Symmetry | Dipole p (e/√amu) | Δε xx | yy | zz | yz | xz | xy | Mean |
| --- | --- | --- | --- | --- | --- | --- | --- | --- | --- |
| 33.4 | A | -0.0755 0.0440 -0.0073 | 0.172 | 0.058 | 0.002 | -0.010 | 0.017 | -0.100 | 0.077 |
| 34.6 | A | 0.0184 -0.0061 -0.0014 | 0.010 | 0.001 | 0.000 | 0.000 | -0.001 | -0.003 | 0.004 |
| 37.1 | A | -0.0208 -0.0798 -0.0004 | 0.011 | 0.155 | 0.000 | 0.001 | 0.000 | 0.041 | 0.055 |
| 38.4 | A | 0.0509 0.0054 0.0321 | 0.059 | 0.001 | 0.023 | 0.004 | 0.037 | 0.006 | 0.028 |
| 40.3 | A | -0.0189 -0.0111 0.0104 | 0.007 | 0.003 | 0.002 | -0.002 | -0.004 | 0.004 | 0.004 |
| 42.8 | A | 0.1014 -0.0285 -0.0445 | 0.189 | 0.015 | 0.036 | 0.023 | -0.083 | -0.053 | 0.080 |
| 43.4 | A | 0.0128 -0.0076 0.0309 | 0.003 | 0.001 | 0.017 | -0.004 | 0.007 | -0.002 | 0.007 |
| 43.8 | A | 0.1383 -0.0618 0.0386 | 0.334 | 0.067 | 0.026 | -0.042 | 0.093 | -0.149 | 0.142 |
| 44.8 | A | -0.1096 0.0424 0.0712 | 0.201 | 0.030 | 0.085 | 0.051 | -0.131 | -0.078 | 0.105 |
| 47.0 | A | -0.0240 0.0218 -0.0028 | 0.009 | 0.007 | 0.000 | -0.001 | 0.001 | -0.008 | 0.005 |
| 47.8 | A | 0.0428 0.0803 -0.0488 | 0.027 | 0.095 | 0.035 | -0.057 | -0.031 | 0.050 | 0.052 |
| 48.2 | A | -0.0335 -0.0342 -0.1004 | 0.016 | 0.017 | 0.146 | 0.050 | 0.049 | 0.017 | 0.060 |
| 50.6 | A | 0.0504 0.0407 -0.0938 | 0.033 | 0.022 | 0.115 | -0.050 | -0.062 | 0.027 | 0.057 |
| 53.1 | A | -0.0254 -0.0612 -0.1121 | 0.008 | 0.044 | 0.149 | 0.081 | 0.034 | 0.018 | 0.067 |
| 57.2 | A | 0.0689 0.0583 0.0659 | 0.049 | 0.035 | 0.045 | 0.039 | 0.047 | 0.041 | 0.043 |
| 63.3 | A | -0.0052 0.1893 -0.0083 | 0.000 | 0.300 | 0.001 | -0.013 | 0.000 | -0.008 | 0.100 |
| 64.0 | A | 0.1485 0.0532 0.0171 | 0.180 | 0.023 | 0.002 | 0.007 | 0.021 | 0.065 | 0.069 |
| 65.8 | A | 0.1548 -0.1182 0.0414 | 0.185 | 0.108 | 0.013 | -0.038 | 0.050 | -0.142 | 0.102 |
| 66.8 | A | 0.0014 0.0394 -0.0060 | 0.000 | 0.012 | 0.000 | -0.002 | 0.000 | 0.000 | 0.004 |
| 67.8 | A | -0.0131 -0.1364 0.0451 | 0.001 | 0.136 | 0.015 | -0.045 | -0.004 | 0.013 | 0.051 |
| 68.1 | A | 0.0146 0.0194 0.0071 | 0.002 | 0.003 | 0.000 | 0.001 | 0.001 | 0.002 | 0.002 |
| 71.0 | A | 0.0189 -0.0033 -0.0256 | 0.002 | 0.000 | 0.004 | 0.001 | -0.003 | 0.000 | 0.002 |
| 71.7 | A | -0.0568 -0.0284 0.0260 | 0.021 | 0.005 | 0.004 | -0.005 | -0.010 | 0.011 | 0.010 |
| 73.3 | A | -0.0450 -0.0027 -0.0140 | 0.013 | 0.000 | 0.001 | 0.000 | 0.004 | 0.001 | 0.005 |
| 74.8 | A | -0.0995 -0.0242 0.0719 | 0.059 | 0.003 | 0.031 | -0.010 | -0.043 | 0.014 | 0.031 |
| 75.7 | A | 0.0082 -0.0166 0.0825 | 0.000 | 0.002 | 0.040 | -0.008 | 0.004 | -0.001 | 0.014 |
| 76.2 | A | -0.1261 0.1090 0.0705 | 0.092 | 0.069 | 0.029 | 0.044 | -0.051 | -0.079 | 0.063 |
| 79.4 | A | 0.0519 0.0110 0.0098 | 0.014 | 0.001 | 0.001 | 0.001 | 0.003 | 0.003 | 0.005 |
| 80.2 | A | 0.1037 -0.0536 0.1677 | 0.056 | 0.015 | 0.147 | -0.047 | 0.091 | -0.029 | 0.073 |
| 81.2 | A | 0.0504 -0.0697 -0.0544 | 0.013 | 0.025 | 0.015 | 0.019 | -0.014 | -0.018 | 0.018 |
| 82.4 | A | -0.0596 -0.0045 0.0591 | 0.018 | 0.000 | 0.017 | -0.001 | -0.017 | 0.001 | 0.012 |
| 83.5 | A | 0.0595 0.0071 -0.0981 | 0.017 | 0.000 | 0.046 | -0.003 | -0.028 | 0.002 | 0.021 |
| 85.1 | A | -0.0109 -0.0014 0.0269 | 0.001 | 0.000 | 0.003 | 0.000 | -0.001 | 0.000 | 0.001 |
| 86.8 | A | 0.0135 0.0127 0.0003 | 0.001 | 0.001 | 0.000 | 0.000 | 0.000 | 0.001 | 0.001 |
| 88.5 | A | -0.0026 0.0200 0.1054 | 0.000 | 0.002 | 0.048 | 0.009 | -0.001 | 0.000 | 0.016 |
| 89.2 | A | -0.0191 0.0029 -0.0603 | 0.002 | 0.000 | 0.015 | -0.001 | 0.005 | 0.000 | 0.006 |
| 91.1 | A | 0.0098 0.0075 0.1532 | 0.000 | 0.000 | 0.095 | 0.005 | 0.006 | 0.000 | 0.032 |
| 91.3 | A | -0.0182 -0.0122 -0.0070 | 0.001 | 0.001 | 0.000 | 0.000 | 0.001 | 0.001 | 0.001 |
| 92.4 | A | -0.0216 0.0120 -0.1593 | 0.002 | 0.001 | 0.100 | -0.008 | 0.014 | -0.001 | 0.034 |
| 93.7 | A | 0.0138 -0.0209 0.1316 | 0.001 | 0.002 | 0.066 | -0.011 | 0.007 | -0.001 | 0.023 |
| 94.6 | A | 0.0083 0.0293 0.0444 | 0.000 | 0.003 | 0.007 | 0.005 | 0.001 | 0.001 | 0.004 |
| 94.9 | A | 0.0210 0.0003 -0.0630 | 0.002 | 0.000 | 0.015 | 0.000 | -0.005 | 0.000 | 0.005 |
| 97.1 | A | -0.0191 0.0077 -0.0802 | 0.001 | 0.000 | 0.023 | -0.002 | 0.005 | -0.001 | 0.008 |
| 97.9 | A | -0.0180 -0.0035 -0.0261 | 0.001 | 0.000 | 0.002 | 0.000 | 0.002 | 0.000 | 0.001 |
| 100.2 | A | 0.0366 0.0123 0.0424 | 0.004 | 0.001 | 0.006 | 0.002 | 0.005 | 0.002 | 0.004 |
| 101.0 | A | -0.0246 0.0021 0.1015 | 0.002 | 0.000 | 0.034 | 0.001 | -0.008 | 0.000 | 0.012 |
| 101.9 | A | 0.0300 -0.0406 -0.0038 | 0.003 | 0.005 | 0.000 | 0.000 | 0.000 | -0.004 | 0.003 |
| 105.0 | A | -0.0142 0.0055 0.1002 | 0.001 | 0.000 | 0.031 | 0.002 | -0.004 | 0.000 | 0.010 |
| 106.3 | A | 0.0513 -0.0254 -0.0506 | 0.008 | 0.002 | 0.008 | 0.004 | -0.008 | -0.004 | 0.006 |
| 107.7 | A | 0.0164 -0.0711 -0.0299 | 0.001 | 0.015 | 0.003 | 0.006 | -0.001 | -0.003 | 0.006 |
| 108.0 | A | -0.0270 -0.0341 0.0423 | 0.002 | 0.003 | 0.005 | -0.004 | -0.003 | 0.003 | 0.004 |
| 109.3 | A | 0.0189 0.0801 -0.0408 | 0.001 | 0.018 | 0.005 | -0.009 | -0.002 | 0.004 | 0.008 |
| 111.1 | A | 0.0743 0.0637 0.0316 | 0.015 | 0.011 | 0.003 | 0.005 | 0.006 | 0.013 | 0.010 |
| 111.7 | A | 0.0157 -0.1017 0.0271 | 0.001 | 0.028 | 0.002 | -0.007 | 0.001 | -0.004 | 0.010 |
| 113.4 | A | -0.1649 0.0949 -0.1069 | 0.071 | 0.023 | 0.030 | -0.026 | 0.046 | -0.041 | 0.041 |
| 114.1 | A | 0.0205 -0.0225 -0.0460 | 0.001 | 0.001 | 0.005 | 0.003 | -0.002 | -0.001 | 0.003 |
| 115.3 | A | 0.0306 -0.0223 -0.0068 | 0.002 | 0.001 | 0.000 | 0.000 | -0.001 | -0.002 | 0.001 |
| 118.0 | A | 0.0132 -0.0511 -0.0931 | 0.000 | 0.006 | 0.021 | 0.011 | -0.003 | -0.002 | 0.009 |
| 119.9 | A | 0.1340 -0.0342 -0.0897 | 0.042 | 0.003 | 0.019 | 0.007 | -0.028 | -0.011 | 0.021 |
| 121.0 | A | 0.0630 0.1742 -0.0186 | 0.009 | 0.070 | 0.001 | -0.007 | -0.003 | 0.025 | 0.026 |
| 122.5 | A | 0.0879 0.2388 -0.0080 | 0.017 | 0.127 | 0.000 | -0.004 | -0.002 | 0.047 | 0.048 |
| 124.5 | A | -0.0461 0.0732 -0.0296 | 0.005 | 0.012 | 0.002 | -0.005 | 0.003 | -0.007 | 0.006 |
| 125.2 | A | 0.0804 0.0932 -0.1107 | 0.014 | 0.019 | 0.026 | -0.022 | -0.019 | 0.016 | 0.020 |
| 125.8 | A | 0.2687 -0.1257 -0.1134 | 0.153 | 0.033 | 0.027 | 0.030 | -0.065 | -0.072 | 0.071 |
| 126.6 | A | -0.0277 0.1270 0.0634 | 0.002 | 0.034 | 0.008 | 0.017 | -0.004 | -0.007 | 0.015 |
| 129.1 | A | 0.0343 -0.0344 0.3184 | 0.002 | 0.002 | 0.204 | -0.022 | 0.022 | -0.002 | 0.070 |
| 129.9 | A | 0.1193 0.0235 -0.0882 | 0.028 | 0.001 | 0.015 | -0.004 | -0.021 | 0.006 | 0.015 |
| 131.4 | A | 0.0747 -0.0497 0.0763 | 0.011 | 0.005 | 0.011 | -0.007 | 0.011 | -0.007 | 0.009 |
| 132.4 | A | -0.1271 -0.1261 -0.2540 | 0.031 | 0.030 | 0.123 | 0.061 | 0.062 | 0.031 | 0.062 |
| 133.4 | A | -0.1784 -0.0538 -0.0787 | 0.060 | 0.005 | 0.012 | 0.008 | 0.026 | 0.018 | 0.026 |
| 134.3 | A | -0.0268 0.1158 -0.0525 | 0.001 | 0.025 | 0.005 | -0.011 | 0.003 | -0.006 | 0.010 |
| 134.7 | A | -0.1978 -0.1173 -0.1148 | 0.072 | 0.025 | 0.024 | 0.025 | 0.042 | 0.043 | 0.041 |
| 136.4 | A | -0.0224 -0.0839 0.1388 | 0.001 | 0.013 | 0.035 | -0.021 | -0.006 | 0.003 | 0.016 |
| 137.8 | A | 0.1603 -0.1469 0.1319 | 0.045 | 0.038 | 0.031 | -0.034 | 0.037 | -0.042 | 0.038 |
| 139.4 | A | -0.0730 0.2776 0.1073 | 0.009 | 0.133 | 0.020 | 0.051 | -0.014 | -0.035 | 0.054 |
| 139.9 | A | 0.1543 0.0050 0.0791 | 0.041 | 0.000 | 0.011 | 0.001 | 0.021 | 0.001 | 0.017 |
| 141.1 | A | 0.1822 0.0921 -0.1703 | 0.056 | 0.014 | 0.049 | -0.026 | -0.052 | 0.028 | 0.040 |
| 142.1 | A | -0.1200 0.0265 0.0820 | 0.024 | 0.001 | 0.011 | 0.004 | -0.016 | -0.005 | 0.012 |
| 142.4 | A | -0.1190 -0.2880 -0.0072 | 0.023 | 0.137 | 0.000 | 0.003 | 0.001 | 0.057 | 0.054 |
| 143.5 | A | 0.0347 0.0633 -0.1488 | 0.002 | 0.007 | 0.036 | -0.015 | -0.008 | 0.004 | 0.015 |
| 144.8 | A | -0.0122 -0.0841 0.0432 | 0.000 | 0.011 | 0.003 | -0.006 | -0.001 | 0.002 | 0.005 |
| 148.1 | A | -0.0359 0.0322 0.0778 | 0.002 | 0.002 | 0.009 | 0.004 | -0.004 | -0.002 | 0.004 |
| 148.5 | A | -0.0313 0.0018 0.0321 | 0.001 | 0.000 | 0.002 | 0.000 | -0.002 | 0.000 | 0.001 |
| 149.8 | A | -0.0366 -0.0583 -0.0115 | 0.002 | 0.005 | 0.000 | 0.001 | 0.001 | 0.003 | 0.002 |
| 151.1 | A | 0.0111 0.0325 0.0224 | 0.000 | 0.002 | 0.001 | 0.001 | 0.000 | 0.001 | 0.001 |
| 152.2 | A | -0.0271 0.0187 0.0308 | 0.001 | 0.001 | 0.001 | 0.001 | -0.001 | -0.001 | 0.001 |
| 152.8 | A | 0.0667 -0.0731 0.0023 | 0.006 | 0.008 | 0.000 | 0.000 | 0.000 | -0.007 | 0.005 |
| 154.8 | A | -0.0086 0.0174 -0.0041 | 0.000 | 0.000 | 0.000 | 0.000 | 0.000 | 0.000 | 0.000 |
| 155.2 | A | 0.0011 -0.0236 0.0178 | 0.000 | 0.001 | 0.000 | -0.001 | 0.000 | 0.000 | 0.000 |
| 156.3 | A | 0.1398 -0.0476 0.0042 | 0.027 | 0.003 | 0.000 | 0.000 | 0.001 | -0.009 | 0.010 |
| 156.8 | A | 0.1183 0.0393 -0.0117 | 0.019 | 0.002 | 0.000 | -0.001 | -0.002 | 0.006 | 0.007 |
| 158.3 | A | -0.0578 -0.0004 -0.0126 | 0.004 | 0.000 | 0.000 | 0.000 | 0.001 | 0.000 | 0.002 |
| 159.9 | A | -0.0462 -0.0659 0.0250 | 0.003 | 0.006 | 0.001 | -0.002 | -0.002 | 0.004 | 0.003 |
| 162.6 | A | -0.2540 0.1153 0.0071 | 0.082 | 0.017 | 0.000 | 0.001 | -0.002 | -0.037 | 0.033 |
| 164.4 | A | -0.0670 0.0279 0.0151 | 0.006 | 0.001 | 0.000 | 0.001 | -0.001 | -0.002 | 0.002 |
| 164.4 | A | 0.0033 -0.0569 0.0115 | 0.000 | 0.004 | 0.000 | -0.001 | 0.000 | 0.000 | 0.001 |
| 165.7 | A | 0.0494 -0.0099 0.0153 | 0.003 | 0.000 | 0.000 | 0.000 | 0.001 | -0.001 | 0.001 |
| 166.5 | A | -0.1150 0.0401 0.0146 | 0.016 | 0.002 | 0.000 | 0.001 | -0.002 | -0.006 | 0.006 |
| 170.7 | A | -0.1512 0.0703 0.0303 | 0.026 | 0.006 | 0.001 | 0.002 | -0.005 | -0.012 | 0.011 |
| 171.1 | A | 0.0946 -0.0463 0.0070 | 0.010 | 0.002 | 0.000 | 0.000 | 0.001 | -0.005 | 0.004 |
| 171.4 | A | 0.2531 -0.0887 0.0186 | 0.073 | 0.009 | 0.000 | -0.002 | 0.005 | -0.026 | 0.028 |
| 172.6 | A | -0.0975 0.0816 -0.0639 | 0.011 | 0.008 | 0.005 | -0.006 | 0.007 | -0.009 | 0.008 |
| 173.1 | A | -0.1447 0.0545 0.0098 | 0.023 | 0.003 | 0.000 | 0.001 | -0.002 | -0.009 | 0.009 |
| 174.4 | A | 0.0864 -0.0310 -0.0376 | 0.008 | 0.001 | 0.002 | 0.001 | -0.004 | -0.003 | 0.004 |
| 174.8 | A | -0.1448 0.0751 0.0965 | 0.023 | 0.006 | 0.010 | 0.008 | -0.015 | -0.012 | 0.013 |
| 177.9 | A | -0.0041 -0.0146 0.0047 | 0.000 | 0.000 | 0.000 | 0.000 | 0.000 | 0.000 | 0.000 |
| 178.8 | A | 0.0055 0.0072 0.0002 | 0.000 | 0.000 | 0.000 | 0.000 | 0.000 | 0.000 | 0.000 |
| 179.4 | A | 0.0017 -0.0091 0.0032 | 0.000 | 0.000 | 0.000 | 0.000 | 0.000 | 0.000 | 0.000 |
| 180.0 | A | 0.0022 0.0168 0.0009 | 0.000 | 0.000 | 0.000 | 0.000 | 0.000 | 0.000 | 0.000 |
| 182.0 | A | 0.0088 -0.0018 -0.0018 | 0.000 | 0.000 | 0.000 | 0.000 | 0.000 | 0.000 | 0.000 |
| 183.0 | A | 0.0068 -0.0082 -0.0130 | 0.000 | 0.000 | 0.000 | 0.000 | 0.000 | 0.000 | 0.000 |
| 183.2 | A | 0.0025 0.0066 -0.0064 | 0.000 | 0.000 | 0.000 | 0.000 | 0.000 | 0.000 | 0.000 |
| 184.2 | A | 0.0019 0.0011 0.0008 | 0.000 | 0.000 | 0.000 | 0.000 | 0.000 | 0.000 | 0.000 |
| 187.2 | A | 0.0066 -0.0045 0.0032 | 0.000 | 0.000 | 0.000 | 0.000 | 0.000 | 0.000 | 0.000 |
| 187.5 | A | 0.0071 0.0055 0.0024 | 0.000 | 0.000 | 0.000 | 0.000 | 0.000 | 0.000 | 0.000 |
| 188.5 | A | 0.0049 -0.0128 0.0062 | 0.000 | 0.000 | 0.000 | 0.000 | 0.000 | 0.000 | 0.000 |
| 188.9 | A | -0.0025 -0.0080 -0.0060 | 0.000 | 0.000 | 0.000 | 0.000 | 0.000 | 0.000 | 0.000 |
| 196.3 | A | 0.0375 -0.0015 0.0256 | 0.001 | 0.000 | 0.001 | 0.000 | 0.001 | 0.000 | 0.001 |
| 197.4 | A | -0.0243 0.0175 0.0019 | 0.001 | 0.000 | 0.000 | 0.000 | 0.000 | 0.000 | 0.000 |
| 198.9 | A | -0.0497 0.0294 0.0107 | 0.002 | 0.001 | 0.000 | 0.000 | 0.000 | -0.001 | 0.001 |
| 199.7 | A | 0.0054 0.0115 0.0163 | 0.000 | 0.000 | 0.000 | 0.000 | 0.000 | 0.000 | 0.000 |
| 200.6 | A | -0.0050 0.0086 0.0113 | 0.000 | 0.000 | 0.000 | 0.000 | 0.000 | 0.000 | 0.000 |
| 200.8 | A | -0.0074 -0.0003 0.0148 | 0.000 | 0.000 | 0.000 | 0.000 | 0.000 | 0.000 | 0.000 |
| 202.6 | A | -0.0146 0.0110 0.0017 | 0.000 | 0.000 | 0.000 | 0.000 | 0.000 | 0.000 | 0.000 |
| 203.3 | A | -0.0247 -0.0043 0.0192 | 0.000 | 0.000 | 0.000 | 0.000 | 0.000 | 0.000 | 0.000 |
| 203.8 | A | 0.0316 0.0172 -0.0270 | 0.001 | 0.000 | 0.001 | 0.000 | -0.001 | 0.000 | 0.001 |
| 204.5 | A | 0.0049 0.0085 -0.0002 | 0.000 | 0.000 | 0.000 | 0.000 | 0.000 | 0.000 | 0.000 |
| 208.1 | A | 0.0043 -0.0052 0.0145 | 0.000 | 0.000 | 0.000 | 0.000 | 0.000 | 0.000 | 0.000 |
| 210.1 | A | -0.0038 -0.0014 -0.1131 | 0.000 | 0.000 | 0.010 | 0.000 | 0.000 | 0.000 | 0.003 |
| 225.0 | A | -0.0075 -0.0105 -0.0090 | 0.000 | 0.000 | 0.000 | 0.000 | 0.000 | 0.000 | 0.000 |
| 225.2 | A | 0.0003 -0.0101 -0.0211 | 0.000 | 0.000 | 0.000 | 0.000 | 0.000 | 0.000 | 0.000 |
| 225.4 | A | 0.0009 0.0095 0.0011 | 0.000 | 0.000 | 0.000 | 0.000 | 0.000 | 0.000 | 0.000 |
| 226.2 | A | 0.0100 0.0315 0.0195 | 0.000 | 0.001 | 0.000 | 0.000 | 0.000 | 0.000 | 0.000 |
| 226.9 | A | 0.0104 -0.0143 0.0004 | 0.000 | 0.000 | 0.000 | 0.000 | 0.000 | 0.000 | 0.000 |
| 227.3 | A | -0.0063 0.0139 -0.0104 | 0.000 | 0.000 | 0.000 | 0.000 | 0.000 | 0.000 | 0.000 |
| 227.9 | A | 0.0039 0.0310 -0.0151 | 0.000 | 0.001 | 0.000 | 0.000 | 0.000 | 0.000 | 0.000 |
| 228.3 | A | 0.0185 -0.0118 -0.0018 | 0.000 | 0.000 | 0.000 | 0.000 | 0.000 | 0.000 | 0.000 |
| 229.7 | A | -0.0043 0.0069 0.0078 | 0.000 | 0.000 | 0.000 | 0.000 | 0.000 | 0.000 | 0.000 |
| 230.9 | A | -0.0153 -0.0059 0.0163 | 0.000 | 0.000 | 0.000 | 0.000 | 0.000 | 0.000 | 0.000 |
| 233.0 | A | -0.0047 0.0586 0.0059 | 0.000 | 0.002 | 0.000 | 0.000 | 0.000 | 0.000 | 0.001 |
| 233.6 | A | -0.0830 -0.3007 0.0087 | 0.004 | 0.056 | 0.000 | -0.002 | 0.000 | 0.015 | 0.020 |
| 233.8 | A | -0.0185 0.1444 -0.0083 | 0.000 | 0.013 | 0.000 | -0.001 | 0.000 | -0.002 | 0.004 |
| 234.6 | A | -0.1800 -0.0629 0.0041 | 0.020 | 0.002 | 0.000 | 0.000 | 0.000 | 0.007 | 0.007 |
| 236.0 | A | -0.0673 -0.2129 0.0003 | 0.003 | 0.027 | 0.000 | 0.000 | 0.000 | 0.009 | 0.010 |
| 236.4 | A | -0.0149 0.0021 0.0078 | 0.000 | 0.000 | 0.000 | 0.000 | 0.000 | 0.000 | 0.000 |
| 238.3 | A | 0.1572 0.3990 -0.0156 | 0.015 | 0.094 | 0.000 | -0.004 | -0.001 | 0.037 | 0.036 |
| 240.7 | A | -0.0580 -0.1117 -0.0042 | 0.002 | 0.007 | 0.000 | 0.000 | 0.000 | 0.004 | 0.003 |
| 241.2 | A | 0.2215 0.4837 0.0020 | 0.028 | 0.135 | 0.000 | 0.001 | 0.000 | 0.062 | 0.054 |
| 242.4 | A | -0.1165 -0.1778 0.0103 | 0.008 | 0.018 | 0.000 | -0.001 | -0.001 | 0.012 | 0.009 |
| 244.3 | A | -0.3707 -0.8823 -0.0038 | 0.077 | 0.438 | 0.000 | 0.002 | 0.001 | 0.184 | 0.172 |
| 245.8 | A | 0.3016 0.6620 0.0089 | 0.051 | 0.243 | 0.000 | 0.003 | 0.001 | 0.111 | 0.098 |
| 248.4 | A | -0.0681 -0.1702 -0.0035 | 0.003 | 0.016 | 0.000 | 0.000 | 0.000 | 0.006 | 0.006 |
| 248.5 | A | 0.0970 0.2307 0.0065 | 0.005 | 0.029 | 0.000 | 0.001 | 0.000 | 0.012 | 0.011 |
| 256.2 | A | -0.8504 0.3504 -0.0230 | 0.370 | 0.063 | 0.000 | -0.004 | 0.010 | -0.152 | 0.144 |
| 257.1 | A | 0.0383 0.0435 0.0308 | 0.001 | 0.001 | 0.000 | 0.001 | 0.001 | 0.001 | 0.001 |
| 258.7 | A | 0.0297 -0.0609 -0.0072 | 0.000 | 0.002 | 0.000 | 0.000 | 0.000 | -0.001 | 0.001 |
| 259.4 | A | 0.3865 -0.1754 -0.0158 | 0.075 | 0.015 | 0.000 | 0.001 | -0.003 | -0.034 | 0.030 |
| 260.1 | A | -0.4566 0.2110 -0.0572 | 0.103 | 0.022 | 0.002 | -0.006 | 0.013 | -0.048 | 0.042 |
| 263.1 | A | -0.1872 0.0636 0.0244 | 0.017 | 0.002 | 0.000 | 0.001 | -0.002 | -0.006 | 0.006 |
| 263.7 | A | -0.0234 -0.0037 -0.0525 | 0.000 | 0.000 | 0.001 | 0.000 | 0.001 | 0.000 | 0.001 |
| 265.0 | A | 0.0099 0.0210 -0.0489 | 0.000 | 0.000 | 0.001 | 0.000 | 0.000 | 0.000 | 0.000 |
| 265.9 | A | 0.0646 -0.0444 0.0594 | 0.002 | 0.001 | 0.002 | -0.001 | 0.002 | -0.001 | 0.002 |
| 266.8 | A | -0.0419 0.0633 0.0121 | 0.001 | 0.002 | 0.000 | 0.000 | 0.000 | -0.001 | 0.001 |
| 268.6 | A | 0.0210 -0.0177 -0.0194 | 0.000 | 0.000 | 0.000 | 0.000 | 0.000 | 0.000 | 0.000 |
| 269.3 | A | -0.0849 0.0383 -0.0720 | 0.003 | 0.001 | 0.002 | -0.001 | 0.003 | -0.002 | 0.002 |
| 279.4 | A | 0.0009 -0.0023 -0.1062 | 0.000 | 0.000 | 0.005 | 0.000 | 0.000 | 0.000 | 0.002 |
| 280.6 | A | -0.0180 0.0094 0.9406 | 0.000 | 0.000 | 0.377 | 0.004 | -0.007 | 0.000 | 0.126 |
| 282.3 | A | -0.0398 -0.0039 0.4199 | 0.001 | 0.000 | 0.074 | -0.001 | -0.007 | 0.000 | 0.025 |
| 282.4 | A | 0.0290 0.0116 0.1763 | 0.000 | 0.000 | 0.013 | 0.001 | 0.002 | 0.000 | 0.004 |
| 282.7 | A | 0.0103 0.0060 -0.5500 | 0.000 | 0.000 | 0.127 | -0.001 | -0.002 | 0.000 | 0.042 |
| 284.5 | A | 0.0215 -0.0104 -0.2476 | 0.000 | 0.000 | 0.025 | 0.001 | -0.002 | 0.000 | 0.009 |
| 286.0 | A | -0.0020 0.0128 0.1481 | 0.000 | 0.000 | 0.009 | 0.001 | 0.000 | 0.000 | 0.003 |
| 287.5 | A | 0.0052 0.0087 0.1758 | 0.000 | 0.000 | 0.013 | 0.001 | 0.000 | 0.000 | 0.004 |
| 288.8 | A | 0.0048 0.0256 0.1498 | 0.000 | 0.000 | 0.009 | 0.002 | 0.000 | 0.000 | 0.003 |
| 288.9 | A | -0.0109 0.0104 0.0485 | 0.000 | 0.000 | 0.001 | 0.000 | 0.000 | 0.000 | 0.000 |
| 295.7 | A | 0.0262 -0.0093 -0.0364 | 0.000 | 0.000 | 0.001 | 0.000 | 0.000 | 0.000 | 0.000 |
| 309.2 | A | 0.1601 -0.0707 -0.0377 | 0.009 | 0.002 | 0.000 | 0.001 | -0.002 | -0.004 | 0.004 |

With ε∞, the static permittivity is:

```
 6.946  -0.192   0.000
-0.192   6.690  -0.003
 0.000  -0.003   6.116
```

Its principal values are 6.12, 6.59 and 7.05, with a mean of 6.58, of which the lattice gives 51%. It is the value at fixed cell shape, harmonic and at 0 K.

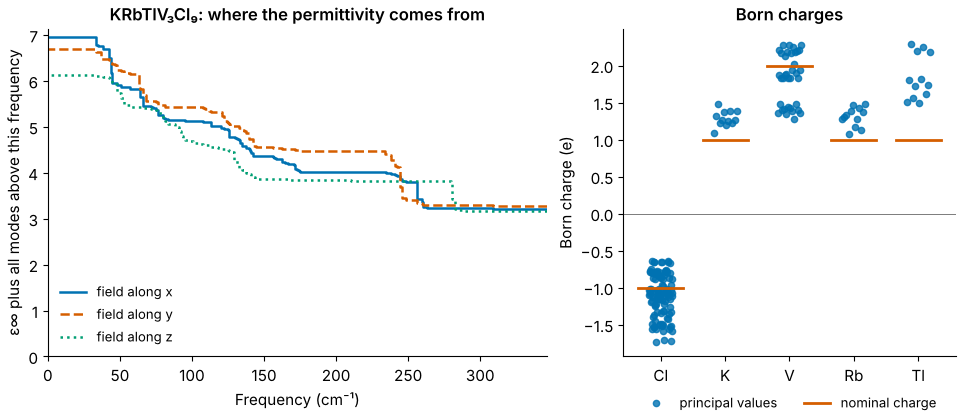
Left: the diagonal entries of the permittivity of polymorph S1289 of KRbTlV3Cl9, as ε∞ plus what each real polar mode adds, summed from the highest mode down, so that they reach the static values at zero frequency. Right: the three principal values of the Born charge of each site, by element.

### Longitudinal modes

A long longitudinal wave of polarisation carries its own field, which stiffens it. For a wave along the unit vector q, the dynamical matrix gains 4π(e²/4πε₀) (q·p)(q·p)′/(V q·ε∞·q) between any two polar modes. The table has the polar modes' frequencies in cm⁻¹, in order, without that field and for waves along each axis. A row needn't be one mode throughout, since the field mixes them.

| No field | q along x | q along y | q along z |
| --- | --- | --- | --- |
| 33.4 | 33.7 | 33.5 | 33.4 |
| 34.6 | 34.7 | 34.6 | 34.6 |
| 37.1 | 37.1 | 37.5 | 37.1 |
| 38.4 | 38.5 | 38.4 | 38.5 |
| 40.3 | 40.3 | 40.3 | 40.3 |
| 42.8 | 43.0 | 42.8 | 42.9 |
| 43.4 | 43.4 | 43.4 | 43.4 |
| 43.8 | 44.3 | 44.0 | 43.9 |
| 44.8 | 46.2 | 44.9 | 45.0 |
| 47.0 | 47.0 | 47.0 | 47.0 |
| 47.8 | 48.0 | 48.1 | 47.9 |
| 48.2 | 48.4 | 48.4 | 48.7 |
| 50.6 | 50.8 | 50.6 | 51.0 |
| 53.1 | 53.2 | 53.3 | 54.0 |
| 57.2 | 57.4 | 57.3 | 57.5 |
| 63.3 | 63.3 | 63.9 | 63.3 |
| 64.0 | 64.6 | 64.5 | 64.1 |
| 65.8 | 66.8 | 66.4 | 65.9 |
| 66.8 | 67.2 | 66.9 | 66.8 |
| 67.8 | 67.8 | 68.0 | 67.9 |
| 68.1 | 68.1 | 69.2 | 68.1 |
| 71.0 | 71.0 | 71.0 | 71.0 |
| 71.7 | 71.8 | 71.8 | 71.7 |
| 73.3 | 73.3 | 73.3 | 73.3 |
| 74.8 | 75.1 | 74.9 | 75.0 |
| 75.7 | 75.7 | 75.7 | 75.8 |
| 76.2 | 77.0 | 76.7 | 76.4 |
| 79.4 | 79.5 | 79.5 | 79.4 |
| 80.2 | 80.7 | 80.4 | 80.9 |
| 81.2 | 81.4 | 81.4 | 81.4 |
| 82.4 | 82.6 | 82.4 | 82.6 |
| 83.5 | 83.7 | 83.5 | 83.9 |
| 85.1 | 85.1 | 85.1 | 85.2 |
| 86.8 | 86.8 | 86.8 | 86.8 |
| 88.5 | 88.5 | 88.5 | 88.7 |
| 89.2 | 89.3 | 89.2 | 89.3 |
| 91.1 | 91.1 | 91.1 | 91.3 |
| 91.3 | 91.3 | 91.3 | 91.5 |
| 92.4 | 92.4 | 92.4 | 93.0 |
| 93.7 | 93.7 | 93.7 | 94.4 |
| 94.6 | 94.6 | 94.7 | 94.7 |
| 94.9 | 94.9 | 94.9 | 95.5 |
| 97.1 | 97.1 | 97.1 | 97.5 |
| 97.9 | 97.9 | 97.9 | 98.0 |
| 100.2 | 100.3 | 100.2 | 100.3 |
| 101.0 | 101.0 | 101.0 | 101.5 |
| 101.9 | 101.9 | 101.9 | 101.9 |
| 105.0 | 105.0 | 105.0 | 105.3 |
| 106.3 | 106.4 | 106.3 | 106.4 |
| 107.7 | 107.7 | 107.8 | 107.7 |
| 108.0 | 108.0 | 108.0 | 108.0 |
| 109.3 | 109.3 | 109.4 | 109.4 |
| 111.1 | 111.2 | 111.2 | 111.1 |
| 111.7 | 111.7 | 111.9 | 111.7 |
| 113.4 | 113.9 | 113.6 | 113.7 |
| 114.1 | 114.1 | 114.1 | 114.2 |
| 115.3 | 115.3 | 115.3 | 115.3 |
| 118.0 | 118.0 | 118.0 | 118.2 |
| 119.9 | 120.2 | 119.9 | 120.1 |
| 121.0 | 121.1 | 121.3 | 121.0 |
| 122.5 | 122.6 | 123.5 | 122.5 |
| 124.5 | 124.5 | 124.6 | 124.5 |
| 125.2 | 125.3 | 125.4 | 125.4 |
| 125.8 | 126.6 | 126.1 | 126.0 |
| 126.6 | 127.2 | 127.3 | 126.7 |
| 129.1 | 129.1 | 129.1 | 129.8 |
| 129.9 | 130.2 | 129.9 | 130.6 |
| 131.4 | 131.5 | 131.5 | 131.5 |
| 132.4 | 132.6 | 132.7 | 133.3 |
| 133.4 | 133.8 | 133.4 | 134.0 |
| 134.3 | 134.3 | 134.4 | 134.4 |
| 134.7 | 135.8 | 135.1 | 135.5 |
| 136.4 | 136.4 | 136.5 | 137.1 |
| 137.8 | 138.3 | 138.0 | 138.6 |
| 139.4 | 139.5 | 139.9 | 139.7 |
| 139.9 | 140.3 | 140.4 | 140.2 |
| 141.1 | 141.7 | 141.2 | 141.9 |
| 142.1 | 142.3 | 142.1 | 142.4 |
| 142.4 | 143.4 | 143.4 | 142.7 |
| 143.5 | 144.6 | 144.5 | 144.7 |
| 144.8 | 144.9 | 147.0 | 146.8 |
| 148.1 | 148.1 | 148.2 | 148.5 |
| 148.5 | 148.6 | 148.5 | 149.4 |
| 149.8 | 149.9 | 150.0 | 149.9 |
| 151.1 | 151.1 | 151.1 | 151.2 |
| 152.2 | 152.2 | 152.2 | 152.3 |
| 152.8 | 152.9 | 153.0 | 152.8 |
| 154.8 | 154.9 | 154.9 | 154.9 |
| 155.2 | 155.2 | 155.2 | 155.2 |
| 156.3 | 156.5 | 156.3 | 156.3 |
| 156.8 | 157.3 | 156.9 | 156.8 |
| 158.3 | 158.4 | 158.3 | 158.3 |
| 159.9 | 159.9 | 160.0 | 159.9 |
| 162.6 | 163.8 | 163.0 | 162.6 |
| 164.4 | 164.4 | 164.4 | 164.4 |
| 164.4 | 164.6 | 164.5 | 164.4 |
| 165.7 | 165.7 | 165.7 | 165.7 |
| 166.5 | 166.8 | 166.5 | 166.5 |
| 170.7 | 170.8 | 170.8 | 170.7 |
| 171.1 | 171.2 | 171.2 | 171.1 |
| 171.4 | 172.3 | 171.6 | 171.4 |
| 172.6 | 172.8 | 172.7 | 172.7 |
| 173.1 | 174.0 | 173.2 | 173.1 |
| 174.4 | 174.6 | 174.4 | 174.4 |
| 174.8 | 177.7 | 175.0 | 175.2 |
| 177.9 | 177.9 | 177.9 | 177.9 |
| 178.8 | 178.8 | 178.8 | 178.8 |
| 179.4 | 179.4 | 179.4 | 179.4 |
| 180.0 | 180.0 | 180.0 | 180.0 |
| 182.0 | 182.0 | 182.0 | 182.0 |
| 183.0 | 183.0 | 183.0 | 183.0 |
| 183.2 | 183.2 | 183.2 | 183.2 |
| 184.2 | 184.2 | 184.2 | 184.2 |
| 187.2 | 187.2 | 187.2 | 187.2 |
| 187.5 | 187.5 | 187.5 | 187.5 |
| 188.5 | 188.5 | 188.5 | 188.5 |
| 188.9 | 188.9 | 188.9 | 188.9 |
| 196.3 | 196.4 | 196.3 | 196.3 |
| 197.4 | 197.4 | 197.4 | 197.4 |
| 198.9 | 199.0 | 198.9 | 198.9 |
| 199.7 | 199.7 | 199.7 | 199.7 |
| 200.6 | 200.6 | 200.6 | 200.6 |
| 200.8 | 200.8 | 200.8 | 200.9 |
| 202.6 | 202.6 | 202.6 | 202.6 |
| 203.3 | 203.3 | 203.3 | 203.3 |
| 203.8 | 203.8 | 203.8 | 203.8 |
| 204.5 | 204.5 | 204.5 | 204.5 |
| 208.1 | 208.1 | 208.1 | 208.1 |
| 210.1 | 210.1 | 210.1 | 210.3 |
| 225.0 | 225.0 | 225.0 | 225.0 |
| 225.2 | 225.2 | 225.2 | 225.2 |
| 225.4 | 225.4 | 225.4 | 225.4 |
| 226.2 | 226.2 | 226.2 | 226.2 |
| 226.9 | 227.0 | 227.0 | 226.9 |
| 227.3 | 227.3 | 227.3 | 227.3 |
| 227.9 | 227.9 | 227.9 | 227.9 |
| 228.3 | 228.3 | 228.3 | 228.3 |
| 229.7 | 229.7 | 229.7 | 229.7 |
| 230.9 | 230.9 | 230.9 | 230.9 |
| 233.0 | 233.0 | 233.0 | 233.0 |
| 233.6 | 233.7 | 233.7 | 233.6 |
| 233.8 | 233.8 | 234.1 | 233.8 |
| 234.6 | 234.8 | 234.6 | 234.6 |
| 236.0 | 236.0 | 236.1 | 236.0 |
| 236.4 | 236.4 | 236.4 | 236.4 |
| 238.3 | 238.5 | 238.8 | 238.3 |
| 240.7 | 240.8 | 240.8 | 240.7 |
| 241.2 | 241.5 | 241.7 | 241.2 |
| 242.4 | 242.5 | 242.5 | 242.4 |
| 244.3 | 244.9 | 245.3 | 244.3 |
| 245.8 | 246.9 | 248.3 | 245.8 |
| 248.4 | 248.4 | 248.5 | 248.4 |
| 248.5 | 248.7 | 255.1 | 248.5 |
| 256.2 | 257.1 | 257.1 | 256.2 |
| 257.1 | 258.5 | 258.6 | 257.1 |
| 258.7 | 258.7 | 259.0 | 258.7 |
| 259.4 | 259.7 | 259.9 | 259.4 |
| 260.1 | 262.9 | 263.1 | 260.1 |
| 263.1 | 263.7 | 263.7 | 263.1 |
| 263.7 | 265.0 | 265.0 | 263.7 |
| 265.0 | 265.9 | 265.9 | 265.1 |
| 265.9 | 266.8 | 266.7 | 265.9 |
| 266.8 | 268.6 | 268.6 | 266.8 |
| 268.6 | 269.2 | 269.3 | 268.6 |
| 269.3 | 279.4 | 279.4 | 269.3 |
| 279.4 | 280.5 | 280.6 | 279.4 |
| 280.6 | 282.1 | 282.3 | 281.7 |
| 282.3 | 282.3 | 282.3 | 282.3 |
| 282.4 | 282.7 | 282.7 | 282.5 |
| 282.7 | 284.5 | 284.5 | 284.4 |
| 284.5 | 286.0 | 286.0 | 285.9 |
| 286.0 | 287.5 | 287.5 | 287.4 |
| 287.5 | 288.2 | 288.5 | 288.7 |
| 288.8 | 288.8 | 288.9 | 288.9 |
| 288.9 | 289.0 | 290.4 | 295.7 |
| 295.7 | 295.8 | 295.7 | 309.0 |
| 309.2 | 310.3 | 309.4 | 312.6 |

The Lyddane–Sachs–Teller relation checks the bookkeeping: the product of the squared frequencies with the field, over that without it, has to equal ε(0)/ε∞ along q. Along x the product is 2.157, and 6.946/3.220 = 2.157. Along y the product is 2.037, and 6.690/3.285 = 2.037. Along z the product is 1.938, and 6.116/3.156 = 1.938.

Over all directions the highest polar vibration reaches 313 cm⁻¹, against 309 without the field.

### Error bars

The response was calculated again on the same structure on a mesh of 2×2×1, to see how much rests on the k-points. That run printed:

```
  ε∞ (high-frequency dielectric tensor):
        3.211329     0.031387    -0.004733
        0.031385     3.280074    -0.005511
       -0.004733    -0.005511     3.139558
  Born effective charges Z* (e; rows j = field, columns β = displacement):
    site 0:
        -1.02514   -0.05555    0.11676
        -0.05241   -1.05234   -0.03266
         0.10428   -0.03699   -0.85143
    site 1:
        -0.94492   -0.04693    0.11533
        -0.04111   -1.03463   -0.05769
         0.10094   -0.05311   -0.87233
    site 2:
        -0.95776   -0.03783   -0.11950
        -0.05299   -1.06204    0.04124
        -0.12248    0.03320   -0.83507
    site 3:
        -0.95292   -0.04901   -0.17949
        -0.05171   -1.02470    0.08051
        -0.15898    0.07088   -1.06555
    site 4:
        -1.14310   -0.24098   -0.33414
        -0.23664   -1.34417    0.01143
        -0.32241   -0.01336   -0.90037
    site 5:
        -1.05891   -0.08196   -0.11956
        -0.06229   -1.41102    0.20362
        -0.06943    0.18269   -1.02978
    site 6:
        -1.03843   -0.15047    0.20063
        -0.15050   -1.33229   -0.08921
         0.17709   -0.07828   -0.78216
    site 7:
        -1.11048   -0.19363    0.34634
        -0.18520   -1.43504   -0.12745
         0.33870   -0.11463   -1.00605
    site 8:
        -1.44166   -0.00521    0.12342
        -0.07488   -0.80862   -0.08032
         0.15110   -0.08488   -1.31332
    site 9:
        -1.23331   -0.01091   -0.02856
        -0.04288   -0.93476   -0.19735
         0.00670   -0.14203   -1.38880
    site 10:
        -1.23628   -0.01656    0.05891
        -0.04974   -0.86156    0.19585
         0.03696    0.16710   -1.50647
    site 11:
        -1.05056    0.33074   -0.06367
         0.44574   -1.45090   -0.22466
        -0.06432   -0.14779   -1.32281
    site 12:
        -0.95354   -0.02817    0.15922
        -0.03884   -1.01524   -0.04916
         0.15365   -0.05248   -1.01625
    site 13:
        -1.02077   -0.04113    0.11955
        -0.04564   -1.03242   -0.02983
         0.10574   -0.03028   -0.88848
    site 14:
        -0.99562   -0.02680   -0.14238
        -0.02307   -1.06091    0.06404
        -0.14021    0.05828   -1.02067
    site 15:
        -0.94814   -0.05147   -0.12027
        -0.05769   -1.07014    0.03963
        -0.10912    0.02839   -0.88168
    site 16:
        -1.06282   -0.06080   -0.12632
        -0.05676   -1.40409    0.20545
        -0.08345    0.21451   -1.01694
    site 17:
        -1.11768   -0.22322   -0.29733
        -0.22349   -1.32318    0.01446
        -0.29022    0.01198   -0.87706
    site 18:
        -1.11961   -0.12237    0.08866
        -0.10486   -1.29245   -0.04801
         0.03382   -0.01302   -0.89783
    site 19:
        -1.11948   -0.20426    0.30903
        -0.22380   -1.32953   -0.00197
         0.29471    0.00464   -0.88826
    site 20:
        -1.04426    0.07152    0.17152
         0.07332   -0.91257   -0.08871
         0.20433   -0.09926   -1.38615
    site 21:
        -1.47914    0.06174    0.07074
         0.03961   -1.01374    0.12052
         0.07887    0.07734   -1.30341
    site 22:
        -0.99704    0.16412   -0.08624
         0.19215   -1.11722   -0.18287
        -0.08229   -0.15518   -1.52108
    site 23:
        -1.66434   -0.09163    0.07759
        -0.19835   -0.85340    0.17463
         0.04508    0.13856   -1.29403
    site 24:
        -0.92482   -0.04431    0.16434
        -0.03864   -1.07340   -0.10979
         0.15230   -0.08971   -1.02273
    site 25:
        -0.93073   -0.04750    0.13142
        -0.05000   -1.08660   -0.07107
         0.11843   -0.05757   -0.89277
    site 26:
        -1.01888   -0.04065   -0.09672
        -0.03044   -1.04314    0.05190
        -0.09728    0.06415   -0.83937
    site 27:
        -0.95480   -0.05111   -0.10800
        -0.04381   -1.04306    0.05758
        -0.09148    0.05599   -0.88203
    site 28:
        -1.04282   -0.14960   -0.23087
        -0.15489   -1.34744    0.07877
        -0.18792    0.05441   -0.78644
    site 29:
        -1.03536   -0.15112   -0.20114
        -0.17085   -1.35504    0.06340
        -0.16969    0.05053   -0.76394
    site 30:
        -1.09459   -0.09401    0.10101
        -0.10400   -1.31378   -0.02900
         0.03483   -0.01673   -0.89323
    site 31:
        -1.02214   -0.12650    0.20812
        -0.12039   -1.46766   -0.23615
         0.17549   -0.23580   -0.88566
    site 32:
        -1.06777    0.26895    0.15098
         0.33925   -1.19867   -0.02352
         0.17237   -0.04595   -1.32365
    site 33:
        -1.28060    0.24882   -0.17035
         0.31599   -1.38547    0.11785
        -0.13366    0.08002   -1.42488
    site 34:
        -1.03286    0.06514   -0.18190
         0.06614   -0.90472    0.07001
        -0.19418    0.07883   -1.42732
    site 35:
        -1.48102    0.15537   -0.11904
         0.14243   -1.13334    0.06010
        -0.13938    0.06114   -1.15691
    site 36:
         1.33511   -0.09075    0.01901
        -0.08360    1.12010   -0.01543
         0.09917   -0.05800    1.43242
    site 37:
         1.26960   -0.02430    0.03376
        -0.02821    1.23075   -0.01065
        -0.08976    0.04234    1.35566
    site 38:
         1.25369   -0.02823    0.02987
        -0.02721    1.21328   -0.00591
        -0.09033    0.04539    1.37564
    site 39:
         1.31426   -0.06111   -0.01724
        -0.05845    1.26190    0.03274
        -0.06339    0.03450    1.29467
    site 40:
         1.69610    0.17098    0.23135
         0.22203    2.13476   -0.09466
         0.24871   -0.10447    1.61180
    site 41:
         1.71463    0.20913    0.13654
         0.19068    2.06216   -0.12349
         0.11803   -0.14878    1.71220
    site 42:
         1.71384    0.23166   -0.17873
         0.23484    2.17315    0.14321
        -0.16446    0.16636    1.62280
    site 43:
         1.80234    0.19804   -0.26817
         0.16913    2.00362    0.03436
        -0.22285    0.04143    1.62513
    site 44:
         1.74078    0.21164    0.24456
         0.18881    2.09485   -0.10337
         0.25424   -0.10988    1.58336
    site 45:
         1.72163    0.24867    0.21859
         0.27498    2.14612   -0.01875
         0.18234   -0.03380    1.68766
    site 46:
         1.79994    0.21159   -0.26350
         0.21238    1.99526   -0.03133
        -0.23561    0.01390    1.63476
    site 47:
         1.77676    0.20291   -0.25443
         0.23952    2.15190    0.09551
        -0.23945    0.14764    1.64465
    site 48:
         1.82202    0.19205    0.34503
         0.16657    2.10126   -0.14328
         0.32161   -0.14104    1.57047
    site 49:
         1.72041    0.17867    0.19405
         0.17521    2.13492   -0.09395
         0.20127   -0.03523    1.71872
    site 50:
         1.64384    0.17747   -0.16586
         0.17444    2.15487    0.15130
        -0.20992    0.08525    1.65650
    site 51:
         1.72710    0.16094   -0.25854
         0.15338    2.21020    0.20769
        -0.25518    0.12288    1.63680
    site 52:
         1.33060   -0.00851   -0.01746
        -0.01590    1.30360    0.02585
         0.04627   -0.02125    1.27965
    site 53:
         1.36204   -0.11632   -0.00450
        -0.11800    1.12668    0.00985
         0.06897   -0.03432    1.45106
    site 54:
         1.39588   -0.07281   -0.01709
        -0.07043    1.19860   -0.00499
        -0.04860    0.03258    1.29275
    site 55:
         1.33523   -0.11191    0.00299
        -0.11910    1.18645   -0.00595
         0.09371   -0.02269    1.45336
    site 56:
         2.10789   -0.25078   -0.12752
        -0.26517    1.62198    0.05940
        -0.21018    0.07021    1.87798
    site 57:
         2.06271   -0.15267    0.12542
        -0.12929    1.59633   -0.02772
         0.24281   -0.09899    1.82197
    site 58:
         1.98086   -0.21121   -0.07422
        -0.20623    1.57934    0.02920
        -0.30643    0.13976    1.99630
    site 59:
         1.97507   -0.18787    0.07799
        -0.20915    1.72725   -0.08121
         0.23018   -0.09936    1.82861
  Z* charge neutrality: 2.603e-3 e pre-enforcement
```

Its mean ε∞ is 3.2103, and its Born charges differ from the first run's by at most 0.003 e. Our DFT code warns that this run's mesh is coarse for a field.

The mean of ε∞ is 3.22 ± 0.02. Worked out again, it changes by 0.010 with the field's response from the other k-mesh.

The mean static permittivity is 6.58 ± 0.03. Worked out again, it changes by 0.018 with every frequency raised by 0.16%, as the tests moved the first frozen mode, with its noise added in quadrature; by 0.010 with the field's response from the other k-mesh. In quadrature those give 0.021.

The error bars are numerical, and rounded up. They leave out the functional's own error, which is usually the larger, and all effects of temperature.

```
Our DFT code, HSE06 with spin, ε∞ and the Born charges: 60 atoms (P1 at rest), 2×2×1 k-points, 500 eV, 4.0 min on one NVIDIA GB200 GPU
Our DFT code, HSE06 with spin, ε∞ and the Born charges on the finer mesh: 60 atoms (P1 at rest), 3×2×2 k-points, 500 eV, 10.3 min on one NVIDIA GB200 GPU
```

### Limits

The static value is harmonic, at 0 K and fixed cell shape, and leaves out any conduction by ions or electrons.

## Infrared spectrum and reflectivity: polymorph S1289 of KRbTlV3Cl9

### The lines

A vibration absorbs infrared light if it moves charge. Its dipole p is the sum over the atoms of the Born charge times the mass-weighted eigenvector over the root of the mass. The modes are from r²SCAN+rVV10 with a Hubbard U of 3.67 eV on V and the Born charges from HSE06, both in our DFT code. A line's strength, averaged over directions, is 974.88 |p|² in km/mol of cells, with p in e/√amu. For the strongest, at 244 cm⁻¹ (A), that is 974.88 × 0.91590 = 892.9 km/mol, or 223.2 for each of the cell's 4 formula units.

The log of the vibrations tells of the spins and the U.

| cm⁻¹ | µm | Symmetry | Strength (km/mol per formula unit) | Share of all (%) | Share along x, y, z (%) | Kinetic energy and motion |
| --- | --- | --- | --- | --- | --- | --- |
| 33.4 | 299.8 | A | 1.87 | 0.1 | 74 25 1 | Tl 86% |
| 34.6 | 288.8 | A | 0.0923 | 0.0 | 90 10 1 | Tl 96% |
| 37.1 | 269.8 | A | 1.66 | 0.1 | 6 94 0 | Tl 76% |
| 38.4 | 260.4 | A | 0.890 | 0.0 | 71 1 28 | Tl 66%, Cl 20% |
| 40.3 | 248.4 | A | 0.144 | 0.0 | 61 21 18 | Tl 93% |
| 42.8 | 233.7 | A | 3.19 | 0.2 | 79 6 15 | Tl 80% |
| 43.4 | 230.5 | A | 0.286 | 0.0 | 14 5 81 | Tl 40%, Cl 32%, V 20% |
| 43.8 | 228.1 | A | 5.96 | 0.3 | 78 16 6 | Tl 69%, Cl 16% |
| 44.8 | 223.4 | A | 4.60 | 0.3 | 64 10 27 | Tl 54%, Cl 25% |
| 47.0 | 213.0 | A | 0.258 | 0.0 | 55 45 1 | Tl 77% |
| 47.8 | 209.2 | A | 2.60 | 0.1 | 17 60 22 | Tl 68%, Cl 15% |
| 48.2 | 207.4 | A | 3.02 | 0.2 | 9 9 81 | Tl 64%, Cl 16% |
| 50.6 | 197.8 | A | 3.17 | 0.2 | 20 13 68 | Tl 69%, Cl 16% |
| 53.1 | 188.2 | A | 4.13 | 0.2 | 4 22 74 | Tl 65%, Cl 17% |
| 57.2 | 174.9 | A | 3.04 | 0.2 | 38 27 35 | Rb 50%, Cl 26% |
| 63.3 | 157.9 | A | 8.76 | 0.5 | 0 100 0 | Rb 53%, Cl 28% |
| 64.0 | 156.1 | A | 6.13 | 0.3 | 88 11 1 | Rb 51%, Cl 26% |
| 65.8 | 151.9 | A | 9.66 | 0.5 | 60 35 4 | Cl 42%, Rb 30%, V 19% |
| 66.8 | 149.6 | A | 0.388 | 0.0 | 0 98 2 | Rb 48%, Cl 29% |
| 67.8 | 147.4 | A | 5.07 | 0.3 | 1 89 10 | Rb 50%, Cl 30% |
| 68.1 | 146.9 | A | 0.156 | 0.0 | 33 59 8 | Rb 39%, Cl 32%, V 16% |
| 71.0 | 140.9 | A | 0.250 | 0.0 | 35 1 64 | Rb 44%, Cl 30% |
| 71.7 | 139.4 | A | 1.15 | 0.1 | 68 17 14 | Cl 37%, Rb 35%, V 16% |
| 73.3 | 136.5 | A | 0.543 | 0.0 | 91 0 9 | Rb 39%, Cl 28%, K 17% |
| 74.8 | 133.6 | A | 3.82 | 0.2 | 63 4 33 | Rb 53%, Cl 27% |
| 75.7 | 132.2 | A | 1.74 | 0.1 | 1 4 95 | Rb 42%, Cl 29% |
| 76.2 | 131.3 | A | 7.98 | 0.4 | 49 36 15 | Cl 38%, Rb 24%, K 20% |
| 79.4 | 125.9 | A | 0.710 | 0.0 | 93 4 3 | Cl 43%, K 26%, V 19% |
| 80.2 | 124.6 | A | 10.2 | 0.6 | 26 7 67 | Cl 33%, Rb 26%, K 25% |
| 81.2 | 123.2 | A | 2.52 | 0.1 | 25 47 29 | Cl 40%, Rb 25%, V 19% |
| 82.4 | 121.3 | A | 1.72 | 0.1 | 50 0 49 | Cl 46%, V 20%, K 18% |
| 83.5 | 119.8 | A | 3.22 | 0.2 | 27 0 73 | Cl 39%, Rb 23%, K 19% |
| 85.1 | 117.5 | A | 0.206 | 0.0 | 14 0 86 | Cl 35%, Rb 30%, K 18% |
| 86.8 | 115.2 | A | 0.0843 | 0.0 | 53 47 0 | Cl 46%, V 22%, K 20% |
| 88.5 | 113.0 | A | 2.81 | 0.2 | 0 3 96 | Cl 41%, Rb 20%, K 19% |
| 89.2 | 112.1 | A | 0.978 | 0.1 | 9 0 91 | K 37%, Cl 34% |
| 91.1 | 109.7 | A | 5.76 | 0.3 | 0 0 99 | Cl 43%, K 28%, V 20% |
| 91.3 | 109.5 | A | 0.128 | 0.0 | 63 28 9 | Cl 45%, V 20%, K 20% |
| 92.4 | 108.2 | A | 6.33 | 0.4 | 2 1 98 | Cl 32%, K 27%, Rb 26% |
| 93.7 | 106.7 | A | 4.38 | 0.2 | 1 2 96 | Cl 51%, V 30% |
| 94.6 | 105.7 | A | 0.706 | 0.0 | 2 30 68 | Cl 53%, V 37% |
| 94.9 | 105.4 | A | 1.07 | 0.1 | 10 0 90 | Cl 47%, V 26% |
| 97.1 | 103.0 | A | 1.67 | 0.1 | 5 1 94 | Cl 40%, Rb 25%, V 20% |
| 97.9 | 102.1 | A | 0.248 | 0.0 | 32 1 67 | Cl 36%, Rb 23%, K 20% |
| 100.2 | 99.8 | A | 0.801 | 0.0 | 41 5 55 | K 37%, Cl 37% |
| 101.0 | 99.0 | A | 2.66 | 0.1 | 6 0 94 | Cl 43%, K 34% |
| 101.9 | 98.1 | A | 0.624 | 0.0 | 35 64 1 | Cl 41%, K 23%, V 20% |
| 105.0 | 95.3 | A | 2.50 | 0.1 | 2 0 98 | Cl 47%, K 22%, V 19% |
| 106.3 | 94.1 | A | 1.42 | 0.1 | 45 11 44 | Cl 53%, V 21%, K 20% |
| 107.7 | 92.9 | A | 1.52 | 0.1 | 4 81 14 | Cl 53%, V 27% |
| 108.0 | 92.6 | A | 0.898 | 0.0 | 20 32 49 | Cl 54%, V 24%, K 16% |
| 109.3 | 91.5 | A | 2.06 | 0.1 | 4 76 20 | Cl 54%, V 28% |
| 111.1 | 90.0 | A | 2.58 | 0.1 | 52 38 9 | Cl 58%, V 23% |
| 111.7 | 89.5 | A | 2.76 | 0.2 | 2 91 6 | Cl 61%, V 25% |
| 113.4 | 88.2 | A | 11.6 | 0.6 | 57 19 24 | Cl 46%, K 28%, V 17% |
| 114.1 | 87.7 | A | 0.743 | 0.0 | 14 17 70 | Cl 49%, V 23%, K 18% |
| 115.3 | 86.8 | A | 0.361 | 0.0 | 63 34 3 | Cl 44%, K 25%, V 24% |
| 118.0 | 84.8 | A | 2.79 | 0.2 | 2 23 76 | Cl 49%, K 28%, V 16% |
| 119.9 | 83.4 | A | 6.63 | 0.4 | 66 4 30 | Cl 51%, K 22%, V 19% |
| 121.0 | 82.7 | A | 8.45 | 0.5 | 11 88 1 | Cl 64%, K 20% |
| 122.5 | 81.6 | A | 15.8 | 0.9 | 12 88 0 | Cl 66%, K 17% |
| 124.5 | 80.3 | A | 2.04 | 0.1 | 25 64 10 | Cl 89% |
| 125.2 | 79.9 | A | 6.68 | 0.4 | 24 32 45 | Cl 71% |
| 125.8 | 79.5 | A | 24.6 | 1.4 | 72 16 13 | Cl 77% |
| 126.6 | 79.0 | A | 5.10 | 0.3 | 4 77 19 | Cl 81% |
| 129.1 | 77.4 | A | 25.3 | 1.4 | 1 1 98 | Cl 72% |
| 129.9 | 77.0 | A | 5.50 | 0.3 | 63 2 34 | Cl 83% |
| 131.4 | 76.1 | A | 3.38 | 0.2 | 40 18 42 | Cl 77% |
| 132.4 | 75.5 | A | 23.5 | 1.3 | 17 16 67 | Cl 70%, K 18% |
| 133.4 | 75.0 | A | 9.97 | 0.6 | 78 7 15 | Cl 72%, K 16% |
| 134.3 | 74.5 | A | 4.11 | 0.2 | 4 79 16 | Cl 75% |
| 134.7 | 74.2 | A | 16.1 | 0.9 | 59 21 20 | Cl 77% |
| 136.4 | 73.3 | A | 6.53 | 0.4 | 2 26 72 | Cl 79% |
| 137.8 | 72.6 | A | 15.8 | 0.9 | 40 33 27 | Cl 73% |
| 139.4 | 71.7 | A | 22.9 | 1.3 | 6 82 12 | Cl 70% |
| 139.9 | 71.5 | A | 7.33 | 0.4 | 79 0 21 | Cl 64%, V 20% |
| 141.1 | 70.9 | A | 17.2 | 1.0 | 47 12 41 | Cl 70%, V 19% |
| 142.1 | 70.4 | A | 5.32 | 0.3 | 66 3 31 | Cl 69%, V 19% |
| 142.4 | 70.2 | A | 23.7 | 1.3 | 15 85 0 | Cl 68%, K 16% |
| 143.5 | 69.7 | A | 6.66 | 0.4 | 4 15 81 | Cl 64%, V 17% |
| 144.8 | 69.1 | A | 2.22 | 0.1 | 2 78 21 | Cl 69%, V 16% |
| 148.1 | 67.5 | A | 2.04 | 0.1 | 15 12 72 | Cl 79% |
| 148.5 | 67.3 | A | 0.492 | 0.0 | 49 0 51 | Cl 74%, V 16% |
| 149.8 | 66.7 | A | 1.19 | 0.1 | 27 70 3 | Cl 79% |
| 151.1 | 66.2 | A | 0.410 | 0.0 | 7 63 30 | Cl 79% |
| 152.2 | 65.7 | A | 0.496 | 0.0 | 36 17 47 | Cl 78%, V 16% |
| 152.8 | 65.5 | A | 2.39 | 0.1 | 45 55 0 | Cl 76%, V 17% |
| 154.8 | 64.6 | A | 0.0963 | 0.0 | 19 77 4 | Cl 77% |
| 155.2 | 64.5 | A | 0.213 | 0.0 | 0 64 36 | Cl 80%, V 15% |
| 156.3 | 64.0 | A | 5.32 | 0.3 | 90 10 0 | Cl 80% |
| 156.8 | 63.8 | A | 3.82 | 0.2 | 89 10 1 | Cl 77% |
| 158.3 | 63.2 | A | 0.852 | 0.0 | 95 0 5 | Cl 79% |
| 159.9 | 62.5 | A | 1.73 | 0.1 | 30 61 9 | Cl 81% |
| 162.6 | 61.5 | A | 19.0 | 1.1 | 83 17 0 | Cl 75% |
| 164.4 | 60.8 | A | 1.34 | 0.1 | 82 14 4 | Cl 87% |
| 164.4 | 60.8 | A | 0.823 | 0.0 | 0 96 4 | Cl 79% |
| 165.7 | 60.4 | A | 0.675 | 0.0 | 88 4 8 | Cl 87% |
| 166.5 | 60.1 | A | 3.67 | 0.2 | 88 11 1 | Cl 79% |
| 170.7 | 58.6 | A | 7.00 | 0.4 | 80 17 3 | Cl 71%, V 21% |
| 171.1 | 58.4 | A | 2.71 | 0.2 | 80 19 0 | Cl 74%, V 19% |
| 171.4 | 58.4 | A | 17.6 | 1.0 | 89 11 0 | Cl 81% |
| 172.6 | 57.9 | A | 4.94 | 0.3 | 47 33 20 | Cl 83% |
| 173.1 | 57.8 | A | 5.85 | 0.3 | 87 12 0 | Cl 77% |
| 174.4 | 57.3 | A | 2.40 | 0.1 | 76 10 14 | Cl 82% |
| 174.8 | 57.2 | A | 8.75 | 0.5 | 58 16 26 | Cl 87% |
| 177.9 | 56.2 | A | 0.0613 | 0.0 | 7 84 9 | Cl 98%; stretches V–Cl |
| 178.8 | 55.9 | A | 0.0200 | 0.0 | 37 63 0 | Cl 98%; stretches V–Cl |
| 179.4 | 55.8 | A | 0.0234 | 0.0 | 3 86 11 | Cl 98%; stretches V–Cl |
| 180.0 | 55.6 | A | 0.0700 | 0.0 | 2 98 0 | Cl 99%; stretches V–Cl |
| 182.0 | 54.9 | A | 0.0203 | 0.0 | 92 4 4 | Cl 95% |
| 183.0 | 54.6 | A | 0.0687 | 0.0 | 16 24 60 | Cl 96% |
| 183.2 | 54.6 | A | 0.0222 | 0.0 | 7 48 45 | Cl 96%; stretches V–Cl |
| 184.2 | 54.3 | A | 0.0013 | 0.0 | 65 21 13 | Cl 96%; stretches V–Cl |
| 187.2 | 53.4 | A | 0.0182 | 0.0 | 59 27 14 | Cl 98%; stretches V–Cl |
| 187.5 | 53.3 | A | 0.0211 | 0.0 | 59 35 7 | Cl 98%; stretches V–Cl |
| 188.5 | 53.0 | A | 0.0553 | 0.0 | 11 72 17 | Cl 97%; stretches V–Cl |
| 188.9 | 52.9 | A | 0.0259 | 0.0 | 6 61 33 | Cl 97%; stretches V–Cl |
| 196.3 | 50.9 | A | 0.504 | 0.0 | 68 0 32 | Cl 95% |
| 197.4 | 50.7 | A | 0.219 | 0.0 | 65 34 0 | Cl 96% |
| 198.9 | 50.3 | A | 0.839 | 0.0 | 72 25 3 | Cl 98%; stretches V–Cl |
| 199.7 | 50.1 | A | 0.104 | 0.0 | 7 31 62 | Cl 96% |
| 200.6 | 49.8 | A | 0.0551 | 0.0 | 11 33 56 | Cl 97%; stretches V–Cl |
| 200.8 | 49.8 | A | 0.0669 | 0.0 | 20 0 80 | Cl 96% |
| 202.6 | 49.4 | A | 0.0824 | 0.0 | 63 36 1 | Cl 98%; stretches V–Cl |
| 203.3 | 49.2 | A | 0.243 | 0.0 | 61 2 37 | Cl 97%; stretches V–Cl |
| 203.8 | 49.1 | A | 0.493 | 0.0 | 49 15 36 | Cl 97%; stretches V–Cl |
| 204.5 | 48.9 | A | 0.0235 | 0.0 | 25 75 0 | Cl 97%; stretches V–Cl |
| 208.1 | 48.1 | A | 0.0626 | 0.0 | 7 10 82 | Cl 97%; stretches V–Cl |
| 210.1 | 47.6 | A | 3.12 | 0.2 | 0 0 100 | Cl 98%; stretches V–Cl |
| 225.0 | 44.4 | A | 0.0605 | 0.0 | 23 44 33 | Cl 94%; stretches V–Cl |
| 225.2 | 44.4 | A | 0.133 | 0.0 | 0 19 81 | Cl 92%; stretches V–Cl |
| 225.4 | 44.4 | A | 0.0227 | 0.0 | 1 98 1 | Cl 91%; stretches V–Cl |
| 226.2 | 44.2 | A | 0.360 | 0.0 | 7 67 26 | Cl 92%; stretches V–Cl |
| 226.9 | 44.1 | A | 0.0760 | 0.0 | 35 65 0 | Cl 86%; stretches V–Cl |
| 227.3 | 44.0 | A | 0.0833 | 0.0 | 12 57 32 | Cl 85%; stretches V–Cl |
| 227.9 | 43.9 | A | 0.293 | 0.0 | 1 80 19 | Cl 83%, V 16%; stretches V–Cl |
| 228.3 | 43.8 | A | 0.118 | 0.0 | 71 29 1 | Cl 88%; stretches V–Cl |
| 229.7 | 43.5 | A | 0.0308 | 0.0 | 15 38 48 | Cl 95%; stretches V–Cl |
| 230.9 | 43.3 | A | 0.131 | 0.0 | 44 7 50 | Cl 96%; stretches V–Cl |
| 233.0 | 42.9 | A | 0.850 | 0.0 | 1 98 1 | Cl 94%; stretches V–Cl |
| 233.6 | 42.8 | A | 23.7 | 1.3 | 7 93 0 | Cl 56%, V 44%; stretches V–Cl |
| 233.8 | 42.8 | A | 5.18 | 0.3 | 2 98 0 | Cl 57%, V 43%; stretches V–Cl |
| 234.6 | 42.6 | A | 8.87 | 0.5 | 89 11 0 | Cl 94%; stretches V–Cl |
| 236.0 | 42.4 | A | 12.2 | 0.7 | 9 91 0 | Cl 58%, V 42%; stretches V–Cl |
| 236.4 | 42.3 | A | 0.0698 | 0.0 | 78 1 21 | Cl 51%, V 49%; stretches V–Cl |
| 238.3 | 42.0 | A | 44.9 | 2.5 | 13 86 0 | Cl 58%, V 42%; stretches V–Cl |
| 240.7 | 41.5 | A | 3.87 | 0.2 | 21 79 0 | Cl 57%, V 43%; stretches V–Cl |
| 241.2 | 41.5 | A | 69.0 | 3.8 | 17 83 0 | Cl 55%, V 45%; stretches V–Cl |
| 242.4 | 41.2 | A | 11.0 | 0.6 | 30 70 0 | Cl 60%, V 40%; stretches V–Cl |
| 244.3 | 40.9 | A | 223 | 12.4 | 15 85 0 | V 54%, Cl 45%; stretches V–Cl |
| 245.8 | 40.7 | A | 129 | 7.2 | 17 83 0 | Cl 53%, V 47%; stretches V–Cl |
| 248.4 | 40.3 | A | 8.19 | 0.5 | 14 86 0 | Cl 52%, V 48%; stretches V–Cl |
| 248.5 | 40.2 | A | 15.3 | 0.9 | 15 85 0 | Cl 52%, V 48%; stretches V–Cl |
| 256.2 | 39.0 | A | 206 | 11.5 | 85 15 0 | V 58%, Cl 42%; stretches V–Cl |
| 257.1 | 38.9 | A | 1.05 | 0.1 | 34 44 22 | V 55%, Cl 45%; stretches V–Cl |
| 258.7 | 38.7 | A | 1.13 | 0.1 | 19 80 1 | V 54%, Cl 46%; stretches V–Cl |
| 259.4 | 38.6 | A | 44.0 | 2.4 | 83 17 0 | V 54%, Cl 46%; stretches V–Cl |
| 260.1 | 38.4 | A | 62.5 | 3.5 | 81 17 1 | V 55%, Cl 45%; stretches V–Cl |
| 263.1 | 38.0 | A | 9.68 | 0.5 | 88 10 2 | V 56%, Cl 43%; stretches V–Cl |
| 263.7 | 37.9 | A | 0.809 | 0.0 | 16 0 83 | V 52%, Cl 48%; stretches V–Cl |
| 265.0 | 37.7 | A | 0.714 | 0.0 | 3 15 82 | V 51%, Cl 48%; stretches V–Cl |
| 265.9 | 37.6 | A | 2.36 | 0.1 | 43 20 36 | V 52%, Cl 48%; stretches V–Cl |
| 266.8 | 37.5 | A | 1.44 | 0.1 | 30 68 2 | V 53%, Cl 47%; stretches V–Cl |
| 268.6 | 37.2 | A | 0.275 | 0.0 | 39 28 33 | V 51%, Cl 49%; stretches V–Cl |
| 269.3 | 37.1 | A | 3.38 | 0.2 | 52 11 37 | V 51%, Cl 49%; stretches V–Cl |
| 279.4 | 35.8 | A | 2.75 | 0.2 | 0 0 100 | V 59%, Cl 41%; stretches V–Cl |
| 280.6 | 35.6 | A | 216 | 12.0 | 0 0 100 | V 61%, Cl 39%; stretches V–Cl |
| 282.3 | 35.4 | A | 43.4 | 2.4 | 1 0 99 | V 59%, Cl 41%; stretches V–Cl |
| 282.4 | 35.4 | A | 7.81 | 0.4 | 3 0 97 | V 59%, Cl 41%; stretches V–Cl |
| 282.7 | 35.4 | A | 73.8 | 4.1 | 0 0 100 | V 60%, Cl 40%; stretches V–Cl |
| 284.5 | 35.1 | A | 15.1 | 0.8 | 1 0 99 | V 58%, Cl 42%; stretches V–Cl |
| 286.0 | 35.0 | A | 5.39 | 0.3 | 0 1 99 | V 58%, Cl 42%; stretches V–Cl |
| 287.5 | 34.8 | A | 7.55 | 0.4 | 0 0 100 | V 57%, Cl 43%; stretches V–Cl |
| 288.8 | 34.6 | A | 5.64 | 0.3 | 0 3 97 | V 57%, Cl 43%; stretches V–Cl |
| 288.9 | 34.6 | A | 0.629 | 0.0 | 5 4 91 | V 57%, Cl 43%; stretches V–Cl |
| 295.7 | 33.8 | A | 0.512 | 0.0 | 33 4 63 | V 54%, Cl 46%; stretches V–Cl |
| 309.2 | 32.3 | A | 7.81 | 0.4 | 80 16 4 | V 59%, Cl 41%; stretches V–Cl |

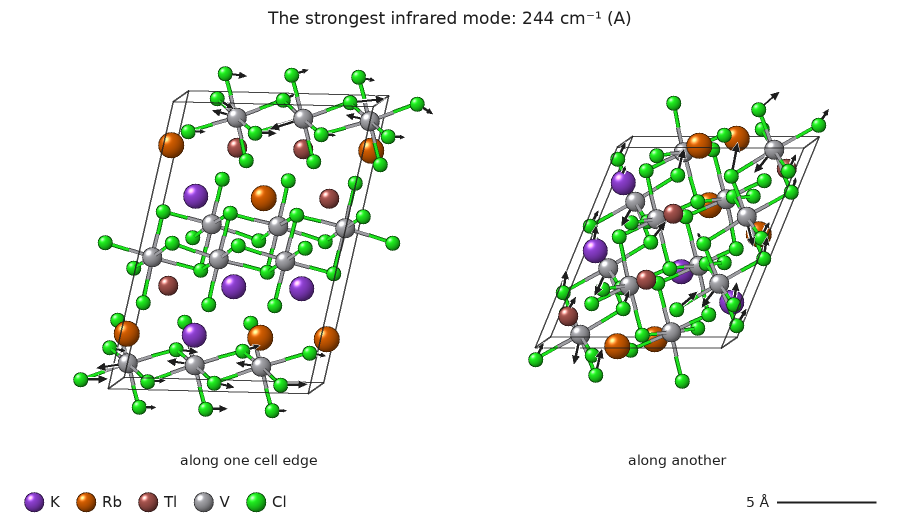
The strongest infrared mode of polymorph S1289 of KRbTlV3Cl9, at 244 cm⁻¹ (A). Its kinetic energy and motion: V 54%, Cl 45%; stretches V–Cl. The arrows give the atoms' displacements, much enlarged and seen along two edges of the cell. Those under 15% of the largest are left out.

### The spectrum

A line's oscillator tensor is S(αβ) = 4π(e²/4πε₀) p(α) p(β)/V, with e²/4πε₀ = 14.400 eV Å and V = 1466.71 Å³, times 521.47² to put it in cm⁻². With ε∞, from the permittivity's run, in the last row:

| cm⁻¹ | S xx | yy | zz | yz | xz | xy |
| --- | --- | --- | --- | --- | --- | --- |
| 33.4 | 191 | 65 | 2 | -11 | 19 | -111 |
| 34.6 | 11 | 1 | 0 | 0 | -1 | -4 |
| 37.1 | 15 | 214 | 0 | 1 | 0 | 56 |
| 38.4 | 87 | 1 | 34 | 6 | 55 | 9 |
| 40.3 | 12 | 4 | 4 | -4 | -7 | 7 |
| 42.8 | 345 | 27 | 66 | 43 | -151 | -97 |
| 43.4 | 5 | 2 | 32 | -8 | 13 | -3 |
| 43.8 | 642 | 128 | 50 | -80 | 179 | -287 |
| 44.8 | 403 | 60 | 170 | 101 | -262 | -156 |
| 47.0 | 19 | 16 | 0 | -2 | 2 | -18 |
| 47.8 | 61 | 216 | 80 | -131 | -70 | 115 |
| 48.2 | 38 | 39 | 338 | 115 | 113 | 38 |
| 50.6 | 85 | 56 | 295 | -128 | -159 | 69 |
| 53.1 | 22 | 126 | 421 | 230 | 96 | 52 |
| 57.2 | 159 | 114 | 146 | 129 | 152 | 135 |
| 63.3 | 1 | 1202 | 2 | -53 | 1 | -33 |
| 64.0 | 740 | 95 | 10 | 30 | 85 | 265 |
| 65.8 | 804 | 468 | 58 | -164 | 215 | -614 |
| 66.8 | 0 | 52 | 1 | -8 | 0 | 2 |
| 67.8 | 6 | 624 | 68 | -206 | -20 | 60 |
| 68.1 | 7 | 13 | 2 | 5 | 3 | 10 |
| 71.0 | 12 | 0 | 22 | 3 | -16 | -2 |
| 71.7 | 108 | 27 | 23 | -25 | -50 | 54 |
| 73.3 | 68 | 0 | 7 | 1 | 21 | 4 |
| 74.8 | 332 | 20 | 174 | -58 | -240 | 81 |
| 75.7 | 2 | 9 | 228 | -46 | 23 | -5 |
| 76.2 | 533 | 399 | 167 | 258 | -298 | -461 |
| 79.4 | 90 | 4 | 3 | 4 | 17 | 19 |
| 80.2 | 361 | 96 | 943 | -302 | 583 | -187 |
| 81.2 | 85 | 163 | 99 | 127 | -92 | -118 |
| 82.4 | 119 | 1 | 117 | -9 | -118 | 9 |
| 83.5 | 119 | 2 | 323 | -23 | -196 | 14 |
| 85.1 | 4 | 0 | 24 | -1 | -10 | 1 |
| 86.8 | 6 | 5 | 0 | 0 | 0 | 6 |
| 88.5 | 0 | 13 | 373 | 71 | -9 | -2 |
| 89.2 | 12 | 0 | 122 | -6 | 39 | -2 |
| 91.1 | 3 | 2 | 787 | 39 | 50 | 2 |
| 91.3 | 11 | 5 | 2 | 3 | 4 | 7 |
| 92.4 | 16 | 5 | 852 | -64 | 115 | -9 |
| 93.7 | 6 | 15 | 581 | -92 | 61 | -10 |
| 94.6 | 2 | 29 | 66 | 44 | 12 | 8 |
| 94.9 | 15 | 0 | 133 | -1 | -44 | 0 |
| 97.1 | 12 | 2 | 216 | -21 | 52 | -5 |
| 97.9 | 11 | 0 | 23 | 3 | 16 | 2 |
| 100.2 | 45 | 5 | 60 | 18 | 52 | 15 |
| 101.0 | 20 | 0 | 345 | 7 | -84 | -2 |
| 101.9 | 30 | 55 | 0 | 5 | -4 | -41 |
| 105.0 | 7 | 1 | 337 | 19 | -48 | -3 |
| 106.3 | 88 | 22 | 86 | 43 | -87 | -44 |
| 107.7 | 9 | 170 | 30 | 71 | -17 | -39 |
| 108.0 | 24 | 39 | 60 | -48 | -38 | 31 |
| 109.3 | 12 | 215 | 56 | -110 | -26 | 51 |
| 111.1 | 185 | 136 | 33 | 67 | 79 | 159 |
| 111.7 | 8 | 347 | 25 | -93 | 14 | -54 |
| 113.4 | 912 | 302 | 383 | -340 | 591 | -525 |
| 114.1 | 14 | 17 | 71 | 35 | -32 | -15 |
| 115.3 | 31 | 17 | 2 | 5 | -7 | -23 |
| 118.0 | 6 | 87 | 291 | 160 | -41 | -23 |
| 119.9 | 603 | 39 | 270 | 103 | -404 | -154 |
| 121.0 | 133 | 1018 | 12 | -109 | -39 | 368 |
| 122.5 | 259 | 1913 | 2 | -64 | -24 | 704 |
| 124.5 | 71 | 180 | 29 | -73 | 46 | -113 |
| 125.2 | 217 | 291 | 411 | -346 | -299 | 251 |
| 125.8 | 2423 | 530 | 432 | 478 | -1023 | -1133 |
| 126.6 | 26 | 541 | 135 | 270 | -59 | -118 |
| 129.1 | 39 | 40 | 3401 | -368 | 366 | -40 |
| 129.9 | 478 | 19 | 261 | -69 | -353 | 94 |
| 131.4 | 187 | 83 | 195 | -127 | 191 | -125 |
| 132.4 | 542 | 533 | 2165 | 1075 | 1083 | 538 |
| 133.4 | 1068 | 97 | 208 | 142 | 471 | 322 |
| 134.3 | 24 | 450 | 92 | -204 | 47 | -104 |
| 134.7 | 1313 | 462 | 442 | 452 | 762 | 779 |
| 136.4 | 17 | 236 | 646 | -391 | -104 | 63 |
| 137.8 | 862 | 724 | 583 | -650 | 709 | -790 |
| 139.4 | 179 | 2585 | 386 | 999 | -263 | -680 |
| 139.9 | 798 | 1 | 210 | 13 | 409 | 26 |
| 141.1 | 1114 | 284 | 973 | -526 | -1041 | 563 |
| 142.1 | 483 | 24 | 226 | 73 | -330 | -107 |
| 142.4 | 475 | 2782 | 2 | 70 | 29 | 1150 |
| 143.5 | 40 | 134 | 743 | -316 | -173 | 74 |
| 144.8 | 5 | 237 | 63 | -122 | -18 | 35 |
| 148.1 | 43 | 35 | 203 | 84 | -94 | -39 |
| 148.5 | 33 | 0 | 35 | 2 | -34 | -2 |
| 149.8 | 45 | 114 | 4 | 23 | 14 | 71 |
| 151.1 | 4 | 35 | 17 | 24 | 8 | 12 |
| 152.2 | 25 | 12 | 32 | 19 | -28 | -17 |
| 152.8 | 149 | 179 | 0 | -6 | 5 | -163 |
| 154.8 | 3 | 10 | 1 | -2 | 1 | -5 |
| 155.2 | 0 | 19 | 11 | -14 | 1 | -1 |
| 156.3 | 656 | 76 | 1 | -7 | 20 | -223 |
| 156.8 | 469 | 52 | 5 | -15 | -46 | 156 |
| 158.3 | 112 | 0 | 5 | 0 | 24 | 1 |
| 159.9 | 72 | 145 | 21 | -55 | -39 | 102 |
| 162.6 | 2165 | 446 | 2 | 27 | -60 | -982 |
| 164.4 | 151 | 26 | 8 | 14 | -34 | -63 |
| 164.4 | 0 | 108 | 4 | -22 | 1 | -6 |
| 165.7 | 82 | 3 | 8 | -5 | 25 | -16 |
| 166.5 | 444 | 54 | 7 | 20 | -56 | -155 |
| 170.7 | 767 | 166 | 31 | 71 | -153 | -356 |
| 171.1 | 300 | 72 | 2 | -11 | 22 | -147 |
| 171.4 | 2150 | 264 | 12 | -55 | 158 | -753 |
| 172.6 | 319 | 223 | 137 | -175 | 209 | -267 |
| 173.1 | 703 | 100 | 3 | 18 | -48 | -265 |
| 174.4 | 251 | 32 | 48 | 39 | -109 | -90 |
| 174.8 | 703 | 189 | 312 | 243 | -469 | -365 |
| 177.9 | 1 | 7 | 1 | -2 | -1 | 2 |
| 178.8 | 1 | 2 | 0 | 0 | 0 | 1 |
| 179.4 | 0 | 3 | 0 | -1 | 0 | -1 |
| 180.0 | 0 | 9 | 0 | 1 | 0 | 1 |
| 182.0 | 3 | 0 | 0 | 0 | -1 | -1 |
| 183.0 | 2 | 2 | 6 | 4 | -3 | -2 |
| 183.2 | 0 | 1 | 1 | -1 | -1 | 1 |
| 184.2 | 0 | 0 | 0 | 0 | 0 | 0 |
| 187.2 | 1 | 1 | 0 | 0 | 1 | -1 |
| 187.5 | 2 | 1 | 0 | 0 | 1 | 1 |
| 188.5 | 1 | 6 | 1 | -3 | 1 | -2 |
| 188.9 | 0 | 2 | 1 | 2 | 0 | 1 |
| 196.3 | 47 | 0 | 22 | -1 | 32 | -2 |
| 197.4 | 20 | 10 | 0 | 1 | -2 | -14 |
| 198.9 | 83 | 29 | 4 | 11 | -18 | -49 |
| 199.7 | 1 | 4 | 9 | 6 | 3 | 2 |
| 200.6 | 1 | 2 | 4 | 3 | -2 | -1 |
| 200.8 | 2 | 0 | 7 | 0 | -4 | 0 |
| 202.6 | 7 | 4 | 0 | 1 | -1 | -5 |
| 203.3 | 20 | 1 | 12 | -3 | -16 | 4 |
| 203.8 | 33 | 10 | 24 | -16 | -29 | 18 |
| 204.5 | 1 | 2 | 0 | 0 | 0 | 1 |
| 208.1 | 1 | 1 | 7 | -3 | 2 | -1 |
| 210.1 | 0 | 0 | 429 | 5 | 14 | 0 |
| 225.0 | 2 | 4 | 3 | 3 | 2 | 3 |
| 225.2 | 0 | 3 | 15 | 7 | 0 | 0 |
| 225.4 | 0 | 3 | 0 | 0 | 0 | 0 |
| 226.2 | 3 | 33 | 13 | 21 | 7 | 11 |
| 226.9 | 4 | 7 | 0 | 0 | 0 | -5 |
| 227.3 | 1 | 6 | 4 | -5 | 2 | -3 |
| 227.9 | 1 | 32 | 8 | -16 | -2 | 4 |
| 228.3 | 12 | 5 | 0 | 1 | -1 | -7 |
| 229.7 | 1 | 2 | 2 | 2 | -1 | -1 |
| 230.9 | 8 | 1 | 9 | -3 | -8 | 3 |
| 233.0 | 1 | 115 | 1 | 12 | -1 | -9 |
| 233.6 | 231 | 3033 | 3 | -87 | -24 | 838 |
| 233.8 | 11 | 699 | 2 | -40 | 5 | -90 |
| 234.6 | 1087 | 133 | 1 | -9 | -25 | 380 |
| 236.0 | 152 | 1521 | 0 | -2 | -1 | 481 |
| 236.4 | 7 | 0 | 2 | 1 | -4 | -1 |
| 238.3 | 829 | 5342 | 8 | -209 | -82 | 2105 |
| 240.7 | 113 | 419 | 1 | 16 | 8 | 217 |
| 241.2 | 1646 | 7848 | 0 | 33 | 15 | 3594 |
| 242.4 | 456 | 1061 | 4 | -61 | -40 | 695 |
| 244.3 | 4611 | 26116 | 0 | 112 | 47 | 10974 |
| 245.8 | 3052 | 14704 | 3 | 198 | 90 | 6699 |
| 248.4 | 155 | 972 | 0 | 20 | 8 | 389 |
| 248.5 | 316 | 1786 | 1 | 51 | 21 | 751 |
| 256.2 | 24259 | 4118 | 18 | -270 | 656 | -9995 |
| 257.1 | 49 | 64 | 32 | 45 | 39 | 56 |
| 258.7 | 30 | 125 | 2 | 15 | -7 | -61 |
| 259.4 | 5012 | 1032 | 8 | 93 | -205 | -2274 |
| 260.1 | 6996 | 1494 | 110 | -405 | 876 | -3233 |
| 263.1 | 1176 | 136 | 20 | 52 | -154 | -400 |
| 263.7 | 18 | 0 | 93 | 7 | 41 | 3 |
| 265.0 | 3 | 15 | 80 | -34 | -16 | 7 |
| 265.9 | 140 | 66 | 118 | -88 | 129 | -96 |
| 266.8 | 59 | 134 | 5 | 26 | -17 | -89 |
| 268.6 | 15 | 11 | 13 | 12 | -14 | -12 |
| 269.3 | 242 | 49 | 174 | -92 | 205 | -109 |
| 279.4 | 0 | 0 | 378 | 8 | -3 | 0 |
| 280.6 | 11 | 3 | 29682 | 296 | -569 | -6 |
| 282.3 | 53 | 1 | 5915 | -56 | -560 | 5 |
| 282.4 | 28 | 4 | 1043 | 68 | 171 | 11 |
| 282.7 | 4 | 1 | 10148 | -111 | -191 | 2 |
| 284.5 | 16 | 4 | 2058 | 87 | -179 | -8 |
| 286.0 | 0 | 6 | 736 | 64 | -10 | -1 |
| 287.5 | 1 | 3 | 1036 | 51 | 30 | 2 |
| 288.8 | 1 | 22 | 753 | 129 | 24 | 4 |
| 288.9 | 4 | 4 | 79 | 17 | -18 | -4 |
| 295.7 | 23 | 3 | 44 | 11 | -32 | -8 |
| 309.2 | 860 | 168 | 48 | 89 | -203 | -380 |
| ε∞ | 3.220 | 3.285 | 3.156 | -0.001 | -0.002 | 0.033 |

Each line is a damped oscillator, which adds S/(ω₀² − ω² − iγω) to ε∞. A harmonic calculation gives no γ, so for drawing and tabulating the curves it is set to 3 cm⁻¹ plus 2% of ω₀, which is a setting and not a result. The peaks' heights rest on that, and their areas don't. With the complex index N = √ε, the reflectivity at normal incidence is |(N − 1)/(N + 1)|² and the absorption coefficient is 4πω Im N, with ω in cm⁻¹. Where a line is strong enough for its longitudinal frequency to lie well above it compared with the damping, the real part of the permittivity along its polarisation is negative over much of the range between the two, so light of that polarisation is strongly reflected there (a reststrahlen band), with a peak reflectivity that depends on the assumed damping. The permittivity has off-diagonal entries, which mix the polarisations, so these curves from its diagonal are approximate.

| cm⁻¹ | ε xx (real, imaginary) | ε yy (real, imaginary) | ε zz (real, imaginary) | Reflectivity along x, y, z (%) | Mean absorption (cm⁻¹) |
| --- | --- | --- | --- | --- | --- |
| 4 | 6.96, 0.01 | 6.70, 0.01 | 6.12, 0.01 | 20.3 19.6 18.0 | 0.104 |
| 8 | 7.00, 0.03 | 6.73, 0.02 | 6.15, 0.02 | 20.4 19.7 18.1 | 0.432 |
| 12 | 7.08, 0.05 | 6.77, 0.03 | 6.19, 0.03 | 20.6 19.8 18.2 | 1.04 |
| 16 | 7.20, 0.07 | 6.85, 0.05 | 6.24, 0.04 | 20.9 20.0 18.4 | 2.05 |
| 20 | 7.38, 0.11 | 6.96, 0.07 | 6.33, 0.05 | 21.3 20.3 18.6 | 3.73 |
| 24 | 7.66, 0.18 | 7.12, 0.11 | 6.44, 0.07 | 22.0 20.7 18.9 | 6.84 |
| 28 | 8.15, 0.36 | 7.40, 0.20 | 6.61, 0.11 | 23.2 21.4 19.4 | 14.3 |
| 32 | 8.91, 1.41 | 7.86, 0.66 | 6.87, 0.18 | 25.2 22.6 20.0 | 52.1 |
| 36 | 8.25, 1.46 | 7.78, 1.57 | 7.27, 0.36 | 23.8 22.9 21.1 | 90.5 |
| 40 | 9.48, 2.52 | 7.03, 0.97 | 7.71, 0.82 | 27.0 20.7 22.3 | 123 |
| 44 | 6.10, 7.70 | 7.32, 1.80 | 7.77, 2.35 | 31.5 22.1 23.6 | 389 |
| 48 | 3.73, 2.52 | 6.70, 2.08 | 6.96, 3.51 | 15.1 21.0 23.6 | 335 |
| 52 | 4.91, 1.25 | 6.81, 1.34 | 5.26, 3.19 | 15.2 20.5 19.9 | 262 |
| 56 | 6.15, 1.26 | 7.42, 1.31 | 4.49, 1.60 | 18.7 21.9 14.6 | 203 |
| 60 | 6.95, 1.48 | 8.68, 2.13 | 5.01, 0.73 | 20.9 25.2 14.9 | 201 |
| 64 | 6.98, 4.75 | 6.27, 6.14 | 5.88, 0.66 | 25.9 28.1 17.5 | 566 |
| 68 | 3.70, 2.60 | 3.19, 4.17 | 6.30, 0.88 | 15.3 20.7 18.8 | 522 |
| 72 | 5.26, 2.02 | 3.91, 1.46 | 7.11, 1.20 | 17.4 12.6 21.1 | 308 |
| 76 | 4.55, 3.21 | 4.54, 1.84 | 7.05, 2.62 | 18.7 15.2 22.4 | 516 |
| 80 | 4.00, 2.47 | 4.49, 1.23 | 6.61, 3.95 | 15.5 13.9 23.8 | 542 |
| 84 | 3.53, 1.32 | 4.61, 0.60 | 5.23, 2.78 | 11.0 13.5 18.9 | 377 |
| 88 | 4.27, 0.58 | 5.19, 0.39 | 6.57, 3.18 | 12.4 15.3 22.4 | 305 |
| 92 | 4.86, 0.47 | 5.63, 0.37 | 4.81, 5.40 | 14.3 16.6 25.3 | 496 |
| 96 | 5.32, 0.45 | 5.98, 0.39 | 2.74, 2.98 | 15.7 17.7 15.6 | 396 |
| 100 | 5.76, 0.56 | 6.48, 0.48 | 3.66, 1.95 | 17.1 19.1 13.2 | 295 |
| 104 | 6.22, 0.65 | 7.00, 0.72 | 4.11, 1.67 | 18.4 20.5 13.6 | 292 |
| 108 | 6.79, 1.02 | 7.45, 1.52 | 4.38, 1.38 | 20.2 22.1 13.8 | 361 |
| 112 | 7.13, 2.13 | 7.14, 2.14 | 5.13, 1.50 | 22.0 22.0 16.2 | 525 |
| 116 | 6.55, 1.93 | 7.58, 1.90 | 5.45, 1.59 | 20.4 22.7 17.2 | 512 |
| 120 | 7.37, 2.77 | 8.59, 4.04 | 6.06, 2.00 | 23.3 27.1 19.3 | 791 |
| 124 | 7.55, 4.39 | 5.46, 5.11 | 7.45, 3.18 | 26.1 25.0 24.0 | 1218 |
| 128 | 5.18, 4.34 | 4.76, 3.28 | 6.97, 6.78 | 22.7 19.3 30.0 | 1488 |
| 132 | 5.62, 4.94 | 6.21, 3.44 | 2.53, 7.23 | 24.7 22.2 31.5 | 1787 |
| 136 | 3.75, 4.97 | 6.19, 4.79 | 1.07, 4.94 | 23.6 25.0 26.8 | 1953 |
| 140 | 2.95, 5.01 | 3.96, 6.94 | 0.75, 4.18 | 23.9 29.5 24.8 | 2308 |
| 144 | 1.42, 2.90 | 0.41, 4.71 | -0.16, 2.78 | 16.2 28.2 24.6 | 2192 |
| 148 | 2.77, 1.50 | 1.35, 1.87 | 0.46, 1.34 | 9.3 10.0 10.9 | 1127 |
| 152 | 3.93, 1.50 | 2.40, 1.24 | 1.15, 0.71 | 12.7 7.3 2.5 | 685 |
| 156 | 4.45, 2.32 | 3.06, 0.96 | 1.72, 0.44 | 16.1 8.6 2.4 | 635 |
| 160 | 4.55, 2.68 | 3.58, 0.98 | 2.15, 0.34 | 17.2 10.5 3.8 | 654 |
| 164 | 3.60, 3.35 | 3.64, 1.04 | 2.49, 0.29 | 17.8 10.8 5.2 | 806 |
| 168 | 3.93, 3.20 | 3.99, 0.86 | 2.78, 0.31 | 17.7 11.7 6.4 | 748 |
| 172 | 2.27, 4.64 | 3.99, 1.14 | 2.95, 0.49 | 23.0 12.1 7.3 | 1173 |
| 176 | 0.73, 2.45 | 3.87, 0.73 | 2.78, 0.48 | 16.2 11.1 6.6 | 946 |
| 180 | 1.52, 1.00 | 4.24, 0.42 | 2.92, 0.24 | 4.4 12.1 6.9 | 421 |
| 184 | 2.28, 0.57 | 4.61, 0.33 | 3.12, 0.17 | 4.8 13.4 7.7 | 239 |
| 188 | 2.81, 0.41 | 4.95, 0.31 | 3.29, 0.14 | 6.6 14.5 8.4 | 181 |
| 192 | 3.23, 0.35 | 5.27, 0.31 | 3.44, 0.14 | 8.3 15.5 9.0 | 163 |
| 196 | 3.57, 0.37 | 5.61, 0.34 | 3.58, 0.15 | 9.6 16.6 9.6 | 174 |
| 200 | 3.80, 0.37 | 5.95, 0.39 | 3.71, 0.18 | 10.5 17.6 10.1 | 185 |
| 204 | 4.07, 0.34 | 6.34, 0.44 | 3.84, 0.22 | 11.5 18.7 10.6 | 194 |
| 208 | 4.37, 0.32 | 6.80, 0.51 | 3.95, 0.34 | 12.5 20.0 11.0 | 226 |
| 212 | 4.71, 0.34 | 7.37, 0.63 | 3.83, 0.34 | 13.7 21.4 10.6 | 249 |
| 216 | 5.08, 0.39 | 8.08, 0.81 | 3.96, 0.20 | 14.9 23.1 11.0 | 254 |
| 220 | 5.52, 0.48 | 9.01, 1.13 | 4.12, 0.17 | 16.3 25.3 11.6 | 307 |
| 224 | 6.06, 0.65 | 10.28, 1.71 | 4.29, 0.18 | 18.0 27.9 12.2 | 414 |
| 228 | 6.75, 0.98 | 12.06, 2.92 | 4.44, 0.20 | 20.0 31.4 12.7 | 622 |
| 232 | 7.57, 1.74 | 14.07, 5.89 | 4.61, 0.21 | 22.6 35.9 13.3 | 1099 |
| 236 | 7.99, 2.82 | 14.56, 10.23 | 4.80, 0.23 | 24.5 40.1 14.0 | 1794 |
| 240 | 8.51, 4.32 | 13.57, 16.97 | 5.02, 0.27 | 27.4 46.0 14.7 | 2813 |
| 244 | 7.58, 6.45 | 3.70, 25.38 | 5.29, 0.32 | 29.8 55.3 15.6 | 4569 |
| 248 | 6.63, 6.11 | -9.45, 16.67 | 5.60, 0.39 | 28.3 64.1 16.6 | 5148 |
| 252 | 8.73, 8.29 | -7.88, 7.95 | 6.00, 0.50 | 33.8 65.1 17.8 | 4726 |
| 256 | 4.61, 15.54 | -5.64, 5.95 | 6.49, 0.69 | 45.5 60.5 19.2 | 5548 |
| 260 | -4.41, 12.60 | -5.36, 4.24 | 7.09, 0.99 | 54.5 64.0 20.9 | 6134 |
| 264 | -5.94, 6.13 | -4.38, 2.39 | 7.88, 1.43 | 61.4 68.9 23.0 | 5650 |
| 268 | -4.23, 2.96 | -3.17, 1.45 | 9.03, 2.18 | 63.7 70.0 25.9 | 4887 |
| 272 | -2.76, 1.65 | -2.23, 0.95 | 10.82, 3.83 | 63.1 69.2 30.3 | 4360 |
| 276 | -1.69, 1.04 | -1.49, 0.68 | 12.98, 8.43 | 59.2 66.0 37.2 | 4304 |
| 280 | -0.93, 0.74 | -0.93, 0.52 | 8.28, 18.20 | 50.6 59.7 47.3 | 5213 |
| 284 | -0.40, 0.56 | -0.48, 0.42 | -4.74, 15.28 | 37.8 49.2 56.3 | 5594 |
| 288 | 0.03, 0.42 | -0.13, 0.34 | -6.35, 7.28 | 19.8 32.6 61.1 | 4547 |
| 292 | 0.38, 0.34 | 0.17, 0.29 | -4.63, 3.49 | 6.2 14.2 63.3 | 3455 |
| 296 | 0.67, 0.30 | 0.43, 0.24 | -2.97, 1.90 | 1.7 4.8 62.2 | 2676 |
| 300 | 0.92, 0.28 | 0.65, 0.21 | -1.81, 1.18 | 0.5 1.5 58.2 | 2114 |
| 304 | 1.14, 0.31 | 0.84, 0.20 | -1.00, 0.81 | 0.6 0.5 50.4 | 1683 |
| 308 | 1.23, 0.44 | 0.99, 0.21 | -0.41, 0.59 | 1.2 0.3 37.4 | 1358 |
| 312 | 1.16, 0.35 | 1.09, 0.18 | 0.02, 0.45 | 0.8 0.2 19.9 | 925 |
| 316 | 1.28, 0.21 | 1.22, 0.14 | 0.37, 0.35 | 0.6 0.3 6.5 | 551 |
| 320 | 1.42, 0.15 | 1.34, 0.11 | 0.65, 0.28 | 0.9 0.6 1.8 | 376 |
| 324 | 1.54, 0.12 | 1.45, 0.10 | 0.88, 0.23 | 1.2 0.9 0.5 | 284 |
| 328 | 1.65, 0.10 | 1.55, 0.09 | 1.07, 0.19 | 1.6 1.2 0.2 | 228 |
| 332 | 1.74, 0.08 | 1.63, 0.08 | 1.23, 0.16 | 1.9 1.5 0.4 | 190 |
| 336 | 1.82, 0.07 | 1.71, 0.07 | 1.37, 0.14 | 2.2 1.8 0.7 | 162 |
| 340 | 1.89, 0.07 | 1.78, 0.07 | 1.49, 0.12 | 2.5 2.1 1.1 | 141 |
| 344 | 1.95, 0.06 | 1.85, 0.06 | 1.60, 0.11 | 2.7 2.3 1.4 | 124 |
| 348 | 2.01, 0.05 | 1.91, 0.06 | 1.69, 0.09 | 3.0 2.6 1.7 | 111 |
| 352 | 2.06, 0.05 | 1.97, 0.05 | 1.78, 0.08 | 3.2 2.8 2.1 | 99.8 |
| 356 | 2.11, 0.05 | 2.02, 0.05 | 1.85, 0.08 | 3.4 3.0 2.4 | 90.5 |
| 360 | 2.16, 0.04 | 2.07, 0.05 | 1.92, 0.07 | 3.6 3.2 2.6 | 82.6 |

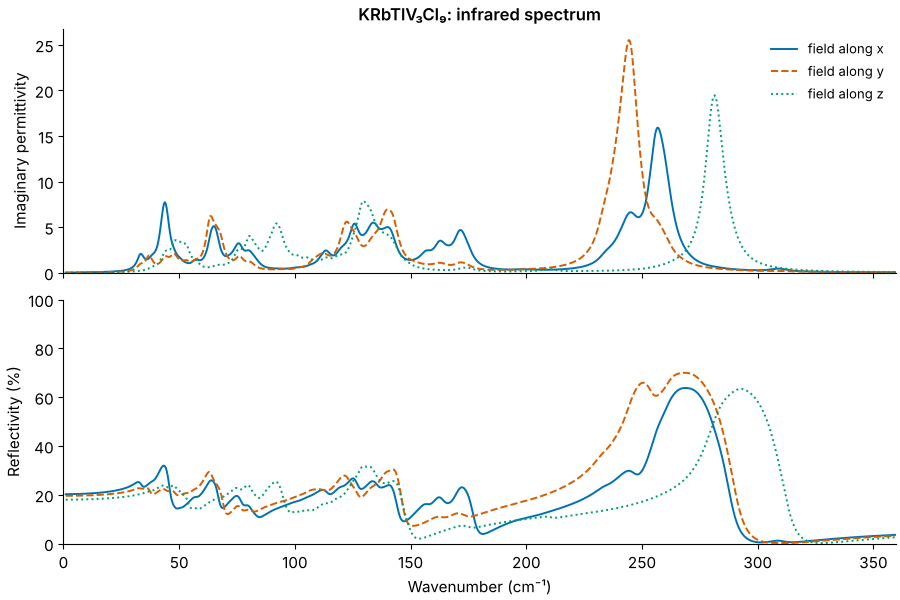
The imaginary permittivity (top) and the reflectivity at normal incidence (bottom) of polymorph S1289 of KRbTlV3Cl9, for light polarised along each Cartesian axis. Each line has an assumed width of 3 cm⁻¹ plus 2% of its frequency.

Without damping, the widest bands of negative permittivity are 270–282 cm⁻¹ along x; 267–288 cm⁻¹ along y; 289–312 cm⁻¹ along z.

### Error bars

The whole strength is 1798 ± 1 km/mol per formula unit. Worked out again, it changes by 0.7 with the field's response from the other k-mesh.

The error bars are numerical, and rounded up. They leave out the functional's own error, which is usually the larger, and all effects of temperature.

### Limits

Widths are assumed. Overtones, combinations, free carriers and the shifts that a powder's grains cause are left out.

## Raman spectrum: polymorph S1289 of KRbTlV3Cl9

### The Raman tensors

A vibration scatters light if it changes the polarisability. The modes are from r²SCAN+rVV10 with a Hubbard U of 3.67 eV on V. Each allowed mode was frozen in, by 0.03 Å for the atom that moves most and in both senses, and ε∞ was calculated for both in HSE06, in our DFT code, on a mesh of 2×2×1 k-points. The slope of the polarisability is V/4π times that of ε∞, and was averaged over the symmetry. This took the place of third-order perturbation theory, which was used only without spin.

The log of the vibrations tells of the spins and the U.

Our DFT code returned these values of ε∞, as xx, yy, zz, yz, xz and xy, with the normal coordinate Q in Å √amu:

| cm⁻¹ | Symmetry | Q | At +Q | At −Q |
| --- | --- | --- | --- | --- |
| 33.4 | A | 0.7785 | 3.210640 3.280590 3.140905 -0.005541 -0.004579 0.031830 | 3.211929 3.279552 3.138205 -0.005486 -0.004885 0.030984 |
| 34.6 | A | 0.5528 | 3.211310 3.279823 3.139305 -0.005344 -0.004629 0.031151 | 3.211297 3.280310 3.139805 -0.005671 -0.004852 0.031651 |
| 37.1 | A | 0.8113 | 3.211946 3.279562 3.139602 -0.005453 -0.004769 0.032071 | 3.210717 3.280538 3.139535 -0.005567 -0.004704 0.030672 |
| 38.4 | A | 0.7439 | 3.211179 3.279921 3.139405 -0.005401 -0.004920 0.031062 | 3.211435 3.280262 3.139729 -0.005639 -0.004539 0.031745 |
| 40.3 | A | 0.6007 | 3.211405 3.279495 3.139593 -0.005678 -0.004884 0.031489 | 3.211241 3.280634 3.139523 -0.005327 -0.004606 0.031280 |
| 42.8 | A | 0.6007 | 3.211348 3.279829 3.140065 -0.005623 -0.004332 0.031153 | 3.211290 3.280314 3.139036 -0.005404 -0.005115 0.031629 |
| 43.4 | A | 0.8316 | 3.210564 3.280743 3.139242 -0.005189 -0.004575 0.031137 | 3.212091 3.279402 3.139897 -0.005854 -0.004895 0.031621 |
| 43.8 | A | 0.7120 | 3.211542 3.280405 3.139526 -0.006051 -0.004084 0.031612 | 3.211079 3.279755 3.139623 -0.004966 -0.005370 0.031192 |
| 44.8 | A | 0.8560 | 3.211189 3.280001 3.140010 -0.005713 -0.004345 0.031642 | 3.211435 3.280167 3.139152 -0.005321 -0.005114 0.031155 |
| 47.0 | A | 0.5881 | 3.211463 3.279803 3.139836 -0.005704 -0.004188 0.031096 | 3.211194 3.280366 3.139277 -0.005327 -0.005265 0.031689 |
| 47.8 | A | 0.7838 | 3.211285 3.279788 3.139312 -0.005332 -0.004406 0.031658 | 3.211384 3.280322 3.139827 -0.005676 -0.005070 0.031085 |
| 48.2 | A | 0.7635 | 3.210447 3.279611 3.139544 -0.005727 -0.004179 0.031418 | 3.212209 3.280559 3.139577 -0.005298 -0.005299 0.031378 |
| 50.6 | A | 0.9035 | 3.210605 3.280908 3.139563 -0.005920 -0.004130 0.031199 | 3.212034 3.279378 3.139568 -0.005096 -0.005347 0.031606 |
| 53.1 | A | 0.8039 | 3.211508 3.280557 3.139056 -0.006098 -0.004048 0.031601 | 3.211181 3.279609 3.140081 -0.004937 -0.005394 0.031171 |
| 57.2 | A | 0.5293 | 3.212277 3.280630 3.138635 -0.005420 -0.004611 0.031152 | 3.210364 3.279538 3.140475 -0.005601 -0.004853 0.031638 |
| 63.3 | A | 0.5283 | 3.210862 3.279767 3.139996 -0.005372 -0.004792 0.031602 | 3.211803 3.280413 3.139136 -0.005656 -0.004673 0.031184 |
| 64.0 | A | 0.5546 | 3.211932 3.280115 3.139131 -0.005622 -0.004566 0.031449 | 3.210727 3.280057 3.139994 -0.005404 -0.004896 0.031328 |
| 65.8 | A | 0.8371 | 3.211635 3.280440 3.139017 -0.005206 -0.004958 0.031351 | 3.211077 3.279743 3.140145 -0.005803 -0.004509 0.031430 |
| 66.8 | A | 0.5403 | 3.211653 3.279806 3.139913 -0.005686 -0.004951 0.031260 | 3.211013 3.280353 3.139219 -0.005346 -0.004517 0.031516 |
| 67.8 | A | 0.7302 | 3.212018 3.280208 3.139265 -0.005978 -0.004789 0.031005 | 3.210638 3.279981 3.139884 -0.005066 -0.004686 0.031784 |
| 68.1 | A | 0.5911 | 3.211527 3.279749 3.139427 -0.005421 -0.004562 0.031596 | 3.211141 3.280397 3.139685 -0.005602 -0.004912 0.031174 |
| 71.0 | A | 0.7035 | 3.211001 3.280232 3.139801 -0.005693 -0.004969 0.031011 | 3.211691 3.279975 3.139369 -0.005339 -0.004500 0.031766 |
| 71.7 | A | 0.8075 | 3.211946 3.280635 3.138361 -0.005788 -0.005783 0.031087 | 3.210764 3.279570 3.140811 -0.005242 -0.003693 0.031714 |
| 73.3 | A | 0.5503 | 3.211475 3.280253 3.139741 -0.005080 -0.005031 0.031272 | 3.211196 3.279913 3.139392 -0.005936 -0.004433 0.031505 |
| 74.8 | A | 0.5011 | 3.211718 3.280057 3.139471 -0.005770 -0.004734 0.031281 | 3.210965 3.280115 3.139670 -0.005249 -0.004736 0.031496 |
| 75.7 | A | 0.5048 | 3.211368 3.279988 3.139629 -0.005598 -0.004523 0.031543 | 3.211307 3.280182 3.139526 -0.005424 -0.004940 0.031232 |
| 76.2 | A | 0.5895 | 3.211508 3.279970 3.139413 -0.005324 -0.005144 0.031427 | 3.211185 3.280236 3.139747 -0.005694 -0.004323 0.031338 |
| 79.4 | A | 0.5009 | 3.210862 3.280245 3.139691 -0.005921 -0.003916 0.031322 | 3.211822 3.279923 3.139473 -0.005108 -0.005551 0.031456 |
| 80.2 | A | 0.5255 | 3.211399 3.280435 3.139340 -0.005542 -0.004596 0.031077 | 3.211273 3.279735 3.139805 -0.005483 -0.004872 0.031699 |
| 81.2 | A | 0.8004 | 3.211308 3.279842 3.140178 -0.006143 -0.004096 0.031492 | 3.211390 3.280381 3.139091 -0.004886 -0.005362 0.031274 |
| 82.4 | A | 0.6268 | 3.210795 3.280573 3.139385 -0.005819 -0.004340 0.031245 | 3.211909 3.279621 3.139806 -0.005205 -0.005124 0.031521 |
| 83.5 | A | 0.5908 | 3.211783 3.280109 3.139105 -0.005515 -0.004444 0.031149 | 3.210903 3.280072 3.140068 -0.005499 -0.005020 0.031631 |
| 85.1 | A | 0.5913 | 3.211562 3.280194 3.139285 -0.005186 -0.004414 0.031200 | 3.211137 3.280013 3.139879 -0.005838 -0.005059 0.031584 |
| 86.8 | A | 0.5585 | 3.211375 3.280079 3.139177 -0.005722 -0.004550 0.031600 | 3.211334 3.280107 3.140019 -0.005299 -0.004920 0.031176 |
| 88.5 | A | 0.6655 | 3.211579 3.280015 3.139373 -0.005537 -0.004610 0.031831 | 3.211107 3.280166 3.139821 -0.005472 -0.004868 0.030950 |
| 89.2 | A | 0.4972 | 3.211483 3.280011 3.139455 -0.005713 -0.004604 0.031441 | 3.211181 3.280153 3.139698 -0.005306 -0.004863 0.031331 |
| 91.1 | A | 0.4898 | 3.211480 3.279856 3.139444 -0.005525 -0.005037 0.031834 | 3.211219 3.280314 3.139734 -0.005504 -0.004415 0.030940 |
| 91.3 | A | 0.7073 | 3.211729 3.280303 3.139124 -0.005330 -0.005416 0.031143 | 3.210965 3.279898 3.140097 -0.005696 -0.004060 0.031615 |
| 92.4 | A | 0.6097 | 3.210805 3.279768 3.140018 -0.005513 -0.004512 0.031518 | 3.211905 3.280415 3.139169 -0.005499 -0.004965 0.031253 |
| 93.7 | A | 0.8308 | 3.211217 3.280902 3.139127 -0.006128 -0.004647 0.030722 | 3.211608 3.279326 3.140102 -0.004911 -0.004811 0.032019 |
| 94.6 | A | 0.7902 | 3.211688 3.280059 3.139326 -0.006181 -0.005274 0.031287 | 3.211185 3.280208 3.139914 -0.004838 -0.004200 0.031417 |
| 94.9 | A | 0.7462 | 3.211283 3.280079 3.139888 -0.005549 -0.005159 0.031579 | 3.211483 3.280181 3.139354 -0.005478 -0.004310 0.031172 |
| 97.1 | A | 0.7346 | 3.210892 3.280378 3.139544 -0.005653 -0.005379 0.030896 | 3.211834 3.279865 3.139674 -0.005369 -0.004110 0.031883 |
| 97.9 | A | 0.5857 | 3.211186 3.280390 3.139623 -0.006111 -0.004750 0.031261 | 3.211540 3.279807 3.139561 -0.004916 -0.004714 0.031506 |
| 100.2 | A | 0.5138 | 3.211483 3.280395 3.139289 -0.005313 -0.004524 0.031347 | 3.211210 3.279802 3.139868 -0.005702 -0.004951 0.031421 |
| 101.0 | A | 0.4332 | 3.211055 3.280290 3.139586 -0.005310 -0.004580 0.031181 | 3.211649 3.279888 3.139571 -0.005720 -0.004882 0.031596 |
| 101.9 | A | 0.6151 | 3.211578 3.280323 3.139804 -0.005921 -0.004693 0.031128 | 3.211139 3.279883 3.139363 -0.005110 -0.004779 0.031641 |
| 105.0 | A | 0.5851 | 3.212037 3.280107 3.138910 -0.005539 -0.004706 0.031013 | 3.210717 3.280120 3.140278 -0.005487 -0.004766 0.031748 |
| 106.3 | A | 0.6034 | 3.212418 3.280233 3.138583 -0.005576 -0.004367 0.030760 | 3.210366 3.280006 3.140595 -0.005432 -0.005125 0.032024 |
| 107.7 | A | 0.8686 | 3.211997 3.280151 3.139777 -0.004940 -0.004305 0.031448 | 3.210870 3.280198 3.139489 -0.006084 -0.005099 0.031332 |
| 108.0 | A | 0.7418 | 3.211748 3.280056 3.139290 -0.005502 -0.004548 0.031869 | 3.211067 3.280199 3.139967 -0.005510 -0.004915 0.030869 |
| 109.3 | A | 0.6539 | 3.211335 3.279422 3.139760 -0.005005 -0.004553 0.032138 | 3.211481 3.280831 3.139460 -0.006019 -0.004924 0.030646 |
| 111.1 | A | 0.7978 | 3.211832 3.279766 3.139460 -0.005763 -0.004626 0.031692 | 3.211033 3.280493 3.139792 -0.005285 -0.004841 0.031054 |
| 111.7 | A | 0.6471 | 3.212036 3.280044 3.138494 -0.005319 -0.004165 0.030758 | 3.210775 3.280211 3.140749 -0.005725 -0.005264 0.032000 |
| 113.4 | A | 0.5816 | 3.210926 3.279692 3.140568 -0.005410 -0.005032 0.031897 | 3.211782 3.280543 3.138607 -0.005620 -0.004440 0.030889 |
| 114.1 | A | 0.6338 | 3.211861 3.280426 3.138850 -0.005800 -0.005053 0.030556 | 3.210915 3.279828 3.140383 -0.005229 -0.004405 0.032218 |
| 115.3 | A | 0.4940 | 3.211170 3.280241 3.139134 -0.005296 -0.004415 0.031440 | 3.211563 3.279972 3.140063 -0.005732 -0.005046 0.031325 |
| 118.0 | A | 0.4974 | 3.210617 3.280511 3.140391 -0.005840 -0.004744 0.031333 | 3.212093 3.279689 3.138775 -0.005179 -0.004730 0.031426 |
| 119.9 | A | 0.7348 | 3.214383 3.280194 3.136842 -0.005422 -0.004575 0.029797 | 3.208423 3.280109 3.142382 -0.005622 -0.004892 0.033004 |
| 121.0 | A | 0.6093 | 3.211314 3.279121 3.140878 -0.004869 -0.004576 0.032489 | 3.211419 3.281080 3.138305 -0.006170 -0.004914 0.030261 |
| 122.5 | A | 0.5635 | 3.211786 3.279299 3.139074 -0.005763 -0.004643 0.032116 | 3.210945 3.280896 3.140137 -0.005262 -0.004831 0.030638 |
| 124.5 | A | 0.4260 | 3.210621 3.280194 3.139669 -0.005662 -0.005285 0.031297 | 3.212092 3.279970 3.139497 -0.005357 -0.004179 0.031442 |
| 125.2 | A | 0.4221 | 3.212120 3.279861 3.138989 -0.004580 -0.005281 0.031760 | 3.210588 3.280315 3.140176 -0.006447 -0.004169 0.031012 |
| 125.8 | A | 0.6110 | 3.212297 3.280785 3.138393 -0.006405 -0.004305 0.030743 | 3.210412 3.279411 3.140769 -0.004623 -0.005141 0.032012 |
| 126.6 | A | 0.5535 | 3.211529 3.279880 3.139797 -0.004995 -0.002959 0.031594 | 3.211203 3.280356 3.139426 -0.006031 -0.006524 0.031140 |
| 129.1 | A | 0.5876 | 3.211363 3.279830 3.140033 -0.003669 -0.005607 0.031019 | 3.211374 3.280398 3.139168 -0.007353 -0.003886 0.031724 |
| 129.9 | A | 0.4760 | 3.211817 3.279810 3.139211 -0.003991 -0.004020 0.031844 | 3.210923 3.280387 3.139987 -0.007038 -0.005442 0.030904 |
| 131.4 | A | 0.5504 | 3.212435 3.279915 3.139079 -0.004196 -0.003920 0.031204 | 3.210300 3.280295 3.140136 -0.006829 -0.005580 0.031541 |
| 132.4 | A | 0.5873 | 3.210474 3.280319 3.139830 -0.004668 -0.004803 0.031367 | 3.212286 3.279881 3.139370 -0.006347 -0.004658 0.031377 |
| 133.4 | A | 0.5453 | 3.210976 3.280783 3.139027 -0.005311 -0.003756 0.031142 | 3.211742 3.279431 3.140170 -0.005693 -0.005725 0.031614 |
| 134.3 | A | 0.5622 | 3.211004 3.280763 3.139254 -0.006516 -0.004243 0.031533 | 3.211725 3.279477 3.139992 -0.004517 -0.005204 0.031224 |
| 134.7 | A | 0.4619 | 3.210748 3.280020 3.139606 -0.004693 -0.004483 0.031666 | 3.211978 3.280134 3.139580 -0.006321 -0.004976 0.031115 |
| 136.4 | A | 0.5847 | 3.211771 3.281100 3.139136 -0.005825 -0.004561 0.030352 | 3.210984 3.279105 3.140056 -0.005195 -0.004931 0.032410 |
| 137.8 | A | 0.5268 | 3.211278 3.279956 3.139522 -0.005381 -0.005291 0.031519 | 3.211449 3.280263 3.139688 -0.005638 -0.004171 0.031268 |
| 139.4 | A | 0.6562 | 3.210789 3.280234 3.140037 -0.005734 -0.005122 0.030785 | 3.211936 3.280015 3.139187 -0.005307 -0.004349 0.031995 |
| 139.9 | A | 0.6798 | 3.210520 3.280546 3.140525 -0.005347 -0.005655 0.031094 | 3.212339 3.279709 3.138720 -0.005715 -0.003819 0.031686 |
| 141.1 | A | 0.5249 | 3.210403 3.280693 3.140017 -0.005503 -0.004577 0.031246 | 3.212372 3.279537 3.139186 -0.005524 -0.004872 0.031516 |
| 142.1 | A | 0.6124 | 3.211556 3.280044 3.139515 -0.005699 -0.004932 0.031725 | 3.211320 3.280256 3.139785 -0.005316 -0.004554 0.031037 |
| 142.4 | A | 0.5946 | 3.211220 3.279391 3.140534 -0.005221 -0.004895 0.031798 | 3.211569 3.280817 3.138687 -0.005793 -0.004583 0.030921 |
| 143.5 | A | 0.6944 | 3.212618 3.280799 3.137935 -0.006076 -0.004398 0.030910 | 3.210181 3.279431 3.141246 -0.004949 -0.005075 0.031888 |
| 144.8 | A | 0.5184 | 3.211362 3.280538 3.139348 -0.005460 -0.004567 0.031897 | 3.211383 3.279705 3.139838 -0.005575 -0.004899 0.030869 |
| 148.1 | A | 0.4885 | 3.212498 3.280698 3.138152 -0.005343 -0.004988 0.031337 | 3.210235 3.279546 3.141034 -0.005682 -0.004480 0.031448 |
| 148.5 | A | 0.5677 | 3.210753 3.278597 3.141707 -0.005730 -0.004252 0.031178 | 3.211977 3.281693 3.137516 -0.005296 -0.005221 0.031606 |
| 149.8 | A | 0.5470 | 3.211759 3.280500 3.138819 -0.005151 -0.005036 0.032342 | 3.210998 3.279766 3.140367 -0.005881 -0.004439 0.030454 |
| 151.1 | A | 0.5998 | 3.209981 3.281594 3.139646 -0.004961 -0.005939 0.031337 | 3.212807 3.278678 3.139558 -0.006051 -0.003521 0.031431 |
| 152.2 | A | 0.5711 | 3.211303 3.280565 3.138933 -0.005528 -0.004400 0.031377 | 3.211517 3.279728 3.140277 -0.005499 -0.005061 0.031394 |
| 152.8 | A | 0.6041 | 3.212451 3.279885 3.139596 -0.004695 -0.004833 0.031184 | 3.210365 3.280473 3.139646 -0.006319 -0.004621 0.031569 |
| 154.8 | A | 0.3960 | 3.211214 3.279835 3.139801 -0.005602 -0.004925 0.032004 | 3.211489 3.280349 3.139333 -0.005419 -0.004544 0.030780 |
| 155.2 | A | 0.5815 | 3.209666 3.280979 3.139945 -0.006529 -0.004226 0.031599 | 3.213111 3.279362 3.139277 -0.004491 -0.005241 0.031144 |
| 156.3 | A | 0.4460 | 3.212919 3.280382 3.138940 -0.005010 -0.004544 0.030185 | 3.209817 3.279866 3.140270 -0.006022 -0.004912 0.032598 |
| 156.8 | A | 0.5050 | 3.212834 3.279216 3.139387 -0.006204 -0.005167 0.031191 | 3.209850 3.281023 3.139763 -0.004821 -0.004285 0.031603 |
| 158.3 | A | 0.5750 | 3.210085 3.280084 3.140359 -0.005107 -0.004844 0.031774 | 3.212705 3.280172 3.138853 -0.005917 -0.004611 0.031042 |
| 159.9 | A | 0.5437 | 3.211755 3.279637 3.139956 -0.006051 -0.004219 0.031983 | 3.210986 3.280621 3.139216 -0.005013 -0.005224 0.030805 |
| 162.6 | A | 0.4651 | 3.211236 3.280452 3.139593 -0.005453 -0.004838 0.031608 | 3.211475 3.279783 3.139540 -0.005563 -0.004640 0.031171 |
| 164.4 | A | 0.5655 | 3.210071 3.280983 3.139757 -0.005075 -0.003726 0.030541 | 3.212740 3.279316 3.139490 -0.005943 -0.005772 0.032251 |
| 164.4 | A | 0.5704 | 3.212317 3.279939 3.138908 -0.006250 -0.005825 0.030926 | 3.210461 3.280360 3.140284 -0.004758 -0.003618 0.031877 |
| 165.7 | A | 0.6217 | 3.210923 3.280282 3.140093 -0.005951 -0.004256 0.031653 | 3.211899 3.280026 3.139203 -0.005076 -0.005214 0.031136 |
| 166.5 | A | 0.4987 | 3.213396 3.280223 3.138178 -0.005598 -0.004226 0.030218 | 3.209321 3.280061 3.140999 -0.005438 -0.005237 0.032578 |
| 170.7 | A | 0.7698 | 3.212980 3.279899 3.138553 -0.005296 -0.003668 0.031126 | 3.210060 3.280666 3.140808 -0.005744 -0.005809 0.031766 |
| 171.1 | A | 0.5461 | 3.211018 3.280092 3.139911 -0.005986 -0.003574 0.031849 | 3.211824 3.280288 3.139352 -0.005032 -0.005896 0.030962 |
| 171.4 | A | 0.4534 | 3.211584 3.279848 3.139612 -0.004974 -0.004576 0.031337 | 3.211191 3.280453 3.139599 -0.006032 -0.004879 0.031464 |
| 172.6 | A | 0.4018 | 3.210921 3.280305 3.139822 -0.005286 -0.004691 0.031919 | 3.211823 3.279960 3.139372 -0.005739 -0.004792 0.030871 |
| 173.1 | A | 0.5778 | 3.213016 3.279670 3.138767 -0.004349 -0.006781 0.030496 | 3.209865 3.280736 3.140525 -0.006697 -0.002703 0.032326 |
| 174.4 | A | 0.5410 | 3.210459 3.280552 3.140074 -0.004339 -0.007094 0.031910 | 3.212344 3.279822 3.139178 -0.006694 -0.002353 0.030890 |
| 174.8 | A | 0.4866 | 3.210688 3.279740 3.140279 -0.005596 -0.004969 0.031502 | 3.212104 3.280644 3.139009 -0.005428 -0.004487 0.031274 |
| 177.9 | A | 0.3814 | 3.212065 3.279500 3.139574 -0.005803 -0.004771 0.031927 | 3.210667 3.280713 3.139582 -0.005227 -0.004686 0.030840 |
| 178.8 | A | 0.3426 | 3.210827 3.280781 3.139511 -0.005778 -0.004807 0.030699 | 3.211896 3.279432 3.139632 -0.005246 -0.004664 0.032077 |
| 179.4 | A | 0.3575 | 3.210694 3.280645 3.139661 -0.005230 -0.004666 0.030795 | 3.212032 3.279561 3.139490 -0.005794 -0.004794 0.031974 |
| 180.0 | A | 0.3913 | 3.211607 3.279834 3.139553 -0.004925 -0.004497 0.031650 | 3.211132 3.280373 3.139626 -0.006090 -0.004993 0.031114 |
| 182.0 | A | 0.5012 | 3.211883 3.280506 3.139394 -0.005621 -0.004677 0.030805 | 3.210984 3.279909 3.139852 -0.005399 -0.004756 0.032042 |
| 183.0 | A | 0.6448 | 3.211069 3.280352 3.139614 -0.005347 -0.004743 0.031742 | 3.211934 3.280198 3.139706 -0.005692 -0.004742 0.031179 |
| 183.2 | A | 0.5451 | 3.211438 3.280115 3.139959 -0.005572 -0.005178 0.031578 | 3.211450 3.280332 3.139297 -0.005440 -0.004287 0.031308 |
| 184.2 | A | 0.4796 | 3.211557 3.280551 3.139112 -0.005750 -0.004936 0.030965 | 3.211285 3.279833 3.140126 -0.005285 -0.004546 0.031904 |
| 187.2 | A | 0.5251 | 3.211760 3.280161 3.139268 -0.005096 -0.004397 0.031450 | 3.211024 3.280271 3.139973 -0.005936 -0.005085 0.031333 |
| 187.5 | A | 0.5050 | 3.211251 3.280616 3.139429 -0.005013 -0.004467 0.031346 | 3.211522 3.279813 3.139784 -0.005991 -0.004981 0.031420 |
| 188.5 | A | 0.6169 | 3.211362 3.280002 3.140300 -0.006158 -0.004906 0.031446 | 3.211452 3.280526 3.138984 -0.004881 -0.004557 0.031311 |
| 188.9 | A | 0.5964 | 3.210707 3.279724 3.141278 -0.006137 -0.004917 0.031881 | 3.212104 3.280812 3.138016 -0.004914 -0.004538 0.030876 |
| 196.3 | A | 0.5201 | 3.211289 3.279962 3.140302 -0.005701 -0.004497 0.031683 | 3.211541 3.280430 3.139101 -0.005348 -0.004927 0.031078 |
| 197.4 | A | 0.5370 | 3.211642 3.279559 3.139394 -0.005887 -0.004638 0.031395 | 3.211201 3.280894 3.139944 -0.005140 -0.004810 0.031361 |
| 198.9 | A | 0.4946 | 3.211548 3.280599 3.138619 -0.005321 -0.005064 0.031459 | 3.211280 3.279750 3.140707 -0.005704 -0.004418 0.031313 |
| 199.7 | A | 0.4889 | 3.211689 3.280146 3.139102 -0.005538 -0.004862 0.030789 | 3.211190 3.280217 3.140204 -0.005482 -0.004641 0.032011 |
| 200.6 | A | 0.4908 | 3.211195 3.279712 3.140414 -0.005114 -0.004645 0.031246 | 3.211724 3.280655 3.138919 -0.005927 -0.004822 0.031565 |
| 200.8 | A | 0.4666 | 3.211444 3.280401 3.139194 -0.005321 -0.004737 0.031498 | 3.211398 3.279955 3.140090 -0.005691 -0.004760 0.031287 |
| 202.6 | A | 0.4493 | 3.211520 3.279448 3.139758 -0.005269 -0.004690 0.030446 | 3.211304 3.280950 3.139535 -0.005754 -0.004773 0.032308 |
| 203.3 | A | 0.5265 | 3.212603 3.278331 3.139168 -0.005769 -0.004374 0.029614 | 3.210339 3.282101 3.140177 -0.005270 -0.005075 0.033178 |
| 203.8 | A | 0.6249 | 3.211219 3.279955 3.140242 -0.005449 -0.004173 0.031083 | 3.211886 3.280587 3.139231 -0.005581 -0.005265 0.031761 |
| 204.5 | A | 0.5751 | 3.212784 3.278403 3.138923 -0.005369 -0.005193 0.030556 | 3.210202 3.282088 3.140478 -0.005661 -0.004254 0.032258 |
| 208.1 | A | 0.6092 | 3.211934 3.280108 3.140619 -0.005876 -0.003945 0.031092 | 3.211094 3.280489 3.138815 -0.005150 -0.005534 0.031718 |
| 210.1 | A | 0.6901 | 3.212606 3.280195 3.137856 -0.006008 -0.003701 0.030696 | 3.210454 3.280425 3.141787 -0.005025 -0.005772 0.032110 |
| 225.0 | A | 0.4567 | 3.211274 3.280518 3.139715 -0.005542 -0.004971 0.031334 | 3.211623 3.279961 3.139683 -0.005498 -0.004467 0.031474 |
| 225.2 | A | 0.4960 | 3.211100 3.279997 3.139245 -0.005399 -0.004650 0.031649 | 3.211847 3.280484 3.140186 -0.005642 -0.004805 0.031159 |
| 225.4 | A | 0.4941 | 3.211619 3.280165 3.139723 -0.005775 -0.004548 0.031592 | 3.211324 3.280290 3.139719 -0.005232 -0.004942 0.031230 |
| 226.2 | A | 0.4389 | 3.211383 3.280285 3.138915 -0.005171 -0.004567 0.031318 | 3.211494 3.280115 3.140455 -0.005830 -0.004950 0.031472 |
| 226.9 | A | 0.4836 | 3.211230 3.280013 3.140785 -0.005510 -0.004919 0.031400 | 3.211807 3.280561 3.138604 -0.005536 -0.004513 0.031413 |
| 227.3 | A | 0.5011 | 3.210699 3.280444 3.139989 -0.005469 -0.004702 0.031617 | 3.212317 3.280158 3.139418 -0.005534 -0.004817 0.031194 |
| 227.9 | A | 0.4711 | 3.211645 3.279955 3.140760 -0.005352 -0.004498 0.031304 | 3.211344 3.280586 3.138614 -0.005658 -0.005002 0.031497 |
| 228.3 | A | 0.4596 | 3.211233 3.280248 3.140012 -0.005392 -0.004724 0.031496 | 3.211745 3.280311 3.139353 -0.005658 -0.004705 0.031315 |
| 229.7 | A | 0.4870 | 3.209080 3.279823 3.134076 -0.006699 -0.001963 0.032370 | 3.213884 3.280674 3.145369 -0.004331 -0.007506 0.030426 |
| 230.9 | A | 0.4923 | 3.208183 3.279352 3.131204 -0.004719 -0.006542 0.032752 | 3.214774 3.281139 3.148273 -0.006300 -0.002953 0.030039 |
| 233.0 | A | 0.7279 | 3.211875 3.280815 3.139787 -0.006212 -0.003463 0.031189 | 3.211664 3.280277 3.140125 -0.004838 -0.005941 0.031575 |
| 233.6 | A | 0.4802 | 3.211727 3.280348 3.139144 -0.005603 -0.004513 0.031404 | 3.211121 3.280042 3.140178 -0.005425 -0.004963 0.031391 |
| 233.8 | A | 0.5107 | 3.211415 3.279679 3.139670 -0.005381 -0.004505 0.031412 | 3.211451 3.280756 3.139709 -0.005649 -0.004968 0.031405 |
| 234.6 | A | 0.7097 | 3.211043 3.280349 3.142001 -0.005626 -0.004513 0.031817 | 3.212395 3.280713 3.137907 -0.005380 -0.005055 0.031007 |
| 236.0 | A | 0.3893 | 3.211437 3.279959 3.139851 -0.005197 -0.004591 0.031296 | 3.211316 3.280370 3.139421 -0.005827 -0.004881 0.031494 |
| 236.4 | A | 0.4376 | 3.211243 3.280205 3.140299 -0.005387 -0.004722 0.031286 | 3.211529 3.280168 3.139027 -0.005632 -0.004758 0.031515 |
| 238.3 | A | 0.5245 | 3.211420 3.280275 3.139642 -0.005377 -0.004740 0.031404 | 3.211507 3.280132 3.139651 -0.005639 -0.004734 0.031386 |
| 240.7 | A | 0.4151 | 3.211240 3.280075 3.139655 -0.005077 -0.004596 0.031403 | 3.211580 3.280248 3.139615 -0.005942 -0.004895 0.031396 |
| 241.2 | A | 0.4317 | 3.211241 3.280051 3.140142 -0.006123 -0.004832 0.031332 | 3.211577 3.280273 3.139152 -0.004904 -0.004627 0.031461 |
| 242.4 | A | 0.4428 | 3.211435 3.279864 3.140259 -0.005598 -0.004960 0.031487 | 3.211432 3.280522 3.139017 -0.005424 -0.004512 0.031318 |
| 244.3 | A | 0.5244 | 3.211473 3.280109 3.139491 -0.005657 -0.004740 0.031454 | 3.211344 3.280118 3.139841 -0.005378 -0.004710 0.031291 |
| 245.8 | A | 0.4614 | 3.211512 3.280182 3.139355 -0.004936 -0.004599 0.031437 | 3.211315 3.280107 3.139956 -0.006087 -0.004858 0.031336 |
| 248.4 | A | 0.5653 | 3.211460 3.279833 3.139737 -0.005333 -0.004598 0.031302 | 3.211363 3.280254 3.139667 -0.005695 -0.004880 0.031341 |
| 248.5 | A | 0.6616 | 3.211021 3.280655 3.139691 -0.005633 -0.004868 0.030923 | 3.211857 3.279390 3.139807 -0.005404 -0.004590 0.031668 |
| 256.2 | A | 0.8172 | 3.211303 3.280357 3.140983 -0.006080 -0.005813 0.031856 | 3.212368 3.281262 3.138798 -0.004973 -0.003661 0.031134 |
| 257.1 | A | 0.6073 | 3.211973 3.279671 3.139588 -0.005120 -0.004019 0.031773 | 3.211003 3.280934 3.139869 -0.005901 -0.005474 0.031058 |
| 258.7 | A | 0.6606 | 3.211723 3.280035 3.139325 -0.005794 -0.004575 0.031702 | 3.211282 3.280609 3.140204 -0.005227 -0.004920 0.031146 |
| 259.4 | A | 0.6881 | 3.211631 3.280245 3.140026 -0.006409 -0.005391 0.031747 | 3.211509 3.280579 3.139555 -0.004617 -0.004061 0.031115 |
| 260.1 | A | 0.7214 | 3.211759 3.280159 3.139760 -0.005139 -0.004452 0.031747 | 3.211460 3.280827 3.139919 -0.005925 -0.004978 0.031151 |
| 263.1 | A | 0.7604 | 3.211988 3.280879 3.139369 -0.005491 -0.004766 0.031243 | 3.211729 3.280850 3.140468 -0.005552 -0.004747 0.031794 |
| 263.7 | A | 0.5342 | 3.211183 3.281362 3.138793 -0.004973 -0.004338 0.031039 | 3.211799 3.279318 3.140620 -0.006027 -0.005137 0.031807 |
| 265.0 | A | 0.5814 | 3.210795 3.280009 3.140476 -0.005675 -0.005033 0.031865 | 3.212260 3.280725 3.138954 -0.005362 -0.004447 0.030991 |
| 265.9 | A | 0.6340 | 3.211750 3.279604 3.142041 -0.005463 -0.004472 0.031647 | 3.211402 3.281366 3.137574 -0.005603 -0.004966 0.031265 |
| 266.8 | A | 0.5051 | 3.210975 3.280735 3.139590 -0.005834 -0.004472 0.031168 | 3.211962 3.279845 3.139768 -0.005193 -0.004981 0.031667 |
| 268.6 | A | 0.6052 | 3.211630 3.280533 3.138768 -0.005682 -0.004891 0.032351 | 3.211554 3.280459 3.140770 -0.005324 -0.004617 0.030602 |
| 269.3 | A | 0.5536 | 3.211795 3.280269 3.140067 -0.005644 -0.004250 0.031495 | 3.211388 3.280720 3.139476 -0.005396 -0.005192 0.031439 |
| 279.4 | A | 0.4811 | 3.210108 3.279480 3.140313 -0.005173 -0.004515 0.031477 | 3.212885 3.280996 3.139192 -0.005887 -0.004882 0.031293 |
| 280.6 | A | 0.6025 | 3.212053 3.281333 3.139772 -0.004818 -0.005297 0.031106 | 3.211109 3.279321 3.140000 -0.006206 -0.004116 0.031674 |
| 282.3 | A | 0.3625 | 3.209794 3.278795 3.139529 -0.005617 -0.005096 0.031931 | 3.213111 3.281559 3.139802 -0.005422 -0.004410 0.030860 |
| 282.4 | A | 0.4932 | 3.210051 3.279016 3.139414 -0.005671 -0.005089 0.031974 | 3.212978 3.281562 3.140112 -0.005372 -0.004429 0.030782 |
| 282.7 | A | 0.4534 | 3.211537 3.280180 3.139864 -0.005527 -0.004619 0.031362 | 3.211444 3.280223 3.139585 -0.005518 -0.004842 0.031452 |
| 284.5 | A | 0.5685 | 3.207463 3.277473 3.139538 -0.005363 -0.004482 0.032063 | 3.215753 3.283278 3.140124 -0.005674 -0.004978 0.030739 |
| 286.0 | A | 0.5729 | 3.208923 3.279462 3.140029 -0.005872 -0.004384 0.031580 | 3.214279 3.281445 3.139693 -0.005226 -0.005054 0.031198 |
| 287.5 | A | 0.6558 | 3.212254 3.279344 3.140167 -0.005022 -0.004939 0.032608 | 3.211197 3.281944 3.139775 -0.005955 -0.004478 0.030242 |
| 288.8 | A | 0.5441 | 3.212085 3.280766 3.139770 -0.006094 -0.004458 0.031368 | 3.211069 3.280142 3.139913 -0.004897 -0.005029 0.031430 |
| 288.9 | A | 0.5834 | 3.210135 3.280421 3.139426 -0.004435 -0.005076 0.031219 | 3.213090 3.280585 3.140347 -0.006516 -0.004465 0.031567 |
| 295.7 | A | 0.7363 | 3.211633 3.280498 3.140156 -0.005675 -0.004332 0.031605 | 3.212330 3.280877 3.140231 -0.005347 -0.005178 0.031127 |
| 309.2 | A | 0.8732 | 3.212786 3.281742 3.139361 -0.005274 -0.005482 0.031489 | 3.211846 3.280538 3.143144 -0.005806 -0.004046 0.031337 |

So the Raman tensors, in Å²/√amu, are as follows, with one for each partner of a degenerate mode.

| cm⁻¹ | Symmetry | xx | yy | zz | yz | xz | xy |
| --- | --- | --- | --- | --- | --- | --- | --- |
| 33.4 | A | -0.097 | 0.078 | 0.202 | -0.004 | 0.023 | 0.063 |
| 34.6 | A | 0.001 | -0.051 | -0.053 | 0.035 | 0.024 | -0.053 |
| 37.1 | A | 0.088 | -0.070 | 0.005 | 0.008 | -0.005 | 0.101 |
| 38.4 | A | -0.020 | -0.027 | -0.025 | 0.019 | -0.030 | -0.054 |
| 40.3 | A | 0.016 | -0.111 | 0.007 | -0.034 | -0.027 | 0.020 |
| 42.8 | A | 0.006 | -0.047 | 0.100 | -0.021 | 0.076 | -0.046 |
| 43.4 | A | -0.107 | 0.094 | -0.046 | 0.047 | 0.022 | -0.034 |
| 43.8 | A | 0.038 | 0.053 | -0.008 | -0.089 | 0.105 | 0.034 |
| 44.8 | A | -0.017 | -0.011 | 0.058 | -0.027 | 0.052 | 0.033 |
| 47.0 | A | 0.027 | -0.056 | 0.055 | -0.037 | 0.107 | -0.059 |
| 47.8 | A | -0.007 | -0.040 | -0.038 | 0.026 | 0.049 | 0.043 |
| 48.2 | A | -0.135 | -0.072 | -0.003 | -0.033 | 0.086 | 0.003 |
| 50.6 | A | -0.092 | 0.099 | 0.000 | -0.053 | 0.079 | -0.026 |
| 53.1 | A | 0.024 | 0.069 | -0.074 | -0.084 | 0.098 | 0.031 |
| 57.2 | A | 0.211 | 0.120 | -0.203 | 0.020 | 0.027 | -0.054 |
| 63.3 | A | -0.104 | -0.071 | 0.095 | 0.031 | -0.013 | 0.046 |
| 64.0 | A | 0.127 | 0.006 | -0.091 | -0.023 | 0.035 | 0.013 |
| 65.8 | A | 0.039 | 0.049 | -0.079 | 0.042 | -0.031 | -0.006 |
| 66.8 | A | 0.069 | -0.059 | 0.075 | -0.037 | -0.047 | -0.028 |
| 67.8 | A | 0.110 | 0.018 | -0.049 | -0.073 | -0.008 | -0.062 |
| 68.1 | A | 0.038 | -0.064 | -0.025 | 0.018 | 0.035 | 0.042 |
| 71.0 | A | -0.057 | 0.021 | 0.036 | -0.029 | -0.039 | -0.063 |
| 71.7 | A | 0.085 | 0.077 | -0.177 | -0.039 | -0.151 | -0.045 |
| 73.3 | A | 0.030 | 0.036 | 0.037 | 0.091 | -0.063 | -0.025 |
| 74.8 | A | 0.088 | -0.007 | -0.023 | -0.061 | 0.000 | -0.025 |
| 75.7 | A | 0.007 | -0.022 | 0.012 | -0.020 | 0.048 | 0.036 |
| 76.2 | A | 0.032 | -0.026 | -0.033 | 0.037 | -0.081 | 0.009 |
| 79.4 | A | -0.112 | 0.038 | 0.025 | -0.095 | 0.190 | -0.016 |
| 80.2 | A | 0.014 | 0.078 | -0.052 | -0.007 | 0.031 | -0.069 |
| 81.2 | A | -0.006 | -0.039 | 0.079 | -0.092 | 0.092 | 0.016 |
| 82.4 | A | -0.104 | 0.089 | -0.039 | -0.057 | 0.073 | -0.026 |
| 83.5 | A | 0.087 | 0.004 | -0.095 | -0.002 | 0.057 | -0.048 |
| 85.1 | A | 0.042 | 0.018 | -0.059 | 0.064 | 0.064 | -0.038 |
| 86.8 | A | 0.004 | -0.003 | -0.088 | -0.044 | 0.039 | 0.044 |
| 88.5 | A | 0.041 | -0.013 | -0.039 | -0.006 | 0.023 | 0.077 |
| 89.2 | A | 0.035 | -0.017 | -0.029 | -0.048 | 0.030 | 0.013 |
| 91.1 | A | 0.031 | -0.055 | -0.035 | -0.003 | -0.074 | 0.107 |
| 91.3 | A | 0.063 | 0.033 | -0.080 | 0.030 | -0.112 | -0.039 |
| 92.4 | A | -0.105 | -0.062 | 0.081 | -0.001 | 0.043 | 0.025 |
| 93.7 | A | -0.027 | 0.111 | -0.068 | -0.085 | 0.012 | -0.091 |
| 94.6 | A | 0.037 | -0.011 | -0.043 | -0.099 | -0.079 | -0.010 |
| 94.9 | A | -0.016 | -0.008 | 0.042 | -0.006 | -0.066 | 0.032 |
| 97.1 | A | -0.075 | 0.041 | -0.010 | -0.023 | -0.101 | -0.078 |
| 97.9 | A | -0.035 | 0.058 | 0.006 | -0.119 | -0.004 | -0.024 |
| 100.2 | A | 0.031 | 0.067 | -0.066 | 0.044 | 0.049 | -0.008 |
| 101.0 | A | -0.080 | 0.054 | 0.002 | 0.055 | 0.041 | -0.056 |
| 101.9 | A | 0.042 | 0.042 | 0.042 | -0.077 | 0.008 | -0.049 |
| 105.0 | A | 0.132 | -0.001 | -0.136 | -0.005 | 0.006 | -0.073 |
| 106.3 | A | 0.198 | 0.022 | -0.195 | -0.014 | 0.073 | -0.122 |
| 107.7 | A | 0.076 | -0.003 | 0.019 | 0.077 | 0.053 | 0.008 |
| 108.0 | A | 0.054 | -0.011 | -0.053 | 0.001 | 0.029 | 0.079 |
| 109.3 | A | -0.013 | -0.126 | 0.027 | 0.090 | 0.033 | 0.133 |
| 111.1 | A | 0.058 | -0.053 | -0.024 | -0.035 | 0.016 | 0.047 |
| 111.7 | A | 0.114 | -0.015 | -0.203 | 0.037 | 0.099 | -0.112 |
| 113.4 | A | -0.086 | -0.085 | 0.197 | 0.021 | -0.059 | 0.101 |
| 114.1 | A | 0.087 | 0.055 | -0.141 | -0.053 | -0.060 | -0.153 |
| 115.3 | A | -0.046 | 0.032 | -0.110 | 0.052 | 0.075 | 0.014 |
| 118.0 | A | -0.173 | 0.096 | 0.190 | -0.078 | -0.002 | -0.011 |
| 119.9 | A | 0.473 | 0.007 | -0.440 | 0.016 | 0.025 | -0.255 |
| 121.0 | A | -0.010 | -0.188 | 0.246 | 0.125 | 0.032 | 0.213 |
| 122.5 | A | 0.087 | -0.165 | -0.110 | -0.052 | 0.019 | 0.153 |
| 124.5 | A | -0.202 | 0.031 | 0.024 | -0.042 | -0.152 | -0.020 |
| 125.2 | A | 0.212 | -0.063 | -0.164 | 0.258 | -0.154 | 0.103 |
| 125.8 | A | 0.180 | 0.131 | -0.227 | -0.170 | 0.080 | -0.121 |
| 126.6 | A | 0.034 | -0.050 | 0.039 | 0.109 | 0.376 | 0.048 |
| 129.1 | A | -0.001 | -0.056 | 0.086 | 0.366 | -0.171 | -0.070 |
| 129.9 | A | 0.110 | -0.071 | -0.095 | 0.374 | 0.174 | 0.115 |
| 131.4 | A | 0.226 | -0.040 | -0.112 | 0.279 | 0.176 | -0.036 |
| 132.4 | A | -0.180 | 0.044 | 0.046 | 0.167 | -0.014 | -0.001 |
| 133.4 | A | -0.082 | 0.145 | -0.122 | 0.041 | 0.211 | -0.051 |
| 134.3 | A | -0.075 | 0.134 | -0.077 | -0.208 | 0.100 | 0.032 |
| 134.7 | A | -0.155 | -0.014 | 0.003 | 0.206 | 0.062 | 0.070 |
| 136.4 | A | 0.079 | 0.199 | -0.092 | -0.063 | 0.037 | -0.205 |
| 137.8 | A | -0.019 | -0.034 | -0.018 | 0.028 | -0.124 | 0.028 |
| 139.4 | A | -0.102 | 0.019 | 0.076 | -0.038 | -0.069 | -0.108 |
| 139.9 | A | -0.156 | 0.072 | 0.155 | 0.032 | -0.158 | -0.051 |
| 141.1 | A | -0.219 | 0.129 | 0.092 | 0.002 | 0.033 | -0.030 |
| 142.1 | A | 0.022 | -0.020 | -0.026 | -0.036 | -0.036 | 0.066 |
| 142.4 | A | -0.034 | -0.140 | 0.181 | 0.056 | -0.031 | 0.086 |
| 143.5 | A | 0.205 | 0.115 | -0.278 | -0.095 | 0.057 | -0.082 |
| 144.8 | A | -0.002 | 0.094 | -0.055 | 0.013 | 0.037 | 0.116 |
| 148.1 | A | 0.270 | 0.138 | -0.344 | 0.040 | -0.061 | -0.013 |
| 148.5 | A | -0.126 | -0.318 | 0.431 | -0.045 | 0.100 | -0.044 |
| 149.8 | A | 0.081 | 0.078 | -0.165 | 0.078 | -0.064 | 0.201 |
| 151.1 | A | -0.275 | 0.284 | 0.009 | 0.106 | -0.235 | -0.009 |
| 152.2 | A | -0.022 | 0.086 | -0.137 | -0.003 | 0.068 | -0.002 |
| 152.8 | A | 0.202 | -0.057 | -0.005 | 0.157 | -0.020 | -0.037 |
| 154.8 | A | -0.041 | -0.076 | 0.069 | -0.027 | -0.056 | 0.180 |
| 155.2 | A | -0.346 | 0.162 | 0.067 | -0.205 | 0.102 | 0.046 |
| 156.3 | A | 0.406 | 0.068 | -0.174 | 0.132 | 0.048 | -0.316 |
| 156.8 | A | 0.345 | -0.209 | -0.043 | -0.160 | -0.102 | -0.048 |
| 158.3 | A | -0.266 | -0.009 | 0.153 | 0.082 | -0.024 | 0.074 |
| 159.9 | A | 0.083 | -0.106 | 0.079 | -0.111 | 0.108 | 0.126 |
| 162.6 | A | -0.030 | 0.084 | 0.007 | 0.014 | -0.025 | 0.055 |
| 164.4 | A | -0.275 | 0.172 | 0.028 | 0.090 | 0.211 | -0.176 |
| 164.4 | A | 0.190 | -0.043 | -0.141 | -0.153 | -0.226 | -0.097 |
| 165.7 | A | -0.092 | 0.024 | 0.084 | -0.082 | 0.090 | 0.049 |
| 166.5 | A | 0.477 | 0.019 | -0.330 | -0.019 | 0.118 | -0.276 |
| 170.7 | A | 0.221 | -0.058 | -0.171 | 0.034 | 0.162 | -0.049 |
| 171.1 | A | -0.086 | -0.021 | 0.060 | -0.102 | 0.248 | 0.095 |
| 171.4 | A | 0.051 | -0.078 | 0.002 | 0.136 | 0.039 | -0.016 |
| 172.6 | A | -0.131 | 0.050 | 0.065 | 0.066 | 0.015 | 0.152 |
| 173.1 | A | 0.318 | -0.108 | -0.178 | 0.237 | -0.412 | -0.185 |
| 174.4 | A | -0.203 | 0.079 | 0.097 | 0.254 | -0.511 | 0.110 |
| 174.8 | A | -0.170 | -0.108 | 0.152 | -0.020 | -0.058 | 0.027 |
| 177.9 | A | 0.214 | -0.186 | -0.001 | -0.088 | -0.013 | 0.166 |
| 178.8 | A | -0.182 | 0.230 | -0.021 | -0.091 | -0.024 | -0.235 |
| 179.4 | A | -0.218 | 0.177 | 0.028 | 0.092 | 0.021 | -0.192 |
| 180.0 | A | 0.071 | -0.080 | -0.011 | 0.174 | 0.074 | 0.080 |
| 182.0 | A | 0.105 | 0.070 | -0.053 | -0.026 | 0.009 | -0.144 |
| 183.0 | A | -0.078 | 0.014 | -0.008 | 0.031 | 0.000 | 0.051 |
| 183.2 | A | -0.001 | -0.023 | 0.071 | -0.014 | -0.095 | 0.029 |
| 184.2 | A | 0.033 | 0.087 | -0.123 | -0.057 | -0.047 | -0.114 |
| 187.2 | A | 0.082 | -0.012 | -0.078 | 0.093 | 0.076 | 0.013 |
| 187.5 | A | -0.031 | 0.093 | -0.041 | 0.113 | 0.059 | -0.008 |
| 188.5 | A | -0.009 | -0.050 | 0.124 | -0.121 | -0.033 | 0.013 |
| 188.9 | A | -0.137 | -0.106 | 0.319 | -0.120 | -0.037 | 0.098 |
| 196.3 | A | -0.028 | -0.053 | 0.135 | -0.040 | 0.048 | 0.068 |
| 197.4 | A | 0.048 | -0.145 | -0.060 | -0.081 | 0.019 | 0.004 |
| 198.9 | A | 0.032 | 0.100 | -0.246 | 0.045 | -0.076 | 0.017 |
| 199.7 | A | 0.060 | -0.008 | -0.132 | -0.007 | -0.026 | -0.146 |
| 200.6 | A | -0.063 | -0.112 | 0.178 | 0.097 | 0.021 | -0.038 |
| 200.8 | A | 0.006 | 0.056 | -0.112 | 0.046 | 0.003 | 0.026 |
| 202.6 | A | 0.028 | -0.195 | 0.029 | 0.063 | 0.011 | -0.242 |
| 203.3 | A | 0.251 | -0.418 | -0.112 | -0.055 | 0.078 | -0.395 |
| 203.8 | A | -0.062 | -0.059 | 0.094 | 0.012 | 0.102 | -0.063 |
| 204.5 | A | 0.262 | -0.374 | -0.158 | 0.030 | -0.095 | -0.173 |
| 208.1 | A | 0.080 | -0.036 | 0.173 | -0.070 | 0.152 | -0.060 |
| 210.1 | A | 0.182 | -0.019 | -0.332 | -0.083 | 0.175 | -0.120 |
| 225.0 | A | -0.045 | 0.071 | 0.004 | -0.006 | -0.064 | -0.018 |
| 225.2 | A | -0.088 | -0.057 | -0.111 | 0.029 | 0.018 | 0.058 |
| 225.4 | A | 0.035 | -0.015 | 0.000 | -0.064 | 0.047 | 0.043 |
| 226.2 | A | -0.015 | 0.023 | -0.205 | 0.088 | 0.051 | -0.020 |
| 226.9 | A | -0.070 | -0.066 | 0.263 | 0.003 | -0.049 | -0.002 |
| 227.3 | A | -0.188 | 0.033 | 0.067 | 0.008 | 0.013 | 0.049 |
| 227.9 | A | 0.037 | -0.078 | 0.266 | 0.038 | 0.062 | -0.024 |
| 228.3 | A | -0.065 | -0.008 | 0.084 | 0.034 | -0.002 | 0.023 |
| 229.7 | A | -0.576 | -0.102 | -1.353 | -0.284 | 0.664 | 0.233 |
| 230.9 | A | -0.781 | -0.212 | -2.023 | 0.187 | -0.425 | 0.321 |
| 233.0 | A | 0.017 | 0.043 | -0.027 | -0.110 | 0.199 | -0.031 |
| 233.6 | A | 0.074 | 0.037 | -0.126 | -0.022 | 0.055 | 0.002 |
| 233.8 | A | -0.004 | -0.123 | -0.004 | 0.031 | 0.053 | 0.001 |
| 234.6 | A | -0.111 | -0.030 | 0.337 | -0.020 | 0.045 | 0.067 |
| 236.0 | A | 0.018 | -0.062 | 0.064 | 0.094 | 0.044 | -0.030 |
| 236.4 | A | -0.038 | 0.005 | 0.170 | 0.033 | 0.005 | -0.031 |
| 238.3 | A | -0.010 | 0.016 | -0.001 | 0.029 | -0.001 | 0.002 |
| 240.7 | A | -0.048 | -0.024 | 0.006 | 0.122 | 0.042 | 0.001 |
| 241.2 | A | -0.045 | -0.030 | 0.134 | -0.165 | -0.028 | -0.017 |
| 242.4 | A | 0.000 | -0.087 | 0.164 | -0.023 | -0.059 | 0.022 |
| 244.3 | A | 0.014 | -0.001 | -0.039 | -0.031 | -0.003 | 0.018 |
| 245.8 | A | 0.025 | 0.009 | -0.076 | 0.145 | 0.033 | 0.013 |
| 248.4 | A | 0.010 | -0.043 | 0.007 | 0.037 | 0.029 | -0.004 |
| 248.5 | A | -0.074 | 0.112 | -0.010 | -0.020 | -0.025 | -0.066 |
| 256.2 | A | -0.076 | -0.065 | 0.156 | -0.079 | -0.154 | 0.052 |
| 257.1 | A | 0.093 | -0.121 | -0.027 | 0.075 | 0.140 | 0.069 |
| 258.7 | A | 0.039 | -0.051 | -0.078 | -0.050 | 0.030 | 0.049 |
| 259.4 | A | 0.010 | -0.028 | 0.040 | -0.152 | -0.113 | 0.054 |
| 260.1 | A | 0.024 | -0.054 | -0.013 | 0.064 | 0.043 | 0.048 |
| 263.1 | A | 0.020 | 0.002 | -0.084 | 0.005 | -0.001 | -0.042 |
| 263.7 | A | -0.067 | 0.223 | -0.200 | 0.115 | 0.087 | -0.084 |
| 265.0 | A | -0.147 | -0.072 | 0.153 | -0.031 | -0.059 | 0.088 |
| 265.9 | A | 0.032 | -0.162 | 0.411 | 0.013 | 0.045 | 0.035 |
| 266.8 | A | -0.114 | 0.103 | -0.021 | -0.074 | 0.059 | -0.058 |
| 268.6 | A | 0.007 | 0.007 | -0.193 | -0.035 | -0.026 | 0.169 |
| 269.3 | A | 0.043 | -0.048 | 0.062 | -0.026 | 0.099 | 0.006 |
| 279.4 | A | -0.337 | -0.184 | 0.136 | 0.087 | 0.045 | 0.022 |
| 280.6 | A | 0.091 | 0.195 | -0.022 | 0.134 | -0.114 | -0.055 |
| 282.3 | A | -0.534 | -0.445 | -0.044 | -0.031 | -0.110 | 0.172 |
| 282.4 | A | -0.346 | -0.301 | -0.083 | -0.035 | -0.078 | 0.141 |
| 282.7 | A | 0.012 | -0.006 | 0.036 | -0.001 | 0.029 | -0.012 |
| 284.5 | A | -0.851 | -0.596 | -0.060 | 0.032 | 0.051 | 0.136 |
| 286.0 | A | -0.546 | -0.202 | 0.034 | -0.066 | 0.068 | 0.039 |
| 287.5 | A | 0.094 | -0.231 | 0.035 | 0.083 | -0.041 | 0.211 |
| 288.8 | A | 0.109 | 0.067 | -0.015 | -0.128 | 0.061 | -0.007 |
| 288.9 | A | -0.296 | -0.016 | -0.092 | 0.208 | -0.061 | -0.035 |
| 295.7 | A | -0.055 | -0.030 | -0.006 | -0.026 | 0.067 | 0.038 |
| 309.2 | A | 0.063 | 0.080 | -0.253 | 0.036 | -0.096 | 0.010 |

### The lines of a powder

A powder sees only a tensor's mean a and its anisotropy γ, summed in squares over any partners. The activity, here for each primitive cell, is 45a² + 7γ², and the depolarisation ratio is 3γ²/(45a² + 4γ²), which is 0.75 unless the mode keeps the whole symmetry. For the strongest line, at 231 cm⁻¹ (A), a² = 1.0109 and γ² = 3.5322 Å⁴/amu, so 45a² + 7γ² = 70.21. A line's area is the activity times (ν₀ − ν)⁴ (n + 1)/ν, where ν₀ is the laser's 18,797 cm⁻¹ and n is the mode's occupation, here 0.494 at 300 K. These modes include polar ones. Light that is sent straight back makes a wave along its own path, whose field mixes those modes and moves some of their scattering to other frequencies. So the waves were found for 300 directions, and each one's scattering was shared among the modes that it is made of, with a weight of 1/(1 + (Δ/15 cm⁻¹)⁴) for its distance Δ from each. That usually lowers a polar line's activity, and mixing can raise it. The depolarisation ratios are those of the plain tensors. For this line the activity that is seen becomes 70.23. As the share of the light that is sent straight back, this line's is 21.5 × 10⁻⁹ per cm and steradian.

| cm⁻¹ | Symmetry | a² | γ² | Activity (Å⁴/amu) | Activity seen | Depolarisation | Area (strongest = 100) | Kinetic energy and motion |
| --- | --- | --- | --- | --- | --- | --- | --- | --- |
| 33.4 | A | 0.0037 | 0.0814 | 0.738 | 0.698 | 0.49 | 32.5 | Tl 86% |
| 34.6 | A | 0.0012 | 0.0164 | 0.168 | 0.187 | 0.42 | 8.1 | Tl 96% |
| 37.1 | A | 0.0001 | 0.0495 | 0.349 | 0.351 | 0.74 | 13.3 | Tl 76% |
| 38.4 | A | 0.0006 | 0.0124 | 0.113 | 0.123 | 0.49 | 4.4 | Tl 66%, Cl 20% |
| 40.3 | A | 0.0009 | 0.0219 | 0.192 | 0.194 | 0.52 | 6.3 | Tl 93% |
| 42.8 | A | 0.0004 | 0.0418 | 0.310 | 0.276 | 0.68 | 8.0 | Tl 80% |
| 43.4 | A | 0.0004 | 0.0434 | 0.321 | 0.329 | 0.68 | 9.2 | Tl 40%, Cl 32%, V 20% |
| 43.8 | A | 0.0008 | 0.0637 | 0.480 | 0.509 | 0.66 | 14.0 | Tl 69%, Cl 16% |
| 44.8 | A | 0.0001 | 0.0190 | 0.138 | 0.202 | 0.71 | 5.4 | Tl 54%, Cl 25% |
| 47.0 | A | 0.0001 | 0.0588 | 0.415 | 0.387 | 0.74 | 9.4 | Tl 77% |
| 47.8 | A | 0.0008 | 0.0158 | 0.147 | 0.216 | 0.47 | 5.0 | Tl 68%, Cl 15% |
| 48.2 | A | 0.0049 | 0.0384 | 0.488 | 0.331 | 0.31 | 7.6 | Tl 64%, Cl 16% |
| 50.6 | A | 0 | 0.0565 | 0.396 | 0.376 | 0.75 | 7.9 | Tl 69%, Cl 16% |
| 53.1 | A | 0 | 0.0690 | 0.484 | 0.495 | 0.75 | 9.5 | Tl 65%, Cl 17% |
| 57.2 | A | 0.0018 | 0.154 | 1.16 | 1.15 | 0.66 | 19.1 | Rb 50%, Cl 26% |
| 63.3 | A | 0.0007 | 0.0440 | 0.341 | 0.312 | 0.63 | 4.3 | Rb 53%, Cl 28% |
| 64.0 | A | 0.0002 | 0.0413 | 0.298 | 0.276 | 0.71 | 3.7 | Rb 51%, Cl 26% |
| 65.8 | A | 0 | 0.0233 | 0.163 | 0.204 | 0.75 | 2.6 | Cl 42%, Rb 30%, V 19% |
| 66.8 | A | 0.0008 | 0.0301 | 0.247 | 0.246 | 0.58 | 3.1 | Rb 48%, Cl 29% |
| 67.8 | A | 0.0007 | 0.0471 | 0.361 | 0.303 | 0.64 | 3.7 | Rb 50%, Cl 30% |
| 68.1 | A | 0.0003 | 0.0177 | 0.137 | 0.159 | 0.63 | 1.9 | Rb 39%, Cl 32%, V 16% |
| 71.0 | A | 0 | 0.0264 | 0.185 | 0.197 | 0.75 | 2.2 | Rb 44%, Cl 30% |
| 71.7 | A | 0 | 0.146 | 1.02 | 0.984 | 0.75 | 10.7 | Cl 37%, Rb 35%, V 16% |
| 73.3 | A | 0.0012 | 0.0387 | 0.323 | 0.325 | 0.56 | 3.4 | Rb 39%, Cl 28%, K 17% |
| 74.8 | A | 0.0004 | 0.0237 | 0.182 | 0.210 | 0.64 | 2.1 | Rb 53%, Cl 27% |
| 75.7 | A | 0 | 0.0131 | 0.0917 | 0.111 | 0.75 | 1.1 | Rb 42%, Cl 29% |
| 76.2 | A | 0.0001 | 0.0279 | 0.199 | 0.166 | 0.73 | 1.6 | Cl 38%, Rb 24%, K 20% |
| 79.4 | A | 0.0003 | 0.157 | 1.11 | 1.07 | 0.74 | 9.7 | Cl 43%, K 26%, V 19% |
| 80.2 | A | 0.0002 | 0.0298 | 0.217 | 0.282 | 0.70 | 2.5 | Cl 33%, Rb 26%, K 25% |
| 81.2 | A | 0.0001 | 0.0627 | 0.445 | 0.444 | 0.73 | 3.9 | Cl 40%, Rb 25%, V 19% |
| 82.4 | A | 0.0003 | 0.0566 | 0.411 | 0.401 | 0.70 | 3.4 | Cl 46%, V 20%, K 18% |
| 83.5 | A | 0 | 0.0414 | 0.290 | 0.271 | 0.75 | 2.2 | Cl 39%, Rb 23%, K 19% |
| 85.1 | A | 0 | 0.0372 | 0.260 | 0.257 | 0.75 | 2.0 | Cl 35%, Rb 30%, K 18% |
| 86.8 | A | 0.0008 | 0.0241 | 0.206 | 0.206 | 0.54 | 1.6 | Cl 46%, V 22%, K 20% |
| 88.5 | A | 0 | 0.0246 | 0.173 | 0.168 | 0.75 | 1.2 | Cl 41%, Rb 20%, K 19% |
| 89.2 | A | 0 | 0.0136 | 0.0955 | 0.0927 | 0.74 | 0.7 | K 37%, Cl 34% |
| 91.1 | A | 0.0004 | 0.0566 | 0.413 | 0.430 | 0.70 | 3.0 | Cl 43%, K 28%, V 20% |
| 91.3 | A | 0 | 0.0620 | 0.435 | 0.445 | 0.75 | 3.1 | Cl 45%, V 20%, K 20% |
| 92.4 | A | 0.0008 | 0.0362 | 0.290 | 0.315 | 0.60 | 2.2 | Cl 32%, K 27%, Rb 26% |
| 93.7 | A | 0 | 0.0737 | 0.517 | 0.426 | 0.75 | 2.8 | Cl 51%, V 30% |
| 94.6 | A | 0 | 0.0536 | 0.377 | 0.421 | 0.74 | 2.8 | Cl 53%, V 37% |
| 94.9 | A | 0 | 0.0193 | 0.136 | 0.175 | 0.73 | 1.1 | Cl 47%, V 26% |
| 97.1 | A | 0.0002 | 0.0605 | 0.434 | 0.425 | 0.72 | 2.7 | Cl 40%, Rb 25%, V 20% |
| 97.9 | A | 0.0001 | 0.0509 | 0.361 | 0.362 | 0.73 | 2.2 | Cl 36%, Rb 23%, K 20% |
| 100.2 | A | 0.0001 | 0.0273 | 0.197 | 0.194 | 0.72 | 1.1 | K 37%, Cl 37% |
| 101.0 | A | 0.0001 | 0.0372 | 0.263 | 0.270 | 0.74 | 1.6 | Cl 43%, K 34% |
| 101.9 | A | 0.0017 | 0.0251 | 0.254 | 0.250 | 0.42 | 1.4 | Cl 41%, K 23%, V 20% |
| 105.0 | A | 0 | 0.0702 | 0.492 | 0.577 | 0.75 | 3.1 | Cl 47%, K 22%, V 19% |
| 106.3 | A | 0.0001 | 0.178 | 1.25 | 1.12 | 0.75 | 5.9 | Cl 53%, V 21%, K 20% |
| 107.7 | A | 0.0009 | 0.0314 | 0.262 | 0.276 | 0.56 | 1.4 | Cl 53%, V 27% |
| 108.0 | A | 0 | 0.0297 | 0.209 | 0.235 | 0.75 | 1.2 | Cl 54%, V 24%, K 16% |
| 109.3 | A | 0.0014 | 0.0998 | 0.761 | 0.720 | 0.65 | 3.6 | Cl 54%, V 28% |
| 111.1 | A | 0 | 0.0210 | 0.149 | 0.207 | 0.73 | 1.0 | Cl 58%, V 23% |
| 111.7 | A | 0.0012 | 0.147 | 1.09 | 0.983 | 0.69 | 4.8 | Cl 61%, V 25% |
| 113.4 | A | 0.0001 | 0.122 | 0.859 | 0.924 | 0.75 | 4.4 | Cl 46%, K 28%, V 17% |
| 114.1 | A | 0 | 0.135 | 0.945 | 0.862 | 0.75 | 4.0 | Cl 49%, V 23%, K 18% |
| 115.3 | A | 0.0017 | 0.0403 | 0.359 | 0.404 | 0.51 | 1.9 | Cl 44%, K 25%, V 24% |
| 118.0 | A | 0.0014 | 0.125 | 0.938 | 1.03 | 0.67 | 4.6 | Cl 49%, K 28%, V 16% |
| 119.9 | A | 0.0002 | 0.823 | 5.77 | 5.78 | 0.75 | 24.9 | Cl 51%, K 22%, V 19% |
| 121.0 | A | 0.0003 | 0.329 | 2.32 | 2.00 | 0.74 | 8.5 | Cl 64%, K 20% |
| 122.5 | A | 0.0039 | 0.132 | 1.10 | 1.29 | 0.56 | 5.3 | Cl 66%, K 17% |
| 124.5 | A | 0.0024 | 0.128 | 1.00 | 1.04 | 0.62 | 4.2 | Cl 89% |
| 125.2 | A | 0 | 0.416 | 2.92 | 3.38 | 0.75 | 13.5 | Cl 71% |
| 125.8 | A | 0.0008 | 0.298 | 2.12 | 2.76 | 0.73 | 10.9 | Cl 77% |
| 126.6 | A | 0.0001 | 0.474 | 3.32 | 2.55 | 0.75 | 10.0 | Cl 81% |
| 129.1 | A | 0.0001 | 0.519 | 3.64 | 3.50 | 0.75 | 13.2 | Cl 72% |
| 129.9 | A | 0.0004 | 0.587 | 4.13 | 3.71 | 0.74 | 13.9 | Cl 83% |
| 131.4 | A | 0.0006 | 0.426 | 3.01 | 3.35 | 0.74 | 12.2 | Cl 77% |
| 132.4 | A | 0.0009 | 0.135 | 0.983 | 1.09 | 0.70 | 3.9 | Cl 70%, K 18% |
| 133.4 | A | 0.0004 | 0.208 | 1.47 | 1.03 | 0.73 | 3.7 | Cl 72%, K 16% |
| 134.3 | A | 0 | 0.206 | 1.44 | 1.39 | 0.75 | 4.9 | Cl 75% |
| 134.7 | A | 0.0031 | 0.176 | 1.37 | 1.36 | 0.63 | 4.8 | Cl 77% |
| 136.4 | A | 0.0038 | 0.207 | 1.62 | 1.34 | 0.62 | 4.6 | Cl 79% |
| 137.8 | A | 0.0006 | 0.0512 | 0.384 | 0.716 | 0.67 | 2.4 | Cl 73% |
| 139.4 | A | 0 | 0.0780 | 0.546 | 0.707 | 0.75 | 2.3 | Cl 70% |
| 139.9 | A | 0.0006 | 0.163 | 1.17 | 1.11 | 0.72 | 3.6 | Cl 64%, V 20% |
| 141.1 | A | 0 | 0.115 | 0.808 | 0.956 | 0.75 | 3.1 | Cl 70%, V 19% |
| 142.1 | A | 0.0001 | 0.0229 | 0.163 | 0.395 | 0.73 | 1.3 | Cl 69%, V 19% |
| 142.4 | A | 0 | 0.115 | 0.804 | 0.772 | 0.75 | 2.5 | Cl 68%, K 16% |
| 143.5 | A | 0.0002 | 0.255 | 1.79 | 1.33 | 0.74 | 4.2 | Cl 64%, V 17% |
| 144.8 | A | 0.0001 | 0.0620 | 0.440 | 0.553 | 0.73 | 1.7 | Cl 69%, V 16% |
| 148.1 | A | 0.0005 | 0.330 | 2.33 | 2.71 | 0.74 | 8.1 | Cl 79% |
| 148.5 | A | 0 | 0.496 | 3.47 | 3.05 | 0.75 | 9.0 | Cl 74%, V 16% |
| 149.8 | A | 0 | 0.212 | 1.48 | 1.46 | 0.75 | 4.2 | Cl 79% |
| 151.1 | A | 0 | 0.434 | 3.04 | 2.83 | 0.75 | 8.1 | Cl 79% |
| 152.2 | A | 0.0006 | 0.0510 | 0.384 | 0.395 | 0.66 | 1.1 | Cl 78%, V 16% |
| 152.8 | A | 0.0022 | 0.135 | 1.04 | 1.08 | 0.64 | 3.1 | Cl 76%, V 17% |
| 154.8 | A | 0.0002 | 0.126 | 0.896 | 0.915 | 0.73 | 2.5 | Cl 77% |
| 155.2 | A | 0.0015 | 0.382 | 2.74 | 2.70 | 0.72 | 7.4 | Cl 80%, V 15% |
| 156.3 | A | 0.0100 | 0.613 | 4.74 | 4.68 | 0.63 | 12.7 | Cl 80% |
| 156.8 | A | 0.0010 | 0.357 | 2.54 | 2.67 | 0.73 | 7.2 | Cl 77% |
| 158.3 | A | 0.0017 | 0.172 | 1.28 | 1.48 | 0.68 | 3.9 | Cl 79% |
| 159.9 | A | 0.0004 | 0.155 | 1.10 | 1.18 | 0.73 | 3.1 | Cl 81% |
| 162.6 | A | 0.0004 | 0.0216 | 0.170 | 0.772 | 0.62 | 2.0 | Cl 75% |
| 164.4 | A | 0.0006 | 0.408 | 2.88 | 2.33 | 0.74 | 5.8 | Cl 87% |
| 164.4 | A | 0 | 0.338 | 2.36 | 2.57 | 0.75 | 6.4 | Cl 79% |
| 165.7 | A | 0 | 0.0754 | 0.529 | 0.470 | 0.75 | 1.2 | Cl 87% |
| 166.5 | A | 0.0031 | 0.763 | 5.48 | 5.05 | 0.72 | 12.3 | Cl 79% |
| 170.7 | A | 0 | 0.212 | 1.48 | 1.71 | 0.75 | 4.0 | Cl 71%, V 21% |
| 171.1 | A | 0.0002 | 0.259 | 1.82 | 1.70 | 0.74 | 4.0 | Cl 74%, V 19% |
| 171.4 | A | 0.0001 | 0.0736 | 0.519 | 0.891 | 0.74 | 2.1 | Cl 81% |
| 172.6 | A | 0 | 0.119 | 0.834 | 1.91 | 0.75 | 4.4 | Cl 83% |
| 173.1 | A | 0.0001 | 0.996 | 6.98 | 5.77 | 0.75 | 13.2 | Cl 77% |
| 174.4 | A | 0.0001 | 1.10 | 7.70 | 6.68 | 0.75 | 15.0 | Cl 82% |
| 174.8 | A | 0.0018 | 0.101 | 0.788 | 1.36 | 0.63 | 3.0 | Cl 87% |
| 177.9 | A | 0.0001 | 0.227 | 1.59 | 1.58 | 0.75 | 3.4 | Cl 98%; stretches V–Cl |
| 178.8 | A | 0.0001 | 0.321 | 2.25 | 2.25 | 0.75 | 4.9 | Cl 98%; stretches V–Cl |
| 179.4 | A | 0 | 0.257 | 1.80 | 1.80 | 0.75 | 3.9 | Cl 98%; stretches V–Cl |
| 180.0 | A | 0 | 0.143 | 1.01 | 1.00 | 0.75 | 2.1 | Cl 99%; stretches V–Cl |
| 182.0 | A | 0.0016 | 0.0851 | 0.669 | 0.666 | 0.62 | 1.4 | Cl 95% |
| 183.0 | A | 0.0006 | 0.0176 | 0.150 | 0.152 | 0.55 | 0.3 | Cl 96% |
| 183.2 | A | 0.0002 | 0.0377 | 0.275 | 0.275 | 0.70 | 0.6 | Cl 96%; stretches V–Cl |
| 184.2 | A | 0 | 0.0915 | 0.640 | 0.640 | 0.75 | 1.3 | Cl 96%; stretches V–Cl |
| 187.2 | A | 0 | 0.0636 | 0.446 | 0.446 | 0.75 | 0.9 | Cl 98%; stretches V–Cl |
| 187.5 | A | 0 | 0.0658 | 0.463 | 0.465 | 0.74 | 0.9 | Cl 98%; stretches V–Cl |
| 188.5 | A | 0.0005 | 0.0724 | 0.529 | 0.526 | 0.70 | 1.0 | Cl 97%; stretches V–Cl |
| 188.9 | A | 0.0006 | 0.271 | 1.93 | 1.93 | 0.73 | 3.8 | Cl 97%; stretches V–Cl |
| 196.3 | A | 0.0003 | 0.0566 | 0.411 | 0.404 | 0.70 | 0.7 | Cl 95% |
| 197.4 | A | 0.0027 | 0.0489 | 0.466 | 0.464 | 0.46 | 0.9 | Cl 96% |
| 198.9 | A | 0.0015 | 0.125 | 0.944 | 0.952 | 0.66 | 1.7 | Cl 98%; stretches V–Cl |
| 199.7 | A | 0.0007 | 0.0942 | 0.692 | 0.692 | 0.69 | 1.2 | Cl 96% |
| 200.6 | A | 0 | 0.106 | 0.741 | 0.738 | 0.75 | 1.3 | Cl 97%; stretches V–Cl |
| 200.8 | A | 0.0003 | 0.0308 | 0.229 | 0.230 | 0.68 | 0.4 | Cl 96% |
| 202.6 | A | 0.0021 | 0.238 | 1.76 | 1.74 | 0.68 | 3.1 | Cl 98%; stretches V–Cl |
| 203.3 | A | 0.0086 | 0.832 | 6.21 | 6.28 | 0.67 | 11.0 | Cl 97%; stretches V–Cl |
| 203.8 | A | 0.0001 | 0.0678 | 0.478 | 0.459 | 0.74 | 0.8 | Cl 97%; stretches V–Cl |
| 204.5 | A | 0.0081 | 0.433 | 3.39 | 3.39 | 0.62 | 5.9 | Cl 97%; stretches V–Cl |
| 208.1 | A | 0.0052 | 0.128 | 1.13 | 1.14 | 0.51 | 1.9 | Cl 97%; stretches V–Cl |
| 210.1 | A | 0.0032 | 0.357 | 2.64 | 2.61 | 0.68 | 4.3 | Cl 98%; stretches V–Cl |
| 225.0 | A | 0.0001 | 0.0236 | 0.170 | 0.171 | 0.71 | 0.3 | Cl 94%; stretches V–Cl |
| 225.2 | A | 0.0073 | 0.0156 | 0.437 | 0.439 | 0.12 | 0.7 | Cl 92%; stretches V–Cl |
| 225.4 | A | 0 | 0.0263 | 0.186 | 0.187 | 0.74 | 0.3 | Cl 91%; stretches V–Cl |
| 226.2 | A | 0.0043 | 0.0767 | 0.730 | 0.727 | 0.46 | 1.1 | Cl 92%; stretches V–Cl |
| 226.9 | A | 0.0018 | 0.117 | 0.899 | 0.906 | 0.64 | 1.3 | Cl 86%; stretches V–Cl |
| 227.3 | A | 0.0009 | 0.0656 | 0.499 | 0.497 | 0.65 | 0.7 | Cl 85%; stretches V–Cl |
| 227.9 | A | 0.0056 | 0.110 | 1.02 | 1.01 | 0.48 | 1.5 | Cl 83%, V 16%; stretches V–Cl |
| 228.3 | A | 0 | 0.0219 | 0.154 | 0.153 | 0.75 | 0.2 | Cl 88%; stretches V–Cl |
| 229.7 | A | 0.458 | 2.93 | 41.1 | 41.1 | 0.27 | 58.9 | Cl 95%; stretches V–Cl |
| 230.9 | A | 1.01 | 3.53 | 70.2 | 70.2 | 0.18 | 100.0 | Cl 96%; stretches V–Cl |
| 233.0 | A | 0.0001 | 0.161 | 1.14 | 1.15 | 0.74 | 1.6 | Cl 94%; stretches V–Cl |
| 233.6 | A | 0 | 0.0442 | 0.310 | 0.351 | 0.75 | 0.5 | Cl 56%, V 44%; stretches V–Cl |
| 233.8 | A | 0.0019 | 0.0253 | 0.264 | 0.363 | 0.40 | 0.5 | Cl 57%, V 43%; stretches V–Cl |
| 234.6 | A | 0.0042 | 0.191 | 1.53 | 1.29 | 0.60 | 1.8 | Cl 94%; stretches V–Cl |
| 236.0 | A | 0 | 0.0473 | 0.333 | 0.323 | 0.74 | 0.4 | Cl 58%, V 42%; stretches V–Cl |
| 236.4 | A | 0.0021 | 0.0422 | 0.388 | 0.394 | 0.48 | 0.5 | Cl 51%, V 49%; stretches V–Cl |
| 238.3 | A | 0 | 0.0031 | 0.0216 | 0.0551 | 0.74 | 0.1 | Cl 58%, V 42%; stretches V–Cl |
| 240.7 | A | 0.0005 | 0.0518 | 0.385 | 0.327 | 0.68 | 0.4 | Cl 57%, V 43%; stretches V–Cl |
| 241.2 | A | 0.0004 | 0.114 | 0.817 | 0.926 | 0.72 | 1.2 | Cl 55%, V 45%; stretches V–Cl |
| 242.4 | A | 0.0007 | 0.0620 | 0.464 | 0.398 | 0.67 | 0.5 | Cl 60%, V 40%; stretches V–Cl |
| 244.3 | A | 0.0001 | 0.0062 | 0.0465 | 0.232 | 0.66 | 0.3 | V 54%, Cl 45%; stretches V–Cl |
| 245.8 | A | 0.0002 | 0.0760 | 0.541 | 0.376 | 0.73 | 0.5 | Cl 53%, V 47%; stretches V–Cl |
| 248.4 | A | 0.0001 | 0.0095 | 0.0698 | 0.136 | 0.69 | 0.2 | Cl 52%, V 48%; stretches V–Cl |
| 248.5 | A | 0.0001 | 0.0426 | 0.302 | 0.234 | 0.73 | 0.3 | Cl 52%, V 48%; stretches V–Cl |
| 256.2 | A | 0 | 0.149 | 1.04 | 0.795 | 0.75 | 1.0 | V 58%, Cl 42%; stretches V–Cl |
| 257.1 | A | 0.0003 | 0.124 | 0.886 | 0.921 | 0.73 | 1.1 | V 55%, Cl 45%; stretches V–Cl |
| 258.7 | A | 0.0009 | 0.0287 | 0.241 | 0.382 | 0.56 | 0.5 | V 54%, Cl 46%; stretches V–Cl |
| 259.4 | A | 0.0001 | 0.120 | 0.840 | 0.701 | 0.75 | 0.8 | V 54%, Cl 46%; stretches V–Cl |
| 260.1 | A | 0.0002 | 0.0291 | 0.213 | 0.368 | 0.70 | 0.4 | V 55%, Cl 45%; stretches V–Cl |
| 263.1 | A | 0.0004 | 0.0148 | 0.123 | 0.230 | 0.56 | 0.3 | V 56%, Cl 43%; stretches V–Cl |
| 263.7 | A | 0.0002 | 0.224 | 1.58 | 1.52 | 0.74 | 1.8 | V 52%, Cl 48%; stretches V–Cl |
| 265.0 | A | 0.0005 | 0.109 | 0.788 | 0.782 | 0.71 | 0.9 | V 51%, Cl 48%; stretches V–Cl |
| 265.9 | A | 0.0088 | 0.265 | 2.25 | 2.22 | 0.55 | 2.5 | V 52%, Cl 48%; stretches V–Cl |
| 266.8 | A | 0.0001 | 0.0723 | 0.511 | 0.498 | 0.74 | 0.6 | V 53%, Cl 47%; stretches V–Cl |
| 268.6 | A | 0.0035 | 0.131 | 1.08 | 1.07 | 0.58 | 1.2 | V 51%, Cl 49%; stretches V–Cl |
| 269.3 | A | 0.0004 | 0.0420 | 0.311 | 0.312 | 0.68 | 0.3 | V 51%, Cl 49%; stretches V–Cl |
| 279.4 | A | 0.0164 | 0.205 | 2.17 | 2.09 | 0.39 | 2.2 | V 59%, Cl 41%; stretches V–Cl |
| 280.6 | A | 0.0078 | 0.138 | 1.31 | 2.52 | 0.46 | 2.6 | V 61%, Cl 39%; stretches V–Cl |
| 282.3 | A | 0.116 | 0.333 | 7.56 | 3.94 | 0.15 | 4.1 | V 59%, Cl 41%; stretches V–Cl |
| 282.4 | A | 0.0592 | 0.141 | 3.66 | 1.82 | 0.13 | 1.9 | V 59%, Cl 41%; stretches V–Cl |
| 282.7 | A | 0.0002 | 0.0042 | 0.0382 | 3.77 | 0.49 | 3.9 | V 60%, Cl 40%; stretches V–Cl |
| 284.5 | A | 0.252 | 0.555 | 15.2 | 14.7 | 0.12 | 15.1 | V 58%, Cl 42%; stretches V–Cl |
| 286.0 | A | 0.0565 | 0.287 | 4.55 | 5.17 | 0.23 | 5.3 | V 58%, Cl 42%; stretches V–Cl |
| 287.5 | A | 0.0012 | 0.249 | 1.80 | 1.63 | 0.71 | 1.7 | V 57%, Cl 43%; stretches V–Cl |
| 288.8 | A | 0.0029 | 0.0728 | 0.639 | 0.646 | 0.52 | 0.6 | V 57%, Cl 43%; stretches V–Cl |
| 288.9 | A | 0.0181 | 0.207 | 2.27 | 2.36 | 0.38 | 2.4 | V 57%, Cl 43%; stretches V–Cl |
| 295.7 | A | 0.0009 | 0.0216 | 0.193 | 0.213 | 0.51 | 0.2 | V 54%, Cl 46%; stretches V–Cl |
| 309.2 | A | 0.0013 | 0.137 | 1.02 | 0.981 | 0.68 | 0.9 | V 59%, Cl 41%; stretches V–Cl |

The Raman tensors are static ones, which hold for a laser well below the crystal's electronic transitions. The laser's 2.33 eV is 1.56 eV below the smallest calculated gap. A band gap doesn't give the energies of any transitions within the d shell of V, which can lie below it. One near the laser's energy could change the lines' strengths.

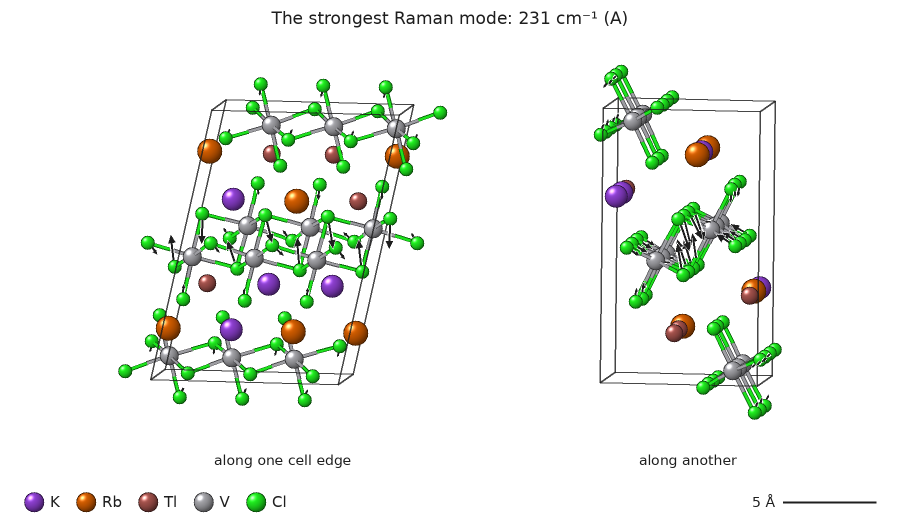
The strongest Raman mode of polymorph S1289 of KRbTlV3Cl9, at 231 cm⁻¹ (A). Its kinetic energy and motion: Cl 96%; stretches V–Cl. The arrows give the atoms' displacements, much enlarged and seen along two edges of the cell. Those under 15% of the largest are left out.

With each line a Lorentzian of 6 cm⁻¹, an assumed width, the spectrum's peaks are as follows, in % of the tallest.

| cm⁻¹ | Height |
| --- | --- |
| 34 | 33.7 |
| 44 | 35.8 |
| 57 | 20.9 |
| 68 | 15.9 |
| 72 | 17.6 |
| 80 | 17.0 |
| 92 | 13.1 |
| 121 | 36.8 |
| 126 | 42.2 |
| 129 | 41.2 |
| 150 | 26.2 |
| 156 | 29.4 |
| 166 | 24.3 |
| 173 | 31.4 |
| 188 | 9.0 |
| 204 | 17.1 |
| 230 | 100.0 |
| 258 | 4.6 |
| 266 | 5.8 |
| 284 | 19.2 |
| 309 | 1.2 |

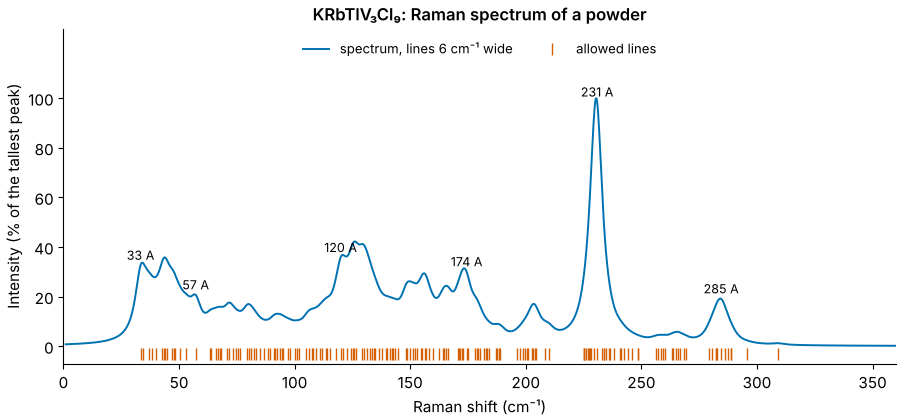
The Stokes Raman spectrum of a powder of polymorph S1289 of KRbTlV3Cl9, for a laser at 532 nm and 300 K, with resonance left out, with an assumed width of 6 cm⁻¹. The ticks mark every real line that symmetry allows.

### Error bars

Strong modes were repeated from a mesh of 3×2×2, which returned:

| cm⁻¹ | Symmetry | Q | At +Q | At −Q |
| --- | --- | --- | --- | --- |
| 230.9 | A | 0.4923 | 3.216572 3.284248 3.148049 -0.000113 -0.004111 0.034417 | 3.223192 3.286055 3.165335 -0.001663 -0.000499 0.031710 |
| 119.9 | A | 0.7348 | 3.222815 3.285098 3.153712 -0.000823 -0.002141 0.031458 | 3.216790 3.285012 3.159392 -0.000984 -0.002442 0.034679 |

For the mode at 231 cm⁻¹ (A), the tensor above, which is averaged over the symmetry, has a summed square of 5.387 Å⁴/amu. Times (8πQ/V)², with V = 1466.71 Å³, that is 0.0003835 for the change in ε∞. The repeat gives 0.0003914, which differs by 3%, rounded up. For the mode at 120 cm⁻¹ (A), the tensor above, which is averaged over the symmetry, has a summed square of 0.5493 Å⁴/amu. Times (8πQ/V)², with V = 1466.71 Å³, that is 8.707e-05 for the change in ε∞. The repeat gives 8.955e-05, which differs by 3%, rounded up. The areas are uncertain by about as much.

The error bars are numerical, and rounded up. They leave out the functional's own error, which is usually the larger, and all effects of temperature.

```
Our DFT code, HSE06 with spin, ε∞ of a frozen mode: 60 atoms (P1 at rest), 2×2×1 k-points, 500 eV, 4.0 min (median of 82 runs) on one NVIDIA GB200 GPU
Our DFT code, HSE06 with spin, ε∞ of a frozen mode, from a finer mesh: 60 atoms (P1 at rest), 3×2×2 k-points, 500 eV, 11.3 min (median of 4 runs) on one NVIDIA GB200 GPU
```

### Limits

The polarisability is the static one. Widths are assumed, and overtones and longitudinal lines are left out.
